# Simulated properties of HgXe2F6, polymorph S1 (part 1 of 2)

The nominal charges in HgXe2F6 are Hg +2, Xe +2 and F -1. A structure search gave the polymorphs and their orderings their names. “The learned potential” is the interatomic potential of that search. PET-MAD and PET-OMat are open learned potentials, and are named wherever they're used. Our DFT code, like VASP, is a plane-wave DFT code. These logs supplement a report on the compound, whose other calculations supply the inputs that aren't derived here.

S1, an ordered state, as relaxed in r²SCAN+rVV10 with no U, in fractional coordinates:
Pm; a 3.984, b 4.188, c 58.700, α 90.0, β 90.0, γ 90.0
Hg 1a 0.366 0.000 0.874
Hg 1b 0.858 0.500 0.920
Hg 1b 0.864 0.500 0.737
Hg 1a 0.364 0.000 0.783
Hg 1b 0.865 0.500 0.828
Hg 1a 0.355 0.000 0.691
Xe 1b 0.069 0.500 0.396
Xe 1a 0.569 0.000 0.456
Xe 1a 0.587 0.000 0.974
Xe 1a 0.577 0.000 0.215
Xe 1b 0.075 0.500 0.275
Xe 1a 0.572 0.000 0.336
Xe 1b 0.078 0.500 0.035
Xe 1a 0.576 0.000 0.095
Xe 1b 0.077 0.500 0.155
Xe 1b 0.069 0.500 0.516
Xe 1a 0.575 0.000 0.576
Xe 1b 0.084 0.500 0.637
F 1b 0.070 0.500 0.361
F 1a 0.569 0.000 0.370
F 1a 0.568 0.000 0.422
F 1b 0.068 0.500 0.430
F 1b 0.069 0.500 0.482
F 1a 0.567 0.000 0.490
F 1a 0.577 0.000 0.181
F 1b 0.077 0.500 0.189
F 1b 0.076 0.500 0.241
F 1a 0.577 0.000 0.250
F 1a 0.573 0.000 0.301
F 1b 0.073 0.500 0.310
F 1b 0.081 0.500 0.000
F 1a 0.576 0.000 0.009
F 1a 0.575 0.000 0.060
F 1b 0.075 0.500 0.069
F 1b 0.075 0.500 0.121
F 1a 0.576 0.000 0.129
F 1a 0.781 0.000 0.851
F 1b 0.283 0.500 0.852
F 1b 0.450 0.500 0.897
F 1a 0.943 0.000 0.896
F 1a 0.612 0.000 0.940
F 1b 0.170 0.500 0.947
F 1b 0.440 0.500 0.715
F 1a 0.947 0.000 0.714
F 1a 0.782 0.000 0.760
F 1b 0.279 0.500 0.760
F 1b 0.443 0.500 0.806
F 1a 0.943 0.000 0.805
F 1a 0.571 0.000 0.542
F 1b 0.071 0.500 0.551
F 1b 0.075 0.500 0.602
F 1a 0.578 0.000 0.611
F 1a 0.667 0.000 0.664
F 1b 0.108 0.500 0.671
Hg has 2 or 6 F at 2.02–2.52 Å (uncounted ones from 2.52); Xe has 2 F at 2.01–2.04 Å.
By those neighbours, the Hg polyhedra share corners and edges with one another and form sheets; no two Xe share an anion. All the bonds between cations and anions together form isolated groups and sheets.

A calculation below may use another cell or other axes, or relax the structure again.

## Charges and bonding of HgXe2F6 in polymorph S1

It is one ordered structure, in space group Pm.

Bader's analysis divides space at the surfaces across which the electron density has no gradient, so that each nucleus has a basin. The basins were found in the density of all electrons, rebuilt from the projector-augmented waves, with the weights of Yu and Trinkle in critic2. The smooth valence density was then added up in them, since a grid can't resolve the cusps at the nuclei.

The cell has 54 atoms, and these vectors in Å, which fix the axes x, y and z and all fractional coordinates: a₁ = (3.9842, 0.0000, -0.0007); a₂ = (0.0000, 4.1876, 0.0000); a₃ = (-0.0213, 0.0000, 58.7003). The density is that of r²SCAN+rVV10 in VASP at 600 eV, on a 4×4×1 mesh of k-points, and is tabulated on a grid of 60×60×864 points.

```
       N       E                     dE             d eps       ncg     rms          rms(c)
DAV:   1    -0.725939849327E+03   -0.72594E+03   -0.95930E+00  6680   0.143E+01    0.368E+00
DAV:   2    -0.725757801496E+03    0.18205E+00   -0.10143E+00  7480   0.626E+00    0.196E+00
DAV:   3    -0.725751058316E+03    0.67432E-02   -0.21375E-01  7620   0.188E+00    0.122E+00
DAV:   4    -0.725751346378E+03   -0.28806E-03   -0.52774E-02  7608   0.143E+00    0.562E-01
DAV:   5    -0.725750032342E+03    0.13140E-02   -0.35644E-03  7288   0.331E-01    0.239E-01
DAV:   6    -0.725749678849E+03    0.35349E-03   -0.32128E-03  7656   0.297E-01    0.856E-02
DAV:   7    -0.725749723298E+03   -0.44450E-04   -0.25109E-04  6936   0.625E-02    0.389E-02
DAV:   8    -0.725749728538E+03   -0.52399E-05   -0.22175E-05  3368   0.317E-02
   1 F= -.72574973E+03 E0= -.72574973E+03  d E =-.757699E-18
```

This is critic2's table, with the atoms in order of atomic number. Volumes are in bohr³, each of 0.14818 Å³. The last column has the valence electrons in each basin, and the columns cp, ncp and mult, which label the sites, aren't used. Nor are Pop and Lap, the sums of the whole density and its Laplacian, which the cusps spoil.

```
* Integrated atomic properties
# Integrable properties 1 to 4
# Id   cp   ncp   Name  Z   mult     Volume            Pop             Lap          electrons
  1    1    1      F    9   --   1.00018218E+02  9.68878960E+00 -1.24856489E+01  7.61805483E+00
  2    2    2      F    9   --   1.00022834E+02  9.67820838E+00 -2.21993538E+00  7.61821941E+00
  3    3    3      F    9   --   1.00029317E+02  9.73589600E+00 -1.13924291E+01  7.61809454E+00
  4    4    4      F    9   --   1.00025508E+02  9.69498268E+00 -1.09472662E+01  7.61813594E+00
  5    5    5      F    9   --   1.00028877E+02  9.71333061E+00 -1.18211175E+01  7.61792712E+00
  6    6    6      F    9   --   1.00031658E+02  9.69127381E+00 -9.59111935E+00  7.61812058E+00
  7    7    7      F    9   --   1.00054075E+02  9.60794609E+00 -1.65442784E+00  7.61803306E+00
  8    8    8      F    9   --   1.00055973E+02  9.60651125E+00 -1.59886298E+00  7.61823503E+00
  9    9    9      F    9   --   1.00041921E+02  9.60517533E+00 -1.82338695E+00  7.61811229E+00
  10   10   10     F    9   --   1.00030253E+02  9.60301594E+00 -1.56078982E+00  7.61818502E+00
  11   11   11     F    9   --   1.00053951E+02  9.61115944E+00 -2.25597119E+00  7.61802298E+00
  12   12   12     F    9   --   1.00051835E+02  9.60485991E+00 -1.87245551E+00  7.61817022E+00
  13   13   13     F    9   --   1.00610594E+02  9.68981185E+00 -2.34311937E+00  7.61485437E+00
  14   14   14     F    9   --   1.00091621E+02  9.56787970E+00 -5.49291960E-01  7.61109394E+00
  15   15   15     F    9   --   1.00166358E+02  9.60634039E+00 -1.77170621E+00  7.61861855E+00
  16   16   16     F    9   --   1.00069452E+02  9.59212270E+00 -1.71398827E+00  7.61894743E+00
  17   17   17     F    9   --   1.00067431E+02  9.60129269E+00 -1.81160383E+00  7.61796881E+00
  18   18   18     F    9   --   1.00070613E+02  9.59177698E+00 -1.38588324E+00  7.61807453E+00
  19   19   19     F    9   --   8.95804599E+01  9.84649326E+00 -9.77045990E-02  7.67515856E+00
  20   20   20     F    9   --   8.98758928E+01  9.76445799E+00  3.24354461E-01  7.67641133E+00
  21   21   21     F    9   --   8.92393957E+01  9.73649619E+00 -2.45212663E-01  7.66827644E+00
  22   22   22     F    9   --   8.96559514E+01  9.63232506E+00 -2.99526128E-01  7.67663213E+00
  23   23   23     F    9   --   9.17232474E+01  9.68372407E+00  3.86845058E-02  7.61265922E+00
  24   24   24     F    9   --   1.03341053E+02  9.74689162E+00  3.75960136E-01  7.65963116E+00
  25   25   25     F    9   --   8.96818798E+01  9.64123679E+00 -2.42304245E-02  7.67679215E+00
  26   26   26     F    9   --   8.92116449E+01  9.66391903E+00 -3.79708407E-01  7.66815527E+00
  27   27   27     F    9   --   8.98689148E+01  9.82491952E+00  2.51512371E-01  7.67630871E+00
  28   28   28     F    9   --   8.96022554E+01  9.73039227E+00 -2.94210016E-01  7.67526710E+00
  29   29   29     F    9   --   8.96115960E+01  9.70320533E+00  2.11776364E-02  7.67545317E+00
  30   30   30     F    9   --   8.95932015E+01  9.68721009E+00  4.94037139E-02  7.67534351E+00
  31   31   31     F    9   --   1.00026618E+02  9.68637397E+00 -2.03758608E+00  7.61877765E+00
  32   32   32     F    9   --   1.00134029E+02  9.64184313E+00 -1.00360321E+01  7.61871009E+00
  33   33   33     F    9   --   1.00077643E+02  9.56275590E+00 -8.17121130E+00  7.61110550E+00
  34   34   34     F    9   --   1.00632180E+02  9.59716360E+00 -1.55672713E+00  7.61506684E+00
  35   35   35     F    9   --   1.03328093E+02  9.78931026E+00  1.96595796E-01  7.65955542E+00
  36   36   36     F    9   --   9.16929884E+01  9.63726373E+00 -8.24485915E+00  7.61240878E+00
  37   37   37     Xe   54  --   1.97637173E+02  9.76224868E+01  2.37696467E+01  6.76374341E+00
  38   38   38     Xe   54  --   1.97657546E+02  9.27018178E+01  2.09979459E+01  6.76382869E+00
  39   39   39     Xe   54  --   1.98575809E+02  5.44649430E+01  1.52830720E+00  6.75924823E+00
  40   40   40     Xe   54  --   1.97695772E+02  5.22537812E+01  3.26441978E+00  6.76369793E+00
  41   41   41     Xe   54  --   1.97683561E+02  5.18157112E+01  3.63886264E+00  6.76374302E+00
  42   42   42     Xe   54  --   1.97665453E+02  5.42338679E+01  4.47575669E+00  6.76378575E+00
  43   43   43     Xe   54  --   1.98211869E+02  5.34024082E+01  3.71402869E+00  6.76593455E+00
  44   44   44     Xe   54  --   1.97681600E+02  5.18602123E+01  2.99828060E+00  6.76351517E+00
  45   45   45     Xe   54  --   1.97735715E+02  5.22478337E+01  3.38160083E+00  6.76383051E+00
  46   46   46     Xe   54  --   1.97601878E+02  9.03709860E+01  2.10682921E+01  6.76356074E+00
  47   47   47     Xe   54  --   1.98150245E+02  5.17998043E+01  3.22070850E+00  6.76588805E+00
  48   48   48     Xe   54  --   1.98673254E+02  1.05459412E+02  1.72828436E+01  6.75955497E+00
  49   49   49     Hg   80  --   1.22576430E+02  9.48337333E+01 -3.50867547E-01  1.86500894E+01
  50   50   50     Hg   80  --   1.27585769E+02  7.43539421E+01  1.23935225E-02  1.86865716E+01
  51   51   51     Hg   80  --   1.22567887E+02  8.14034722E+01 -8.17128668E-02  1.86499731E+01
  52   52   52     Hg   80  --   1.22744872E+02  8.79817273E+01 -1.65244826E-02  1.86489637E+01
  53   53   53     Hg   80  --   1.22726939E+02  8.29971273E+01  2.66026281E-02  1.86488668E+01
  54   54   54     Hg   80  --   1.27569830E+02  8.08405848E+01 -2.26146998E-03  1.86866000E+01
------------------------------------------------------------------------------------------------
  Sum                            6.60913913E+03  1.65871021E+03  7.60425447E-11  4.67999977E+02
```

critic2 took 9.2 s, reading the grids included, with 16 threads (Intel(R) Xeon(R) Processor).

The basins hold 468.000 of the cell's 468 valence electrons, and fill 979.37 of its 979.37 Å³. An atom's charge is the valence count that the calculation gives it, less the electrons N in its basin. Its radius is that of a sphere of the basin's volume.

| Site | Atoms | Fractional position | Valence | N | Charge (e) | Volume (Å³) | Radius (Å) |
| --- | --- | --- | --- | --- | --- | --- | --- |
| Hg1 | 1 | 0.366 0.000 0.874 | 20 | 18.650 | +1.350 | 18.16 | 1.63 |
| Hg2 | 1 | 0.858 0.500 0.920 | 20 | 18.687 | +1.313 | 18.91 | 1.65 |
| Hg3 | 1 | 0.864 0.500 0.737 | 20 | 18.650 | +1.350 | 18.16 | 1.63 |
| Hg4 | 1 | 0.364 0.000 0.783 | 20 | 18.649 | +1.351 | 18.19 | 1.63 |
| Hg5 | 1 | 0.865 0.500 0.828 | 20 | 18.649 | +1.351 | 18.19 | 1.63 |
| Hg6 | 1 | 0.355 0.000 0.691 | 20 | 18.687 | +1.313 | 18.90 | 1.65 |
| Xe1 | 1 | 0.069 0.500 0.396 | 8 | 6.764 | +1.236 | 29.29 | 1.91 |
| Xe2 | 1 | 0.569 0.000 0.456 | 8 | 6.764 | +1.236 | 29.29 | 1.91 |
| Xe3 | 1 | 0.587 0.000 0.974 | 8 | 6.759 | +1.241 | 29.43 | 1.92 |
| Xe4 | 1 | 0.577 0.000 0.215 | 8 | 6.764 | +1.236 | 29.30 | 1.91 |
| Xe5 | 1 | 0.075 0.500 0.275 | 8 | 6.764 | +1.236 | 29.29 | 1.91 |
| Xe6 | 1 | 0.572 0.000 0.336 | 8 | 6.764 | +1.236 | 29.29 | 1.91 |
| Xe7 | 1 | 0.078 0.500 0.035 | 8 | 6.766 | +1.234 | 29.37 | 1.91 |
| Xe8 | 1 | 0.576 0.000 0.095 | 8 | 6.763 | +1.237 | 29.29 | 1.91 |
| Xe9 | 1 | 0.077 0.500 0.155 | 8 | 6.764 | +1.236 | 29.30 | 1.91 |
| Xe10 | 1 | 0.069 0.500 0.516 | 8 | 6.764 | +1.236 | 29.28 | 1.91 |
| Xe11 | 1 | 0.575 0.000 0.576 | 8 | 6.766 | +1.234 | 29.36 | 1.91 |
| Xe12 | 1 | 0.084 0.500 0.637 | 8 | 6.760 | +1.240 | 29.44 | 1.92 |
| F1 | 1 | 0.070 0.500 0.361 | 7 | 7.618 | -0.618 | 14.82 | 1.52 |
| F2 | 1 | 0.569 0.000 0.370 | 7 | 7.618 | -0.618 | 14.82 | 1.52 |
| F3 | 1 | 0.568 0.000 0.422 | 7 | 7.618 | -0.618 | 14.82 | 1.52 |
| F4 | 1 | 0.068 0.500 0.430 | 7 | 7.618 | -0.618 | 14.82 | 1.52 |
| F5 | 1 | 0.069 0.500 0.482 | 7 | 7.618 | -0.618 | 14.82 | 1.52 |
| F6 | 1 | 0.568 0.000 0.490 | 7 | 7.618 | -0.618 | 14.82 | 1.52 |
| F7 | 1 | 0.577 0.000 0.181 | 7 | 7.618 | -0.618 | 14.83 | 1.52 |
| F8 | 1 | 0.077 0.500 0.189 | 7 | 7.618 | -0.618 | 14.83 | 1.52 |
| F9 | 1 | 0.076 0.500 0.241 | 7 | 7.618 | -0.618 | 14.82 | 1.52 |
| F10 | 1 | 0.577 0.000 0.250 | 7 | 7.618 | -0.618 | 14.82 | 1.52 |
| F11 | 1 | 0.573 0.000 0.301 | 7 | 7.618 | -0.618 | 14.83 | 1.52 |
| F12 | 1 | 0.073 0.500 0.310 | 7 | 7.618 | -0.618 | 14.83 | 1.52 |
| F13 | 1 | 0.081 0.500 0.000 | 7 | 7.615 | -0.615 | 14.91 | 1.53 |
| F14 | 1 | 0.576 0.000 0.009 | 7 | 7.611 | -0.611 | 14.83 | 1.52 |
| F15 | 1 | 0.575 0.000 0.060 | 7 | 7.619 | -0.619 | 14.84 | 1.52 |
| F16 | 1 | 0.075 0.500 0.069 | 7 | 7.619 | -0.619 | 14.83 | 1.52 |
| F17 | 1 | 0.075 0.500 0.121 | 7 | 7.618 | -0.618 | 14.83 | 1.52 |
| F18 | 1 | 0.576 0.000 0.129 | 7 | 7.618 | -0.618 | 14.83 | 1.52 |
| F19 | 1 | 0.781 0.000 0.851 | 7 | 7.675 | -0.675 | 13.27 | 1.47 |
| F20 | 1 | 0.283 0.500 0.852 | 7 | 7.676 | -0.676 | 13.32 | 1.47 |
| F21 | 1 | 0.450 0.500 0.897 | 7 | 7.668 | -0.668 | 13.22 | 1.47 |
| F22 | 1 | 0.943 0.000 0.896 | 7 | 7.677 | -0.677 | 13.29 | 1.47 |
| F23 | 1 | 0.612 0.000 0.940 | 7 | 7.613 | -0.613 | 13.59 | 1.48 |
| F24 | 1 | 0.170 0.500 0.947 | 7 | 7.660 | -0.660 | 15.31 | 1.54 |
| F25 | 1 | 0.440 0.500 0.715 | 7 | 7.677 | -0.677 | 13.29 | 1.47 |
| F26 | 1 | 0.947 0.000 0.714 | 7 | 7.668 | -0.668 | 13.22 | 1.47 |
| F27 | 1 | 0.782 0.000 0.759 | 7 | 7.676 | -0.676 | 13.32 | 1.47 |
| F28 | 1 | 0.279 0.500 0.760 | 7 | 7.675 | -0.675 | 13.28 | 1.47 |
| F29 | 1 | 0.443 0.500 0.806 | 7 | 7.676 | -0.676 | 13.28 | 1.47 |
| F30 | 1 | 0.943 0.000 0.805 | 7 | 7.675 | -0.675 | 13.28 | 1.47 |
| F31 | 1 | 0.571 0.000 0.542 | 7 | 7.619 | -0.619 | 14.82 | 1.52 |
| F32 | 1 | 0.071 0.500 0.551 | 7 | 7.619 | -0.619 | 14.84 | 1.52 |
| F33 | 1 | 0.075 0.500 0.602 | 7 | 7.611 | -0.611 | 14.83 | 1.52 |
| F34 | 1 | 0.578 0.000 0.611 | 7 | 7.615 | -0.615 | 14.91 | 1.53 |
| F35 | 1 | 0.667 0.000 0.664 | 7 | 7.660 | -0.660 | 15.31 | 1.54 |
| F36 | 1 | 0.108 0.500 0.671 | 7 | 7.612 | -0.612 | 13.59 | 1.48 |

For an error bar the charges were found again in r²SCAN with lighter settings: 500 eV, a 2×2×1 mesh, a grid of 48×50×720 points and no rVV10.

```
* Integrated atomic properties
# Integrable properties 1 to 4
# Id   cp   ncp   Name  Z   mult     Volume            Pop             Lap          electrons
  1    1    1      F    9   --   1.00348398E+02  9.64208971E+00  8.32725468E-01  7.61931673E+00
  2    2    2      F    9   --   1.00383274E+02  9.56158717E+00  9.79593924E-01  7.61975196E+00
  3    3    3      F    9   --   1.00214635E+02  9.57859858E+00  1.04947821E+00  7.61821196E+00
  4    4    4      F    9   --   1.00191681E+02  9.69723460E+00  8.47246458E-01  7.61804988E+00
  5    5    5      F    9   --   1.00398936E+02  9.72456303E+00 -1.71879406E-01  7.61951222E+00
  6    6    6      F    9   --   1.00356075E+02  9.88648971E+00 -2.11622118E-01  7.61943553E+00
  7    7    7      F    9   --   1.00196187E+02  9.65437922E+00  6.91838385E-01  7.61784770E+00
  8    8    8      F    9   --   1.00208472E+02  9.57654838E+00  9.07742590E-01  7.61815492E+00
  9    9    9      F    9   --   1.00372937E+02  9.54997483E+00  1.06492813E+00  7.61958217E+00
  10   10   10     F    9   --   1.00352110E+02  9.64645748E+00  8.91807807E-01  7.61940272E+00
  11   11   11     F    9   --   1.00234973E+02  9.62941163E+00 -2.45544434E-01  7.61811569E+00
  12   12   12     F    9   --   1.00229009E+02  9.63451258E+00 -2.52919400E-01  7.61821400E+00
  13   13   13     F    9   --   1.00974861E+02  9.85460387E+00  8.00243811E-01  7.61647605E+00
  14   14   14     F    9   --   1.00389242E+02  9.65244584E+00  2.68192361E-01  7.61239777E+00
  15   15   15     F    9   --   1.00364273E+02  9.53063915E+00  9.95347906E-01  7.61877478E+00
  16   16   16     F    9   --   1.00265832E+02  9.59484152E+00  1.05294592E+00  7.61901938E+00
  17   17   17     F    9   --   1.00381216E+02  9.66954176E+00 -1.67846352E-01  7.61935239E+00
  18   18   18     F    9   --   1.00416607E+02  9.71937658E+00 -1.85953560E-01  7.61954190E+00
  19   19   19     F    9   --   8.94299610E+01  9.58906947E+00  4.63928614E-02  7.67637009E+00
  20   20   20     F    9   --   8.98607352E+01  9.71077949E+00  3.83784167E-02  7.67836309E+00
  21   21   21     F    9   --   8.90474203E+01  9.70147642E+00  3.29633923E-02  7.66933804E+00
  22   22   22     F    9   --   8.94956482E+01  9.62914098E+00 -1.91791988E-02  7.67762233E+00
  23   23   23     F    9   --   9.22338151E+01  9.53016077E+00  2.02562878E-01  7.61446692E+00
  24   24   24     F    9   --   1.03115064E+02  9.93403371E+00  4.68453256E-02  7.65816146E+00
  25   25   25     F    9   --   8.95162396E+01  9.69160885E+00 -4.18253469E-03  7.67780239E+00
  26   26   26     F    9   --   8.90336881E+01  9.65509896E+00 -8.25001105E-02  7.66925415E+00
  27   27   27     F    9   --   8.98464096E+01  9.66859875E+00  1.90030560E-01  7.67824787E+00
  28   28   28     F    9   --   8.94632352E+01  9.62988115E+00  3.96449845E-02  7.67654661E+00
  29   29   29     F    9   --   8.96041491E+01  9.92358349E+00  2.16780495E-02  7.67774999E+00
  30   30   30     F    9   --   8.95948814E+01  9.88255002E+00  2.11023201E-02  7.67763358E+00
  31   31   31     F    9   --   1.00226450E+02  9.63025119E+00  3.98832475E-01  7.61886899E+00
  32   32   32     F    9   --   1.00352049E+02  9.54429351E+00  9.00343272E-01  7.61890413E+00
  33   33   33     F    9   --   1.00381083E+02  9.57270282E+00  8.89855809E-01  7.61234251E+00
  34   34   34     F    9   --   1.00999623E+02  9.64537077E+00  7.17743528E-01  7.61666109E+00
  35   35   35     F    9   --   1.03095532E+02  1.02336500E+01  6.03590211E-02  7.65804222E+00
  36   36   36     F    9   --   9.22069861E+01  9.63691219E+00 -4.24927203E-01  7.61405568E+00
  37   37   37     Xe   54  --   1.97141339E+02  5.46924860E+01 -1.58191261E+00  6.76258399E+00
  38   38   38     Xe   54  --   1.97122827E+02  5.16123264E+01 -9.25574564E-01  6.76231870E+00
  39   39   39     Xe   54  --   1.97987543E+02  5.17377594E+01 -3.47540873E-01  6.75732086E+00
  40   40   40     Xe   54  --   1.97234590E+02  5.41830820E+01 -1.49908630E+00  6.76269381E+00
  41   41   41     Xe   54  --   1.97169864E+02  5.06763644E+01 -8.06105150E-01  6.76220433E+00
  42   42   42     Xe   54  --   1.97124468E+02  5.02811125E+01 -7.74946008E-01  6.76214058E+00
  43   43   43     Xe   54  --   1.97699514E+02  5.66584452E+01 -1.91300482E+00  6.76459171E+00
  44   44   44     Xe   54  --   1.97153970E+02  5.10154074E+01 -8.50809258E-01  6.76190701E+00
  45   45   45     Xe   54  --   1.97246227E+02  5.11227410E+01 -8.09213200E-01  6.76245083E+00
  46   46   46     Xe   54  --   1.97026868E+02  5.10877878E+01 -7.74165146E-01  6.76178476E+00
  47   47   47     Xe   54  --   1.97642420E+02  5.23754720E+01 -1.17472241E+00  6.76460850E+00
  48   48   48     Xe   54  --   1.98076567E+02  5.27191628E+01 -3.66504776E-01  6.75784788E+00
  49   49   49     Hg   80  --   1.22773631E+02  7.22327144E+01 -7.21474423E-02  1.86479979E+01
  50   50   50     Hg   80  --   1.27731873E+02  8.50633980E+01 -6.43496770E-02  1.86842498E+01
  51   51   51     Hg   80  --   1.22762461E+02  7.16100942E+01 -3.07152747E-02  1.86478563E+01
  52   52   52     Hg   80  --   1.22880395E+02  7.12735224E+01 -6.12441481E-02  1.86457989E+01
  53   53   53     Hg   80  --   1.22867216E+02  7.15037838E+01 -7.37229738E-02  1.86457325E+01
  54   54   54     Hg   80  --   1.27715668E+02  8.41245477E+01 -9.65049118E-02  1.86843051E+01
------------------------------------------------------------------------------------------------
  Sum                            6.60913913E+03  1.43258267E+03 -5.00705033E-12  4.67999982E+02
```

critic2 took 4.9 s, reading the grids included, with 16 threads (AMD EPYC).

Then they were found with those settings in the hybrid HSE06.

```
       N       E                     dE             d eps       ncg     rms          rms(c)
DAV:   1    -0.162984944324E+03   -0.16298E+03   -0.84485E+00  2432   0.979E+00    0.607E+00
DAV:   2    -0.163100480104E+03   -0.11554E+00   -0.59617E-01  2872   0.295E+00    0.513E+00
DAV:   3    -0.163088443993E+03    0.12036E-01   -0.26737E-02  2664   0.720E-01    0.399E+00
DAV:   4    -0.163081478770E+03    0.69652E-02   -0.83126E-03  2328   0.345E-01    0.300E+00
DAV:   5    -0.163078634899E+03    0.28439E-02   -0.22942E-03  1240   0.200E-01    0.221E+00
DAV:   6    -0.163077201761E+03    0.14331E-02   -0.11914E-03  1120   0.160E-01    0.164E+00
DAV:   7    -0.163076506482E+03    0.69528E-03   -0.89806E-04  1120   0.137E-01    0.121E+00
DAV:   8    -0.163076188558E+03    0.31792E-03   -0.55015E-04  1096   0.118E-01    0.901E-01
DAV:   9    -0.163076053691E+03    0.13487E-03   -0.37861E-04  1096   0.876E-02    0.662E-01
DAV:  10    -0.163076008114E+03    0.45577E-04   -0.23379E-04  1096   0.805E-02    0.492E-01
DAV:  11    -0.163075997075E+03    0.11040E-04   -0.15774E-04  1096   0.588E-02    0.360E-01
DAV:  12    -0.163076004062E+03   -0.69870E-05   -0.99686E-05  1096   0.505E-02    0.267E-01
DAV:  13    -0.163076016423E+03   -0.12362E-04   -0.64436E-05  1096   0.398E-02    0.196E-01
DAV:  14    -0.163076028089E+03   -0.11666E-04   -0.43557E-05  1096   0.312E-02
   1 F= -.16307603E+03 E0= -.16307603E+03  d E =-.343499E-34
```

```
* Integrated atomic properties
# Integrable properties 1 to 4
# Id   cp   ncp   Name  Z   mult     Volume            Pop             Lap          electrons
  1    1    1      F    9   --   1.01031313E+02  9.66229363E+00  9.95615417E-01  7.63913907E+00
  2    2    2      F    9   --   1.01063894E+02  9.58184213E+00  9.91867422E-01  7.63958898E+00
  3    3    3      F    9   --   1.00906172E+02  9.59906917E+00  1.14821464E+00  7.63827662E+00
  4    4    4      F    9   --   1.00886266E+02  9.71770323E+00  1.02126993E+00  7.63816460E+00
  5    5    5      F    9   --   1.01075708E+02  9.74460811E+00 -1.34746716E-01  7.63920692E+00
  6    6    6      F    9   --   1.01043229E+02  9.90669367E+00 -1.44627385E-01  7.63935479E+00
  7    7    7      F    9   --   1.00889710E+02  9.67487407E+00  8.54748351E-01  7.63796893E+00
  8    8    8      F    9   --   1.00898363E+02  9.59699878E+00  9.63166360E-01  7.63820158E+00
  9    9    9      F    9   --   1.01052743E+02  9.57022465E+00  1.13913269E+00  7.63940780E+00
  10   10   10     F    9   --   1.01034447E+02  9.66667005E+00  1.04590695E+00  7.63923109E+00
  11   11   11     F    9   --   1.00926159E+02  9.64988972E+00 -2.03483804E-01  7.63815796E+00
  12   12   12     F    9   --   1.00920799E+02  9.65497795E+00 -2.01576432E-01  7.63824807E+00
  13   13   13     F    9   --   1.01676422E+02  9.87457994E+00  9.97307686E-01  7.63625067E+00
  14   14   14     F    9   --   1.01053603E+02  9.67193805E+00  2.37452692E-01  7.63144956E+00
  15   15   15     F    9   --   1.01061341E+02  9.55125128E+00  1.08242799E+00  7.63903536E+00
  16   16   16     F    9   --   1.00956466E+02  9.61527559E+00  1.26802874E+00  7.63908819E+00
  17   17   17     F    9   --   1.01066405E+02  9.68978868E+00 -1.24776666E-01  7.63922946E+00
  18   18   18     F    9   --   1.01093534E+02  9.73943175E+00 -1.28001987E-01  7.63924991E+00
  19   19   19     F    9   --   9.03855731E+01  9.61400898E+00  3.86750283E-02  7.70102398E+00
  20   20   20     F    9   --   9.08362548E+01  9.73594011E+00  6.57055667E-02  7.70331569E+00
  21   21   21     F    9   --   8.99383381E+01  9.72505368E+00  1.30834836E-02  7.69249956E+00
  22   22   22     F    9   --   9.03789782E+01  9.65387074E+00 -4.77641247E-02  7.70191670E+00
  23   23   23     F    9   --   9.30808097E+01  9.55277622E+00  2.30453109E-01  7.63659661E+00
  24   24   24     F    9   --   1.03946257E+02  9.95692007E+00  2.90891163E-02  7.68057915E+00
  25   25   25     F    9   --   9.03991257E+01  9.71630425E+00 -1.49780281E-02  7.70209373E+00
  26   26   26     F    9   --   8.99231757E+01  9.67869186E+00 -1.13702962E-01  7.69240963E+00
  27   27   27     F    9   --   9.08211153E+01  9.69376951E+00  2.32147702E-01  7.70318567E+00
  28   28   28     F    9   --   9.04200846E+01  9.65481720E+00  3.26544108E-02  7.70121244E+00
  29   29   29     F    9   --   9.05715268E+01  9.94867561E+00  1.67757048E-02  7.70281597E+00
  30   30   30     F    9   --   9.05617316E+01  9.90765333E+00  1.58848798E-02  7.70269207E+00
  31   31   31     F    9   --   1.00917353E+02  9.65068235E+00  5.26388133E-01  7.63894650E+00
  32   32   32     F    9   --   1.01050055E+02  9.56490782E+00  9.00509629E-01  7.63917217E+00
  33   33   33     F    9   --   1.01044500E+02  9.59218772E+00  8.01835625E-01  7.63137073E+00
  34   34   34     F    9   --   1.01700561E+02  9.66545093E+00  8.34899806E-01  7.63645977E+00
  35   35   35     F    9   --   1.03928282E+02  1.02563805E+01  5.55560664E-02  7.68043643E+00
  36   36   36     F    9   --   9.30543586E+01  9.65952938E+00 -3.68913842E-01  7.63622667E+00
  37   37   37     Xe   54  --   1.95767327E+02  5.46518855E+01 -1.91591365E+00  6.72272277E+00
  38   38   38     Xe   54  --   1.95749222E+02  5.15715271E+01 -1.08538708E+00  6.72244480E+00
  39   39   39     Xe   54  --   1.96592418E+02  5.16942380E+01 -2.98699905E-01  6.71473375E+00
  40   40   40     Xe   54  --   1.95860383E+02  5.41424401E+01 -1.81210224E+00  6.72280249E+00
  41   41   41     Xe   54  --   1.95797190E+02  5.06357103E+01 -9.35461270E-01  6.72233005E+00
  42   42   42     Xe   54  --   1.95751943E+02  5.02404685E+01 -8.32987510E-01  6.72225174E+00
  43   43   43     Xe   54  --   1.96330734E+02  5.66179398E+01 -2.32992250E+00  6.72494263E+00
  44   44   44     Xe   54  --   1.95785569E+02  5.09746964E+01 -9.95046778E-01  6.72212257E+00
  45   45   45     Xe   54  --   1.95874327E+02  5.10820330E+01 -9.08463905E-01  6.72263006E+00
  46   46   46     Xe   54  --   1.95657507E+02  5.10470584E+01 -8.12233545E-01  6.72201579E+00
  47   47   47     Xe   54  --   1.96273166E+02  5.23347581E+01 -1.42795699E+00  6.72493702E+00
  48   48   48     Xe   54  --   1.96681484E+02  5.26754418E+01 -3.15618255E-01  6.71524238E+00
  49   49   49     Hg   80  --   1.20855830E+02  7.21821811E+01 -6.57619063E-02  1.85977675E+01
  50   50   50     Hg   80  --   1.25929235E+02  8.50200672E+01 -6.82866776E-02  1.86410245E+01
  51   51   51     Hg   80  --   1.20843850E+02  7.15595167E+01 -2.59128621E-02  1.85975953E+01
  52   52   52     Hg   80  --   1.20947038E+02  7.12228064E+01 -5.42355889E-02  1.85956095E+01
  53   53   53     Hg   80  --   1.20933223E+02  7.14530360E+01 -6.58484207E-02  1.85955103E+01
  54   54   54     Hg   80  --   1.25914033E+02  8.40810998E+01 -1.06386103E-01  1.86410961E+01
------------------------------------------------------------------------------------------------
  Sum                            6.60913913E+03  1.43258264E+03 -4.35845804E-12  4.67999982E+02
```

The error bar is the root of the sum of the squares of the two changes in each element's mean. It covers the settings and the choice between these two functionals, and not the choice of how to divide space.

| Element | First run (e) | Lighter settings (e) | HSE06 (e) | ± |
| --- | --- | --- | --- | --- |
| Hg | +1.338 | +1.341 | +1.389 | 0.048 |
| Xe | +1.237 | +1.238 | +1.278 | 0.040 |
| F | -0.635 | -0.636 | -0.658 | 0.021 |

Hirshfeld's rule divides space otherwise. It shares the density at each point among the atoms in proportion to their free, neutral densities, and usually gives smaller charges. Here it was applied to the smooth valence density of the first run.

```
* Integrated atomic properties
# Integrable properties 1 to 4
# Id   cp   ncp   Name  Z   mult     Volume            Pop             Lap          electrons
  1    1    1      F    9   --   7.89958932E+01  9.32650526E+00 -1.52706052E+00  7.24921316E+00
  2    2    2      F    9   --   7.89917039E+01  9.31582038E+00 -1.53282993E+00  7.24927481E+00
  3    3    3      F    9   --   7.89976564E+01  9.37358446E+00 -1.52851146E+00  7.24922847E+00
  4    4    4      F    9   --   7.89987925E+01  9.33266081E+00 -1.52618819E+00  7.24925330E+00
  5    5    5      F    9   --   7.89966106E+01  9.35102900E+00 -1.52895331E+00  7.24905750E+00
  6    6    6      F    9   --   7.89896056E+01  9.32890260E+00 -1.52653744E+00  7.24918490E+00
  7    7    7      F    9   --   7.90293303E+01  9.24568588E+00 -1.53125913E+00  7.24921739E+00
  8    8    8      F    9   --   7.90232385E+01  9.24414572E+00 -1.53120516E+00  7.24931018E+00
  9    9    9      F    9   --   7.90104730E+01  9.24284929E+00 -1.53146043E+00  7.24923282E+00
  10   10   10     F    9   --   7.90081482E+01  9.24067744E+00 -1.53140708E+00  7.24928941E+00
  11   11   11     F    9   --   7.90150814E+01  9.24889485E+00 -1.53119219E+00  7.24919748E+00
  12   12   12     F    9   --   7.90117419E+01  9.24250444E+00 -1.53155322E+00  7.24925203E+00
  13   13   13     F    9   --   7.96455230E+01  9.32789334E+00 -1.53102788E+00  7.24633194E+00
  14   14   14     F    9   --   7.91971512E+01  9.20547541E+00 -1.52843842E+00  7.24202201E+00
  15   15   15     F    9   --   7.90934674E+01  9.24401224E+00 -1.53151077E+00  7.24974956E+00
  16   16   16     F    9   --   7.90254110E+01  9.23005669E+00 -1.53022442E+00  7.25033089E+00
  17   17   17     F    9   --   7.90258193E+01  9.23905460E+00 -1.53103542E+00  7.24916882E+00
  18   18   18     F    9   --   7.90308893E+01  9.22943753E+00 -1.53093353E+00  7.24916243E+00
  19   19   19     F    9   --   6.42237359E+01  9.44677236E+00 -1.67375945E+00  7.27472643E+00
  20   20   20     F    9   --   6.43193123E+01  9.36422676E+00 -1.67371453E+00  7.27547833E+00
  21   21   21     F    9   --   6.42465808E+01  9.33294606E+00 -1.68615823E+00  7.26389392E+00
  22   22   22     F    9   --   6.44605888E+01  9.23300501E+00 -1.66805397E+00  7.27658625E+00
  23   23   23     F    9   --   7.02682866E+01  9.27660081E+00 -1.75669468E+00  7.19952436E+00
  24   24   24     F    9   --   7.85682596E+01  9.42581993E+00 -1.29037591E+00  7.33748861E+00
  25   25   25     F    9   --   6.44713069E+01  9.24199502E+00 -1.66785185E+00  7.27682689E+00
  26   26   26     F    9   --   6.42318168E+01  9.26032138E+00 -1.68473345E+00  7.26372517E+00
  27   27   27     F    9   --   6.43146661E+01  9.42464012E+00 -1.67506836E+00  7.27532579E+00
  28   28   28     F    9   --   6.42389119E+01  9.33077138E+00 -1.67094173E+00  7.27493627E+00
  29   29   29     F    9   --   6.41871107E+01  9.30322060E+00 -1.67214638E+00  7.27477613E+00
  30   30   30     F    9   --   6.41760077E+01  9.28713568E+00 -1.67220604E+00  7.27457544E+00
  31   31   31     F    9   --   7.89925747E+01  9.32435169E+00 -1.53289214E+00  7.25021496E+00
  32   32   32     F    9   --   7.90631897E+01  9.27945896E+00 -1.52624106E+00  7.24978033E+00
  33   33   33     F    9   --   7.91835071E+01  9.20036450E+00 -1.51828847E+00  7.24203855E+00
  34   34   34     F    9   --   7.96532229E+01  9.23514219E+00 -1.52865146E+00  7.24644908E+00
  35   35   35     F    9   --   7.85745406E+01  9.46827890E+00 -1.29067623E+00  7.33745417E+00
  36   36   36     F    9   --   7.02508489E+01  9.23021895E+00 -1.74852356E+00  7.19934767E+00
  37   37   37     Xe   54  --   2.39700064E+02  9.83471577E+01  3.05307944E+00  7.50153274E+00
  38   38   38     Xe   54  --   2.39718095E+02  9.34264270E+01  3.05495258E+00  7.50155777E+00
  39   39   39     Xe   54  --   2.38541635E+02  5.51724765E+01  2.99385232E+00  7.47979973E+00
  40   40   40     Xe   54  --   2.39759351E+02  5.29784519E+01  3.06268383E+00  7.50148222E+00
  41   41   41     Xe   54  --   2.39746114E+02  5.25403657E+01  3.06305524E+00  7.50151494E+00
  42   42   42     Xe   54  --   2.39728262E+02  5.49584877E+01  3.06420894E+00  7.50152415E+00
  43   43   43     Xe   54  --   2.40216627E+02  5.41260305E+01  3.05876289E+00  7.50271314E+00
  44   44   44     Xe   54  --   2.39763428E+02  5.25848742E+01  3.06252105E+00  7.50129512E+00
  45   45   45     Xe   54  --   2.39800501E+02  5.29723776E+01  3.06217380E+00  7.50149669E+00
  46   46   46     Xe   54  --   2.39675294E+02  9.10956699E+01  3.05507316E+00  7.50136341E+00
  47   47   47     Xe   54  --   2.40154932E+02  5.25234960E+01  3.05949540E+00  7.50271872E+00
  48   48   48     Xe   54  --   2.38620060E+02  1.06166556E+02  2.97321558E+00  7.47972741E+00
  49   49   49     Hg   80  --   1.73227762E+02  9.56323357E+01  3.34623710E+00  1.94501296E+01
  50   50   50     Hg   80  --   1.79781444E+02  7.51419391E+01  3.26704318E+00  1.94761227E+01
  51   51   51     Hg   80  --   1.73223262E+02  8.22020632E+01  3.34467853E+00  1.94499992E+01
  52   52   52     Hg   80  --   1.73621525E+02  8.87815017E+01  3.34496799E+00  1.94501349E+01
  53   53   53     Hg   80  --   1.73599700E+02  8.37969330E+01  3.34521652E+00  1.94500672E+01
  54   54   54     Hg   80  --   1.79750074E+02  8.16286036E+01  3.26708844E+00  1.94761722E+01
------------------------------------------------------------------------------------------------
  Sum                            6.60913913E+03  1.65871021E+03 -4.74360595E-09  4.67999977E+02
```

critic2 took 15.2 s, reading the grids included, with 16 threads (Intel(R) Xeon(R) Processor).

| Element | Valence | Mean N | Hirshfeld charge (e) | Bader charge (e) |
| --- | --- | --- | --- | --- |
| Hg | 20 | 19.459 | +0.541 | +1.338 |
| Xe | 8 | 7.498 | +0.502 | +1.237 |
| F | 7 | 7.258 | -0.258 | -0.635 |

The nominal charges are oxidation states that were assumed with the composition, and not calculated, so they need not be this structure's. Against them the mean Bader charges are Hg +1.34 for +2 (67%), Xe +1.24 for +2 (62%) and F -0.64 for -1 (64%).

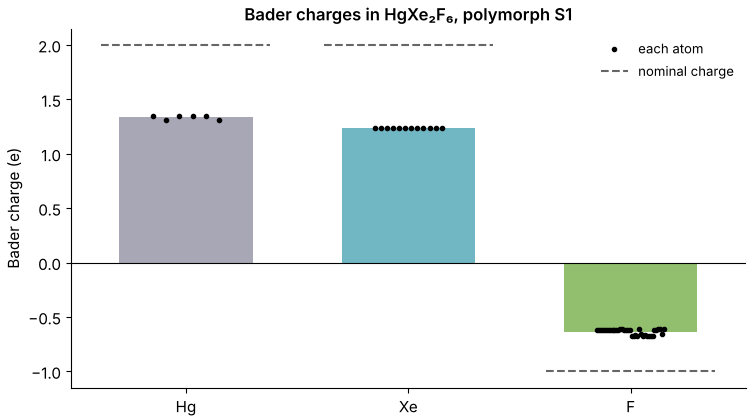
The Bader charge of each atom (dots) and each element's mean (bars), with the assumed nominal charges (dashed).

Neighbours are pairs with no third atom in the sphere that they span, and within 1.2 times either atom's nearest distance, with each distance scaled by the two covalent radii. A contact with under a fifth of the density of the densest one between the same elements is left out, as is one whose line dips twice. Along each pair's straight line the density of all electrons was interpolated, and its least value found. That lies close to the bond critical point of an unbent bond. It is low where closed shells touch, and higher where electrons are shared. Its place divides the distance into two radii.

| Pair | Distance (Å) | In the cell | Least density (e/Å³) | First radius (Å) | Second radius (Å) |
| --- | --- | --- | --- | --- | --- |
| Xe3–F14 | 2.013 | 1 | 0.825 | 1.05 | 0.97 |
| Xe12–F33 | 2.013 | 1 | 0.824 | 1.05 | 0.97 |
| Xe7–F13 | 2.016 | 1 | 0.820 | 1.05 | 0.97 |
| Xe11–F34 | 2.017 | 1 | 0.820 | 1.05 | 0.97 |
| Xe1–F4 | 2.018 | 1 | 0.816 | 1.05 | 0.97 |
| Xe1–F1 | 2.018 | 1 | 0.815 | 1.05 | 0.97 |
| Xe2–F6 | 2.018 | 1 | 0.816 | 1.05 | 0.97 |
| Xe2–F3 | 2.018 | 1 | 0.815 | 1.05 | 0.97 |
| Xe4–F10 | 2.018 | 1 | 0.816 | 1.05 | 0.97 |
| Xe4–F7 | 2.018 | 1 | 0.816 | 1.05 | 0.97 |
| Xe5–F12 | 2.018 | 1 | 0.816 | 1.05 | 0.97 |
| Xe5–F9 | 2.018 | 1 | 0.815 | 1.05 | 0.97 |
| Xe6–F11 | 2.018 | 1 | 0.816 | 1.05 | 0.97 |
| Xe6–F2 | 2.018 | 1 | 0.816 | 1.05 | 0.97 |
| Xe8–F18 | 2.018 | 1 | 0.816 | 1.05 | 0.97 |
| Xe9–F17 | 2.018 | 1 | 0.816 | 1.05 | 0.97 |
| Xe9–F8 | 2.018 | 1 | 0.816 | 1.05 | 0.97 |
| Xe10–F5 | 2.018 | 1 | 0.816 | 1.05 | 0.97 |
| Xe7–F16 | 2.019 | 1 | 0.814 | 1.05 | 0.97 |
| Xe8–F15 | 2.019 | 1 | 0.815 | 1.05 | 0.97 |
| Xe10–F32 | 2.019 | 1 | 0.815 | 1.05 | 0.97 |
| Xe11–F31 | 2.019 | 1 | 0.814 | 1.05 | 0.97 |
| Xe3–F23 | 2.039 | 1 | 0.774 | 1.06 | 0.98 |
| Xe12–F36 | 2.039 | 1 | 0.774 | 1.06 | 0.98 |
| Hg6–F35 | 2.023 | 1 | 0.760 | 1.09 | 0.93 |
| Hg2–F24 | 2.024 | 1 | 0.759 | 1.09 | 0.93 |
| Hg2–F21 | 2.092 | 1 | 0.629 | 1.13 | 0.96 |
| Hg6–F26 | 2.092 | 1 | 0.629 | 1.13 | 0.96 |
| Hg1–F22 | 2.137 | 1 | 0.569 | 1.15 | 0.98 |
| Hg3–F25 | 2.137 | 1 | 0.568 | 1.15 | 0.98 |
| Hg1–F19 | 2.143 | 1 | 0.559 | 1.16 | 0.99 |
| Hg3–F28 | 2.144 | 1 | 0.558 | 1.16 | 0.99 |
| Hg4–F30 | 2.146 | 1 | 0.555 | 1.16 | 0.99 |
| Hg4–F27 | 2.147 | 1 | 0.554 | 1.16 | 0.99 |
| Hg5–F29 | 2.147 | 1 | 0.555 | 1.16 | 0.99 |
| Hg5–F20 | 2.148 | 1 | 0.553 | 1.16 | 0.99 |
| Hg1–F20 | 2.499 | 2 | 0.243 | 1.35 | 1.15 |
| Hg3–F27 | 2.499 | 2 | 0.243 | 1.35 | 1.15 |
| Hg4–F28 | 2.499 | 2 | 0.243 | 1.35 | 1.15 |
| Hg5–F19 | 2.499 | 2 | 0.242 | 1.35 | 1.15 |
| Hg4–F29 | 2.510 | 2 | 0.237 | 1.36 | 1.15 |
| Hg5–F30 | 2.510 | 2 | 0.237 | 1.36 | 1.15 |
| Hg3–F26 | 2.523 | 2 | 0.229 | 1.36 | 1.16 |
| Hg1–F21 | 2.524 | 2 | 0.229 | 1.36 | 1.16 |
| Hg2–F22 | 2.524 | 2 | 0.231 | 1.36 | 1.16 |
| Hg6–F25 | 2.525 | 2 | 0.230 | 1.36 | 1.16 |

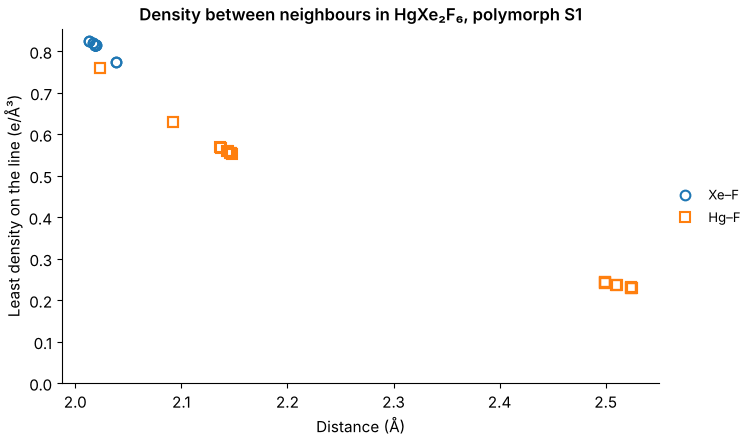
The least electron density on the straight line between each pair of neighbours, against their distance.

This is the density in e/Å³ along the densest contact of each pair of elements, against the share of the way from the first atom to the second.

| Share | Xe–F, 2.01 Å | Hg–F, 2.02 Å |
| --- | --- | --- |
| 0.15 | 44.6 | 75.7 |
| 0.20 | 26.1 | 24.4 |
| 0.25 | 11.3 | 12.9 |
| 0.30 | 4.61 | 6.96 |
| 0.35 | 2.17 | 3.64 |
| 0.40 | 1.29 | 1.95 |
| 0.45 | 0.954 | 1.16 |
| 0.50 | 0.834 | 0.83 |
| 0.55 | 0.849 | 0.763 |
| 0.60 | 1.01 | 0.902 |
| 0.65 | 1.39 | 1.28 |
| 0.70 | 2.08 | 2.01 |
| 0.75 | 3.32 | 3.28 |
| 0.80 | 5.35 | 5.41 |
| 0.85 | 8.28 | 8.49 |

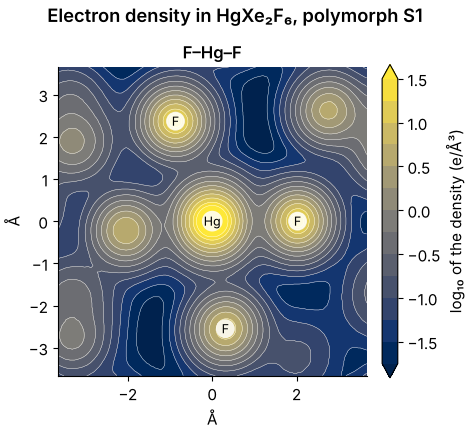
The density of all electrons in a plane through F–Hg–F, with contours a quarter of a decade apart. Atoms within 0.35 Å of a plane are labelled.

The electron localisation function, ELF, is near 1 where electrons pair, 0.5 in a uniform gas, and near 0 between closed shells. It was found from the smooth valence orbitals on a grid of 24×28×360 points, so it is only qualitative near a nucleus, and means nothing inside the cores. These are its values along the same lines.

| Share | Xe–F | Hg–F |
| --- | --- | --- |
| 0.25 | 0.30 | 0.59 |
| 0.30 | 0.41 | 0.55 |
| 0.35 | 0.50 | 0.46 |
| 0.40 | 0.55 | 0.34 |
| 0.45 | 0.54 | 0.23 |
| 0.50 | 0.51 | 0.17 |
| 0.55 | 0.52 | 0.21 |
| 0.60 | 0.58 | 0.39 |
| 0.65 | 0.69 | 0.63 |
| 0.70 | 0.75 | 0.76 |
| 0.75 | 0.75 | 0.77 |

| Pair | Mean ELF where the density is least |
| --- | --- |
| Xe–F | 0.50 |
| Hg–F | 0.10 |

Its maxima above 0.6 that lie over 0.45 Å from every nucleus mark bonding pairs, lone pairs, or the closed outer shell of an anion or a cation. One this close to a heavy atom can lie inside its core. In a void with almost no density the function is unreliable. Those over 0.5 Å beyond the nearest atom's covalent radius aren't listed. This is the highest beside each site.

| Nearest site | ELF | Fractional position | Distance (Å) | Next nearest | Its distance (Å) |
| --- | --- | --- | --- | --- | --- |
| Xe12 | 0.96 | 0.125 0.286 0.636 | 0.91 | F33 | 2.18 |
| Xe2 | 0.96 | 0.333 0.000 0.456 | 0.94 | F3 | 2.20 |
| Xe8 | 0.96 | 0.625 0.786 0.094 | 0.92 | F15 | 2.20 |
| Xe10 | 0.96 | 0.833 0.500 0.517 | 0.94 | F32 | 2.20 |
| Xe3 | 0.96 | 0.667 0.214 0.975 | 0.95 | F14 | 2.20 |
| Xe5 | 0.96 | 0.125 0.286 0.275 | 0.92 | F9 | 2.19 |
| Xe6 | 0.96 | 0.333 0.000 0.336 | 0.95 | F2 | 2.20 |
| Xe9 | 0.96 | 0.125 0.714 0.156 | 0.92 | F8 | 2.19 |
| Xe1 | 0.96 | 0.833 0.500 0.394 | 0.94 | F1 | 2.16 |
| Xe11 | 0.96 | 0.625 0.786 0.575 | 0.92 | F31 | 2.15 |
| Xe4 | 0.96 | 0.625 0.214 0.214 | 0.92 | F7 | 2.14 |
| Xe7 | 0.96 | 0.042 0.714 0.033 | 0.91 | F13 | 2.14 |
| F33 | 0.86 | 0.000 0.393 0.600 | 0.56 | Xe12 | 2.22 |
| F14 | 0.86 | 0.708 0.000 0.011 | 0.55 | Xe3 | 2.21 |
| F3 | 0.86 | 0.458 0.071 0.419 | 0.54 | Xe2 | 2.21 |
| F2 | 0.86 | 0.458 0.929 0.372 | 0.55 | Xe6 | 2.22 |
| F15 | 0.86 | 0.500 0.893 0.058 | 0.55 | Xe8 | 2.21 |
| F32 | 0.86 | 0.958 0.429 0.553 | 0.55 | Xe10 | 2.21 |
| F9 | 0.86 | 0.000 0.393 0.239 | 0.56 | Xe5 | 2.21 |
| F8 | 0.86 | 0.000 0.607 0.192 | 0.56 | Xe9 | 2.22 |
| F12 | 0.86 | 0.958 0.429 0.311 | 0.55 | Xe5 | 2.17 |
| F18 | 0.86 | 0.500 0.107 0.131 | 0.55 | Xe8 | 2.16 |
| F11 | 0.86 | 0.458 0.071 0.300 | 0.55 | Xe6 | 2.16 |
| F17 | 0.86 | 0.958 0.571 0.119 | 0.56 | Xe9 | 2.16 |
| F5 | 0.86 | 0.958 0.429 0.481 | 0.54 | Xe10 | 2.16 |
| F6 | 0.86 | 0.458 0.929 0.492 | 0.53 | Xe2 | 2.16 |
| F23 | 0.86 | 0.500 0.036 0.936 | 0.51 | Xe3 | 2.27 |
| F13 | 0.86 | 0.958 0.464 0.997 | 0.54 | Xe7 | 2.25 |
| F36 | 0.86 | 0.000 0.429 0.675 | 0.57 | Xe12 | 2.29 |
| F1 | 0.86 | 0.958 0.571 0.358 | 0.57 | Xe1 | 2.26 |
| F10 | 0.86 | 0.708 0.000 0.253 | 0.56 | Xe4 | 2.26 |
| F31 | 0.86 | 0.500 0.893 0.539 | 0.56 | Xe11 | 2.26 |
| F34 | 0.86 | 0.708 0.000 0.614 | 0.55 | Xe11 | 2.27 |
| F4 | 0.86 | 0.000 0.607 0.433 | 0.56 | Xe1 | 2.26 |
| F16 | 0.86 | 0.208 0.500 0.072 | 0.56 | Xe7 | 2.26 |
| F7 | 0.86 | 0.500 0.893 0.178 | 0.57 | Xe4 | 2.27 |
| F35 | 0.86 | 0.625 0.893 0.658 | 0.59 | Hg6 | 2.26 |
| F24 | 0.86 | 0.083 0.429 0.953 | 0.57 | Hg2 | 2.15 |
| F26 | 0.85 | 0.833 0.000 0.708 | 0.55 | Hg6 | 2.15 |
| F21 | 0.85 | 0.333 0.500 0.903 | 0.56 | Hg2 | 2.14 |
| F30 | 0.85 | 0.833 0.000 0.800 | 0.54 | Hg4 | 2.13 |
| F29 | 0.85 | 0.333 0.500 0.811 | 0.54 | Hg5 | 2.12 |
| F20 | 0.85 | 0.375 0.500 0.844 | 0.55 | Hg5 | 2.17 |
| F27 | 0.85 | 0.875 0.000 0.767 | 0.56 | Hg4 | 2.16 |
| F22 | 0.85 | 0.833 0.964 0.892 | 0.54 | Hg1 | 2.14 |
| F25 | 0.85 | 0.333 0.536 0.719 | 0.53 | Hg3 | 2.14 |
| F28 | 0.85 | 0.375 0.500 0.753 | 0.58 | Hg3 | 2.16 |
| F19 | 0.85 | 0.875 0.000 0.858 | 0.58 | Hg1 | 2.16 |
| Hg2 | 0.60 | 0.875 0.500 0.928 | 0.47 | F24 | 1.63 |
| Hg6 | 0.60 | 0.375 0.036 0.683 | 0.49 | F35 | 1.63 |

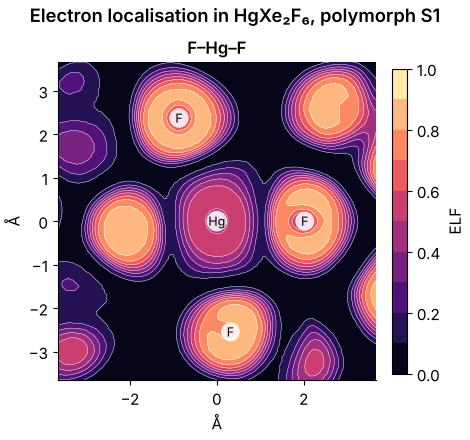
The electron localisation function of the valence electrons in a plane through F–Hg–F. Atoms within 0.35 Å of a plane are labelled, and values inside their cores mean nothing. Any specks or ragged edges where the density is low are numerical noise.

VASP averages an electron's electrostatic energy in the smooth density over a small sphere round each nucleus. Between atoms of one element, a lower energy tends to bind the core electrons more tightly. It isn't a core level, which also feels exchange and correlation, and the true shape of the atom's own shells inside its sphere. So calculated core levels can split by more or less. These are VASP's values in eV, with the atoms in order of atomic number.

```
 average (electrostatic) potential at core
       1-121.3063       2-121.3056       3-121.3078       4-121.3078       5-121.3123
       6-121.3095       7-121.3004       8-121.2996       9-121.3021      10-121.3017
      11-121.3042      12-121.3037      13-121.2833      14-121.3916      15-121.2977
      16-121.2831      17-121.2982      18-121.3001      19-120.6573      20-120.6569
      21-120.8095      22-120.6183      23-121.5274      24-119.9150      25-120.6224
      26-120.8188      27-120.6624      28-120.6574      29-120.6625      30-120.6653
      31-121.2985      32-121.3117      33-121.4076      34-121.2990      35-119.9285
      36-121.5413      37 -62.3287      38 -62.3310      39 -62.3062      40 -62.3234
      41 -62.3251      42 -62.3270      43 -62.3226      44 -62.3197      45 -62.3221
      46 -62.3319      47 -62.3375      48 -62.3242      49 -98.3769      50 -98.4170
      51 -98.3816      52 -98.3713      53 -98.3693      54 -98.4277
```

| Site | Energy at the core (eV) | Below the element's mean (eV) | Madelung potential of the Bader charges (V) | Of the nominal charges (V) |
| --- | --- | --- | --- | --- |
| Hg1 | -98.377 | -0.01 | -14.49 | -21.43 |
| Hg2 | -98.417 | +0.03 | -13.89 | -21.12 |
| Hg3 | -98.382 | -0.01 | -14.50 | -21.42 |
| Hg4 | -98.371 | -0.02 | -14.51 | -21.41 |
| Hg5 | -98.369 | -0.02 | -14.51 | -21.41 |
| Hg6 | -98.428 | +0.04 | -13.88 | -21.09 |
| Xe1 | -62.329 | 0.00 | -10.53 | -17.13 |
| Xe2 | -62.331 | +0.01 | -10.52 | -17.12 |
| Xe3 | -62.306 | -0.02 | -10.76 | -17.34 |
| Xe4 | -62.323 | 0.00 | -10.52 | -17.14 |
| Xe5 | -62.325 | 0.00 | -10.52 | -17.14 |
| Xe6 | -62.327 | 0.00 | -10.52 | -17.13 |
| Xe7 | -62.323 | 0.00 | -10.51 | -17.17 |
| Xe8 | -62.320 | -0.01 | -10.54 | -17.15 |
| Xe9 | -62.322 | 0.00 | -10.53 | -17.14 |
| Xe10 | -62.332 | +0.01 | -10.53 | -17.11 |
| Xe11 | -62.337 | +0.01 | -10.50 | -17.12 |
| Xe12 | -62.324 | 0.00 | -10.74 | -17.27 |
| F1 | -121.306 | +0.23 | +6.49 | +10.40 |
| F2 | -121.306 | +0.23 | +6.49 | +10.40 |
| F3 | -121.308 | +0.24 | +6.49 | +10.41 |
| F4 | -121.308 | +0.24 | +6.49 | +10.41 |
| F5 | -121.312 | +0.24 | +6.49 | +10.41 |
| F6 | -121.309 | +0.24 | +6.49 | +10.42 |
| F7 | -121.300 | +0.23 | +6.49 | +10.39 |
| F8 | -121.300 | +0.23 | +6.49 | +10.39 |
| F9 | -121.302 | +0.23 | +6.49 | +10.39 |
| F10 | -121.302 | +0.23 | +6.49 | +10.39 |
| F11 | -121.304 | +0.23 | +6.49 | +10.39 |
| F12 | -121.304 | +0.23 | +6.49 | +10.40 |
| F13 | -121.283 | +0.21 | +6.41 | +10.33 |
| F14 | -121.392 | +0.32 | +6.40 | +10.31 |
| F15 | -121.298 | +0.23 | +6.49 | +10.38 |
| F16 | -121.283 | +0.21 | +6.48 | +10.37 |
| F17 | -121.298 | +0.23 | +6.48 | +10.37 |
| F18 | -121.300 | +0.23 | +6.49 | +10.38 |
| F19 | -120.657 | -0.41 | +5.79 | +8.64 |
| F20 | -120.657 | -0.41 | +5.82 | +8.66 |
| F21 | -120.809 | -0.26 | +5.86 | +8.83 |
| F22 | -120.618 | -0.45 | +5.85 | +8.69 |
| F23 | -121.527 | +0.46 | +5.72 | +9.39 |
| F24 | -119.915 | -1.16 | +5.87 | +8.93 |
| F25 | -120.622 | -0.45 | +5.85 | +8.70 |
| F26 | -120.819 | -0.25 | +5.86 | +8.85 |
| F27 | -120.662 | -0.41 | +5.82 | +8.67 |
| F28 | -120.657 | -0.41 | +5.79 | +8.65 |
| F29 | -120.662 | -0.41 | +5.79 | +8.64 |
| F30 | -120.665 | -0.41 | +5.79 | +8.65 |
| F31 | -121.299 | +0.23 | +6.49 | +10.42 |
| F32 | -121.312 | +0.24 | +6.50 | +10.43 |
| F33 | -121.408 | +0.34 | +6.41 | +10.37 |
| F34 | -121.299 | +0.23 | +6.43 | +10.39 |
| F35 | -119.928 | -1.14 | +5.89 | +8.98 |
| F36 | -121.541 | +0.47 | +5.73 | +9.44 |

The Madelung potentials are Ewald sums over point charges at the other nuclei. A higher one binds electrons more tightly, but it leaves out the atom's own charge and the shapes of its neighbours, so it need not follow small shifts. Their energy, E = ½ Σ qV, is -3.83 eV per atom with the Bader charges and -9.44 with the nominal ones.

## Elastic constants of HgXe2F6, polymorph S1

The elastic tensor says how hard the crystal is to deform in each way, and so whether it is mechanically stable, how stiff a polycrystal or a film of it would be, and how fast sound travels in it. It is found here by straining the cell a little, relaxing the atoms and reading the stress.

### The set-up

The calculations are in VASP, with the projector augmented-wave method, plane waves up to 600 eV and r²SCAN+rVV10. The cell has 54 atoms, and its k-mesh is 5×5×1, centred on Γ. There is no spin polarisation or spin–orbit coupling. Every distorted cell keeps that mesh and the same Fourier grids, of which the finer is 60×60×864, so that the errors of the grids cancel between cells. VASP calculates one fixed geometry at a time, which is called a point, and a quasi-Newton optimiser outside it moves the atoms between points, with a first guess at the curvatures that it corrects as it goes. The first point of a run starts from rough orbitals in PBE.

These settings move the minimum a little, so the cell was relaxed again, from where an earlier relaxation had ended, and then the atoms alone. The points' volumes were 979.37, 959.91, 979.36, 978.17, 978.17, 978.17, 978.17, 978.17, 978.17, 978.17, 978.17, 978.17, 978.17, 978.17 and 978.17 Å³. The second is a deliberate change, which tests the stress against the energy. A soft crystal's stress depends strongly on where its atoms sit, so the limit on forces is 3 meV/Å, or 6 after eight points. VASP's input for the last of these points was:

```
ENCUT = 600
PREC = Normal
LASPH = True
GGA_COMPAT = False
LMAXMIX = 6
LREAL = False
ISIF = 2
ALGO = Normal
EDIFF = 2.7e-06
NELM = 100
NELMIN = 14
NBANDS = 283
ISMEAR = 0
SIGMA = 0.03
NGXF = 60
NGYF = 60
NGZF = 864
NGX = 30
NGY = 30
NGZ = 384
AMIX = 0.4
AMIX_MAG = 0.6
BMIX_MAG = 0.3
AMIN = 0.1
METAGGA = R2SCAN
LUSE_VDW = True
IVDW_NL = 2
BPARAM = 11.95
CPARAM = 0.0093
```

At the first point the electrons settled in these cycles, whose columns are the step, the energy in eV, its change, the change of the band energy, the number of evaluations, and the residuals of the orbitals and of the density:

```
DAV:   1    -0.725949341595E+03   -0.72595E+03   -0.95639E+00  6652   0.143E+01    0.371E+00
DAV:   2    -0.725762293808E+03    0.18705E+00   -0.10398E+00  7512   0.644E+00    0.195E+00
DAV:   3    -0.725754992435E+03    0.73014E-02   -0.21795E-01  7616   0.189E+00    0.123E+00
DAV:   4    -0.725755146700E+03   -0.15426E-03   -0.51634E-02  7576   0.141E+00    0.566E-01
DAV:   5    -0.725754179183E+03    0.96752E-03   -0.34983E-03  7320   0.323E-01    0.235E-01
DAV:   6    -0.725753799951E+03    0.37923E-03   -0.30795E-03  7480   0.286E-01    0.839E-02
DAV:   7    -0.725753836886E+03   -0.36935E-04   -0.24251E-04  7496   0.622E-02    0.386E-02
DAV:   8    -0.725753849955E+03   -0.13068E-04   -0.30392E-05  6528   0.282E-02    0.210E-02
DAV:   9    -0.725753861007E+03   -0.11052E-04   -0.51060E-06  3768   0.220E-02    0.817E-03
DAV:  10    -0.725753866442E+03   -0.54355E-05   -0.10554E-05  4848   0.101E-02    0.257E-03
DAV:  11    -0.725753864506E+03    0.19364E-05   -0.12113E-06  3232   0.652E-03
```

For each point the next listing has VASP's last cycle, its energy in eV and its stress, and then the largest force. The stress is in kbar, in the order xx, yy, zz, xy, yz, zx, and is positive in compression. Below, stresses are multiplied by −0.1, to be in GPa and positive in tension, and are put in the order xx, yy, zz, yz, xz, xy.

```
point 1
DAV:  11    -0.725753864506E+03    0.19364E-05   -0.12113E-06  3232   0.652E-03
   1 F= -.72575386E+03 E0= -.72575386E+03  d E =-.407693E-16
  in kB      -3.34201    -2.15365    -2.39977     0.00000     0.00000     0.04908
  largest force 28.2 meV/Å
point 2
DAV:  11    -0.725731363510E+03    0.17724E-05   -0.27245E-06  3424   0.159E-02
   1 F= -.72573136E+03 E0= -.72573136E+03  d E =-.375846E-24
  in kB       2.25443     1.98767     3.14590     0.00000     0.00000     0.05282
  largest force 53.4 meV/Å
point 3
DAV:  11    -0.725755231406E+03    0.16096E-05   -0.22226E-06  3392   0.153E-02
   1 F= -.72575523E+03 E0= -.72575523E+03  d E =-.118618E-16
  in kB      -2.10587    -3.19348    -2.88959     0.00000     0.00000    -0.19787
  largest force 17.5 meV/Å
point 4
DAV:   9    -0.725757509152E+03    0.33597E-06   -0.14087E-05  4944   0.259E-02
   1 F= -.72575751E+03 E0= -.72575751E+03  d E =-.844917E-24
  in kB      -2.43696    -2.55368    -2.36775     0.00000     0.00000     0.01346
  largest force 14.3 meV/Å
point 5
DAV:   5    -0.725757509289E+03   -0.65727E-06   -0.77057E-06  3992   0.148E-02
   1 F= -.72575751E+03 E0= -.72575751E+03  d E =-.107708E-23
  in kB      -2.44531    -2.54083    -2.37166     0.00000     0.00000     0.01041
  largest force 14.3 meV/Å
point 6
DAV:   8    -0.725757365722E+03   -0.75484E-06   -0.14592E-05  5376   0.165E-02
   1 F= -.72575737E+03 E0= -.72575737E+03  d E =-.749744E-24
  in kB      -2.81621    -2.82636    -2.70297     0.00000     0.00000     0.01011
  largest force 17.0 meV/Å
point 7
DAV:  16    -0.725614991314E+03   -0.28718E-06   -0.12285E-06  3160   0.750E-03
   1 F= -.72561499E+03 E0= -.72561499E+03  d E =-.763464E-22
  in kB      -3.11499    -1.02585    -5.17739     0.00000     0.00000    -0.20722
  largest force 379.6 meV/Å
point 8
DAV:  16    -0.725756292893E+03   -0.39978E-06   -0.14121E-06  3056   0.762E-03
   1 F= -.72575629E+03 E0= -.72575629E+03  d E =-.464111E-24
  in kB      -2.60930    -2.51569    -2.38762     0.00000     0.00000     0.00130
  largest force 48.7 meV/Å
point 9
DAV:  14    -0.725757254786E+03    0.35965E-07   -0.32621E-07  2808   0.348E-03
   1 F= -.72575725E+03 E0= -.72575725E+03  d E =-.564616E-24
  in kB      -2.51648    -2.49940    -2.38590     0.00000     0.00000     0.00173
  largest force 21.4 meV/Å
point 10
DAV:  14    -0.725757435824E+03    0.71304E-09   -0.46251E-08  2784   0.904E-04
   1 F= -.72575744E+03 E0= -.72575744E+03  d E =-.696924E-24
  in kB      -2.51637    -2.50853    -2.38147     0.00000     0.00000     0.00238
  largest force 17.6 meV/Å
point 11
DAV:  14    -0.725757642412E+03   -0.53726E-07   -0.92601E-08  2784   0.200E-03
   1 F= -.72575764E+03 E0= -.72575764E+03  d E =-.886979E-24
  in kB      -2.54306    -2.51458    -2.36791     0.00000     0.00000     0.00122
  largest force 17.1 meV/Å
point 12
DAV:  15    -0.725757909458E+03    0.30275E-06   -0.22000E-06  2824   0.110E-02
   1 F= -.72575791E+03 E0= -.72575791E+03  d E =-.240941E-23
  in kB      -2.66475    -2.63713    -2.44496     0.00000     0.00000     0.01168
  largest force 8.6 meV/Å
point 13
DAV:  14    -0.725757806861E+03    0.44612E-06   -0.72931E-07  2872   0.941E-03
   1 F= -.72575781E+03 E0= -.72575781E+03  d E =-.875801E-23
  in kB      -2.51377    -2.46685    -2.25867     0.00000     0.00000     0.00466
  largest force 13.4 meV/Å
point 14
DAV:  14    -0.725757910966E+03    0.77780E-08   -0.82136E-08  2784   0.145E-03
   1 F= -.72575791E+03 E0= -.72575791E+03  d E =-.273309E-23
  in kB      -2.49475    -2.48432    -2.29915     0.00000     0.00000     0.00469
  largest force 4.0 meV/Å
point 15
DAV:  14    -0.725757911047E+03   -0.13657E-07   -0.25680E-08  2744   0.898E-04
   1 F= -.72575791E+03 E0= -.72575791E+03  d E =-.284266E-23
  in kB      -2.49592    -2.48527    -2.29940     0.00000     0.00000     0.00477
  largest force 4.8 meV/Å
```

The last point's cell, and its atoms' positions in Å and forces in eV/Å, follow. The atoms are in the order 36 F, 12 Xe and 6 Hg.

```
  volume of cell :      978.17
      direct lattice vectors                 reciprocal lattice vectors
     3.963605268 -0.000000000  0.000886010     0.252295540  0.000000000  0.000077712
    -0.000000000  4.196661909 -0.000000000     0.000000000  0.238284623  0.000000000
    -0.018113380 -0.000000000 58.805648565    -0.000003801  0.000000000  0.017005168

 POSITION                                       TOTAL-FORCE (eV/Angst)
 -----------------------------------------------------------------------------------
      0.27217      2.09833     21.25971         0.000618     -0.000000      0.000081
      2.25397     -0.00000     21.75623        -0.000065     -0.000000      0.000436
      2.25198     -0.00000     24.79940         0.001225     -0.000000      0.000226
      0.27130      2.09833     25.29538        -0.000243      0.000000     -0.000056
      0.27578      2.09833     28.33832         0.000194     -0.000000      0.000090
      2.25869     -0.00000     28.83506         0.001416      0.000000     -0.000633
      2.28697     -0.00000     10.64051         0.000109      0.000000     -0.000444
      0.30281      2.09833     11.13570         0.001094     -0.000000      0.000731
      0.29260      2.09833     14.18017         0.000068      0.000000     -0.000495
      2.27261     -0.00000     14.67607         0.000535     -0.000000      0.000491
      2.26211     -0.00000     17.72060         0.000466     -0.000000     -0.000177
      0.27924      2.09833     18.21574         0.000157     -0.000000      0.000644
      0.34357      2.09833      0.02401        -0.000157     -0.000000      0.000076
      2.30591     -0.00000      0.50313         0.001401     -0.000000     -0.000421
      2.30782     -0.00000      3.56030         0.000509     -0.000000     -0.000077
      0.32321      2.09833      4.05852         0.000635     -0.000000      0.000012
      0.31641      2.09833      7.10015         0.000760      0.000000     -0.000539
      2.29662     -0.00000      7.59611         0.000684     -0.000000      0.000614
      3.06615     -0.00000     50.03342        -0.001239     -0.000000      0.000728
      1.08817      2.09833     50.07417        -0.001630      0.000000     -0.000793
      1.73990      2.09833     52.76973        -0.000592      0.000000     -0.000877
      3.69047     -0.00000     52.71677        -0.000759     -0.000000      0.000887
      2.41355     -0.00000     55.26107        -0.001183      0.000000      0.000357
      0.64788      2.09833     55.68442        -0.001533     -0.000000      0.001139
      1.70863      2.09833     42.01697        -0.002182      0.000000      0.000483
      3.72044     -0.00000     41.96658        -0.002033     -0.000000      0.001444
      3.07016     -0.00000     44.66113        -0.001943     -0.000000      0.000991
      1.08395      2.09833     44.70000        -0.002525      0.000000     -0.000299
      1.69753      2.09833     47.37683        -0.001566      0.000000     -0.000595
      3.67894     -0.00000     47.35801        -0.001702      0.000000      0.000379
      2.27144     -0.00000     31.87521         0.000775     -0.000000      0.000219
      0.29255      2.09833     32.37414         0.000525      0.000000     -0.000463
      0.29795      2.09833     35.42923        -0.000007     -0.000000      0.000079
      2.29853     -0.00000     35.90961         0.001228      0.000000     -0.000553
      2.62303     -0.00000     39.04664        -0.001276      0.000000      0.000187
      0.42116      2.09833     39.47718        -0.000609      0.000000     -0.000111
      0.27188      2.09833     23.27757        -0.000582      0.000000     -0.000396
      2.25562     -0.00000     26.81729        -0.001416      0.000000     -0.000305
      2.32712     -0.00000     57.29659        -0.001133      0.000000     -0.000319
      2.27998     -0.00000     12.65832        -0.000179      0.000000     -0.000705
      0.28603      2.09833     16.19797        -0.000739      0.000000     -0.000779
      2.25819     -0.00000     19.73845        -0.001040      0.000000     -0.000529
      0.33341      2.09833      2.03974        -0.000036      0.000000     -0.000122
      2.30237     -0.00000      5.57847         0.000044      0.000000     -0.000370
      0.30982      2.09833      9.11792        -0.000191      0.000000     -0.000396
      0.28410      2.09833     30.35602         0.000808     -0.000000     -0.000105
      2.28542     -0.00000     33.89398        -0.001075      0.000000     -0.000030
      0.33591      2.09833     37.44136        -0.001325      0.000000     -0.000888
      1.40994     -0.00000     51.39767         0.001905     -0.000000      0.000759
      3.36592      2.09833     54.08735         0.000155     -0.000000      0.000532
      3.39013      2.09833     43.33746         0.003830     -0.000000     -0.000776
      1.40353     -0.00000     46.02391         0.004706     -0.000000     -0.000719
      3.38591      2.09833     48.71073         0.003921     -0.000000      0.000994
      1.38165     -0.00000     40.64721         0.001194     -0.000000      0.000393
 -----------------------------------------------------------------------------------
    total drift:                                0.002998      0.000000      0.006185
```

This is the unstrained structure of polymorph S1. Reduced by its symmetry, with the conventional cell in Å and degrees and one atom of each site, it is:

```
Pm; a 3.964, b 4.197, c 58.806, α 90.0, β 90.0, γ 90.0
Hg 1a 0.360 0.000 0.874
Hg 1b 0.853 0.500 0.920
Hg 1b 0.859 0.500 0.737
Hg 1a 0.358 0.000 0.783
Hg 1b 0.858 0.500 0.828
Hg 1a 0.352 0.000 0.691
Xe 1b 0.070 0.500 0.396
Xe 1a 0.571 0.000 0.456
Xe 1a 0.592 0.000 0.974
Xe 1a 0.576 0.000 0.215
Xe 1b 0.073 0.500 0.275
Xe 1a 0.571 0.000 0.336
Xe 1b 0.084 0.500 0.035
Xe 1a 0.581 0.000 0.095
Xe 1b 0.079 0.500 0.155
Xe 1b 0.074 0.500 0.516
Xe 1a 0.579 0.000 0.576
Xe 1b 0.088 0.500 0.637
F 1b 0.070 0.500 0.362
F 1a 0.570 0.000 0.370
F 1a 0.570 0.000 0.422
F 1b 0.070 0.500 0.430
F 1b 0.072 0.500 0.482
F 1a 0.572 0.000 0.490
F 1a 0.578 0.000 0.181
F 1b 0.077 0.500 0.189
F 1b 0.075 0.500 0.241
F 1a 0.575 0.000 0.250
F 1a 0.572 0.000 0.301
F 1b 0.072 0.500 0.310
F 1b 0.087 0.500 0.000
F 1a 0.582 0.000 0.009
F 1a 0.583 0.000 0.061
F 1b 0.082 0.500 0.069
F 1b 0.080 0.500 0.121
F 1a 0.580 0.000 0.129
F 1a 0.777 0.000 0.851
F 1b 0.278 0.500 0.852
F 1b 0.443 0.500 0.897
F 1a 0.935 0.000 0.896
F 1a 0.613 0.000 0.940
F 1b 0.168 0.500 0.947
F 1b 0.434 0.500 0.714
F 1a 0.942 0.000 0.714
F 1a 0.778 0.000 0.759
F 1b 0.277 0.500 0.760
F 1b 0.432 0.500 0.806
F 1a 0.932 0.000 0.805
F 1a 0.576 0.000 0.542
F 1b 0.076 0.500 0.551
F 1b 0.078 0.500 0.602
F 1a 0.583 0.000 0.611
F 1a 0.665 0.000 0.664
F 1b 0.109 0.500 0.671
Hg has 2 or 6 F at 2.03–2.53 Å; Xe has 2 F at 2.01–2.04 Å.
```

Tensors and directions refer to the frame that has x along a, y along b and z along c. In it the conventional cell's vectors, in Å, are:

```
a = 3.9636 0.0000 0.0009
b = 0.0000 4.1967 0.0000
c = -0.0181 0.0000 58.8056
```

### The strained cells

Hooke's law in Voigt's notation is σ = C ε, where the indices 1 to 6 stand for xx, yy, zz, yz, xz and xy, and a shear is the engineering strain, twice the tensor's entry. The symmetry of this cell leaves 13 independent constants. Each strain gives six stresses, and 4 strains fix them all. Each is taken with both signs, and half the difference of the two stresses is used, which cancels the stress at rest and the term of second order. In each run the first point has the atoms carried along by the strain, and the later ones relax them at a fixed cell. The last geometry is calculated again, from its own orbitals, since the stress settles later than the energy. The forces' change between such repeats is their noise, and can take them a little over the limit.

Strain 1 is ε₁ = 1%.

```
point 1
DAV:  11    -0.725738711821E+03    0.17324E-05   -0.13192E-06  3240   0.695E-03
   1 F= -.72573871E+03 E0= -.72573871E+03  d E =-.189019E-13
  in kB      -8.28685    -5.70185    -5.41704     0.00000     0.00000     0.00507
  largest force 102.8 meV/Å
point 2
DAV:  19    -0.725747128250E+03   -0.10882E-05   -0.18972E-05  5680   0.183E-02
   1 F= -.72574713E+03 E0= -.72574713E+03  d E =-.162911E-26
  in kB      -5.76379    -3.91063    -3.94927     0.00000     0.00000    -0.00110
  largest force 18.1 meV/Å
point 3
DAV:  12    -0.725747192240E+03    0.10152E-05   -0.61038E-06  3792   0.178E-02
   1 F= -.72574719E+03 E0= -.72574719E+03  d E =-.892984E-27
  in kB      -5.25302    -3.57609    -3.63118     0.00000     0.00000    -0.00056
  largest force 12.9 meV/Å
point 4
DAV:   8    -0.725747311425E+03    0.10183E-05   -0.26705E-06  3192   0.913E-03
   1 F= -.72574731E+03 E0= -.72574731E+03  d E =-.347559E-25
  in kB      -5.47408    -3.70708    -3.76035     0.00000     0.00000    -0.00020
  largest force 9.2 meV/Å
point 5
DAV:  14    -0.725746069811E+03   -0.57385E-07   -0.56861E-07  2896   0.503E-03
   1 F= -.72574607E+03 E0= -.72574607E+03  d E =-.973815E-21
  in kB      -6.17791    -4.07895    -4.10641     0.00000     0.00000     0.00827
  largest force 34.3 meV/Å
point 6
DAV:  14    -0.725747331670E+03   -0.10154E-06   -0.87914E-07  2880   0.424E-03
   1 F= -.72574733E+03 E0= -.72574733E+03  d E =-.541845E-24
  in kB      -5.65307    -3.82925    -3.85435     0.00000     0.00000     0.00306
  largest force 5.8 meV/Å
point 7
DAV:  14    -0.725747369321E+03   -0.10259E-08   -0.37015E-08  2760   0.110E-03
   1 F= -.72574737E+03 E0= -.72574737E+03  d E =-.394800E-24
  in kB      -5.57017    -3.77751    -3.81753     0.00000     0.00000     0.00304
  largest force 2.6 meV/Å
point 8
DAV:  14    -0.725747369302E+03   -0.22774E-08   -0.17201E-08  2728   0.818E-04
   1 F= -.72574737E+03 E0= -.72574737E+03  d E =-.522902E-24
  in kB      -5.57054    -3.77782    -3.81768     0.00000     0.00000     0.00307
  largest force 2.5 meV/Å
```

The last point's cell, positions and forces are:

```
  volume of cell :      987.95
      direct lattice vectors                 reciprocal lattice vectors
     4.003241400 -0.000000000  0.000886000     0.249797559  0.000000000  0.000077712
     0.000000000  4.196661900 -0.000000000     0.000000000  0.238284623  0.000000000
    -0.018294500  0.000000000 58.805648600    -0.000003764  0.000000000  0.017005168

 POSITION                                       TOTAL-FORCE (eV/Angst)
 -----------------------------------------------------------------------------------
      0.28778      2.09833     21.26110         0.000476     -0.000000      0.000196
      2.28958      0.00000     21.75651         0.000134     -0.000000     -0.000243
      2.28896      0.00000     24.80253         0.000451      0.000000      0.000056
      0.28750      2.09833     25.29712         0.000182     -0.000000     -0.000267
      0.29083      2.09833     28.34330         0.000637      0.000000     -0.000249
      2.29334      0.00000     28.83850        -0.000141      0.000000     -0.000335
      2.31031      0.00000     10.63787         0.000122     -0.000000      0.000378
      0.30804      2.09833     11.13207        -0.000036     -0.000000      0.000075
      0.29984      2.09833     14.17859         0.000211     -0.000000      0.000309
      2.30077      0.00000     14.67387        -0.000027      0.000000     -0.000084
      2.29456      0.00000     17.72049         0.000312      0.000000      0.000337
      0.29263      2.09833     18.21461         0.000066      0.000000     -0.000219
      0.33659      2.09833      0.01631        -0.000194      0.000000      0.000519
      2.31750      0.00000      0.49246         0.000072     -0.000000      0.001028
      2.32684      0.00000      3.55427        -0.000158     -0.000000      0.000828
      0.32262      2.09833      4.05125         0.000101      0.000000      0.000265
      0.31825      2.09833      7.09608         0.000011     -0.000000      0.000474
      2.31877      0.00000      7.59059        -0.000052      0.000000      0.000043
      3.06078      0.00000     50.03121        -0.001346      0.000000      0.000710
      1.06333      2.09833     50.07106        -0.000989     -0.000000     -0.000160
      1.77646      2.09833     52.76314         0.001054     -0.000000      0.000940
      3.74518      0.00000     52.70949         0.000975      0.000000     -0.000096
      2.42353      0.00000     55.25000        -0.000796     -0.000000     -0.000363
      0.64048      2.09833     55.67351        -0.000681     -0.000000     -0.000241
      1.74225      2.09833     42.02693         0.000971     -0.000000      0.000049
      3.77589      0.00000     41.97310         0.001112     -0.000000     -0.000974
      3.06470      0.00000     44.66440        -0.000995     -0.000000      0.000237
      1.05830      2.09833     44.70425        -0.001200      0.000000     -0.000628
      1.73739      2.09833     47.37995         0.000769      0.000000      0.000379
      3.73864      0.00000     47.35595         0.000777     -0.000000     -0.000092
      2.29699      0.00000     31.88192         0.000534     -0.000000     -0.000645
      0.29818      2.09833     32.37952        -0.000287     -0.000000     -0.000702
      0.29131      2.09833     35.43950         0.000515      0.000000     -0.000679
      2.31426      0.00000     35.91673        -0.000535      0.000000     -0.000578
      2.63958      0.00000     39.06123        -0.000709     -0.000000     -0.000065
      0.41837      2.09833     39.48766        -0.000662      0.000000      0.000010
      0.28738      2.09833     23.27912         0.000635     -0.000000     -0.000336
      2.29109      0.00000     26.82057         0.000694      0.000000     -0.000157
      2.33681      0.00000     57.28576        -0.000070      0.000000     -0.002104
      2.30557      0.00000     12.65586         0.000267     -0.000000      0.000070
      0.29627      2.09833     16.19660         0.000282     -0.000000     -0.000020
      2.29199      0.00000     19.73851         0.000479     -0.000000     -0.000276
      0.32975      2.09833      2.03220        -0.000167     -0.000000     -0.000463
      2.32301      0.00000      5.57268         0.000038     -0.000000     -0.000369
      0.31338      2.09833      9.11403         0.000170     -0.000000     -0.000154
      0.29467      2.09833     30.36118         0.000179      0.000000      0.000242
      2.30581      0.00000     33.90091         0.000440     -0.000000      0.000592
      0.33016      2.09833     37.45179         0.000103     -0.000000      0.002491
      1.41702      0.00000     51.39404        -0.000464     -0.000000     -0.001144
      3.40125      2.09833     54.07755        -0.000987      0.000000     -0.001849
      3.41769      2.09833     43.34178        -0.000373      0.000000      0.001411
      1.41367      0.00000     46.02678        -0.000461     -0.000000      0.000024
      3.41554      2.09833     48.70901        -0.000460     -0.000000     -0.000208
      1.39825      0.00000     40.65881        -0.000979      0.000000      0.002037
 -----------------------------------------------------------------------------------
    total drift:                                0.002486      0.000000      0.002564
```

Strain 1 reversed is ε₁ = −1%.

```
point 1
DAV:  11    -0.725738696029E+03    0.16848E-05   -0.13065E-06  3232   0.687E-03
   1 F= -.72573870E+03 E0= -.72573870E+03  d E =-.355746E-17
  in kB       3.80559     0.84935     1.04534     0.00000     0.00000     0.00439
  largest force 106.1 meV/Å
point 2
DAV:  14    -0.725746593038E+03   -0.13382E-05   -0.35454E-06  3408   0.195E-02
   1 F= -.72574659E+03 E0= -.72574659E+03  d E =-.189065E-16
  in kB       1.86306    -0.40154    -0.24296     0.00000     0.00000     0.00636
  largest force 25.1 meV/Å
point 3
DAV:   8    -0.725746831556E+03   -0.68059E-06   -0.98696E-06  5392   0.245E-02
   1 F= -.72574683E+03 E0= -.72574683E+03  d E =-.209817E-18
  in kB       0.79796    -1.20426    -0.89433     0.00000     0.00000    -0.00193
  largest force 19.6 meV/Å
point 4
DAV:  16    -0.725673921180E+03   -0.37653E-07   -0.63030E-06  3848   0.137E-02
   1 F= -.72567392E+03 E0= -.72567392E+03  d E =-.621562E-14
  in kB      -3.49907    -3.92257    -2.96501     0.00000     0.00000     0.02863
  largest force 258.6 meV/Å
point 5
DAV:  17    -0.725744740500E+03   -0.22486E-05   -0.15662E-06  3240   0.788E-03
   1 F= -.72574474E+03 E0= -.72574474E+03  d E =-.772369E-23
  in kB      -0.29547    -2.10034    -1.32821     0.00000     0.00000    -0.00511
  largest force 60.2 meV/Å
point 6
DAV:  14    -0.725746748302E+03   -0.10896E-05   -0.47363E-06  3336   0.911E-03
   1 F= -.72574675E+03 E0= -.72574675E+03  d E =-.299360E-19
  in kB       0.63373    -1.34341    -0.88921     0.00000     0.00000    -0.00101
  largest force 18.0 meV/Å
point 7
DAV:  14    -0.725746969983E+03   -0.13315E-07   -0.78191E-08  2808   0.193E-03
   1 F= -.72574697E+03 E0= -.72574697E+03  d E =-.585339E-20
  in kB       0.50211    -1.49271    -1.00109     0.00000     0.00000    -0.00563
  largest force 22.4 meV/Å
point 8
DAV:  14    -0.725747221215E+03    0.52190E-07   -0.18654E-07  2808   0.247E-03
   1 F= -.72574722E+03 E0= -.72574722E+03  d E =-.203025E-19
  in kB       0.66460    -1.40151    -0.92731     0.00000     0.00000    -0.00215
  largest force 14.2 meV/Å
point 9
DAV:  14    -0.725747177165E+03   -0.10265E-06   -0.75839E-07  2808   0.407E-03
   1 F= -.72574718E+03 E0= -.72574718E+03  d E =-.792438E-18
  in kB       1.05197    -1.12730    -0.71663     0.00000     0.00000     0.00638
  largest force 17.3 meV/Å
point 10
DAV:  14    -0.725747437673E+03   -0.10808E-06   -0.54529E-08  2768   0.315E-03
   1 F= -.72574744E+03 E0= -.72574744E+03  d E =-.327772E-18
  in kB       0.96226    -1.17617    -0.77001     0.00000     0.00000     0.00276
  largest force 8.9 meV/Å
point 11
DAV:  14    -0.725747385211E+03    0.23792E-08   -0.17574E-07  2784   0.294E-03
   1 F= -.72574739E+03 E0= -.72574739E+03  d E =-.106834E-18
  in kB       0.88039    -1.21702    -0.82942     0.00000     0.00000    -0.00293
  largest force 11.3 meV/Å
point 12
DAV:  14    -0.725747492910E+03   -0.20256E-07   -0.20314E-08  2784   0.161E-03
   1 F= -.72574749E+03 E0= -.72574749E+03  d E =-.280262E-18
  in kB       0.94901    -1.18218    -0.78683     0.00000     0.00000    -0.00001
  largest force 2.2 meV/Å
point 13
DAV:  14    -0.725747492891E+03   -0.94369E-08   -0.12292E-08  2700   0.632E-04
   1 F= -.72574749E+03 E0= -.72574749E+03  d E =-.280797E-18
  in kB       0.95016    -1.18050    -0.78504     0.00000     0.00000    -0.00005
  largest force 2.1 meV/Å
```

The last point's cell, positions and forces are:

```
  volume of cell :      968.39
      direct lattice vectors                 reciprocal lattice vectors
     3.923969200  0.000000000  0.000886000     0.254843981  0.000000000  0.000077713
     0.000000000  4.196661900 -0.000000000    -0.000000000  0.238284623  0.000000000
    -0.017932300 -0.000000000 58.805648600    -0.000003840  0.000000000  0.017005168

 POSITION                                       TOTAL-FORCE (eV/Angst)
 -----------------------------------------------------------------------------------
      0.27114      2.09833     21.25723        -0.000609     -0.000000     -0.000342
      2.23222      0.00000     21.75450         0.000529     -0.000000     -0.000034
      2.23342      0.00000     24.79589         0.000166     -0.000000     -0.000248
      0.27200      2.09833     25.29254         0.000253     -0.000000     -0.000151
      0.28278      2.09833     28.33369         0.000100     -0.000000     -0.000228
      2.24648      0.00000     28.83114         0.001382     -0.000000     -0.000286
      2.27629      0.00000     10.64151         0.000273     -0.000000     -0.000314
      0.31223      2.09833     11.13805         0.000944     -0.000000     -0.000023
      0.29809      2.09833     14.17997         0.000463      0.000000     -0.000467
      2.25729      0.00000     14.67676         0.001002     -0.000000      0.000050
      2.24244      0.00000     17.71921         0.000211     -0.000000     -0.000234
      0.27830      2.09833     18.21520         0.000646      0.000000     -0.000107
      0.34573      2.09833      0.03084         0.000246     -0.000000      0.000403
      2.29175      0.00000      0.51325        -0.000391     -0.000000      0.000650
      2.29152      0.00000      3.56485        -0.000185     -0.000000     -0.000293
      0.32728      2.09833      4.06496         0.000208     -0.000000      0.000097
      0.32320      2.09833      7.10279         0.000470     -0.000000     -0.000289
      2.28403      0.00000      7.60032        -0.000359      0.000000     -0.000049
      3.05701      0.00000     50.03401        -0.000228      0.000000      0.000890
      1.09783      2.09833     50.08237        -0.000067     -0.000000     -0.000035
      1.68870      2.09833     52.77701        -0.000256      0.000000      0.001095
      3.62058      0.00000     52.72654        -0.000427     -0.000000     -0.000305
      2.37940      0.00000     55.27093         0.000005     -0.000000      0.001580
      0.63406      2.09833     55.70205        -0.000377     -0.000000     -0.000523
      1.65607      2.09833     42.00994        -0.000573      0.000000      0.000380
      3.64757      0.00000     41.96021        -0.000627     -0.000000     -0.000820
      3.05913      0.00000     44.65360         0.000008     -0.000000      0.000511
      1.09355      2.09833     44.70184        -0.000427     -0.000000     -0.000442
      1.63642      2.09833     47.37853         0.000141     -0.000000      0.001095
      3.59810      0.00000     47.35780        -0.000107     -0.000000     -0.000340
      2.26330      0.00000     31.86843         0.000169     -0.000000     -0.000431
      0.30375      2.09833     32.36908         0.000785      0.000000     -0.000290
      0.30766      2.09833     35.41957        -0.000675     -0.000000     -0.000446
      2.28389      0.00000     35.90250         0.000423     -0.000000     -0.000518
      2.58919      0.00000     39.03168        -0.000882     -0.000000      0.001219
      0.40551      2.09833     39.46785        -0.000019     -0.000000     -0.000501
      0.27138      2.09833     23.27488         0.000963     -0.000000      0.000537
      2.24008      0.00000     26.81354        -0.000060     -0.000000      0.000565
      2.30449      0.00000     57.30696        -0.000360     -0.000000     -0.001312
      2.26687      0.00000     12.65916         0.000238     -0.000000      0.000201
      0.28821      2.09833     16.19757         0.000360      0.000000      0.000281
      2.23741      0.00000     19.73684        -0.000259     -0.000000      0.000421
      0.33648      2.09833      2.04639        -0.000928     -0.000000     -0.000299
      2.28760      0.00000      5.58284         0.001102     -0.000000      0.000167
      0.31793      2.09833      9.12041        -0.000635     -0.000000      0.000257
      0.29317      2.09833     30.35111         0.001625     -0.000000      0.000783
      2.27355      0.00000     33.88699        -0.000460      0.000000      0.000855
      0.33449      2.09833     37.43152        -0.000341     -0.000000      0.000746
      1.38966      0.00000     51.40353        -0.000535     -0.000000     -0.001436
      3.31431      2.09833     54.10020         0.000268     -0.000000     -0.002062
      3.34924      2.09833     43.33310        -0.000438      0.000000      0.000214
      1.37930      0.00000     46.02266        -0.001313     -0.000000     -0.000109
      3.34172      2.09833     48.71365        -0.001262     -0.000000     -0.001148
      1.34881      0.00000     40.63624        -0.000180      0.000000      0.001083
 -----------------------------------------------------------------------------------
    total drift:                               -0.005749      0.000000      0.006550
```

Strain 2 is ε₂ = 1%.

```
point 1
DAV:  11    -0.725744940960E+03    0.17454E-05   -0.13541E-06  3240   0.690E-03
   1 F= -.72574494E+03 E0= -.72574494E+03  d E =-.186785E-23
  in kB      -5.67849    -6.46296    -4.88904     0.00000     0.00000     0.00244
  largest force 44.7 meV/Å
point 2
DAV:  16    -0.725750011726E+03   -0.76141E-06   -0.22127E-05  6592   0.179E-02
   1 F= -.72575001E+03 E0= -.72575001E+03  d E =-.101522-107
  in kB      -3.88438    -4.53269    -3.72322     0.00000     0.00000     0.00014
  largest force 50.8 meV/Å
point 3
DAV:  12    -0.725750096664E+03   -0.25242E-05   -0.11246E-05  5088   0.142E-02
   1 F= -.72575010E+03 E0= -.72575010E+03  d E =-.823755-102
  in kB      -3.46549    -4.52025    -3.58491     0.00000     0.00000    -0.00051
  largest force 28.7 meV/Å
point 4
DAV:  12    -0.725748886382E+03   -0.52463E-06   -0.35799E-06  3368   0.987E-03
   1 F= -.72574889E+03 E0= -.72574889E+03  d E =-.262734E-97
  in kB      -3.39358    -4.66806    -3.68035     0.00000     0.00000     0.01796
  largest force 44.8 meV/Å
point 5
DAV:  15    -0.725750408849E+03    0.77066E-06   -0.98046E-06  5056   0.129E-02
   1 F= -.72575041E+03 E0= -.72575041E+03  d E =-.251527-100
  in kB      -3.68864    -4.71219    -3.77287     0.00000     0.00000     0.00499
  largest force 12.4 meV/Å
point 6
DAV:  14    -0.725750385927E+03   -0.16116E-07   -0.93733E-08  2808   0.203E-03
   1 F= -.72575039E+03 E0= -.72575039E+03  d E =-.399323-101
  in kB      -3.82426    -4.75514    -3.81414     0.00000     0.00000     0.00777
  largest force 11.2 meV/Å
point 7
DAV:  14    -0.725750611993E+03   -0.84547E-08   -0.21722E-08  2776   0.923E-04
   1 F= -.72575061E+03 E0= -.72575061E+03  d E =-.725281-101
  in kB      -3.74496    -4.68105    -3.73691     0.00000     0.00000     0.00888
  largest force 8.0 meV/Å
point 8
DAV:  14    -0.725750625710E+03    0.11642E-07   -0.10177E-07  2760   0.159E-03
   1 F= -.72575063E+03 E0= -.72575063E+03  d E =-.132079-100
  in kB      -3.70865    -4.63249    -3.68700     0.00000     0.00000     0.00780
  largest force 14.0 meV/Å
point 9
DAV:  14    -0.725750698762E+03    0.16327E-07   -0.23275E-08  2760   0.171E-03
   1 F= -.72575070E+03 E0= -.72575070E+03  d E =-.681356-101
  in kB      -3.74703    -4.64623    -3.68173     0.00000     0.00000     0.00621
  largest force 4.3 meV/Å
point 10
DAV:  14    -0.725750698773E+03   -0.86584E-08   -0.45778E-08  2736   0.762E-04
   1 F= -.72575070E+03 E0= -.72575070E+03  d E =-.683292-101
  in kB      -3.75183    -4.65147    -3.68695     0.00000     0.00000     0.00622
  largest force 4.3 meV/Å
```

The last point's cell, positions and forces are:

```
  volume of cell :      987.95
      direct lattice vectors                 reciprocal lattice vectors
     3.963605300  0.000000000  0.000886000     0.252295538  0.000000000  0.000077712
     0.000000000  4.238628500 -0.000000000    -0.000000000  0.235925371  0.000000000
    -0.018113400 -0.000000000 58.805648600    -0.000003801  0.000000000  0.017005168

 POSITION                                       TOTAL-FORCE (eV/Angst)
 -----------------------------------------------------------------------------------
      0.26894      2.11931     21.26009         0.001801      0.000000      0.000061
      2.25119      0.00000     21.75623        -0.000986      0.000000      0.000323
      2.25013      0.00000     24.80047        -0.001108      0.000000     -0.000001
      0.26965      2.11931     25.29607         0.000812      0.000000      0.000273
      0.27634      2.11931     28.34009         0.001325     -0.000000     -0.000078
      2.26020      0.00000     28.83639        -0.001742      0.000000      0.000204
      2.28812      0.00000     10.63922         0.000790     -0.000000      0.000225
      0.30443      2.11931     11.13422         0.000382      0.000000      0.000334
      0.29093      2.11931     14.17937         0.000406     -0.000000      0.000114
      2.27129      0.00000     14.67518         0.000479      0.000000      0.000223
      2.25872      0.00000     17.72026        -0.000164      0.000000      0.000190
      0.27611      2.11931     18.21532        -0.000190      0.000000      0.000429
      0.34390      2.11931      0.02015         0.001200     -0.000000      0.000076
      2.30385      0.00000      0.49936        -0.000696      0.000000      0.000036
      2.30973      0.00000      3.55763        -0.000002     -0.000000      0.000248
      0.32532      2.11931      4.05509         0.000771      0.000000      0.000123
      0.31913      2.11931      7.09827         0.000281      0.000000      0.000414
      2.29955      0.00000      7.59383        -0.000009     -0.000000      0.000478
      3.03101      0.00000     50.03392        -0.000546     -0.000000      0.000187
      1.05223      2.11931     50.07195        -0.000322     -0.000000     -0.000197
      1.75532      2.11931     52.75753        -0.000717      0.000000     -0.000239
      3.70502      0.00000     52.72143        -0.000433      0.000000     -0.000016
      2.42862      0.00000     55.25914         0.001164      0.000000      0.000311
      0.66628      2.11931     55.65901        -0.000572     -0.000000     -0.000614
      1.72417      2.11931     42.01480        -0.001194      0.000000     -0.000903
      3.73712      0.00000     41.97853        -0.001283      0.000000     -0.000294
      3.03540      0.00000     44.66340        -0.000353      0.000000     -0.000189
      1.05040      2.11931     44.70132        -0.001055      0.000000     -0.000686
      1.71652      2.11931     47.37389        -0.000144      0.000000     -0.000166
      3.69835      0.00000     47.36154        -0.000153     -0.000000      0.000201
      2.27240      0.00000     31.87812        -0.000661      0.000000     -0.000216
      0.29425      2.11931     32.37619         0.001014     -0.000000      0.000074
      0.29367      2.11931     35.43275        -0.000775     -0.000000     -0.000155
      2.29942      0.00000     35.91293        -0.000501      0.000000      0.000192
      2.64682      0.00000     39.07511        -0.000924      0.000000      0.000762
      0.44388      2.11931     39.47848         0.000932     -0.000000     -0.001047
      0.26983      2.11931     23.27809        -0.002321      0.000000     -0.000487
      2.25421      0.00000     26.81848         0.004299      0.000000     -0.000397
      2.33227      0.00000     57.29224         0.000476      0.000000     -0.000768
      2.27995      0.00000     12.65721        -0.000465      0.000000     -0.000738
      0.28349      2.11931     16.19735         0.000078      0.000000     -0.000448
      2.25465      0.00000     19.73826         0.001450     -0.000000     -0.000465
      0.33495      2.11931      2.03619        -0.001125      0.000000     -0.000724
      2.30456      0.00000      5.57596         0.001020      0.000000     -0.000664
      0.31180      2.11931      9.11622         0.000528     -0.000000     -0.000440
      0.28568      2.11931     30.35795        -0.001284      0.000000     -0.000332
      2.28561      0.00000     33.89698         0.002773      0.000000     -0.000049
      0.34324      2.11931     37.44535         0.000679     -0.000000      0.001158
      1.39751      0.00000     51.39557        -0.000266      0.000000      0.000321
      3.36244      2.11931     54.08284        -0.001089     -0.000000     -0.000420
      3.38048      2.11931     43.34001        -0.000098     -0.000000      0.001233
      1.39501      0.00000     46.02472        -0.000573     -0.000000      0.001066
      3.37621      2.11931     48.71056        -0.000125      0.000000     -0.000126
      1.38085      0.00000     40.65297        -0.000783      0.000000      0.001602
 -----------------------------------------------------------------------------------
    total drift:                               -0.005343      0.000000      0.001851
```

Strain 2 reversed is ε₂ = −1%.

```
point 1
DAV:  11    -0.725744649185E+03    0.16737E-05   -0.13756E-06  3236   0.698E-03
   1 F= -.72574465E+03 E0= -.72574465E+03  d E =-.596281E-31
  in kB       0.87961     1.81998     0.44939     0.00000     0.00000     0.00674
  largest force 45.3 meV/Å
point 2
DAV:  12    -0.725750019908E+03   -0.79453E-06   -0.19396E-06  3224   0.109E-02
   1 F= -.72575002E+03 E0= -.72575002E+03  d E =-.111291E-27
  in kB      -0.62872    -0.19372    -0.77456     0.00000     0.00000     0.00620
  largest force 71.4 meV/Å
point 3
DAV:  14    -0.725751096438E+03   -0.10874E-05   -0.23442E-06  3568   0.997E-03
   1 F= -.72575110E+03 E0= -.72575110E+03  d E =-.225862E-29
  in kB      -1.12474    -0.32176    -0.69901     0.00000     0.00000     0.00553
  largest force 41.0 meV/Å
point 4
DAV:  12    -0.725747391368E+03   -0.12309E-05   -0.15826E-06  3416   0.116E-02
   1 F= -.72574739E+03 E0= -.72574739E+03  d E =-.353546E-32
  in kB      -1.60599    -0.37534    -0.64884     0.00000     0.00000    -0.00318
  largest force 80.9 meV/Å
point 5
DAV:  14    -0.725751316560E+03   -0.48518E-06   -0.54926E-06  4400   0.207E-02
   1 F= -.72575132E+03 E0= -.72575132E+03  d E =-.276314E-27
  in kB      -1.21470    -0.35117    -0.72573     0.00000     0.00000     0.00415
  largest force 16.4 meV/Å
point 6
DAV:  14    -0.725751385171E+03    0.15454E-07   -0.14811E-07  2808   0.218E-03
   1 F= -.72575139E+03 E0= -.72575139E+03  d E =-.131240E-30
  in kB      -1.25039    -0.45359    -0.91360     0.00000     0.00000    -0.00470
  largest force 12.6 meV/Å
point 7
DAV:  14    -0.725751754676E+03    0.66175E-07   -0.14528E-07  2808   0.212E-03
   1 F= -.72575175E+03 E0= -.72575175E+03  d E =-.171625E-34
  in kB      -1.23916    -0.54099    -1.03082     0.00000     0.00000     0.00034
  largest force 10.8 meV/Å
point 8
DAV:  14    -0.725751774799E+03    0.14021E-07   -0.10771E-07  2784   0.162E-03
   1 F= -.72575177E+03 E0= -.72575177E+03  d E =-.324847E-34
  in kB      -1.23578    -0.55855    -0.94941     0.00000     0.00000     0.00402
  largest force 7.8 meV/Å
point 9
DAV:  14    -0.725751963365E+03    0.72687E-08   -0.37655E-08  2792   0.943E-04
   1 F= -.72575196E+03 E0= -.72575196E+03  d E =-.957935E-33
  in kB      -1.20656    -0.51377    -0.92699     0.00000     0.00000     0.00693
  largest force 2.4 meV/Å
point 10
DAV:  14    -0.725751963366E+03   -0.10754E-07   -0.12077E-08  2712   0.680E-04
   1 F= -.72575196E+03 E0= -.72575196E+03  d E =-.113511E-32
  in kB      -1.20654    -0.51367    -0.92675     0.00000     0.00000     0.00690
  largest force 2.5 meV/Å
```

The last point's cell, positions and forces are:

```
  volume of cell :      968.39
      direct lattice vectors                 reciprocal lattice vectors
     3.963605300 -0.000000000  0.000886000     0.252295538  0.000000000  0.000077712
     0.000000000  4.154695300 -0.000000000     0.000000000  0.240691538  0.000000000
    -0.018113400  0.000000000 58.805648600    -0.000003801  0.000000000  0.017005168

 POSITION                                       TOTAL-FORCE (eV/Angst)
 -----------------------------------------------------------------------------------
      0.28856      2.07735     21.25893         0.000909     -0.000000     -0.000061
      2.27041      0.00000     21.75474         0.000494      0.000000     -0.000177
      2.26977      0.00000     24.79904         0.001456     -0.000000     -0.000188
      0.28904      2.07735     25.29421         0.000254      0.000000     -0.000214
      0.29560      2.07735     28.33849         0.000853     -0.000000     -0.000357
      2.27876      0.00000     28.83426         0.000714      0.000000      0.000036
      2.30144      0.00000     10.63929        -0.000040      0.000000     -0.000092
      0.31798      2.07735     11.13441         0.000287     -0.000000     -0.000096
      0.30865      2.07735     14.17889         0.000575      0.000000     -0.000209
      2.28867      0.00000     14.67462         0.001005      0.000000     -0.000058
      2.27814      0.00000     17.71947         0.000955      0.000000     -0.000171
      0.29537      2.07735     18.21417         0.000647     -0.000000     -0.000030
      0.33809      2.07735      0.02297        -0.002216     -0.000000      0.000182
      2.30716      0.00000      0.50030         0.000580     -0.000000      0.001160
      2.31137      0.00000      3.55907        -0.000436     -0.000000      0.000158
      0.32752      2.07735      4.05707        -0.000513      0.000000      0.000038
      0.32546      2.07735      7.09909        -0.000679      0.000000     -0.000007
      2.30585      0.00000      7.59467         0.000755      0.000000      0.000004
      3.08972      0.00000     50.02828        -0.000220     -0.000000     -0.000155
      1.11134      2.07735     50.08221        -0.000404      0.000000      0.000114
      1.70453      2.07735     52.78119        -0.000734     -0.000000     -0.000900
      3.65402      0.00000     52.71036        -0.000131     -0.000000      0.000311
      2.36535      0.00000     55.25517        -0.001737      0.000000     -0.000708
      0.60028      2.07735     55.71602         0.001556     -0.000000     -0.000330
      1.67200      2.07735     42.02758         0.000242      0.000000     -0.000001
      3.68612      0.00000     41.95678        -0.000709      0.000000      0.001330
      3.09308      0.00000     44.65508        -0.000049      0.000000     -0.000317
      1.10765      2.07735     44.70903        -0.000449     -0.000000     -0.000045
      1.64731      2.07735     47.38653        -0.000163      0.000000     -0.000110
      3.62897      0.00000     47.35119        -0.000367     -0.000000      0.000178
      2.28814      0.00000     31.87552        -0.000398     -0.000000      0.000011
      0.30842      2.07735     32.37397         0.000338     -0.000000     -0.000018
      0.30749      2.07735     35.43176         0.000094      0.000000     -0.000839
      2.30176      0.00000     35.90957        -0.001275      0.000000     -0.000171
      2.58244      0.00000     39.02092         0.001450      0.000000      0.001371
      0.38405      2.07735     39.48251        -0.001877     -0.000000      0.001006
      0.28871      2.07735     23.27656         0.001453      0.000000      0.000147
      2.27436      0.00000     26.81668         0.000590      0.000000      0.000086
      2.30598      0.00000     57.29445        -0.000135      0.000000      0.000009
      2.29527      0.00000     12.65695        -0.000151      0.000000      0.000182
      0.30216      2.07735     16.19652         0.000410      0.000000      0.000220
      2.27433      0.00000     19.73709         0.000647     -0.000000      0.000275
      0.33227      2.07735      2.03829         0.001355      0.000000      0.000193
      2.30872      0.00000      5.57712        -0.000637     -0.000000      0.000140
      0.32165      2.07735      9.11670         0.000221     -0.000000      0.000189
      0.30213      2.07735     30.35596         0.000438      0.000000      0.000179
      2.29459      0.00000     33.89427         0.001017      0.000000     -0.000131
      0.32445      2.07735     37.44324         0.000102      0.000000     -0.001034
      1.40791      0.00000     51.39999        -0.000760     -0.000000     -0.001050
      3.35256      2.07735     54.08992        -0.002338     -0.000000     -0.000868
      3.38941      2.07735     43.33767        -0.000433     -0.000000      0.000989
      1.39650      0.00000     46.02623        -0.000290      0.000000     -0.000553
      3.37842      2.07735     48.71131        -0.000358      0.000000      0.000468
      1.37119      0.00000     40.64794        -0.001898     -0.000000     -0.000086
 -----------------------------------------------------------------------------------
    total drift:                                0.005564      0.000000      0.006442
```

Strain 3 is ε₃ = 1%, ε₄ = 1.5%.

```
point 1
DAV:  11    -0.725650439797E+03    0.10204E-05   -0.12568E-06  4792   0.715E-03
   1 F= -.72565044E+03 E0= -.72565044E+03  d E =-.793238E-26
  in kB      -5.48902    -4.96497   -33.76576    -0.00262    -2.51677     0.02385
  largest force 313.1 meV/Å
point 2
DAV:  15    -0.725727756147E+03   -0.40622E-06   -0.15710E-05  8296   0.165E-02
   1 F= -.72572776E+03 E0= -.72572776E+03  d E =-.719292E-19
  in kB      -4.04733    -3.87361   -13.23275    -0.00237    -2.15335     0.01027
  largest force 79.7 meV/Å
point 3
DAV:  11    -0.725729898495E+03    0.90135E-07   -0.32194E-06  4640   0.135E-02
   1 F= -.72572990E+03 E0= -.72572990E+03  d E =-.246972E-17
  in kB      -3.63268    -3.63871    -7.44165    -0.00763    -2.10101    -0.02008
  largest force 25.0 meV/Å
point 4
DAV:  12    -0.725725534265E+03    0.28085E-08   -0.18236E-06  4488   0.812E-03
   1 F= -.72572553E+03 E0= -.72572553E+03  d E =-.786157E-17
  in kB      -3.36010    -3.32466    -4.67093     0.01065    -2.07179     0.04044
  largest force 58.4 meV/Å
point 5
DAV:  14    -0.725730846765E+03   -0.52753E-06   -0.94508E-07  4168   0.874E-03
   1 F= -.72573085E+03 E0= -.72573085E+03  d E =-.354374E-17
  in kB      -3.74291    -3.68871    -7.94414    -0.00534    -2.10723    -0.00632
  largest force 27.9 meV/Å
point 6
DAV:  14    -0.725730703844E+03   -0.45591E-07   -0.20438E-07  4128   0.206E-03
   1 F= -.72573070E+03 E0= -.72573070E+03  d E =-.301308E-17
  in kB      -3.80176    -3.67855    -8.75036     0.00120    -2.10730     0.02624
  largest force 29.2 meV/Å
point 7
DAV:  14    -0.725731301627E+03    0.26266E-08   -0.14235E-07  4128   0.256E-03
   1 F= -.72573130E+03 E0= -.72573130E+03  d E =-.352499E-17
  in kB      -3.76828    -3.69505    -8.07483    -0.00209    -2.10014     0.00719
  largest force 21.1 meV/Å
point 8
DAV:  14    -0.725731248324E+03   -0.50699E-07   -0.17609E-07  4112   0.216E-03
   1 F= -.72573125E+03 E0= -.72573125E+03  d E =-.332517E-17
  in kB      -3.73939    -3.68221    -7.61463    -0.00277    -2.09807    -0.00029
  largest force 26.1 meV/Å
point 9
DAV:  14    -0.725731481397E+03   -0.22213E-07   -0.27210E-08  4072   0.185E-03
   1 F= -.72573148E+03 E0= -.72573148E+03  d E =-.314320E-17
  in kB      -3.77016    -3.68652    -8.05335    -0.00181    -2.10068     0.00756
  largest force 4.9 meV/Å
point 10
DAV:  14    -0.725731481406E+03   -0.30414E-08   -0.12935E-08  3944   0.521E-04
   1 F= -.72573148E+03 E0= -.72573148E+03  d E =-.317169E-17
  in kB      -3.76872    -3.68475    -8.05225    -0.00181    -2.10071     0.00729
  largest force 4.8 meV/Å
```

The last point's cell, positions and forces are:

```
  volume of cell :      987.89
      direct lattice vectors                 reciprocal lattice vectors
     3.963605300  0.000006600  0.000894900     0.252295538 -0.000000577  0.000076947
    -0.000000000  4.196661900  0.031475000     0.000000003  0.238297895 -0.001769539
    -0.018113400  0.441042400 59.393705100    -0.000003801 -0.000126283  0.016837738

 POSITION                                       TOTAL-FORCE (eV/Angst)
 -----------------------------------------------------------------------------------
      0.27902      2.26170     21.50749         0.001251      0.000082      0.000072
      2.25972      4.35836     21.98520        -0.001036      0.000114      0.001003
      2.26062      0.19123     25.06735        -0.000440      0.000164     -0.000005
      0.27794      2.28787     25.54435         0.002786      0.000127      0.000987
      0.28709      2.31784     28.65813        -0.001862      0.000274     -0.000009
      2.26853      0.21790     29.10419         0.001311      0.000079      0.000758
      2.29453      0.08012     10.76592        -0.000557     -0.000061      0.000036
      0.31257      2.17691     11.24246        -0.002531     -0.000319      0.000766
      0.29868      2.20657     14.35676         0.001747      0.000068      0.000099
      2.28034      4.30331     14.83425        -0.001894     -0.000140      0.000963
      2.26816      0.13592     17.91687        -0.001744      0.000046      0.000023
      0.28503      2.23257     18.39361         0.001411     -0.000055      0.001015
      0.34457      2.08945      0.05627         0.000967     -0.000411      0.000562
      2.30572      4.18666      0.51384        -0.000283     -0.000123      0.001226
      2.31278      4.21876      3.64531        -0.001339     -0.000369      0.000246
      0.32927      2.11899      4.09199         0.001288     -0.000299      0.000964
      0.32308      2.14954      7.20562        -0.001537     -0.000177     -0.000048
      2.30478      4.24628      7.68238        -0.001820     -0.000462      0.000805
      3.03468      4.56486     50.55916        -0.000205     -0.000097     -0.000291
      1.05738      2.47677     50.57831        -0.000472     -0.000040     -0.000314
      1.73393      2.48336     53.29582        -0.000524     -0.000081      0.000066
      3.68234      4.59083     53.25602        -0.000178     -0.000079      0.000077
      2.43468      4.58770     55.86132        -0.000282     -0.000114     -0.000093
      0.64221      2.49130     56.20976        -0.000350      0.000007      0.000268
      1.70013      2.41477     42.47508        -0.000328      0.000049     -0.001243
      3.71444      0.32557     42.40341         0.000022      0.000098     -0.001155
      3.03980      4.52894     45.15221        -0.000080      0.000045     -0.001211
      1.05298      2.44086     45.17074        -0.000481      0.000065     -0.001040
      1.68892      2.44875     47.86964        -0.000516      0.000040     -0.000543
      3.67050      0.36025     47.82942        -0.000165     -0.000013     -0.000824
      2.28210      0.24826     32.21591        -0.000042      0.000374     -0.000329
      0.30213      2.34549     32.69514        -0.000829      0.000333      0.000482
      0.29880      2.37711     35.82376        -0.000202      0.000106     -0.000973
      2.30261      0.27810     36.25155        -0.000354      0.000458     -0.000145
      2.62493      0.31747     39.49003        -0.000349      0.000015     -0.000946
      0.45213      2.41773     39.86984        -0.000175      0.000130     -0.001041
      0.27924      2.27477     23.52593        -0.002932      0.000182     -0.001195
      2.26450      0.20461     27.08581         0.000686      0.000204     -0.000966
      2.33725      4.60956     57.89464        -0.000154     -0.000358     -0.001243
      2.28672      4.29006     12.81582         0.003978     -0.000085     -0.000757
      0.29224      2.21957     16.37519        -0.001473     -0.000026     -0.000967
      2.26304      0.14884     19.93531         0.004128     -0.000017     -0.000983
      0.33784      2.10432      2.07266        -0.002991     -0.000171     -0.001712
      2.30818      4.23244      5.66405         0.002789     -0.000100     -0.001287
      0.31676      2.16320      9.22401         0.004750     -0.000127     -0.000785
      0.29389      2.33178     30.67644         0.004194      0.000133     -0.000664
      2.29262      0.26315     34.23519         0.000771      0.000006      0.000253
      0.35092      2.39558     37.83664        -0.000022      0.000331      0.001815
      1.38933      4.57751     51.92865        -0.000862     -0.000300     -0.000800
      3.34536      2.49006     54.62506        -0.000388     -0.000428      0.000657
      3.37125      2.42818     43.80149        -0.000462      0.000414      0.001946
      1.38495      0.34575     46.48946        -0.001202      0.000099      0.002781
      3.36698      2.46321     49.20901        -0.000883     -0.000185      0.000776
      1.36296      0.31872     41.07425        -0.000135      0.000591      0.002923
 -----------------------------------------------------------------------------------
    total drift:                                0.000358     -0.002407      0.002428
```

Strain 3 reversed is ε₃ = −1%, ε₄ = −1.5%.

```
point 1
DAV:  11    -0.725640591931E+03    0.90837E-06   -0.32579E-06  4936   0.820E-03
   1 F= -.72564059E+03 E0= -.72564059E+03  d E =-.240825E-27
  in kB       0.93809     0.33335    32.27890     0.00299     2.41145    -0.01721
  largest force 346.1 meV/Å
point 2
DAV:  11    -0.725720400789E+03   -0.19454E-05   -0.36957E-06  5032   0.125E-02
   1 F= -.72572040E+03 E0= -.72572040E+03  d E =-.657699E-30
  in kB      -0.47024    -0.77233    10.65021     0.00643     2.34296     0.00174
  largest force 96.7 meV/Å
point 3
DAV:  13    -0.725722513751E+03    0.16415E-05   -0.21393E-06  4760   0.116E-02
   1 F= -.72572251E+03 E0= -.72572251E+03  d E =-.164523E-30
  in kB      -0.73972    -0.70213     3.82577    -0.00381     2.40477     0.00234
  largest force 81.4 meV/Å
point 4
DAV:  10    -0.725722854455E+03   -0.61321E-06   -0.70653E-06  5800   0.103E-02
   1 F= -.72572285E+03 E0= -.72572285E+03  d E =-.170461E-31
  in kB      -0.98749    -1.04557     1.54063     0.00073     2.42354     0.00481
  largest force 120.6 meV/Å
point 5
DAV:  14    -0.725721602983E+03   -0.16755E-06   -0.15003E-06  4352   0.849E-03
   1 F= -.72572160E+03 E0= -.72572160E+03  d E =-.186505E-30
  in kB      -0.84433    -1.08330     3.94349     0.00792     2.39830     0.00461
  largest force 112.0 meV/Å
point 6
DAV:  14    -0.725725228567E+03   -0.88541E-07   -0.37652E-07  4200   0.404E-03
   1 F= -.72572523E+03 E0= -.72572523E+03  d E =-.587995E-31
  in kB      -0.97152    -1.07002     3.31855     0.00056     2.40937     0.00486
  largest force 67.8 meV/Å
point 7
DAV:  14    -0.725726126870E+03   -0.60762E-07   -0.18550E-07  4136   0.312E-03
   1 F= -.72572613E+03 E0= -.72572613E+03  d E =-.687121E-31
  in kB      -0.87769    -0.99583     4.10615     0.00173     2.40071     0.00642
  largest force 19.4 meV/Å
point 8
DAV:  14    -0.725725603901E+03   -0.88759E-07   -0.88835E-07  4104   0.583E-03
   1 F= -.72572560E+03 E0= -.72572560E+03  d E =-.732480E-31
  in kB      -0.81946    -0.96892     4.04970     0.00369     2.39769     0.00842
  largest force 50.4 meV/Å
point 9
DAV:  14    -0.725726302437E+03   -0.91874E-07   -0.75547E-07  4088   0.350E-03
   1 F= -.72572630E+03 E0= -.72572630E+03  d E =-.921894E-31
  in kB      -0.86144    -0.99046     4.01299     0.00164     2.40214     0.00641
  largest force 6.1 meV/Å
point 10
DAV:  14    -0.725726302480E+03   -0.12331E-06   -0.11084E-07  4560   0.210E-03
   1 F= -.72572630E+03 E0= -.72572630E+03  d E =-.122267E-34
  in kB      -0.86153    -0.99081     4.01331     0.00166     2.40201     0.00630
  largest force 5.9 meV/Å
point 11
DAV:  14    -0.725726232508E+03   -0.37420E-07   -0.13573E-07  4112   0.145E-03
   1 F= -.72572623E+03 E0= -.72572623E+03  d E =-.164499E-31
  in kB      -0.83624    -0.97054     4.00898     0.00196     2.40189     0.00651
  largest force 14.5 meV/Å
point 12
DAV:  14    -0.725726367882E+03    0.52896E-08   -0.17306E-08  4088   0.112E-03
   1 F= -.72572637E+03 E0= -.72572637E+03  d E =-.573322E-31
  in kB      -0.83155    -0.96211     4.02554     0.00169     2.40181     0.00728
  largest force 2.2 meV/Å
point 13
DAV:  14    -0.725726367888E+03   -0.11823E-07   -0.29509E-08  4088   0.888E-04
   1 F= -.72572637E+03 E0= -.72572637E+03  d E =-.806125E-31
  in kB      -0.82991    -0.96025     4.02756     0.00169     2.40182     0.00724
  largest force 2.1 meV/Å
```

The last point's cell, positions and forces are:

```
  volume of cell :      968.33
      direct lattice vectors                 reciprocal lattice vectors
     3.963605300 -0.000006600  0.000877100     0.252295538  0.000000589  0.000078502
     0.000000000  4.196661900 -0.031475000    -0.000000003  0.238298163  0.001805289
    -0.018113400 -0.441042400 58.217592100    -0.000003801  0.000128834  0.017177913

 POSITION                                       TOTAL-FORCE (eV/Angst)
 -----------------------------------------------------------------------------------
      0.27064      1.93661     21.00654        -0.000854     -0.000074      0.000160
      2.25224      4.03258     21.52302         0.000358      0.000001     -0.000278
      2.25244      4.00801     24.49340         0.000426     -0.000206      0.000164
      0.27230      1.90730     25.04060        -0.001272     -0.000084     -0.000147
      0.27911      1.88308     28.01213         0.001284     -0.000190      0.000167
      2.26416      3.97905     28.52738         0.000310     -0.000020     -0.000236
      2.29392     -0.07888     10.51572         0.001093     -0.000067     -0.000075
      0.31019      2.01697     11.03117         0.000493      0.000266     -0.000311
      0.29512      1.99238     14.00209         0.000273     -0.000021     -0.000026
      2.27429     -0.10844     14.54973         0.000203      0.000147     -0.000285
      2.25988      4.06298     17.48897         0.000864     -0.000061      0.000140
      0.27662      1.96234     18.03608        -0.000794     -0.000085     -0.000106
      0.34045      2.10014     -0.00532        -0.000417      0.000266      0.000111
      2.31171     -0.00003      0.52355        -0.000606      0.000312      0.000040
      2.31037     -0.02621      3.50972         0.000997      0.000280      0.000243
      0.32713      2.06969      4.02763        -0.001163     -0.000033      0.000017
      0.32176      2.04557      6.99713         0.000991      0.000193      0.000259
      2.30263     -0.05499      7.54408         0.000403      0.000225     -0.000159
      3.08163     -0.37308     49.54090        -0.000241      0.000127      0.000320
      1.10385      1.71260     49.57558         0.000337      0.000005      0.000317
      1.72913      1.70245     52.24575        -0.000174      0.000141      0.000297
      3.68296      3.78970     52.18084         0.000089      0.000060      0.000029
      2.36293     -0.40457     54.69210        -0.000363     -0.000109      0.000314
      0.63185      1.68933     55.16286        -0.000121      0.000134      0.000121
      1.70149      1.79536     41.56483         0.000163     -0.000128      0.000076
      3.71074     -0.31405     41.53157        -0.000060     -0.000097     -0.000248
      3.08597     -0.32382     44.20157         0.000322     -0.000067     -0.000150
      1.09954      1.76193     44.23606        -0.000235     -0.000164     -0.000161
      1.69289      1.74970     46.89096        -0.000032     -0.000015      0.000200
      3.67445      3.83597     46.85498        -0.000159     -0.000025      0.000336
      2.27857      3.95526     31.49779         0.000992      0.000015      0.000167
      0.30099      1.85448     32.04645         0.001208     -0.000167     -0.000293
      0.30738      1.82873     35.03438         0.000080     -0.000227     -0.000056
      2.30130      3.92531     35.53080         0.000760     -0.000255     -0.000187
      2.61444      3.89561     38.58242         0.000049     -0.000194      0.000029
      0.38220      1.79279     39.08337        -0.000537      0.000081     -0.000581
      0.27119      1.92189     23.02357         0.001648     -0.000018      0.000031
      2.25853      3.99351     26.51045        -0.000684     -0.000038      0.000256
      2.30630     -0.42380     56.73010        -0.000541     -0.000052     -0.000705
      2.28423     -0.09361     12.53273        -0.000022      0.000085     -0.000479
      0.28575      1.97738     16.01908         0.000532      0.000086     -0.000093
      2.25653      4.04773     19.50599        -0.002119     -0.000015      0.000088
      0.33322      2.08477      2.00945         0.000576      0.000169     -0.000027
      2.30670     -0.04058      5.52718        -0.000846      0.000036     -0.000007
      0.31606      2.03132      9.01410        -0.000044     -0.000033     -0.000332
      0.29049      1.86876     30.02901        -0.001408      0.000049      0.000309
      2.28986      3.94041     33.51600        -0.000967     -0.000087      0.000676
      0.32250      1.81173     37.04542         0.000068     -0.000026      0.000913
      1.41550      3.80738     50.86976        -0.000101      0.000108      0.000228
      3.36785      1.69450     53.55262        -0.000202      0.000018     -0.001094
      3.39718      1.77786     42.87600        -0.000123     -0.000140      0.000521
      1.41217     -0.34195     45.56189        -0.000163     -0.000056     -0.000565
      3.39395      1.73078     48.21539        -0.000267      0.000015     -0.000180
      1.38592      3.89044     40.19270        -0.000002     -0.000064      0.000251
 -----------------------------------------------------------------------------------
    total drift:                                0.002090      0.000389     -0.005401
```

Strain 4 is ε₅ = 1.5%, ε₆ = 1.5%.

```
point 1
DAV:  11    -0.725731588995E+03    0.20582E-05   -0.13112E-06  4760   0.666E-03
   1 F= -.72573159E+03 E0= -.72573159E+03  d E =-.318107E-24
  in kB      -2.36079    -2.32915    -2.16671    -2.47195     0.07936    -3.18597
  largest force 163.3 meV/Å
point 2
DAV:  12    -0.725737442688E+03   -0.83377E-06   -0.54295E-06  5608   0.116E-02
   1 F= -.72573744E+03 E0= -.72573744E+03  d E =-.408606E-21
  in kB      -2.22911    -2.20682    -2.06140    -2.28223     0.08722    -2.08106
  largest force 41.5 meV/Å
point 3
DAV:  16    -0.725707519816E+03   -0.14531E-06   -0.37713E-06  5504   0.122E-02
   1 F= -.72570752E+03 E0= -.72570752E+03  d E =-.881509-111
  in kB      -2.32856    -2.45032    -2.31237    -1.85918     0.12593     0.33762
  largest force 335.0 meV/Å
point 4
DAV:  20    -0.725736962881E+03    0.22872E-05   -0.74505E-06  6112   0.106E-02
   1 F= -.72573696E+03 E0= -.72573696E+03  d E =-.476394E-18
  in kB      -2.58453    -2.52161    -2.26893    -2.24995     0.09483    -1.57261
  largest force 54.2 meV/Å
point 5
DAV:  14    -0.725737545127E+03    0.16083E-05   -0.24630E-05  8752   0.187E-02
   1 F= -.72573755E+03 E0= -.72573755E+03  d E =-.158495E-19
  in kB      -2.42100    -2.38376    -2.20569    -2.28712     0.08914    -1.98139
  largest force 27.9 meV/Å
point 6
DAV:  14    -0.725737719905E+03   -0.30996E-08   -0.24929E-07  4160   0.267E-03
   1 F= -.72573772E+03 E0= -.72573772E+03  d E =-.192810E-20
  in kB      -2.41631    -2.38471    -2.18973    -2.32183     0.09249    -1.94546
  largest force 9.2 meV/Å
point 7
DAV:  14    -0.725737732054E+03   -0.26033E-07   -0.16197E-07  4088   0.214E-03
   1 F= -.72573773E+03 E0= -.72573773E+03  d E =-.200038E-21
  in kB      -2.42446    -2.38594    -2.18312    -2.34434     0.09690    -1.94708
  largest force 14.9 meV/Å
point 8
DAV:  14    -0.725737895087E+03   -0.13832E-06   -0.22044E-07  4128   0.205E-03
   1 F= -.72573790E+03 E0= -.72573790E+03  d E =-.347660E-21
  in kB      -2.44017    -2.38716    -2.18230    -2.33762     0.09426    -1.97592
  largest force 10.7 meV/Å
point 9
DAV:  14    -0.725737944550E+03   -0.69704E-08   -0.71544E-08  4136   0.300E-03
   1 F= -.72573794E+03 E0= -.72573794E+03  d E =-.388706E-20
  in kB      -2.44045    -2.37178    -2.18931    -2.33255     0.09579    -1.98157
  largest force 5.2 meV/Å
point 10
DAV:  14    -0.725737944576E+03   -0.17804E-07   -0.28920E-08  4016   0.689E-04
   1 F= -.72573794E+03 E0= -.72573794E+03  d E =-.399724E-20
  in kB      -2.43885    -2.37030    -2.18823    -2.33257     0.09580    -1.98145
  largest force 5.1 meV/Å
```

The last point's cell, positions and forces are:

```
  volume of cell :      978.06
      direct lattice vectors                 reciprocal lattice vectors
     3.963611900  0.029727000  0.030613000     0.252323344 -0.001892427 -0.001814713
     0.031475000  4.196661900 -0.000000000    -0.001787333  0.238298028  0.000013405
     0.422929000 -0.000135900 58.805512700    -0.000131355  0.000000985  0.017006153

 POSITION                                       TOTAL-FORCE (eV/Angst)
 -----------------------------------------------------------------------------------
      0.44821      2.09967     21.26044         0.000475      0.000244      0.001346
      2.44907      4.21302     21.77183        -0.000463     -0.000150      0.001385
      2.47309      4.21336     24.81557         0.001249     -0.000079      0.001091
      0.48065      2.10012     25.29589        -0.000448     -0.000128      0.001366
      0.51313      2.10036     28.34079         0.001748     -0.000339      0.001033
      2.51741      4.21335     28.85086        -0.000425      0.000342      0.001441
      2.40317      4.21129     10.65786         0.000287     -0.000077      0.001205
      0.40693      2.09813     11.13890         0.000231      0.000160      0.001406
      0.41680      2.09901     14.18172         0.000008     -0.000125      0.001361
      2.41600      4.21221     14.69340         0.000306      0.000100      0.001390
      2.42685      4.21306     17.73632         0.000085     -0.000089      0.001349
      0.43133      2.09981     18.21724        -0.000101     -0.000071      0.001344
      0.35029      2.09992      0.02708         0.003325     -0.000669      0.000710
      2.33760      4.21026      0.52060        -0.001889      0.000235      0.000353
      2.36532      4.20971      3.57842         0.000923      0.000075      0.000870
      0.37091      2.09648      4.06156         0.000891      0.000189      0.000966
      0.38878      2.09746      7.10338         0.000623      0.000131      0.000987
      2.38889      4.21106      7.61417        -0.000754     -0.000713      0.001231
      3.46762      4.21739     50.05460        -0.000932     -0.000338     -0.001011
      1.46106      2.10366     50.08047        -0.000779      0.000015     -0.001484
      2.13289      2.10699     52.78322        -0.002482     -0.000393     -0.001712
      4.08925      4.21947     52.74504        -0.000092     -0.000082     -0.002417
      2.78605      0.02556     55.27763        -0.000235      0.000016      0.000444
      1.02854      2.12120     55.68671        -0.001677      0.000465     -0.000405
      2.05525      2.11043     42.03253         0.000027      0.000168     -0.002352
      4.07177      4.22196     41.99694         0.001599     -0.000127     -0.002324
      3.44689      4.21864     44.68096         0.000470      0.000044     -0.001623
      1.43116      2.10430     44.70875        -0.000246     -0.000445     -0.001582
      2.07087      2.11021     47.39137        -0.000522      0.000105     -0.002230
      4.05473      4.22248     47.38540         0.000518     -0.000197     -0.002542
      2.55248      4.21357     31.89375         0.001369      0.000313      0.000632
      0.56369      2.10108     32.37625        -0.000500     -0.000131      0.001151
      0.58982      2.10220     35.43511         0.000716      0.000719      0.000457
      2.57922      0.02174     35.92768        -0.001014     -0.000526      0.000476
      2.95241      0.04567     39.06479        -0.001223      0.000016      0.000240
      0.75538      2.11477     39.48257         0.000443      0.000334     -0.001064
      0.46437      2.09987     23.27826         0.000295     -0.000018     -0.002519
      2.49525      4.21336     26.83335         0.000477     -0.000234     -0.002530
      2.73746      0.01867     57.31371        -0.000451     -0.000390     -0.000334
      2.40967      4.21179     12.67570         0.000108     -0.000033     -0.002518
      0.42399      2.09945     16.19956         0.000077      0.000012     -0.002604
      2.43787      4.21305     19.75416         0.000153      0.000123     -0.002664
      0.36165      2.09822      2.04283        -0.004841      0.000131     -0.001702
      2.37691      4.21034      5.59659         0.001215      0.000291     -0.002266
      0.39785      2.09791      9.12116         0.000256     -0.000313     -0.002456
      0.53864      2.10073     30.35835         0.000487      0.000318     -0.002073
      2.54989      0.01930     33.91236         0.001208      0.000379     -0.001030
      0.64634      2.10807     37.44683         0.000385     -0.000523      0.001476
      1.80965      4.20401     51.40711        -0.001629     -0.000162      0.002767
      3.75424      2.11846     54.11091        -0.002196      0.000622      0.002388
      3.73932      2.12214     43.36241         0.001157     -0.000093      0.003514
      1.78133      4.20543     46.03407        -0.000627     -0.000330      0.003366
      3.76022      2.12151     48.73498        -0.000237     -0.000372      0.003929
      1.73819      4.20597     40.65844         0.002652      0.001601      0.001770
 -----------------------------------------------------------------------------------
    total drift:                                0.001811      0.003558      0.001670
```

Strain 4 reversed is ε₅ = −1.5%, ε₆ = −1.5%.

```
point 1
DAV:  11    -0.725731499152E+03    0.20011E-05   -0.12247E-06  4744   0.658E-03
   1 F= -.72573150E+03 E0= -.72573150E+03  d E =-.323029E-35
  in kB      -2.35949    -2.32026    -2.22545     2.47187     0.08478     3.19623
  largest force 163.9 meV/Å
point 2
DAV:   9    -0.725737488163E+03    0.71334E-06   -0.44756E-06  5476   0.103E-02
   1 F= -.72573749E+03 E0= -.72573749E+03  d E =-.286797E-25
  in kB      -2.71434    -2.69020    -2.55686     2.26802     0.08624     1.98947
  largest force 81.0 meV/Å
point 3
DAV:  23    -0.725678245364E+03    0.12030E-05   -0.48179E-06  5552   0.119E-02
   1 F= -.72567825E+03 E0= -.72567825E+03  d E =-.102199-109
  in kB      -2.14006    -2.35387    -2.05331     1.72342     0.14751    -1.30705
  largest force 500.3 meV/Å
point 4
DAV:  15    -0.725735466720E+03   -0.23370E-05   -0.59173E-06  5576   0.130E-02
   1 F= -.72573547E+03 E0= -.72573547E+03  d E =-.982774E-18
  in kB      -2.53519    -2.48303    -2.21499     2.21145     0.09696     1.36056
  largest force 87.8 meV/Å
point 5
DAV:  14    -0.725737238048E+03   -0.14461E-06   -0.14946E-06  4216   0.635E-03
   1 F= -.72573724E+03 E0= -.72573724E+03  d E =-.173219E-19
  in kB      -2.41085    -2.38682    -2.21151     2.27437     0.09588     1.87966
  largest force 28.2 meV/Å
point 6
DAV:  14    -0.725737418232E+03    0.10594E-07   -0.84238E-08  4088   0.212E-03
   1 F= -.72573742E+03 E0= -.72573742E+03  d E =-.647348E-20
  in kB      -2.38220    -2.35845    -2.19801     2.29111     0.09555     2.04378
  largest force 13.8 meV/Å
point 7
DAV:  14    -0.725737616166E+03   -0.17763E-06   -0.41040E-07  4088   0.338E-03
   1 F= -.72573762E+03 E0= -.72573762E+03  d E =-.416822E-20
  in kB      -2.41519    -2.38197    -2.19129     2.31370     0.09466     1.99936
  largest force 8.3 meV/Å
point 8
DAV:  14    -0.725737642401E+03    0.12458E-05   -0.44239E-06  5576   0.870E-03
   1 F= -.72573764E+03 E0= -.72573764E+03  d E =-.406061E-20
  in kB      -2.41223    -2.35709    -2.16726     2.32527     0.09697     1.98247
  largest force 14.7 meV/Å
point 9
DAV:  14    -0.725737786294E+03   -0.21915E-07   -0.14723E-07  4136   0.255E-03
   1 F= -.72573779E+03 E0= -.72573779E+03  d E =-.216242E-20
  in kB      -2.42462    -2.35386    -2.18260     2.32629     0.10173     1.97668
  largest force 7.2 meV/Å
point 10
DAV:  14    -0.725737853144E+03   -0.77416E-08   -0.27867E-07  4064   0.267E-03
   1 F= -.72573785E+03 E0= -.72573785E+03  d E =-.505062E-21
  in kB      -2.42407    -2.34996    -2.16035     2.33648     0.10180     1.96699
  largest force 5.7 meV/Å
point 11
DAV:  14    -0.725737853134E+03   -0.39960E-07   -0.14186E-07  4552   0.267E-03
   1 F= -.72573785E+03 E0= -.72573785E+03  d E =-.509060E-24
  in kB      -2.42686    -2.35354    -2.16436     2.33645     0.10181     1.96694
  largest force 6.1 meV/Å
point 12
DAV:  14    -0.725737908228E+03   -0.44754E-07   -0.51637E-07  4136   0.401E-03
   1 F= -.72573791E+03 E0= -.72573791E+03  d E =-.264766E-21
  in kB      -2.42716    -2.36396    -2.19306     2.32802     0.10156     1.97205
  largest force 3.4 meV/Å
point 13
DAV:  14    -0.725737908282E+03    0.87311E-10   -0.12773E-08  4088   0.758E-04
   1 F= -.72573791E+03 E0= -.72573791E+03  d E =-.595831E-21
  in kB      -2.42593    -2.36287    -2.19149     2.32795     0.10166     1.97232
  largest force 3.4 meV/Å
```

The last point's cell, positions and forces are:

```
  volume of cell :      978.06
      direct lattice vectors                 reciprocal lattice vectors
     3.963598700 -0.029727000 -0.028841000     0.252324504  0.001892436  0.001970146
    -0.031475000  4.196661900  0.000000000     0.001787333  0.238298028  0.000013405
    -0.459155800  0.000135900 58.805784500     0.000123751  0.000000928  0.017006096

 POSITION                                       TOTAL-FORCE (eV/Angst)
 -----------------------------------------------------------------------------------
      0.09453      2.09557     21.25637         0.001298     -0.000122     -0.000155
      2.05912      4.17854     21.73810        -0.001563      0.000185     -0.000485
      2.03322      4.17916     24.78084         0.000182     -0.000154     -0.000356
      0.06736      2.09529     25.29188        -0.001660      0.000095     -0.000597
      0.04876      2.09590     28.33432         0.001104      0.000556     -0.000299
      2.01538      4.17943     28.81638        -0.002782      0.000019     -0.000819
      2.21481     -0.01605     10.62221         0.000233      0.000025     -0.000365
      0.21250      2.09699     11.13167         0.000404     -0.000123     -0.000337
      0.17422      2.09655     14.17708         0.000189      0.000038     -0.000422
      2.16632     -0.01671     14.65752         0.000463      0.000099     -0.000365
      2.09660      4.17934     17.70268         0.000293     -0.000066     -0.000231
      0.12671      2.09555     18.21241        -0.000222      0.000130     -0.000331
      0.33502      2.09096      0.01945         0.002130      0.000395     -0.000322
      2.28139      4.17716      0.48122        -0.001905     -0.001144     -0.001178
      2.25546      4.17837      3.54120         0.000480     -0.000121     -0.000361
      0.28439      2.09530      4.05354        -0.000315     -0.000398     -0.000499
      0.25459      2.09599      7.09632         0.000573     -0.000064     -0.000161
      2.21699      4.17904      7.57684        -0.000474      0.000587     -0.000391
      2.69361     -0.01689     50.01391        -0.000429      0.000030      0.000929
      0.71181      2.09447     50.07050         0.000111      0.000172      0.000866
      1.34278      2.08932     52.75562         0.000403     -0.000536      0.000627
      3.31996     -0.02650     52.69135         0.000266      0.000295      0.000054
      1.98480      4.16461     55.23928         0.000548      0.000362     -0.001278
      0.25098      2.06640     55.68931        -0.000371      0.000014     -0.000973
      1.34311      2.09175     42.00817        -0.000818      0.000028      0.000453
      3.38050     -0.02127     41.93955        -0.000911     -0.000340      0.000551
      2.71361     -0.01690     44.64154        -0.001138      0.000135      0.000665
      0.72252      2.09634     44.69736        -0.000192     -0.000162      0.000543
      1.31807      2.09179     47.36700        -0.000242      0.000186      0.000751
      3.32643     -0.02227     47.33146         0.000076      0.000135      0.000800
      2.03457     -0.01492     31.85620         0.002025     -0.000031      0.000072
      0.03731      2.09809     32.37005        -0.000965     -0.000158     -0.000355
      0.01423      2.09970     35.42542        -0.001696     -0.000961      0.000753
      2.02477     -0.01655     35.89066         0.000899      0.000813      0.000296
      2.24697      4.15871     39.03649        -0.000864     -0.000116     -0.000076
      0.07236      2.08780     39.47375         0.001375      0.000613      0.000550
      0.08093      2.09542     23.27402         0.000027      0.000012      0.000530
      2.02350      4.17925     26.79853         0.003274      0.000182      0.001007
      1.87732      4.17144     57.27514         0.002325      0.000449      0.001728
      2.19065     -0.01636     12.63980         0.000360     -0.000001      0.000448
      0.15039      2.09601     16.19464         0.000103      0.000021      0.000302
      2.07762      4.17892     19.72028         0.000583     -0.000026      0.000577
      0.30963      2.09311      2.03477        -0.000242     -0.000245      0.000377
      2.23620      4.17871      5.55917         0.000918     -0.000353      0.000449
      0.23363      2.09647      9.11389         0.000408      0.000238      0.000640
      0.04281      2.09704     30.35187         0.001129      0.000053      0.000639
      2.03029     -0.01565     33.87489        -0.002502     -0.000456      0.000123
      0.02314      2.09454     37.43782        -0.000150      0.000662      0.000116
      1.03863     -0.00662     51.38962         0.000069     -0.000246     -0.000609
      2.97230      2.07389     54.06438        -0.000097      0.000155      0.000755
      3.02811      2.07892     43.31511        -0.000797     -0.000105     -0.001208
      1.05046     -0.00427     46.01681        -0.000190     -0.000242     -0.001742
      3.00917      2.07878     48.68797        -0.000190     -0.000278     -0.001189
      1.03870     -0.00452     40.64144        -0.001537     -0.000237     -0.000495
 -----------------------------------------------------------------------------------
    total drift:                               -0.001206     -0.004485      0.008469
```

### From the stresses to their changes

With a finite basis, VASP's normal stresses carry an offset, which its energies don't, and which falls as one over the volume. It can be read from any strain that changes the volume, provided that both its cells settled and stayed in the same state. Between the two signs, Simpson's rule gives the work per volume as (σ₊ + 4σ₀ + σ₋)·ε/3, and the excess of that over the rise in energy per volume, divided by the change in relative volume, is the offset.

| strain | work (MPa) | rise in energy (MPa) | change in relative volume | offset (GPa) |
| --- | --- | --- | --- | --- |
| 1 | 4.87 | 0.02 | 0.020 | 0.242 |
| 2 | 5.04 | 0.21 | 0.020 | 0.241 |
| 3 | 4.26 | -0.84 | 0.020 | 0.255 |

Their median, 0.242 GPa, times the unstrained volume over the cell's own, is taken off every normal stress from here on. The values span 0.013 GPa. That leaves the unstrained cell with a stress of 0.007 0.006 -0.012 0.000 0.000 0.000 GPa.

Strain 1. Less the offset, the relaxed stress is 0.317 0.138 0.142 0.000 0.000 0.000 GPa, and the opposite strain's -0.340 -0.127 -0.166 0.000 0.000 0.000. Half their difference is 0.328 0.132 0.154 0.000 0.000 0.000 GPa. From the first points, with the atoms clamped, it is 0.607 0.330 0.326 0.000 0.000 0.000 GPa. The atoms relaxed away from where the strain put them. Taking half the difference between the two signs, the root mean square and the largest shift of each element are, in mÅ: F 17.1 and 33.5; Xe 7.6 and 12.8; Hg 9.5 and 15.7.

Strain 2. Less the offset, the relaxed stress is 0.135 0.225 0.129 0.000 -0.001 0.000 GPa, and the opposite strain's -0.124 -0.193 -0.152 0.000 -0.001 0.000. Half their difference is 0.130 0.209 0.140 0.000 0.000 0.000 GPa. From the first points, with the atoms clamped, it is 0.330 0.417 0.269 0.000 0.000 0.000 GPa. The atoms relaxed away from where the strain put them. Taking half the difference between the two signs, the root mean square and the largest shift of each element are, in mÅ: F 20.8 and 43.6; Xe 8.3 and 13.2; Hg 4.5 and 6.1.

Strain 3. Less the offset, the relaxed stress is 0.137 0.128 0.565 0.210 -0.001 0.000 GPa, and the opposite strain's -0.162 -0.149 -0.648 -0.240 -0.001 0.000. Half their difference is 0.149 0.139 0.606 0.225 0.000 0.000 GPa. From the first points, with the atoms clamped, it is 0.324 0.267 3.305 0.246 -0.002 0.000 GPa. The atoms relaxed away from where the strain put them. Taking half the difference between the two signs, the root mean square and the largest shift of each element are, in mÅ: F 25.2 and 52.1; Xe 9.3 and 20.3; Hg 19.7 and 24.6.

Strain 4. Less the offset, the relaxed stress is 0.001 -0.005 -0.024 -0.010 0.198 0.233 GPa, and the opposite strain's 0.000 -0.006 -0.023 -0.010 -0.197 -0.233. Half their difference is 0.001 0.000 0.000 0.000 0.198 0.233 GPa. From the first points, with the atoms clamped, it is 0.000 0.000 -0.003 0.000 0.319 0.247 GPa. The atoms relaxed away from where the strain put them. Taking half the difference between the two signs, the root mean square and the largest shift of each element are, in mÅ: F 16.7 and 50.3; Xe 7.3 and 16.1; Hg 20.0 and 30.6.

### Checks

The energies give a second estimate of each strain's stiffness, ε·Cε/|ε|², which owes nothing to the stresses. It can be much noisier, since the number of plane waves changes in steps with the cell, and so is only a check against gross errors. The sag is the work done on a cell, by the trapezoid rule, less its rise in energy, as a mean over the two signs. It is near zero if the response is linear, and large if the atoms or electrons fell into another state.

| strain | stiffness from the stresses (GPa) | from the energies (GPa) | mean sag (meV/atom) | largest shift of an atom (mÅ) | largest stress that the fit misses (GPa) |
| --- | --- | --- | --- | --- | --- |
| 1 | 32.8 | 34.3 | -0.008 | 44.2 | 0.002 |
| 2 | 20.9 | 21.6 | -0.004 | 57.1 | 0.001 |
| 3 | 29.0 | 29.2 | -0.003 | 58.4 | 0.002 |
| 4 | 14.4 | 14.5 | -0.005 | 55.8 | 0.000 |

To test the k-mesh, strain 1's relaxed cells were calculated again on a 7×6×1 mesh, without relaxing further. Less the offset, the stress came out, in GPa, as:

```
strain 1          0.3185 0.1376 0.1415 0.0000 -0.0003 0.0000
strain 1 reversed -0.3366 -0.1262 -0.1657 0.0000 0.0000 0.0000
```

Divided by the strain's smallest component, 1%, the change in half their difference moves a constant by at most 0.10 GPa.

To test the strain's size, strain 4 was repeated at half of it.

For ε₅ = 0.75%, ε₆ = 0.75%, the points were:

```
point 1
DAV:  11    -0.725750998188E+03    0.17246E-05   -0.14226E-06  4768   0.718E-03
   1 F= -.72575100E+03 E0= -.72575100E+03  d E =-.291547E-26
  in kB      -2.47177    -2.45855    -2.27559    -1.23752     0.01759    -1.58942
  largest force 79.2 meV/Å
point 2
DAV:   8    -0.725752511331E+03   -0.22029E-05   -0.41784E-06  5872   0.159E-02
   1 F= -.72575251E+03 E0= -.72575251E+03  d E =-.760309E-23
  in kB      -2.60452    -2.62033    -2.43157    -1.14043     0.01874    -0.99399
  largest force 43.9 meV/Å
point 3
DAV:  17    -0.725714704579E+03   -0.11971E-05   -0.27884E-06  4912   0.864E-03
   1 F= -.72571470E+03 E0= -.72571470E+03  d E =-.680157E-12
  in kB      -2.40804    -2.68967    -2.58672    -0.70599     0.06818     1.65971
  largest force 375.8 meV/Å
point 4
DAV:  15    -0.725751368119E+03   -0.10273E-05   -0.19732E-05  9072   0.176E-02
   1 F= -.72575137E+03 E0= -.72575137E+03  d E =-.491699E-21
  in kB      -2.48146    -2.48979    -2.29547    -1.09571     0.02085    -0.49176
  largest force 60.1 meV/Å
point 5
DAV:  14    -0.725752414925E+03    0.18947E-07   -0.23339E-06  4296   0.142E-02
   1 F= -.72575241E+03 E0= -.72575241E+03  d E =-.547592E-22
  in kB      -2.47854    -2.51048    -2.33071    -1.13359     0.02056    -0.90426
  largest force 15.7 meV/Å
point 6
DAV:  14    -0.725752468897E+03    0.46109E-06   -0.16979E-06  4136   0.990E-03
   1 F= -.72575247E+03 E0= -.72575247E+03  d E =-.270167E-22
  in kB      -2.48146    -2.48132    -2.29464    -1.15384     0.02139    -0.88484
  largest force 15.3 meV/Å
point 7
DAV:  15    -0.725752405759E+03   -0.62016E-06   -0.29555E-06  4184   0.981E-03
   1 F= -.72575241E+03 E0= -.72575241E+03  d E =-.778316E-23
  in kB      -2.41718    -2.38916    -2.21432    -1.18992     0.02386    -0.89622
  largest force 19.8 meV/Å
point 8
DAV:  14    -0.725752199997E+03    0.42135E-07   -0.37591E-07  4160   0.321E-03
   1 F= -.72575220E+03 E0= -.72575220E+03  d E =-.379814E-23
  in kB      -2.47362    -2.46857    -2.26050    -1.22204     0.02746    -0.93639
  largest force 16.0 meV/Å
point 9
DAV:  14    -0.725752469168E+03   -0.89967E-07   -0.12068E-07  4528   0.234E-03
   1 F= -.72575247E+03 E0= -.72575247E+03  d E =-.197731E-24
  in kB      -2.48485    -2.48530    -2.30244    -1.15354     0.02133    -0.88568
  largest force 16.1 meV/Å
point 10
DAV:  14    -0.725751900511E+03   -0.46712E-08   -0.63914E-08  4136   0.178E-03
   1 F= -.72575190E+03 E0= -.72575190E+03  d E =-.534808E-23
  in kB      -2.47964    -2.49942    -2.35631    -1.16791     0.02328    -0.97564
  largest force 16.8 meV/Å
point 11
DAV:  14    -0.725752605033E+03   -0.28893E-07   -0.48645E-08  4104   0.110E-03
   1 F= -.72575261E+03 E0= -.72575261E+03  d E =-.898157E-23
  in kB      -2.48767    -2.49657    -2.31082    -1.16948     0.02095    -1.00143
  largest force 2.4 meV/Å
point 12
DAV:  14    -0.725752605045E+03   -0.22119E-08   -0.33060E-08  4040   0.952E-04
   1 F= -.72575261E+03 E0= -.72575261E+03  d E =-.100811E-22
  in kB      -2.48781    -2.49683    -2.31125    -1.16949     0.02101    -1.00065
  largest force 2.4 meV/Å
```

For ε₅ = −0.75%, ε₆ = −0.75%, the points were:

```
point 1
DAV:  11    -0.725750916058E+03    0.16912E-05   -0.13742E-06  4760   0.700E-03
   1 F= -.72575092E+03 E0= -.72575092E+03  d E =-.380816E-28
  in kB      -2.47181    -2.45502    -2.30431     1.23759     0.02023     1.59959
  largest force 80.0 meV/Å
point 2
DAV:   9    -0.725752434153E+03    0.19756E-05   -0.22895E-05 10000   0.221E-02
   1 F= -.72575243E+03 E0= -.72575243E+03  d E =-.109146E-24
  in kB      -2.51536    -2.53071    -2.36042     1.13686     0.02176     0.99946
  largest force 46.1 meV/Å
point 3
DAV:  28    -0.725707271144E+03   -0.88676E-06   -0.11382E-06  4872   0.778E-03
   1 F= -.72570727E+03 E0= -.72570727E+03  d E =-.834646-107
  in kB      -1.98020    -2.31708    -2.04848     0.66866     0.04862    -1.93805
  largest force 433.6 meV/Å
point 4
DAV:  10    -0.725751417956E+03    0.20905E-05   -0.55115E-06  6048   0.116E-02
   1 F= -.72575142E+03 E0= -.72575142E+03  d E =-.125409E-19
  in kB      -4.94897    -5.04978    -4.69307     1.13673     0.02318     0.60048
  largest force 190.9 meV/Å
point 5
DAV:  14    -0.725752378132E+03   -0.31090E-07   -0.31350E-07  4160   0.318E-03
   1 F= -.72575238E+03 E0= -.72575238E+03  d E =-.796534E-22
  in kB      -2.49347    -2.49266    -2.31805     1.14254     0.02183     0.89385
  largest force 15.0 meV/Å
point 6
DAV:  14    -0.725752429132E+03    0.58353E-08   -0.12983E-07  4136   0.237E-03
   1 F= -.72575243E+03 E0= -.72575243E+03  d E =-.258857E-22
  in kB      -2.48620    -2.50377    -2.30076     1.15169     0.02480     0.89855
  largest force 13.4 meV/Å
point 7
DAV:  14    -0.725752370644E+03   -0.30414E-08   -0.13432E-07  4128   0.263E-03
   1 F= -.72575237E+03 E0= -.72575237E+03  d E =-.111125E-22
  in kB      -2.47041    -2.51098    -2.30940     1.16831     0.02897     0.93769
  largest force 14.1 meV/Å
point 8
DAV:  14    -0.725752509493E+03   -0.52489E-07   -0.71032E-08  4136   0.178E-03
   1 F= -.72575251E+03 E0= -.72575251E+03  d E =-.953284E-23
  in kB      -2.47617    -2.49101    -2.30584     1.16539     0.02541     0.95375
  largest force 9.5 meV/Å
point 9
DAV:  14    -0.725752509463E+03   -0.90928E-07   -0.12000E-07  4536   0.245E-03
   1 F= -.72575251E+03 E0= -.72575251E+03  d E =-.877549E-28
  in kB      -2.47690    -2.49251    -2.30773     1.16536     0.02542     0.95362
  largest force 9.8 meV/Å
point 10
DAV:  14    -0.725752316919E+03    0.75888E-08   -0.10981E-07  4160   0.237E-03
   1 F= -.72575232E+03 E0= -.72575232E+03  d E =-.120426E-23
  in kB      -2.48212    -2.48091    -2.30702     1.16882     0.02534     0.99025
  largest force 25.7 meV/Å
point 11
DAV:  14    -0.725752564143E+03   -0.37398E-08   -0.32632E-08  4104   0.116E-03
   1 F= -.72575256E+03 E0= -.72575256E+03  d E =-.624343E-23
  in kB      -2.48025    -2.49473    -2.31390     1.16728     0.02518     0.99598
  largest force 4.6 meV/Å
point 12
DAV:  14    -0.725752564146E+03   -0.96770E-09   -0.31029E-08  4040   0.981E-04
   1 F= -.72575256E+03 E0= -.72575256E+03  d E =-.935891E-23
  in kB      -2.48006    -2.49457    -2.31373     1.16728     0.02517     0.99612
  largest force 4.4 meV/Å
```

Less the offset, the relaxed stress is 0.006 0.007 -0.011 -0.002 0.100 0.117 GPa, and the opposite strain's 0.006 0.007 -0.011 -0.003 -0.100 -0.117. Half their difference is 0.000 0.000 0.000 0.000 0.100 0.117 GPa. Doubled, that is 0.001 0.000 0.000 0.000 0.200 0.234 GPa, against the whole strain's 0.001 0.000 0.000 0.000 0.198 0.233. The difference has a part of 0.0000 GPa that is common to the three normal stresses, and at most 0.0020 GPa besides. The first is read as noise in the pressure, which any strain would have, and over a normal strain of 1% it is 0.00 GPa in a constant. The second holds noise as well as any curvature, and over the whole strain's smallest component, 1.5%, it is 0.13 GPa.

### The tensor

A least-squares fit of a tensor with the crystal's symmetry to all these stresses has 7 to spare. It leaves at most 0.23 GPa unexplained in a constant, and a standard deviation of 0.15 GPa. With the atoms relaxed it is, in GPa:

```
    32.8     13.1     15.2      0.0      0.0      0.0
    13.1     20.9     14.0      0.0      0.0      0.0
    15.2     14.0     60.6      0.0      0.0      0.0
     0.0      0.0      0.0     15.0      0.0      0.0
     0.0      0.0      0.0      0.0     13.2      0.0
     0.0      0.0      0.0      0.0      0.0     15.5
```

With the atoms clamped it is:

```
    60.7     33.0     32.5      0.0      0.0      0.0
    33.0     41.7     26.8      0.0      0.0      0.0
    32.5     26.8    330.5      0.0     -0.2      0.0
     0.0      0.0      0.0     16.4      0.0      0.0
     0.0      0.0     -0.2      0.0     21.3      0.0
     0.0      0.0      0.0      0.0      0.0     16.5
```

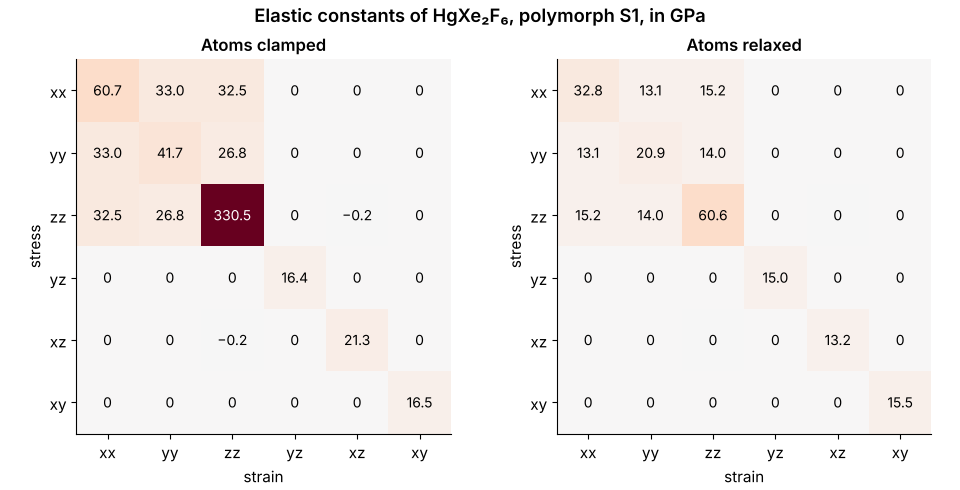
The elastic constants of polymorph S1 in GPa, with the atoms carried along by the strain (left) and after they relax (right). The atoms' own relaxation lowers the six diagonal constants by 6 to 82%.

The error bar of a constant is taken as the root of the summed squares of the fit's scatter, the change with the mesh and the change with the size of the strain, which is √(0.15² + 0.10² + 0.13²) = 0.22 GPa. A constant with an index of 1, 2 or 3 also has the noise in the pressure, which makes √(0.22² + 0.00²) = 0.22 GPa. It covers those alone, as far as the runs here test them. It leaves out the cutoff, the Fourier grids, the limit on forces, the stress left in the unstrained cell, the functional's error and the effect of temperature.

A crystal is mechanically stable if every strain costs energy, which needs all six eigenvalues to be positive in Kelvin's form, where each shear's row and column is multiplied by √2. They are 12.1, 26.4, 28.7, 30.0, 31.1 and 73.6 GPa. It is mechanically stable, since the tensor's least eigenvalue is 12.1 GPa, for a strain in the proportions ε₁ = −0.55, ε₂ = 1, ε₃ = −0.12. This tests uniform strains only. The atoms relax within each strained cell's own size and symmetry, so an unstable vibration need not show.

### A polycrystal's moduli

The compliance is the tensor's inverse. In 1/TPa it is:

```
   41.94   -22.74    -5.26     0.00    -0.05     0.00
  -22.74    68.76   -10.13     0.00    -0.06     0.00
   -5.26   -10.13    20.14     0.00     0.04     0.00
    0.00     0.00     0.00    66.63     0.00    -0.07
   -0.05    -0.06     0.04     0.00    75.88     0.00
    0.00     0.00     0.00    -0.07     0.00    64.37
```

Voigt's bound gives every grain the same strain. With A = C₁₁ + C₂₂ + C₃₃ = 114.4, B = C₁₂ + C₁₃ + C₂₃ = 42.2 and D = C₄₄ + C₅₅ + C₆₆ = 43.7 GPa, the bulk modulus is (A + 2B)/9 = 22.1 GPa and the shear modulus (A − B + 3D)/15 = 13.6 GPa. Reuss's bound gives every grain the same stress. The same sums of the compliance are A′ = 130.85, B′ = -38.14 and D′ = 206.88 per TPa, so the bulk modulus is 1/(A′ + 2B′) = 18.3 GPa and the shear modulus 15/(4A′ − 4B′ + 3D′) = 11.6 GPa.

Hill's means of the two bounds are K = 20.2 GPa and G = 12.6 GPa. Young's modulus is then 9KG/(3K + G) = 31.2 GPa, and Poisson's ratio (3K − 2G)/(6K + 2G) = 0.243. The universal index of anisotropy comes from the ratios of the bounds, as 5 × 13.558/11.569 + 22.096/18.324 − 6 = 1.07, where an isotropic solid has 0.

Pugh's ratio K/G is 1.61. The larger it is, the more easily the crystal shears for its resistance to compression.

### How it depends on direction

Written with four indices, C_ijkl is the entry of Voigt's matrix, and S_ijkl is that of the compliance above, halved for each of its two pairs of indices that is a shear. Along a unit vector n, Young's modulus is 1/(S_ijkl n_i n_j n_k n_l), and the linear compressibility, by which a pressure shortens that direction, is S_ijkk n_i n_j. The shear modulus and Poisson's ratio also depend on a second direction at right angles, so the table has their ranges. The squares of the three sound speeds are the eigenvalues of C_ijkl n_j n_l over the density. The directions are those of the conventional cell.

| direction | Young's modulus (GPa) | linear compressibility (1/TPa) | shear modulus (GPa) | Poisson's ratio | sound speeds (km/s) |
| --- | --- | --- | --- | --- | --- |
| [1 0 0] | 23.8 | 13.94 | 13.2 to 15.5 | 0.13 to 0.54 | 1.50, 1.63, 2.36 |
| [0 1 0] | 14.5 | 35.89 | 15.0 to 15.5 | 0.15 to 0.33 | 1.60, 1.63, 1.89 |
| [0 0 1] | 49.7 | 4.74 | 13.2 to 15.0 | 0.26 to 0.50 | 1.50, 1.60, 3.21 |
| [1 1 0] | 30.1 | 25.54 | 6.4 to 14.1 | 0.00 to 0.24 | 1.05, 1.55, 2.46 |
| [1 0 1] | 49.4 | 4.78 | 13.2 to 15.0 | 0.26 to 0.50 | 1.50, 1.60, 3.21 |
| [1 0 −1] | 49.4 | 4.79 | 13.2 to 15.0 | 0.26 to 0.50 | 1.50, 1.60, 3.21 |
| [0 1 1] | 49.6 | 4.90 | 13.2 to 14.8 | 0.27 to 0.49 | 1.50, 1.59, 3.21 |
| [1 1 1] | 49.3 | 4.94 | 13.2 to 14.8 | 0.26 to 0.49 | 1.50, 1.59, 3.20 |
| [1 1 −1] | 49.3 | 4.95 | 13.2 to 14.8 | 0.26 to 0.49 | 1.50, 1.59, 3.20 |

Over all directions, given as Cartesian unit vectors, Young's modulus runs from 14.5 GPa along (0.00, 1.00, 0.00) to 49.7 GPa along (0.00, 0.00, 1.00), and the linear compressibility runs from 4.74 per TPa along (0.00, 0.00, 1.00) to 35.89 per TPa along (0.00, 1.00, 0.00). The shear modulus runs from 6.4 to 15.6 GPa, and Poisson's ratio from -0.02 to 0.54.

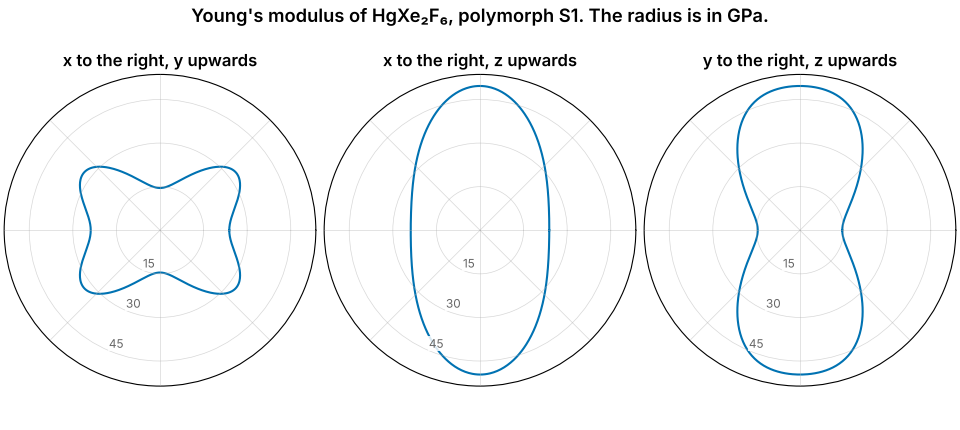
Young's modulus of polymorph S1 along each direction in the three Cartesian planes. An isotropic solid would give three equal circles. Over all directions, in these planes or not, it runs from 14.5 to 49.7 GPa.

### Sound and the Debye temperature

With the standard atomic masses, the cell's 3463.01 u in 978.17 Å³ make a density ρ of 5.879 g/cm³. In a polycrystal the longitudinal speed is √((K + 4G/3)/ρ) = 2.507 km/s and the transverse √(G/ρ) = 1.462 km/s. With these as v_l and v_t, Debye's mean speed is v = [(2/v_t³ + 1/v_l³)/3]^(−1/3) = 1.622 km/s. Averaging the single crystal's own 1/v³ over directions gives 1.592 km/s instead. With 54 atoms in the cell, Debye's wave number is k_D = (6π² N/V)^(1/3) = 1.4841 per Å, and the Debye temperature is ħ k_D v/k_B = 184 K. It governs the lattice's heat capacity at low temperatures, and ignores the optical branches.

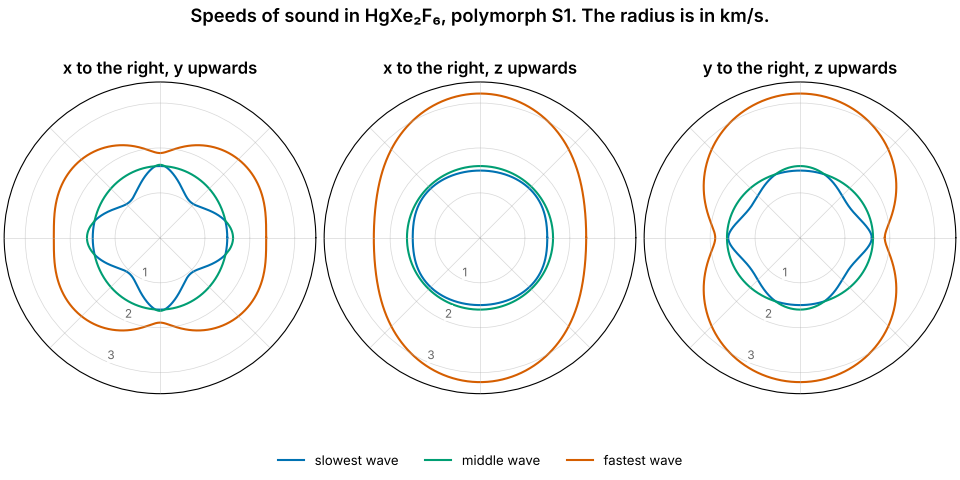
The phase speeds of the three sound waves of polymorph S1 along each direction in the three Cartesian planes. In these planes the slowest falls to 1.05 km/s, and the fastest reaches 3.21 km/s.

For error bars, the working above was repeated on 1,000 tensors. In each, every independent constant was shifted by a Gaussian draw with a standard deviation of 0.22 GPa. The noise in the pressure, 0.00 GPa, was drawn once for all the constants whose indices are both at most 3, and separately for each that has one such index. Half the range that holds the middle 68% of the results gives K = 20.2 ± 0.1 GPa, G = 12.6 ± 0.1 GPa, a Young's modulus of 31.2 ± 0.2 GPa, a Poisson's ratio of 0.243 ± 0.002, a longitudinal speed of 2.507 ± 0.005 km/s, a transverse speed of 1.46 ± 0.01 km/s and a Debye temperature of 184 ± 1 K. These leave out the uncertainty of Hill's mean itself, which the bounds put within ±1.9 GPa for K and ±1.0 GPa for G.

### Films

A film that is held to a substrate has an equal strain e in its plane and no stress on its faces. Its energy per volume is M e², where M is the plane's biaxial modulus, and its strain along the normal is proportional to e. The tensor gives these for the low-index planes:

| plane | biaxial modulus (GPa) | normal strain over e | energy at a misfit of 2% (meV/atom) |
| --- | --- | --- | --- |
| (1 0 0) | 42.6 | -0.86 | 1.9 |
| (0 1 0) | 44.4 | -1.29 | 2.0 |
| (0 0 1) | 33.0 | -0.48 | 1.5 |
| (1 1 0) | 56.8 | -0.50 | 2.6 |
| (1 0 1) | 42.4 | -0.86 | 1.9 |
| (1 0 −1) | 42.4 | -0.86 | 1.9 |
| (0 1 1) | 44.5 | -1.28 | 2.0 |
| (1 1 1) | 56.6 | -0.50 | 2.6 |
| (1 1 −1) | 56.6 | -0.50 | 2.6 |

### How far to trust it

These are the constants of a perfect crystal at 0 K without vibrations. Warming usually softens a crystal, and pores soften a polycrystal much more. No error bar here covers the functional's own error. The cell has no centre of inversion, so a strain may polarise it. These constants are at zero electric field, and the sound speeds leave out the stiffening that such a polarisation would bring.

## Ideal strength of HgXe2F6, polymorph S1

The ideal strength is the highest stress that a perfect crystal bears before it gives way. A real one fails at its flaws far sooner, but the ideal strength sets the limit, and shows which bonds go first and whether shear or tension is the easier way to fail.

The settings and the unstrained structure are those of the elastic constants: VASP with plane waves up to 600 eV and r²SCAN+rVV10, in a cell of 54 atoms with a 5×5×1 k-mesh. There is no spin polarisation or spin–orbit coupling. A load is applied in steps, each to the last one's relaxed cell. One strain is imposed, and the other five and the atoms relax until those stresses match the unstrained cell's, to forces under 10 meV/Å, or 20 after eight points. A relaxation starts from a guess in the open learned potential PET-OMat, where that stays near the start. That guess could break a bond too soon, so where the stress falls by over 3% straight after its highest, the step is done again without it. A load ends once its stress has fallen by about 2% from its highest, or after twelve steps, or at a step that doesn't settle. So only the first peak is found, which may be a slip or a change of structure rather than a fracture. The first pull is across the most widely spaced planes. The shear slides the most widely spaced planes along their shortest repeat, in one sense only. The cell keeps whatever symmetry the load leaves it, so a weaker way of failing that breaks that symmetry, or needs a larger cell, would be missed. The numbers of k-points and of points in the Fourier grids stay as they were, so along a stretch the k-mesh gets finer and the grids coarser.

For each point the listings have VASP's last cycle, its energy in eV and its stress, and then the largest force. The stress is in kbar, in the order xx, yy, zz, xy, yz, zx, and is positive in compression. In the tables it is multiplied by −0.1 and resolved on the load. It is the true stress, and the strain is the engineering one. Normal stresses first have the finite basis's offset taken off, which is 0.242 GPa, with tension positive, times the unstrained volume over the cell's own. The unstrained cell keeps a stress of 0.007 0.006 -0.012 0.000 0.000 0.000 GPa, with tension positive and in the order xx, yy, zz, yz, xz, xy. Indices are the conventional cell's, and Cartesian directions refer to the frame that has x along a, y along b and z along c. The unstrained cell's last point was:

```
DAV:  14    -0.725757911047E+03   -0.13657E-07   -0.25680E-08  2744   0.898E-04
   1 F= -.72575791E+03 E0= -.72575791E+03  d E =-.284266E-23
  in kB      -2.49592    -2.48527    -2.29940     0.00000     0.00000     0.00477
```

Gaps are followed on the k-mesh alone, whose points are in the calculated cell's reciprocal vectors, so the true one may be smaller.

The levels, in eV, are:

```
on the mesh  k = 0.0000 0.4000 0.0000  highest filled -0.6332  lowest empty 2.5877
on the mesh  k = 0.0000 0.0000 0.0000  highest filled -0.8553  lowest empty 1.1017
```

The gap is 1.1017 − (-0.6332) = 1.7349 eV.

### The pull along [0 0 1]

In Cartesian axes the pull is along (0.00, 0.00, 1.00). Each step adds a strain of 4% to the last cell.

Step 1:

```
point 1
DAV:   9    -0.724337166079E+03   -0.20514E-05   -0.71973E-06  4496   0.286E-02
   1 F= -.72433717E+03 E0= -.72433717E+03  d E =-.694582E-29
  in kB     -13.39350   -11.55530  -111.94143     0.00000     0.00000     0.07154
  largest force 1057.2 meV/Å
point 2
DAV:  11    -0.725479332345E+03   -0.72605E-06   -0.56202E-06  3768   0.100E-02
   1 F= -.72547933E+03 E0= -.72547933E+03  d E =-.104554E-95
  in kB      -4.26857    -5.70779   -37.96473     0.00000     0.00000     0.02555
  largest force 213.6 meV/Å
point 3
DAV:  15    -0.725522840195E+03   -0.20641E-05   -0.15366E-05  5384   0.145E-02
   1 F= -.72552284E+03 E0= -.72552284E+03  d E =-.397961E-16
  in kB      -3.09362    -2.70573   -18.48866     0.00000     0.00000     0.12434
  largest force 63.4 meV/Å
point 4
DAV:   9    -0.725525744979E+03    0.11730E-06   -0.51336E-06  3840   0.114E-02
   1 F= -.72552574E+03 E0= -.72552574E+03  d E =-.301667E-18
  in kB      -2.25064    -2.38793   -21.03431     0.00000     0.00000    -0.10364
  largest force 65.9 meV/Å
point 5
DAV:  16    -0.725496302042E+03    0.80366E-06   -0.16133E-06  3208   0.704E-03
   1 F= -.72549630E+03 E0= -.72549630E+03  d E =-.257572E-25
  in kB       0.14765    -1.75259   -28.20903     0.00000     0.00000    -0.41354
  largest force 169.7 meV/Å
point 6
DAV:  14    -0.725525556814E+03    0.28973E-07   -0.23826E-06  3208   0.124E-02
   1 F= -.72552556E+03 E0= -.72552556E+03  d E =-.115888E-25
  in kB      -2.22909    -2.48733   -23.47431     0.00000     0.00000     0.00294
  largest force 36.3 meV/Å
point 7
DAV:  10    -0.725526218073E+03   -0.11340E-05   -0.23673E-06  2864   0.138E-02
   1 F= -.72552622E+03 E0= -.72552622E+03  d E =-.314455E-25
  in kB      -2.26307    -2.41151   -22.01176     0.00000     0.00000    -0.02464
  largest force 13.0 meV/Å
point 8
DAV:  10    -0.725526340483E+03    0.23924E-05   -0.55966E-06  3528   0.137E-02
   1 F= -.72552634E+03 E0= -.72552634E+03  d E =-.752439E-24
  in kB      -2.47490    -2.44313   -20.68875     0.00000     0.00000     0.12099
  largest force 16.4 meV/Å
point 9
DAV:   8    -0.725526680005E+03    0.71552E-07   -0.25301E-06  3392   0.709E-03
   1 F= -.72552668E+03 E0= -.72552668E+03  d E =-.311762E-24
  in kB      -2.58162    -2.51515   -21.26873     0.00000     0.00000    -0.01777
  largest force 10.2 meV/Å
point 10
DAV:  11    -0.725526677775E+03    0.10917E-05   -0.14154E-06  3208   0.663E-03
   1 F= -.72552668E+03 E0= -.72552668E+03  d E =-.218292E-33
  in kB      -2.54728    -2.48937   -21.23934     0.00000     0.00000     0.00794
  largest force 10.1 meV/Å
```

The last point's cell, positions and forces are:

```
  volume of cell :      995.13
      direct lattice vectors                 reciprocal lattice vectors
     3.931427500  0.000000000  0.000879700     0.254360517 -0.000000000  0.000077297
     0.000000000  4.138845500  0.000000000     0.000000000  0.241613271 -0.000000000
    -0.018585200  0.000000000 61.157874600    -0.000003659  0.000000000  0.016351123

 POSITION                                       TOTAL-FORCE (eV/Angst)
 -----------------------------------------------------------------------------------
      0.27039      2.06942     22.19158        -0.003679      0.000000     -0.005964
      2.23673      0.00000     22.54670        -0.000986      0.000000      0.004656
      2.24039      0.00000     25.87573         0.002688      0.000000     -0.005800
      0.27616      2.06942     26.22969        -0.004883      0.000000      0.004226
      0.29743      2.06942     29.56012        -0.000962      0.000000     -0.005430
      2.26085      0.00000     29.91380         0.004147     -0.000000      0.004201
      2.28458      0.00000     11.14104         0.001025     -0.000000     -0.006212
      0.32092      2.06942     11.49388        -0.002986      0.000000      0.004734
      0.30164      2.06942     14.82471         0.001725      0.000000     -0.006765
      2.27004      0.00000     15.17914        -0.002577      0.000000      0.004153
      2.24301      0.00000     18.50863         0.001298     -0.000000     -0.006252
      0.27824      2.06942     18.86271        -0.001786     -0.000000      0.004765
      0.34024      2.06942      0.08688         0.000228     -0.000000      0.000319
      2.28754      0.00000      0.41925        -0.002278      0.000000      0.005755
      2.29676      0.00000      3.77040         0.000324      0.000000     -0.004493
      0.33317      2.06942      4.12410        -0.002123     -0.000000      0.004846
      0.32554      2.06942      7.45579         0.000140      0.000000     -0.005812
      2.29220      0.00000      7.80872        -0.002346     -0.000000      0.004357
      3.02687      0.00000     51.99953        -0.001180      0.000000      0.001488
      1.06951      2.06942     52.02879        -0.000682     -0.000000      0.001504
      1.68068      2.06942     54.82096        -0.001034      0.000000      0.001970
      3.61061      0.00000     54.72889         0.000394      0.000000      0.001900
      2.47889      0.00000     57.53523         0.000682     -0.000000      0.002912
      0.63724      2.06942     57.73210        -0.003626      0.000000     -0.002233
      1.64654      2.06942     43.79947         0.000204     -0.000000     -0.001823
      3.64796      0.00000     43.70785        -0.001810      0.000000     -0.000914
      3.03592      0.00000     46.49996        -0.001018      0.000000     -0.000845
      1.06172      2.06942     46.52849        -0.001893      0.000000     -0.000298
      1.61618      2.06942     49.28463        -0.000296      0.000000     -0.000390
      3.58202      0.00000     49.24433        -0.000708      0.000000      0.000920
      2.27914      0.00000     33.24443        -0.002246      0.000000     -0.007186
      0.31146      2.06942     33.59848         0.002226      0.000000      0.002885
      0.30131      2.06942     36.94953        -0.000043      0.000000     -0.006428
      2.28725      0.00000     37.28144        -0.001701     -0.000000      0.000853
      2.60593      0.00000     40.79664        -0.003373      0.000000      0.003041
      0.51668      2.06942     40.99088         0.000300     -0.000000     -0.000666
      0.27138      2.06942     24.21058         0.009860      0.000000      0.002250
      2.25124      0.00000     27.89475        -0.001367      0.000000      0.002094
      2.35063      0.00000     59.56328         0.000504      0.000000     -0.007191
      2.27684      0.00000     13.16000         0.001937     -0.000000      0.001460
      0.28927      2.06942     16.84362         0.003394      0.000000      0.001893
      2.23987      0.00000     20.52760         0.000696     -0.000000      0.002117
      0.33782      2.06942      2.10431        -0.000145      0.000000     -0.004608
      2.29378      0.00000      5.78966         0.003575      0.000000      0.000232
      0.32280      2.06942      9.47475         0.001577      0.000000      0.000819
      0.30445      2.06942     31.57911         0.000342     -0.000000      0.002911
      2.28370      0.00000     35.26409         0.002715      0.000000      0.006071
      0.38537      2.06942     38.96323         0.000943      0.000000      0.006166
      1.36631      0.00000     53.39075        -0.000756      0.000000     -0.003882
      3.27036      2.06942     56.17509         0.002432      0.000000      0.000884
      3.33265      2.06942     45.13795        -0.000261     -0.000000      0.001464
      1.35667      0.00000     47.88920        -0.000231      0.000000      0.000569
      3.32205      2.06942     50.63958        -0.000575     -0.000000     -0.002880
      1.30589      0.00000     42.35297         0.004193      0.000000     -0.002344
 -----------------------------------------------------------------------------------
    total drift:                               -0.008451      0.000000     -0.000403
```

The levels, in eV, are:

```
on the mesh  k = 0.0000 0.4000 0.0000  highest filled -0.7457  lowest empty 2.4343
on the mesh  k = 0.0000 0.0000 0.0000  highest filled -0.8883  lowest empty 0.9835
```

The gap is 0.9835 − (-0.7457) = 1.7292 eV.

Step 2:

```
point 1
DAV:  11    -0.723645653674E+03   -0.29581E-06   -0.19829E-06  3192   0.837E-03
   1 F= -.72364565E+03 E0= -.72364565E+03  d E =-.197239E-24
  in kB     -11.94604    -9.67496  -128.10656     0.00000     0.00000     0.02027
  largest force 1047.4 meV/Å
point 2
DAV:  14    -0.724834667774E+03   -0.10367E-05   -0.13813E-05  5728   0.186E-02
   1 F= -.72483467E+03 E0= -.72483467E+03  d E =-.446551E-36
  in kB      -0.84782    -3.41004   -44.11755     0.00000     0.00000     0.11183
  largest force 140.3 meV/Å
point 3
DAV:  15    -0.724850420365E+03   -0.17535E-07   -0.83597E-07  3152   0.600E-03
   1 F= -.72485042E+03 E0= -.72485042E+03  d E =-.528966E-90
  in kB      -3.80791    -2.34357   -35.39336     0.00000     0.00000    -0.09008
  largest force 87.0 meV/Å
point 4
DAV:  13    -0.724857248893E+03    0.71833E-06   -0.12673E-05  5288   0.221E-02
   1 F= -.72485725E+03 E0= -.72485725E+03  d E =-.750231E-63
  in kB      -2.79898    -2.41311   -34.37361     0.00000     0.00000     0.08298
  largest force 111.9 meV/Å
point 5
DAV:  14    -0.724858065704E+03   -0.95513E-06   -0.78220E-06  3848   0.117E-02
   1 F= -.72485807E+03 E0= -.72485807E+03  d E =-.638889E-70
  in kB      -2.06848    -2.39382   -37.01940     0.00000     0.00000    -0.00223
  largest force 79.8 meV/Å
point 6
DAV:  12    -0.724859155739E+03   -0.12282E-05   -0.26381E-06  3232   0.996E-03
   1 F= -.72485916E+03 E0= -.72485916E+03  d E =-.365885E-70
  in kB      -2.44888    -2.49044   -36.85580     0.00000     0.00000    -0.02234
  largest force 10.6 meV/Å
point 7
DAV:  12    -0.724859433963E+03   -0.11309E-06   -0.33524E-06  3112   0.949E-03
   1 F= -.72485943E+03 E0= -.72485943E+03  d E =-.399267E-71
  in kB      -2.48947    -2.41733   -35.97903     0.00000     0.00000     0.07137
  largest force 25.0 meV/Å
point 8
DAV:  14    -0.724859072400E+03   -0.16834E-05   -0.63790E-06  3416   0.182E-02
   1 F= -.72485907E+03 E0= -.72485907E+03  d E =-.148221E-69
  in kB      -2.42790    -2.32783   -35.45720     0.00000     0.00000    -0.01651
  largest force 19.9 meV/Å
point 9
DAV:   9    -0.724859581663E+03    0.15404E-05   -0.42102E-06  3800   0.129E-02
   1 F= -.72485958E+03 E0= -.72485958E+03  d E =-.714906E-66
  in kB      -2.75935    -2.71455   -36.27766     0.00000     0.00000     0.01446
  largest force 37.5 meV/Å
point 10
DAV:   8    -0.724859522794E+03   -0.18690E-05   -0.25734E-05  6672   0.220E-02
   1 F= -.72485952E+03 E0= -.72485952E+03  d E =-.169390E-63
  in kB      -2.57174    -2.55843   -36.27757     0.00000     0.00000     0.07285
  largest force 9.9 meV/Å
```

The last point's cell, positions and forces are:

```
  volume of cell :     1026.04
      direct lattice vectors                 reciprocal lattice vectors
     3.915463477  0.000000000 -0.000443730     0.255397625 -0.000000000  0.000162485
     0.000000000  4.119977722  0.000000000     0.000000000  0.242719759  0.000000000
    -0.040465284 -0.000000000 63.604186481     0.000001782 -0.000000000  0.015722237

 POSITION                                       TOTAL-FORCE (eV/Angst)
 -----------------------------------------------------------------------------------
      0.25703      2.05999     23.15769        -0.000174      0.000000      0.001756
      2.21444      0.00000     23.36405         0.001156      0.000000      0.000206
      2.21487      0.00000     26.98820        -0.000925      0.000000      0.002569
      0.25504      2.05999     27.19602         0.000726     -0.000000      0.002175
      0.30002      2.05999     30.81687        -0.000204      0.000000      0.002908
      2.25710      0.00000     31.02630         0.000688     -0.000000      0.002753
      2.27680      0.00000     11.66137        -0.000542      0.000000     -0.002759
      0.31948      2.05999     11.87036         0.000167     -0.000000     -0.003668
      0.31195      2.05999     15.49324        -0.000471      0.000000     -0.000722
      2.26968      0.00000     15.69967         0.000582      0.000000     -0.002356
      2.21546      0.00000     19.32577        -0.000483     -0.000000      0.000543
      0.25886      2.05999     19.53122        -0.000019      0.000000     -0.001013
      0.32656      2.05999      0.18304        -0.000275     -0.000000     -0.002716
      2.26455      0.00000      0.36930        -0.000425      0.000000     -0.000473
      2.28808      0.00000      4.00439        -0.000284      0.000000     -0.002919
      0.33171      2.05999      4.22022         0.000487      0.000000     -0.002235
      0.32307      2.05999      7.83198        -0.000406      0.000000     -0.003620
      2.28054      0.00000      8.04290         0.000588      0.000000     -0.003212
      2.92743      0.00000     54.05016        -0.000002      0.000000      0.000856
      0.98148      2.05999     54.03799         0.001457      0.000000      0.000954
      1.64371      2.05999     56.92798         0.003375     -0.000000      0.004266
      3.56799      0.00000     56.81103         0.001507      0.000000      0.002292
      2.60177      0.00000     59.95306        -0.003516     -0.000000      0.001432
      0.69694      2.05999     59.73853        -0.001340      0.000000      0.007718
      1.61180      2.05999     45.66410        -0.000176      0.000000     -0.004288
      3.60345      0.00000     45.54846         0.001752     -0.000000     -0.004736
      2.94024      0.00000     48.43774         0.001565      0.000000     -0.004645
      0.97111      2.05999     48.42561         0.000537      0.000000     -0.003736
      1.57369      2.05999     51.26008         0.007190     -0.000000     -0.001069
      3.53154      0.00000     51.21503         0.006693     -0.000000     -0.002005
      2.26936      0.00000     34.63905        -0.001044     -0.000000      0.002314
      0.30950      2.05999     34.85538        -0.000319      0.000000      0.003381
      0.28029      2.05999     38.49351        -0.001820      0.000000     -0.000285
      2.25820      0.00000     38.67606        -0.000516      0.000000      0.003943
      2.66600      0.00000     42.74744        -0.000257      0.000000     -0.007241
      0.65810      2.05999     42.51346        -0.004304      0.000000     -0.001893
      0.25646      2.05999     25.17675         0.000196      0.000000      0.001873
      2.23632      0.00000     29.00711        -0.000253      0.000000      0.002514
      2.38933      0.00000     61.96057        -0.000571      0.000000     -0.007873
      2.27311      0.00000     13.68049        -0.000116      0.000000      0.001285
      0.28563      2.05999     17.51220        -0.000461      0.000000      0.001719
      2.21537      0.00000     21.34477         0.000206      0.000000      0.002290
      0.33129      2.05999      2.20066         0.000173      0.000000     -0.002899
      2.28435      0.00000      6.02376        -0.000038      0.000000     -0.000984
      0.32149      2.05999      9.85116        -0.000265      0.000000      0.000644
      0.30455      2.05999     32.83580        -0.000298      0.000000      0.003123
      2.26601      0.00000     36.65861        -0.000323      0.000000      0.002488
      0.44566      2.05999     40.50646        -0.000019      0.000000      0.004104
      1.29754      0.00000     55.45116        -0.001084      0.000000     -0.004225
      3.17827      2.05999     58.31508         0.001734     -0.000000     -0.005370
      3.25668      2.05999     47.02451        -0.001613     -0.000000      0.006000
      1.28554      0.00000     49.83482        -0.005381     -0.000000      0.001246
      3.24298      2.05999     52.64049        -0.006980      0.000000      0.000567
      1.22286      0.00000     44.16167         0.004125     -0.000000      0.009024
 -----------------------------------------------------------------------------------
    total drift:                               -0.030503      0.000000      0.008793
```

The levels, in eV, are:

```
on the mesh  k = 0.0000 0.2000 0.0000  highest filled -0.7782  lowest empty 1.5367
on the mesh  k = 0.0000 0.0000 0.0000  highest filled -0.9141  lowest empty 1.0196
```

The gap is 1.0196 − (-0.7782) = 1.7978 eV.

Step 3:

```
point 1
DAV:   9    -0.722598683415E+03    0.70169E-07   -0.10862E-05  5160   0.255E-02
   1 F= -.72259868E+03 E0= -.72259868E+03  d E =-.433962E-31
  in kB     -10.81146    -7.28070  -138.31336     0.00000     0.00000     0.07586
  largest force 1064.1 meV/Å
point 2
DAV:  14    -0.723855079183E+03    0.18699E-07   -0.21731E-05  6512   0.251E-02
   1 F= -.72385508E+03 E0= -.72385508E+03  d E =-.194474E-15
  in kB      -0.66857    -2.73953   -51.38969     0.00000     0.00000     0.06524
  largest force 105.1 meV/Å
point 3
DAV:  14    -0.723879185544E+03    0.56428E-06   -0.30162E-06  3536   0.205E-02
   1 F= -.72387919E+03 E0= -.72387919E+03  d E =-.350712E-13
  in kB      -3.15547    -2.67017   -42.69255     0.00000     0.00000    -0.03070
  largest force 102.2 meV/Å
point 4
DAV:  12    -0.723889373967E+03    0.16997E-06   -0.22066E-05  6712   0.252E-02
   1 F= -.72388937E+03 E0= -.72388937E+03  d E =-.348113E-26
  in kB      -3.47029    -2.46036   -40.75884     0.00000     0.00000     0.08307
  largest force 93.2 meV/Å
point 5
DAV:  16    -0.723882256065E+03    0.94566E-06   -0.39506E-06  3592   0.123E-02
   1 F= -.72388226E+03 E0= -.72388226E+03  d E =-.270150E-18
  in kB      -1.67934    -0.92489   -39.20445     0.00000     0.00000     0.05198
  largest force 207.3 meV/Å
point 6
DAV:  12    -0.723894592719E+03    0.46442E-07   -0.41601E-06  3688   0.231E-02
   1 F= -.72389459E+03 E0= -.72389459E+03  d E =-.386756E-86
  in kB      -1.71086    -1.95410   -41.62945     0.00000     0.00000     0.00564
  largest force 100.1 meV/Å
point 7
DAV:  15    -0.723901996701E+03   -0.24614E-05   -0.16360E-05  5920   0.169E-02
   1 F= -.72390200E+03 E0= -.72390200E+03  d E =-.338600E-14
  in kB      -1.84872    -2.84162   -44.51871     0.00000     0.00000    -0.07038
  largest force 102.3 meV/Å
point 8
DAV:  13    -0.723917347169E+03   -0.43260E-06   -0.14674E-05  5792   0.183E-02
   1 F= -.72391735E+03 E0= -.72391735E+03  d E =-.266585E-31
  in kB      -2.87678    -2.84222   -39.21429     0.00000     0.00000    -0.02778
  largest force 211.5 meV/Å
point 9
DAV:  13    -0.723937591254E+03    0.15230E-05   -0.19995E-06  3480   0.205E-02
   1 F= -.72393759E+03 E0= -.72393759E+03  d E =-.191062-102
  in kB      -2.79148    -1.91769   -34.87503     0.00000     0.00000    -0.22324
  largest force 216.1 meV/Å
point 10
DAV:  13    -0.723964717599E+03   -0.24609E-05   -0.19160E-06  3448   0.195E-02
   1 F= -.72396472E+03 E0= -.72396472E+03  d E =-.305993E-48
  in kB      -2.23071    -1.19094   -33.56467     0.00000     0.00000    -0.11342
  largest force 98.3 meV/Å
point 11
DAV:  13    -0.723996610449E+03   -0.19253E-05   -0.58582E-06  4464   0.390E-02
   1 F= -.72399661E+03 E0= -.72399661E+03  d E =-.139774E-80
  in kB      -1.21819    -0.92685   -34.70700     0.00000     0.00000    -0.00483
  largest force 295.2 meV/Å
point 12
DAV:  14    -0.724031458764E+03   -0.56755E-06   -0.54637E-06  4352   0.223E-02
   1 F= -.72403146E+03 E0= -.72403146E+03  d E =-.284038E-84
  in kB      -1.13252    -1.57845   -35.55433     0.00000     0.00000    -0.04197
  largest force 325.2 meV/Å
point 13
DAV:  18    -0.724073680698E+03    0.11821E-05   -0.22747E-07  3328   0.895E-03
   1 F= -.72407368E+03 E0= -.72407368E+03  d E =-.241373E-16
  in kB      -1.69276    -2.19052   -32.69255     0.00000     0.00000     0.17954
  largest force 163.0 meV/Å
point 14
DAV:  13    -0.724116352265E+03   -0.20902E-05   -0.10464E-06  3504   0.215E-02
   1 F= -.72411635E+03 E0= -.72411635E+03  d E =-.134924E-93
  in kB      -2.64957    -2.86942   -26.08011     0.00000     0.00000     0.11820
  largest force 241.0 meV/Å
point 15
DAV:  15    -0.724149200789E+03    0.31837E-06   -0.41901E-06  3672   0.105E-02
   1 F= -.72414920E+03 E0= -.72414920E+03  d E =-.255086E-73
  in kB      -2.51057    -2.65412   -23.50139     0.00000     0.00000     0.03675
  largest force 147.2 meV/Å
point 16
DAV:  13    -0.724190917455E+03   -0.21043E-05   -0.60913E-06  4496   0.328E-02
   1 F= -.72419092E+03 E0= -.72419092E+03  d E =-.285866E-71
  in kB      -2.46821    -2.29656   -23.17592     0.00000     0.00000    -0.04955
  largest force 102.8 meV/Å
point 17
DAV:  15    -0.724228746404E+03    0.51755E-06   -0.63870E-06  4152   0.106E-02
   1 F= -.72422875E+03 E0= -.72422875E+03  d E =-.171961E-77
  in kB      -2.29423    -1.83442   -23.62082     0.00000     0.00000    -0.07825
  largest force 255.7 meV/Å
point 18
DAV:  16    -0.724258997165E+03    0.29530E-06   -0.86941E-06  4832   0.148E-02
   1 F= -.72425900E+03 E0= -.72425900E+03  d E =-.168451E-83
  in kB      -2.02426    -1.74719   -23.71704     0.00000     0.00000    -0.12814
  largest force 225.7 meV/Å
```

The last point's cell, positions and forces are:

```
  volume of cell :     1067.23
      direct lattice vectors                 reciprocal lattice vectors
     3.913801699 -0.000000000  0.003182892     0.255506113  0.000000000 -0.000081670
    -0.000000000  4.122302657  0.000000000     0.000000000  0.242582868 -0.000000000
     0.021143542  0.000000000 66.148343431    -0.000012294 -0.000000000  0.015117540

 POSITION                                       TOTAL-FORCE (eV/Angst)
 -----------------------------------------------------------------------------------
      0.27728      2.06115     23.71228         0.003379      0.000000      0.036667
      2.23525      0.00000     24.05737         0.001733      0.000000     -0.108123
      2.25359      0.00000     27.40674         0.005621     -0.000000      0.080191
      0.29872      2.06115     27.75773        -0.000288      0.000000     -0.051348
      0.33966      2.06115     31.11021         0.005191      0.000000      0.015886
      2.30062      0.00000     31.45358        -0.004694      0.000000     -0.042507
      2.28483      0.00000     12.46663         0.001440     -0.000000      0.085693
      0.32980      2.06115     12.76048        -0.001668     -0.000000     -0.052580
      0.32068      2.06115     16.24271        -0.000104     -0.000000      0.024006
      2.27594      0.00000     16.51666         0.001716     -0.000000     -0.083393
      2.24301      0.00000     20.00914        -0.000399      0.000000      0.025191
      0.28541      2.06115     20.28674         0.004329      0.000000     -0.049262
      0.41095      2.06115      1.25777        -0.004034      0.000000     -0.058607
      2.32585      0.00000      1.60387         0.016920     -0.000000      0.040810
      2.32050      0.00000      4.94096         0.007289      0.000000      0.107188
      0.36739      2.06115      5.29809         0.008461      0.000000     -0.033925
      0.33115      2.06115      8.71639         0.003831      0.000000      0.015359
      2.28954      0.00000      8.98599         0.002220      0.000000      0.013593
      3.00413      0.00000     56.28865        -0.000541     -0.000000      0.010583
      1.05195      2.06115     56.29035         0.001053     -0.000000      0.028633
      1.62954      2.06115     59.02733         0.011291     -0.000000      0.027591
      3.52809      0.00000     59.02419        -0.017267     -0.000000      0.052755
      2.66689      0.00000     63.73898        -0.010196      0.000000      0.225505
      0.82855      2.06115     61.66406        -0.070237     -0.000000     -0.085158
      1.57328      2.06115     48.08033         0.015401     -0.000000      0.012734
      3.59281      0.00000     48.06820         0.010821     -0.000000     -0.005189
      3.00803      0.00000     50.82443         0.013093      0.000000     -0.033451
      1.04819      2.06115     50.81342        -0.008759     -0.000000      0.026828
      1.50633      2.06115     53.57031        -0.004375      0.000000     -0.025906
      3.46529      0.00000     53.54160        -0.006747     -0.000000      0.055203
      2.33617      0.00000     34.81902         0.014906     -0.000000     -0.042172
      0.37659      2.06115     35.15293         0.006856     -0.000000     -0.063754
      0.39126      2.06115     38.40781         0.013080     -0.000000      0.016519
      2.37964      0.00000     38.85946         0.009621      0.000000     -0.037196
      2.77489      0.00000     45.42061        -0.018942      0.000000      0.074124
      0.59654      2.06115     42.42627        -0.007873     -0.000000     -0.193446
      0.28835      2.06115     25.73566         0.000685     -0.000000     -0.018975
      2.27796      0.00000     29.43128        -0.002256     -0.000000     -0.007972
      2.49500      0.00000     65.72902         0.008035     -0.000000     -0.216847
      2.28024      0.00000     14.49278         0.000288      0.000000      0.011882
      0.30435      2.06115     18.26459        -0.005918     -0.000000      0.014409
      2.23977      0.00000     22.03042        -0.000634     -0.000000      0.026605
      0.39575      2.06115      3.27667        -0.022246      0.000000      0.079658
      2.30602      0.00000      6.96822        -0.000918     -0.000000     -0.019394
      0.33092      2.06115     10.73756        -0.000978      0.000000      0.009016
      0.35940      2.06115     33.13170        -0.004411     -0.000000      0.027376
      2.36712      0.00000     36.83410        -0.034900     -0.000000     -0.031421
      0.48620      2.06115     40.44063        -0.008043      0.000000      0.153542
      1.29805      0.00000     57.65584         0.016779     -0.000000     -0.025096
      3.15119      2.06115     60.44030         0.057275      0.000000      0.096178
      3.25021      2.06115     49.45736         0.012223     -0.000000     -0.051683
      1.28767      0.00000     52.18977        -0.017353     -0.000000     -0.011758
      3.23859      2.06115     54.92817         0.003442      0.000000     -0.037913
      1.20278      0.00000     46.65833        -0.003202      0.000000     -0.006648
 -----------------------------------------------------------------------------------
    total drift:                                0.000292      0.000000      0.003629
```

The levels, in eV, are:

```
on the mesh  k = 0.0000 0.4000 0.0000  highest filled -1.1416  lowest empty 1.8790
on the mesh  k = 0.0000 0.0000 0.0000  highest filled -1.2881  lowest empty 0.4771
```

The gap is 0.4771 − (-1.1416) = 1.6187 eV.

The table follows the longest of each kind of bond that the unstrained crystal has, which are the contacts within 1.2 times an atom's nearest distance and under 1 Å longer than the sum of the covalent radii, or else under 1.1 times that sum, counting only a cation's distances to anions. Together, the steps are:

| strain (%) | stress (GPa) | energy (meV/atom) | volume (Å³/atom) | space group | gap on the mesh (eV) | longest Hg–F (Å) | longest Xe–F (Å) |
| --- | --- | --- | --- | --- | --- | --- | --- |
| 0.00 | -0.012 | 0.00 | 18.114 | Pm | 1.735 | 2.529 | 2.038 |
| 4.00 | 1.886 | 4.28 | 18.428 | Pm | 1.729 | 2.535 | 2.032 |
| 8.16 | 3.397 | 16.64 | 19.001 | Pm | 1.798 | 2.558 | 2.020 |
| 12.49 | 2.150 | 27.76 | 19.763 | Pm | 1.619 | 2.509 | 2.035 |

At step 3 the atoms were still moving when the relaxation stopped, with a force of 226 meV/Å, so that row is no relaxed state. In the relaxed steps the other five stresses stay within 0.019 GPa of the unstrained cell's. The first step's rise in stress over its strain is 47.5 GPa, where the elastic tensor, calculated separately, gives 49.7 for a very small one. The work of a step is the mean of stress times volume at its two ends, times its logarithmic strain, summed over the components. Up to step 2 that comes to 16.3 meV per atom, against a rise in energy of 16.6.

The stress was at its highest in the last relaxed step, and the next step did not settle, so that stress, 3.40 GPa at a strain of 8.2%, is only a lower bound on this path's strength.

### The shear on (0 0 −1) along [1 0 0]

In Cartesian axes the plane's normal is (0.00, 0.00, -1.00), and the side that it faces slides along (1.00, 0.00, 0.00). Each step adds a strain of 5.3% to the last cell. Step 3, where the stress falls, started without a guess.

Step 1:

```
point 1
DAV:  11    -0.725571932387E+03    0.19638E-05   -0.12368E-06  3240   0.666E-03
   1 F= -.72557193E+03 E0= -.72557193E+03  d E =-.125817E-18
  in kB      -1.97201    -1.46692    -4.02635     0.00000     0.00000    11.51332
  largest force 640.8 meV/Å
point 2
DAV:  16    -0.725642629906E+03   -0.41223E-06   -0.18395E-06  3512   0.728E-03
   1 F= -.72564263E+03 E0= -.72564263E+03  d E =-.710931E-11
  in kB      -1.86401    -2.03313    -2.34851     0.00000     0.00000     7.36971
  largest force 118.4 meV/Å
point 3
DAV:  21    -0.725647891142E+03   -0.21747E-05   -0.20481E-05  5776   0.223E-02
   1 F= -.72564789E+03 E0= -.72564789E+03  d E =-.316175-107
  in kB      -2.44692    -2.37052    -1.89650     0.00000     0.00000     6.42811
  largest force 35.4 meV/Å
point 4
DAV:  20    -0.725646188034E+03    0.89461E-06   -0.81090E-06  4512   0.155E-02
   1 F= -.72564619E+03 E0= -.72564619E+03  d E =-.184323E-94
  in kB      -2.69125    -2.59426    -1.80998     0.00000     0.00000     5.39397
  largest force 120.5 meV/Å
point 5
DAV:  18    -0.725650035806E+03   -0.33126E-06   -0.50201E-06  4112   0.798E-03
   1 F= -.72565004E+03 E0= -.72565004E+03  d E =-.141367-103
  in kB      -2.89790    -2.66336    -2.38464     0.00000     0.00000     6.06232
  largest force 152.5 meV/Å
point 6
DAV:  18    -0.725641279623E+03    0.10154E-06   -0.81778E-06  4368   0.162E-02
   1 F= -.72564128E+03 E0= -.72564128E+03  d E =-.356464-105
  in kB      -2.06985    -2.31328    -2.52925     0.00000     0.00000     7.07920
  largest force 125.2 meV/Å
point 7
DAV:  13    -0.725637110388E+03   -0.17622E-05   -0.90885E-06  4576   0.206E-02
   1 F= -.72563711E+03 E0= -.72563711E+03  d E =-.146385E-69
  in kB      -2.62371    -2.41450    -2.64844     0.00000     0.00000     7.24061
  largest force 121.8 meV/Å
point 8
DAV:  14    -0.725647301344E+03    0.15251E-05   -0.16347E-05  6364   0.263E-02
   1 F= -.72564730E+03 E0= -.72564730E+03  d E =-.492097-108
  in kB      -2.46745    -2.46171    -2.50172     0.00000     0.00000     6.85527
  largest force 56.7 meV/Å
point 9
DAV:  11    -0.725647304272E+03    0.19685E-05   -0.12938E-06  3208   0.668E-03
   1 F= -.72564730E+03 E0= -.72564730E+03  d E =-.198688E-18
  in kB      -2.47005    -2.46988    -2.51844     0.00000     0.00000     6.85682
  largest force 58.5 meV/Å
point 10
DAV:  13    -0.725649371639E+03    0.78195E-07   -0.11161E-06  3108   0.626E-03
   1 F= -.72564937E+03 E0= -.72564937E+03  d E =-.450012E-12
  in kB      -2.30706    -2.28899    -2.11321     0.00000     0.00000     6.57308
  largest force 75.3 meV/Å
point 11
DAV:  21    -0.725648311221E+03   -0.54987E-06   -0.70820E-07  2832   0.466E-03
   1 F= -.72564831E+03 E0= -.72564831E+03  d E =-.144854-107
  in kB      -2.46574    -2.47664    -2.26728     0.00000     0.00000     6.60911
  largest force 126.1 meV/Å
point 12
DAV:  13    -0.725647703009E+03   -0.85534E-06   -0.14792E-05  5680   0.144E-02
   1 F= -.72564770E+03 E0= -.72564770E+03  d E =-.219954-105
  in kB      -2.70371    -2.56790    -1.88302     0.00000     0.00000     6.22458
  largest force 105.2 meV/Å
point 13
DAV:  13    -0.725648125301E+03    0.17410E-05   -0.92724E-06  4464   0.139E-02
   1 F= -.72564813E+03 E0= -.72564813E+03  d E =-.135473-103
  in kB      -2.63370    -2.61966    -2.16122     0.00000     0.00000     6.30791
  largest force 65.4 meV/Å
point 14
DAV:  10    -0.725648778495E+03    0.13280E-05   -0.13492E-05  5096   0.218E-02
   1 F= -.72564878E+03 E0= -.72564878E+03  d E =-.424159-107
  in kB      -2.36173    -2.33573    -2.20339     0.00000     0.00000     6.60845
  largest force 33.6 meV/Å
point 15
DAV:   8    -0.725649243843E+03    0.14997E-05   -0.16539E-05  6072   0.192E-02
   1 F= -.72564924E+03 E0= -.72564924E+03  d E =-.214420-108
  in kB      -2.59066    -2.56325    -2.24831     0.00000     0.00000     6.48770
  largest force 25.2 meV/Å
point 16
DAV:  14    -0.725628801572E+03   -0.42892E-07   -0.29593E-06  3296   0.111E-02
   1 F= -.72562880E+03 E0= -.72562880E+03  d E =-.285141E-82
  in kB      -3.14036    -3.14601    -2.04346     0.00000     0.00000     5.68212
  largest force 291.0 meV/Å
point 17
DAV:  16    -0.725649055079E+03   -0.21297E-06   -0.15622E-06  3360   0.711E-03
   1 F= -.72564906E+03 E0= -.72564906E+03  d E =-.945655-108
  in kB      -2.78012    -2.74404    -2.33534     0.00000     0.00000     6.34809
  largest force 51.9 meV/Å
point 18
DAV:  12    -0.725649329931E+03    0.25408E-05   -0.25796E-06  3272   0.956E-03
   1 F= -.72564933E+03 E0= -.72564933E+03  d E =-.112959-108
  in kB      -2.48590    -2.49362    -2.19412     0.00000     0.00000     6.47235
  largest force 35.4 meV/Å
point 19
DAV:   9    -0.725649221425E+03    0.17499E-06   -0.11210E-06  3176   0.751E-03
   1 F= -.72564922E+03 E0= -.72564922E+03  d E =-.331996-104
  in kB      -2.37755    -2.40816    -2.13821     0.00000     0.00000     6.46025
  largest force 21.5 meV/Å
```

The last point's cell, positions and forces are:

```
  volume of cell :      980.27
      direct lattice vectors                 reciprocal lattice vectors
     3.945553610  0.000000000  0.000881982     0.253446837  0.000000000  0.013511665
    -0.000000000  4.218015378  0.000000000    -0.000000000  0.237078320  0.000000000
    -3.140129843 -0.000000000 58.901400062    -0.000003795 -0.000000000  0.016977323

 POSITION                                       TOTAL-FORCE (eV/Angst)
 -----------------------------------------------------------------------------------
     -0.85842      2.10901     21.29751         0.000746     -0.000000     -0.002502
      1.08992      0.00000     21.78384         0.000911      0.000000     -0.001748
      0.92800      0.00000     24.83906         0.001161      0.000000     -0.002948
     -1.06738      2.10901     25.32761         0.000567      0.000000     -0.001806
     -1.21403      2.10901     28.37915         0.001547     -0.000000     -0.002565
      0.73590      0.00000     28.86981         0.002370      0.000000     -0.001961
      1.73193      0.00000     10.66192         0.000391     -0.000000     -0.002976
     -0.26580      2.10901     11.14420         0.000357      0.000000     -0.002093
     -0.44276      2.10901     14.20874         0.001163      0.000000     -0.002744
      1.50458      0.00000     14.69097         0.000828      0.000000     -0.002073
      1.31517      0.00000     17.75464         0.001246      0.000000     -0.002396
     -0.68361      2.10901     18.23716         0.002036      0.000000     -0.001978
      0.38948      2.10901      0.02765        -0.001950      0.000000     -0.003042
      2.30765      0.00000      0.49173         0.002557      0.000000     -0.005463
      2.13295      0.00000      3.56882        -0.000574     -0.000000     -0.003888
      0.12964      2.10901      4.05344         0.000871      0.000000     -0.002480
     -0.04083      2.10901      7.11503        -0.001120      0.000000     -0.003299
      1.90632      0.00000      7.59806         0.000442     -0.000000     -0.002551
      0.37143      0.00000     50.12930         0.004607      0.000000     -0.005379
     -1.55338      2.10901     50.16761        -0.002244      0.000000      0.003732
     -1.05718      2.10901     52.84969         0.006797      0.000000      0.000966
      0.92523      0.00000     52.80786        -0.003184      0.000000      0.006077
     -0.41380      0.00000     55.36431        -0.001191     -0.000000     -0.014209
     -2.15358      2.10901     55.76362        -0.001032     -0.000000     -0.005334
     -0.66935      2.10901     42.09913         0.000313      0.000000      0.003840
      1.37344      0.00000     42.04691        -0.010267     -0.000000      0.011080
      0.59097      0.00000     44.75193        -0.001478      0.000000     -0.001994
     -1.34184      2.10901     44.79297        -0.010556      0.000000      0.002588
     -0.89090      2.10901     47.46001         0.002319     -0.000000      0.006207
      1.12849      0.00000     47.44468        -0.005476      0.000000      0.009723
      0.58893      0.00000     31.91810        -0.000752      0.000000     -0.001346
     -1.40804      2.10901     32.41000         0.001881      0.000000      0.001105
     -1.56360      2.10901     35.46980         0.001601     -0.000000      0.006322
      0.39203      0.00000     35.94748        -0.001104      0.000000      0.006220
      0.37904      0.00000     39.17781        -0.005837     -0.000000      0.008271
     -1.74817      2.10901     39.50935        -0.001247     -0.000000      0.008905
     -0.96282      2.10901     23.31212         0.000533      0.000000      0.005202
      0.83195      0.00000     26.85405         0.000897     -0.000000      0.004882
     -0.65653      0.00000     57.38723        -0.003601     -0.000000      0.021152
      1.61810      0.00000     12.67613         0.001488     -0.000000      0.004932
     -0.56306      2.10901     16.22257         0.001020      0.000000      0.005082
      1.20259      0.00000     19.76882         0.000989      0.000000      0.005059
      0.25943      2.10901      2.03853        -0.000279     -0.000000      0.005685
      2.01968      0.00000      5.58324         0.000376      0.000000      0.005514
     -0.15355      2.10901      9.12923         0.001932      0.000000      0.004850
     -1.31112      2.10901     30.39415         0.001648      0.000000      0.000258
      0.48973      0.00000     33.93394         0.004018      0.000000     -0.009250
     -1.66132      2.10901     37.48094        -0.001565     -0.000000     -0.016892
     -1.31432      0.00000     51.48683         0.002869      0.000000     -0.004311
      0.54290      2.10901     54.17881         0.012241      0.000000     -0.002869
      0.98197      2.10901     43.42319        -0.008196     -0.000000     -0.000108
     -1.10182      0.00000     46.11226        -0.001974      0.000000     -0.005110
      0.76028      2.10901     48.80115         0.005619      0.000000     -0.007757
     -0.93477      0.00000     40.73396        -0.004715     -0.000000     -0.014582
 -----------------------------------------------------------------------------------
    total drift:                               -0.000401      0.000000     -0.007320
```

The levels, in eV, are:

```
on the mesh  k = 0.0000 0.4000 0.0000  highest filled -0.6107  lowest empty 2.5672
on the mesh  k = 0.0000 0.0000 0.0000  highest filled -0.8777  lowest empty 1.1256
```

The gap is 1.1256 − (-0.6107) = 1.7363 eV.

Step 2:

```
point 1
DAV:  11    -0.725246200781E+03    0.19924E-05   -0.10753E-06  3216   0.667E-03
   1 F= -.72524620E+03 E0= -.72524620E+03  d E =-.459488E-24
  in kB      -1.96351     0.23251    -9.40312     0.00000     0.00000    18.54640
  largest force 647.7 meV/Å
point 2
DAV:  16    -0.725352697043E+03    0.15168E-05   -0.67742E-06  4744   0.193E-02
   1 F= -.72535270E+03 E0= -.72535270E+03  d E =-.216807E-48
  in kB      -1.71500    -1.73685    -3.23855     0.00000     0.00000    12.33761
  largest force 128.0 meV/Å
point 3
DAV:  19    -0.725368131451E+03    0.14252E-05   -0.38966E-07  2984   0.433E-03
   1 F= -.72536813E+03 E0= -.72536813E+03  d E =-.307874E-36
  in kB      -3.19662    -3.15204    -1.28152     0.00000     0.00000    10.45870
  largest force 192.3 meV/Å
point 4
DAV:  18    -0.725337750721E+03   -0.36157E-06   -0.14587E-05  5368   0.179E-02
   1 F= -.72533775E+03 E0= -.72533775E+03  d E =-.316078E-15
  in kB      -3.54282    -3.29224     3.06200     0.00000     0.00000     8.23241
  largest force 326.2 meV/Å
point 5
DAV:  21    -0.725373837385E+03   -0.37313E-06   -0.13392E-05  5088   0.195E-02
   1 F= -.72537384E+03 E0= -.72537384E+03  d E =-.271416E-34
  in kB      -3.71402    -3.34290     0.38336     0.00000     0.00000     8.65483
  largest force 218.1 meV/Å
point 6
DAV:  19    -0.725376258251E+03    0.22030E-05   -0.28875E-06  3248   0.181E-02
   1 F= -.72537626E+03 E0= -.72537626E+03  d E =-.109701E-46
  in kB      -2.80241    -2.87016    -3.57291     0.00000     0.00000    10.13025
  largest force 114.2 meV/Å
point 7
DAV:  19    -0.725355103869E+03    0.43484E-06   -0.63343E-06  3872   0.183E-02
   1 F= -.72535510E+03 E0= -.72535510E+03  d E =-.329870E-21
  in kB      -1.33750    -1.94364    -5.68547     0.00000     0.00000    11.07901
  largest force 235.8 meV/Å
point 8
DAV:  18    -0.725381167438E+03   -0.14987E-05   -0.83749E-06  4080   0.143E-02
   1 F= -.72538117E+03 E0= -.72538117E+03  d E =-.168282E-38
  in kB      -2.43273    -2.51141    -2.98406     0.00000     0.00000    10.21736
  largest force 53.5 meV/Å
point 9
DAV:  17    -0.725383973148E+03    0.17454E-06   -0.84462E-07  3088   0.688E-03
   1 F= -.72538397E+03 E0= -.72538397E+03  d E =-.107461E-40
  in kB      -2.25671    -2.22963    -1.81568     0.00000     0.00000    10.02555
  largest force 79.0 meV/Å
point 10
DAV:  11    -0.725387491291E+03   -0.20129E-05   -0.32354E-06  3400   0.208E-02
   1 F= -.72538749E+03 E0= -.72538749E+03  d E =-.178476E-41
  in kB      -2.62173    -2.46831    -1.67948     0.00000     0.00000     9.81302
  largest force 61.5 meV/Å
point 11
DAV:  12    -0.725391007760E+03   -0.10194E-05   -0.26146E-05  7368   0.252E-02
   1 F= -.72539101E+03 E0= -.72539101E+03  d E =-.171101E-25
  in kB      -3.81663    -3.63932    -2.63483     0.00000     0.00000     9.37610
  largest force 63.4 meV/Å
point 12
DAV:  14    -0.725391170288E+03   -0.17164E-05   -0.16451E-05  5912   0.227E-02
   1 F= -.72539117E+03 E0= -.72539117E+03  d E =-.505148E-22
  in kB      -4.69697    -4.74179    -3.80697     0.00000     0.00000     9.10301
  largest force 143.0 meV/Å
point 13
DAV:  16    -0.725393132457E+03   -0.91325E-06   -0.22071E-06  3256   0.101E-02
   1 F= -.72539313E+03 E0= -.72539313E+03  d E =-.743955E-30
  in kB      -2.32781    -2.48415    -1.92290     0.00000     0.00000     9.64544
  largest force 51.6 meV/Å
point 14
DAV:  12    -0.725396139345E+03    0.13755E-05   -0.46278E-06  3552   0.152E-02
   1 F= -.72539614E+03 E0= -.72539614E+03  d E =-.115146E-34
  in kB      -2.19149    -2.25975    -1.77447     0.00000     0.00000     9.57797
  largest force 38.8 meV/Å
point 15
DAV:  16    -0.725394740020E+03    0.76177E-06   -0.13271E-06  3192   0.712E-03
   1 F= -.72539474E+03 E0= -.72539474E+03  d E =-.716081E-41
  in kB      -2.02868    -1.92774    -2.16762     0.00000     0.00000     9.42427
  largest force 72.5 meV/Å
point 16
DAV:  10    -0.725398322269E+03    0.11900E-05   -0.44971E-06  3944   0.190E-02
   1 F= -.72539832E+03 E0= -.72539832E+03  d E =-.866071E-33
  in kB      -2.18892    -2.10563    -1.85299     0.00000     0.00000     9.21294
  largest force 65.9 meV/Å
point 17
DAV:  11    -0.725399481038E+03    0.20725E-05   -0.15397E-05  5964   0.396E-02
   1 F= -.72539948E+03 E0= -.72539948E+03  d E =-.107310E-34
  in kB      -2.87538    -2.66500    -2.05806     0.00000     0.00000     9.09099
  largest force 47.6 meV/Å
point 18
DAV:  16    -0.725402276783E+03   -0.35615E-06   -0.26823E-06  2872   0.829E-03
   1 F= -.72540228E+03 E0= -.72540228E+03  d E =-.266968E-30
  in kB      -2.59816    -2.47045    -1.96646     0.00000     0.00000     9.06215
  largest force 26.9 meV/Å
```

The last point's cell, positions and forces are:

```
  volume of cell :      989.01
      direct lattice vectors                 reciprocal lattice vectors
     3.908460682 -0.000000000  0.000873709     0.255849192 -0.000000000  0.026887104
     0.000000000  4.273323572  0.000000000     0.000000000  0.234009895  0.000000000
    -6.222714464  0.000000000 59.213385029    -0.000003775  0.000000000  0.016887677

 POSITION                                       TOTAL-FORCE (eV/Angst)
 -----------------------------------------------------------------------------------
     -1.94934      2.13666     21.41773         0.001175     -0.000000     -0.011101
     -0.03999      0.00000     21.89672         0.001086      0.000000      0.000083
     -0.30569      0.00000     24.95159         0.006215     -0.000000     -0.005333
     -2.30203      2.13666     25.43651         0.003096     -0.000000      0.004921
     -2.52612      2.13666     28.48274        -0.002137     -0.000000     -0.010608
     -0.61397      0.00000     28.97404         0.003330     -0.000000      0.003876
      1.04380      0.00000     10.78166         0.002270     -0.000000     -0.002464
     -0.95124      2.13666     11.23645        -0.001438     -0.000000     -0.003644
     -1.27749      2.13666     14.33430         0.002316     -0.000000     -0.006645
      0.63280      0.00000     14.79570         0.002369      0.000000     -0.003169
      0.32729      0.00000     17.87898         0.001983     -0.000000     -0.007982
     -1.67319      2.13666     18.34940         0.003019      0.000000     -0.000528
      0.32531      2.13666      0.10146        -0.001350     -0.000000     -0.004966
      2.18902      0.00000      0.44912        -0.001182      0.000000      0.006612
      1.81223      0.00000      3.66032         0.004889      0.000000     -0.003172
     -0.19302      2.13666      4.09871         0.001655     -0.000000     -0.002383
     -0.53768      2.13666      7.22274         0.003006     -0.000000     -0.002402
      1.37591      0.00000      7.67164         0.000886      0.000000     -0.005669
     -2.33205      0.00000     50.38481         0.003822     -0.000000      0.000571
     -4.22065      2.13666     50.41943        -0.004804     -0.000000     -0.002832
     -3.78513      2.13666     53.07905         0.008476      0.000000      0.012599
     -1.80251      0.00000     53.07565        -0.000027     -0.000000      0.002644
     -3.04516      0.00000     55.73651         0.008765     -0.000000     -0.010274
     -4.75972      2.13666     55.90379        -0.002998     -0.000000     -0.001802
     -3.22121      2.13666     42.31152         0.002968      0.000000      0.007520
     -1.17431      0.00000     42.36332        -0.001020     -0.000000     -0.005422
     -2.00996      0.00000     45.01981        -0.004533     -0.000000      0.002621
     -3.90308      2.13666     45.03551        -0.010953     -0.000000     -0.010594
     -3.53040      2.13666     47.69345         0.005396     -0.000000      0.010549
     -1.50172      0.00000     47.71288        -0.005115     -0.000000      0.003559
     -0.79997      0.00000     32.01570        -0.000048     -0.000000     -0.003274
     -2.80115      2.13666     32.50733         0.003033      0.000000      0.012485
     -2.90926      2.13666     35.60536         0.002993     -0.000000     -0.002542
     -1.09518      0.00000     36.03528         0.001559     -0.000000      0.021113
     -1.95374      0.00000     39.63416        -0.000237      0.000000      0.001995
     -3.82882      2.13666     39.53465        -0.008697     -0.000000      0.025446
     -2.12642      2.13666     23.42589         0.003705      0.000000      0.004794
     -0.45942      0.00000     26.96182        -0.000427     -0.000000      0.001904
     -3.59724      0.00000     57.69407         0.003571     -0.000000      0.007708
      0.83800      0.00000     12.78764         0.001852     -0.000000      0.000344
     -1.47574      2.13666     16.34063         0.002369     -0.000000      0.001040
      0.14315      0.00000     19.88668         0.002107     -0.000000      0.001774
      0.06330      2.13666      2.09512        -0.000288     -0.000000      0.002628
      1.59383      0.00000      5.66478         0.001656     -0.000000      0.004377
     -0.74503      2.13666      9.22846         0.002570      0.000000      0.000378
     -2.66425      2.13666     30.49397         0.002359     -0.000000      0.004151
     -0.94813      0.00000     34.02754         0.000120     -0.000000     -0.008874
     -3.30181      2.13666     37.58488         0.005900     -0.000000     -0.007182
     -4.01733      0.00000     51.73739        -0.011777     -0.000000     -0.004054
     -2.22572      2.13666     54.43129        -0.005682     -0.000000     -0.001789
     -1.61519      2.13666     43.67972        -0.024752      0.000000     -0.004527
     -3.71112      0.00000     46.36378        -0.015736      0.000000     -0.004926
     -1.91927      2.13666     49.05254         0.016818      0.000000     -0.004643
     -3.49885      0.00000     40.99161        -0.014137      0.000000     -0.002891
 -----------------------------------------------------------------------------------
    total drift:                               -0.011424     -0.000000      0.000820
```

The levels, in eV, are:

```
on the mesh  k = 0.0000 0.4000 0.0000  highest filled -0.4762  lowest empty 2.4709
on the mesh  k = 0.0000 0.0000 0.0000  highest filled -0.7394  lowest empty 1.2761
```

The gap is 1.2761 − (-0.4762) = 1.7523 eV.

Step 3:

```
point 1
DAV:  11    -0.724893371500E+03    0.20195E-05   -0.90813E-07  3200   0.671E-03
   1 F= -.72489337E+03 E0= -.72489337E+03  d E =-.447148E-31
  in kB      -2.64957     0.87609   -15.09202     0.00000     0.00000    22.26721
  largest force 654.3 meV/Å
point 2
DAV:  19    -0.725044456683E+03    0.11667E-06   -0.11354E-06  3152   0.718E-03
   1 F= -.72504446E+03 E0= -.72504446E+03  d E =-.184758E-20
  in kB      -2.51006    -1.75421    -4.32397     0.00000     0.00000    14.30187
  largest force 132.8 meV/Å
point 3
DAV:  16    -0.725066685482E+03   -0.16359E-05   -0.19837E-06  3160   0.107E-02
   1 F= -.72506669E+03 E0= -.72506669E+03  d E =-.277532E-24
  in kB      -2.21676    -2.58654    -0.71381     0.00000     0.00000    11.77776
  largest force 73.8 meV/Å
point 4
DAV:  22    -0.725081258127E+03   -0.10842E-05   -0.55373E-06  4136   0.133E-02
   1 F= -.72508126E+03 E0= -.72508126E+03  d E =-.563814E-13
  in kB      -2.31314    -2.79839     0.53998     0.00000     0.00000    10.46813
  largest force 72.2 meV/Å
point 5
DAV:  20    -0.725094579192E+03    0.58871E-06   -0.86287E-06  4512   0.136E-02
   1 F= -.72509458E+03 E0= -.72509458E+03  d E =-.125810E-13
  in kB      -2.46296    -2.72237    -1.66944     0.00000     0.00000    10.06304
  largest force 94.7 meV/Å
point 6
DAV:  18    -0.725103089044E+03    0.18765E-05   -0.82854E-06  4272   0.172E-02
   1 F= -.72510309E+03 E0= -.72510309E+03  d E =-.198866E-96
  in kB      -2.88590    -2.82288    -3.69700     0.00000     0.00000    10.09578
  largest force 66.3 meV/Å
point 7
DAV:  13    -0.725108141453E+03    0.15526E-05   -0.19771E-05  6144   0.233E-02
   1 F= -.72510814E+03 E0= -.72510814E+03  d E =-.167687E-87
  in kB      -2.19299    -1.89901    -3.82531     0.00000     0.00000    10.01640
  largest force 65.5 meV/Å
point 8
DAV:  16    -0.725105254690E+03   -0.13714E-05   -0.87927E-06  4480   0.160E-02
   1 F= -.72510525E+03 E0= -.72510525E+03  d E =-.178918E-94
  in kB      -1.46988    -1.16704    -3.59543     0.00000     0.00000     9.40580
  largest force 135.0 meV/Å
point 9
DAV:  11    -0.725105252834E+03   -0.11703E-06   -0.17963E-06  3184   0.826E-03
   1 F= -.72510525E+03 E0= -.72510525E+03  d E =-.252258E-96
  in kB      -1.59996    -1.30615    -3.70209     0.00000     0.00000     9.41012
  largest force 155.9 meV/Å
point 10
DAV:  15    -0.725113657063E+03   -0.24687E-05   -0.95686E-06  4848   0.151E-02
   1 F= -.72511366E+03 E0= -.72511366E+03  d E =-.432444E-89
  in kB      -3.04071    -2.88037    -2.80884     0.00000     0.00000     8.67555
  largest force 118.6 meV/Å
point 11
DAV:  16    -0.725116924027E+03    0.77346E-06   -0.49135E-06  3328   0.141E-02
   1 F= -.72511692E+03 E0= -.72511692E+03  d E =-.177318E-11
  in kB      -2.60747    -2.84424    -1.88248     0.00000     0.00000     8.23639
  largest force 66.0 meV/Å
point 12
DAV:  13    -0.725120126418E+03    0.51071E-06   -0.12932E-05  5128   0.190E-02
   1 F= -.72512013E+03 E0= -.72512013E+03  d E =-.213232E-72
  in kB      -2.17326    -2.30351    -1.83841     0.00000     0.00000     8.44258
  largest force 35.2 meV/Å
point 13
DAV:  16    -0.725122763156E+03    0.23994E-05   -0.49426E-06  3088   0.251E-02
   1 F= -.72512276E+03 E0= -.72512276E+03  d E =-.108379E-70
  in kB      -2.34444    -2.34494    -2.23488     0.00000     0.00000     8.59234
  largest force 15.3 meV/Å
point 14
DAV:  14    -0.725125421681E+03    0.11748E-05   -0.58935E-06  3792   0.143E-02
   1 F= -.72512542E+03 E0= -.72512542E+03  d E =-.198556E-85
  in kB      -1.72545    -1.62023    -1.69013     0.00000     0.00000     8.67541
  largest force 31.8 meV/Å
point 15
DAV:  32    -0.725126565603E+03    0.24890E-05   -0.89866E-06  4072   0.161E-02
   1 F= -.72512657E+03 E0= -.72512657E+03  d E =-.410565-105
  in kB      -3.02575    -2.72678    -3.12055     0.00000     0.00000     8.71030
  largest force 52.6 meV/Å
point 16
DAV:  11    -0.725129066582E+03    0.22479E-06   -0.21318E-05  6960   0.270E-02
   1 F= -.72512907E+03 E0= -.72512907E+03  d E =-.914017E-76
  in kB      -3.16167    -3.05158    -3.14836     0.00000     0.00000     8.67640
  largest force 44.6 meV/Å
point 17
DAV:  11    -0.725129068914E+03   -0.36918E-07   -0.19349E-06  3200   0.852E-03
   1 F= -.72512907E+03 E0= -.72512907E+03  d E =-.138368E-13
  in kB      -3.17428    -3.06014    -3.17592     0.00000     0.00000     8.67824
  largest force 48.9 meV/Å
point 18
DAV:   9    -0.725131535202E+03    0.11113E-05   -0.11069E-05  5280   0.230E-02
   1 F= -.72513154E+03 E0= -.72513154E+03  d E =-.703558-108
  in kB      -2.70489    -2.73946    -2.49879     0.00000     0.00000     8.67379
  largest force 72.3 meV/Å
point 19
DAV:  15    -0.725122341137E+03   -0.16372E-05   -0.18975E-05  6104   0.198E-02
   1 F= -.72512234E+03 E0= -.72512234E+03  d E =-.272403E-82
  in kB      -0.61684    -1.04459     0.19847     0.00000     0.00000     8.84907
  largest force 98.1 meV/Å
point 20
DAV:  12    -0.725132383387E+03   -0.99710E-07   -0.17218E-05  6368   0.257E-02
   1 F= -.72513238E+03 E0= -.72513238E+03  d E =-.173182E-70
  in kB      -1.59408    -1.81964    -1.16850     0.00000     0.00000     8.70968
  largest force 20.7 meV/Å
```

The last point's cell, positions and forces are:

```
  volume of cell :      998.74
      direct lattice vectors                 reciprocal lattice vectors
     3.884479694  0.000000000  0.000868384     0.257425756  0.000000000  0.040166093
     0.000000000  4.302647219 -0.000000000    -0.000000000  0.232415057  0.000000000
    -9.323480235 -0.000000000 59.754478224    -0.000003741  0.000000000  0.016734564

 POSITION                                       TOTAL-FORCE (eV/Angst)
 -----------------------------------------------------------------------------------
     -2.80514      2.15132     21.58508         0.001595     -0.000000      0.001813
     -0.91003      0.00000     22.04902        -0.001739     -0.000000      0.004455
     -1.21707      0.00000     25.13256         0.001994     -0.000000      0.001687
     -3.20534      2.15132     25.60020        -0.001800     -0.000000      0.001942
     -3.49135      2.15132     28.67801         0.000895     -0.000000      0.003023
     -1.60004      0.00000     29.14942        -0.000532     -0.000000     -0.002358
      0.23111      0.00000     10.93684         0.001044     -0.000000      0.000871
     -1.75975      2.15132     11.40430        -0.003796      0.000000      0.004905
     -2.06630      2.15132     14.48472         0.000511      0.000000     -0.002910
     -0.17272      0.00000     14.95136        -0.002515     -0.000000      0.003444
     -0.49427      0.00000     18.03569         0.001490      0.000000      0.000922
     -2.48217      2.15132     18.49759        -0.003179      0.000000      0.007440
     -0.00029      2.15132      0.38162        -0.007081     -0.000000     -0.005539
      2.07710      0.00000      0.18441         0.006227     -0.000000     -0.004057
      0.97451      0.00000      3.85421        -0.002024     -0.000000     -0.007417
      2.76172      2.15132      4.24596        -0.002842      0.000000     -0.000403
      2.52536      2.15132      7.39062        -0.002292      0.000000     -0.000178
      0.52021      0.00000      7.85850         0.000208     -0.000000      0.006455
     -4.97087      0.00000     50.81215         0.005448      0.000000      0.000211
     -6.86578      2.15132     50.82065         0.004820     -0.000000      0.009247
     -6.35409      2.15132     53.45308        -0.003519     -0.000000      0.010842
     -8.29611      0.00000     53.52216        -0.000445      0.000000      0.003158
     -5.41019      0.00000     56.32874        -0.001646      0.000000     -0.000906
     -7.17289      2.15132     56.16614         0.014076     -0.000000     -0.002752
     -5.94113      2.15132     42.69051        -0.009578      0.000000     -0.013819
     -3.88524      0.00000     42.83944        -0.008806     -0.000000      0.003788
     -4.74470      0.00000     45.44408         0.001389     -0.000000     -0.002963
     -6.62425      2.15132     45.43611         0.002379      0.000000      0.000913
     -6.19519      2.15132     48.10200        -0.000368     -0.000000     -0.000699
     -4.19818      0.00000     48.13929        -0.004993     -0.000000      0.005891
     -1.83541      0.00000     32.24239         0.002476     -0.000000     -0.001700
     -3.89193      2.15132     32.69218         0.001969     -0.000000     -0.003037
     -4.54336      2.15132     36.21107        -0.004659      0.000000     -0.012350
     -2.59575      0.00000     36.19214         0.008365      0.000000     -0.009482
     -4.54389      0.00000     40.17742         0.001803     -0.000000     -0.013752
     -2.42430      2.15132     39.85037        -0.000749     -0.000000      0.005610
     -3.00596      2.15132     23.59179         0.003867     -0.000000     -0.002693
     -1.40931      0.00000     27.14020         0.003941     -0.000000     -0.001259
     -6.35974      0.00000     58.13134         0.005060     -0.000000     -0.000232
      0.02949      0.00000     12.94350        -0.001792     -0.000000     -0.003325
     -2.27408      2.15132     16.49063        -0.000273     -0.000000     -0.002226
     -0.70273      0.00000     20.04168         0.002464     -0.000000     -0.004113
      3.26739      2.15132      2.28516         0.000443      0.000000      0.005858
      0.74697      0.00000      5.85295        -0.004351     -0.000000      0.002835
      2.32503      2.15132      9.39731        -0.000417      0.000000     -0.004891
     -3.69270      2.15132     30.68476         0.006116     -0.000000      0.001330
     -2.18639      0.00000     34.23368         0.009017     -0.000000      0.011664
     -5.36444      2.15132     38.05077         0.004997      0.000000      0.011060
     -6.64365      0.00000     52.15422        -0.002382     -0.000000     -0.013531
     -4.81352      2.15132     54.83383        -0.020523      0.000000      0.002408
     -4.36620      2.15132     44.09469         0.004852     -0.000000      0.002602
     -6.42137      0.00000     46.77984        -0.001028      0.000000     -0.001646
     -4.59061      2.15132     49.46561        -0.003847     -0.000000     -0.004635
     -6.20193      0.00000     41.42605        -0.000270     -0.000000      0.008502
 -----------------------------------------------------------------------------------
    total drift:                                0.005370      0.000000      0.002889
```

The levels, in eV, are:

```
on the mesh  k = 0.0000 0.4000 0.0000  highest filled -0.4010  lowest empty 2.3687
on the mesh  k = 0.0000 0.0000 0.0000  highest filled -0.6401  lowest empty 1.3773
```

The gap is 1.3773 − (-0.4010) = 1.7783 eV.

The table follows the longest of each kind of bond that the unstrained crystal has, which are the contacts within 1.2 times an atom's nearest distance and under 1 Å longer than the sum of the covalent radii, or else under 1.1 times that sum, counting only a cation's distances to anions. Together, the steps are:

| strain (%) | stress (GPa) | energy (meV/atom) | volume (Å³/atom) | space group | gap on the mesh (eV) | longest Hg–F (Å) | longest Xe–F (Å) |
| --- | --- | --- | --- | --- | --- | --- | --- |
| 0.00 | 0.000 | 0.00 | 18.114 | Pm | 1.735 | 2.529 | 2.038 |
| 5.31 | 0.646 | 2.01 | 18.153 | Pm | 1.736 | 2.549 | 2.037 |
| 10.55 | 0.906 | 6.59 | 18.315 | Pm | 1.752 | 2.556 | 2.034 |
| 15.82 | 0.871 | 11.58 | 18.495 | Pm | 1.778 | 2.568 | 2.037 |

In the relaxed steps the other five stresses stay within 0.108 GPa of the unstrained cell's. The first step's rise in stress over its strain is 12.2 GPa, where the elastic tensor, calculated separately, gives 13.2 for a very small one. The work of a step is the mean of stress times volume at its two ends, times its logarithmic strain, summed over the components. Up to step 2 that comes to 6.6 meV per atom, against a rise in energy of 6.6.

The highest stress is 0.91 GPa, at step 2, so the peak lies at a strain between 5.3 and 15.8%. If the curve bends downwards, no step rises by more than the one before it, so the peak is at most 2 × 0.646 − 0.000 = 1.29 GPa. The strength is then 0.91 to 1.29 GPa. At step 3 the bond that has stretched most in proportion, which need not be the longest, is Hg–F, from 2.50 Å at rest to 2.57.

### All the loads

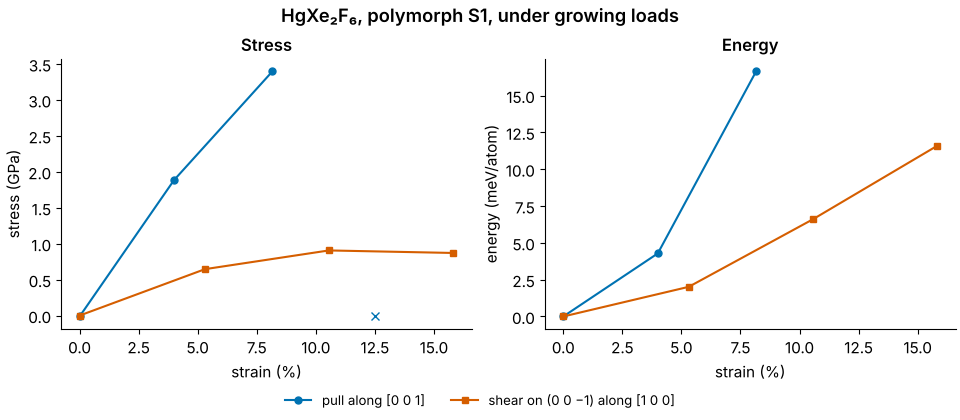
The stress (left) and the energy (right) of polymorph S1 along each load, with the other strains and the atoms relaxed at every step. A curve's peak, which lies near its highest point, is its ideal strength. A curve that ends without a peak gives only a lower bound on its strength. A cross at zero stress marks the strain of a further step, which isn't drawn since its atoms didn't settle.

In the pull along [0 0 1], the atoms were still moving when the last step stopped, with a force of 226 meV/Å. By then the volume had changed by +4.0% in that step, so the structure may have been changing into another. In the shear on (0 0 −1) along [1 0 0], step 1 stopped short of the limits, with a force of 21 meV/Å. In the shear on (0 0 −1) along [1 0 0], step 2 stopped short of the limits, with a force of 27 meV/Å. In the shear on (0 0 −1) along [1 0 0], step 3 stopped short of the limits, with a force of 21 meV/Å. These strengths are for a perfect crystal at 0 K, with its symmetry kept, and along these loads alone. The weakest direction may be another, and vibrations and flaws would lower them all. Their ranges come from the steps' size alone, and leave out the k-mesh and the functional's error.

## Vibrations at the zone centre, in DFT: polymorph S1 of HgXe2F6

### The relaxed cell

Frequencies are curvatures of the energy at its minimum, and a low one moves a lot with a small error in the structure. So the cell and the atoms were relaxed again with the settings that give the forces: r²SCAN+rVV10 in our DFT code, with projector-augmented waves up to 500 eV and a mesh of 7×7×1 k-points through Γ. All the runs here are without spin polarisation or spin–orbit coupling. Our DFT code's steps follow, between which the energy can also shift slightly as the basis follows the cell. The aim was forces under 0.004 eV/Å and stresses under 0.01 GPa.

| Step | Energy above the lowest (meV/atom) | Largest force component (eV/Å) | Pressure (GPa) |
| --- | --- | --- | --- |
| 1 | 0.182 | 0.0835 | -0.278 |
| 2 | 0.068 | 0.0522 | 0.051 |
| 3 | 0.015 | 0.0450 | 0.003 |
| 4 | 0.005 | 0.0202 | -0.001 |
| 5 | 0.002 | 0.0094 | -0.006 |
| 6 | 0.000 | 0.0019 | -0.001 |

The volume went from 18.137 to 18.034 Å³ per atom. The total energy at rest is -3277.2491 eV per atom, which compares only with runs of the same build and settings. The space group is Pmn2_1 and the point group mm2. The gap on this mesh is 1.69 eV. The primitive cell that it returned, averaged over that symmetry, has these vectors, as rows in Å. They fix the Cartesian axes x, y and z of every tensor below:

```
 3.9593   0.0000   0.0011
 0.0000   4.1827   0.0000
-0.0156   0.0000  58.8060
```

The conventional cell, to whose axes a, b and c the modes' labels refer, is:

```
 0.0000   4.1827   0.0000
-0.0156   0.0000  58.8060
 3.9593   0.0000   0.0011
```

| Atom | Fractional coordinates in the primitive cell |
| --- | --- |
| F1 | 0.08091 0.50000 0.36156 |
| F2 | 0.58091 0.00000 0.36985 |
| F3 | 0.58092 0.00000 0.42176 |
| F4 | 0.08092 0.50000 0.43005 |
| F5 | 0.08093 0.50000 0.48196 |
| F6 | 0.58094 0.00000 0.49024 |
| F7 | 0.58092 0.00000 0.18098 |
| F8 | 0.08092 0.50000 0.18927 |
| F9 | 0.08091 0.50000 0.24117 |
| F10 | 0.58091 0.00000 0.24947 |
| F11 | 0.58090 0.00000 0.30137 |
| F12 | 0.08090 0.50000 0.30966 |
| F13 | 0.08262 0.50000 0.00046 |
| F14 | 0.57840 0.00000 0.00845 |
| F15 | 0.58102 0.00000 0.06058 |
| F16 | 0.08072 0.50000 0.06893 |
| F17 | 0.08094 0.50000 0.12079 |
| F18 | 0.58093 0.00000 0.12907 |
| F19 | 0.77361 0.00000 0.85076 |
| F20 | 0.27458 0.50000 0.85159 |
| F21 | 0.43341 0.50000 0.89737 |
| F22 | 0.92523 0.00000 0.89639 |
| F23 | 0.60435 0.00000 0.93974 |
| F24 | 0.15845 0.50000 0.94700 |
| F25 | 0.42523 0.50000 0.71464 |
| F26 | 0.93341 0.00000 0.71365 |
| F27 | 0.77458 0.00000 0.75944 |
| F28 | 0.27361 0.50000 0.76027 |
| F29 | 0.42109 0.50000 0.80574 |
| F30 | 0.92109 0.00000 0.80529 |
| F31 | 0.58072 0.00000 0.54210 |
| F32 | 0.08102 0.50000 0.55045 |
| F33 | 0.07840 0.50000 0.60258 |
| F34 | 0.58262 0.00000 0.61057 |
| F35 | 0.65845 0.00000 0.66403 |
| F36 | 0.10435 0.50000 0.67128 |
| Xe1 | 0.08091 0.50000 0.39581 |
| Xe2 | 0.58093 0.00000 0.45600 |
| Xe3 | 0.58563 0.00000 0.97431 |
| Xe4 | 0.58091 0.00000 0.21522 |
| Xe5 | 0.08090 0.50000 0.27542 |
| Xe6 | 0.58090 0.00000 0.33561 |
| Xe7 | 0.08168 0.50000 0.03467 |
| Xe8 | 0.58099 0.00000 0.09483 |
| Xe9 | 0.08093 0.50000 0.15503 |
| Xe10 | 0.08099 0.50000 0.51620 |
| Xe11 | 0.58168 0.00000 0.57636 |
| Xe12 | 0.08563 0.50000 0.63672 |
| Hg1 | 0.35325 0.00000 0.87402 |
| Hg2 | 0.84557 0.50000 0.91973 |
| Hg3 | 0.85325 0.50000 0.73701 |
| Hg4 | 0.35144 0.00000 0.78269 |
| Hg5 | 0.85144 0.50000 0.82834 |
| Hg6 | 0.34557 0.00000 0.69130 |

### Displaced cells and force constants

Each atom that symmetry doesn't relate to an earlier one was moved by 0.015 Å, in as many directions as its site's symmetry needs, and in both senses unless symmetry turns one into the other. That takes 108 cells, where there would be 324 without symmetry. Our DFT code returned these energies in eV (at zero smearing) and forces along x, y and z in eV/Å, with the shifts in Å:

```
at rest; energy -176971.449047
F1 0.00001 0.00000 0.00024
F2 0.00002 0.00000 -0.00026
F3 0.00003 0.00000 0.00023
F4 0.00003 0.00000 -0.00020
F5 0.00002 0.00000 0.00025
F6 0.00005 0.00000 -0.00016
F7 0.00003 0.00000 0.00020
F8 0.00003 0.00000 -0.00023
F9 0.00002 0.00000 0.00026
F10 0.00001 0.00000 -0.00024
F11 0.00002 0.00000 0.00024
F12 0.00002 0.00000 -0.00024
F13 0.00012 0.00000 0.00031
F14 0.00015 0.00000 0.00032
F15 0.00013 0.00000 0.00015
F16 0.00001 0.00000 -0.00005
F17 0.00005 0.00000 0.00016
F18 0.00002 0.00000 -0.00025
F19 -0.00065 0.00000 0.00032
F20 -0.00017 0.00000 -0.00015
F21 -0.00080 0.00000 0.00109
F22 0.00001 0.00000 -0.00002
F23 -0.00175 0.00000 0.00118
F24 0.00187 0.00000 0.00018
F25 0.00001 0.00000 0.00002
F26 -0.00080 0.00000 -0.00109
F27 -0.00017 0.00000 0.00015
F28 -0.00065 0.00000 -0.00032
F29 -0.00041 0.00000 0.00028
F30 -0.00041 0.00000 -0.00028
F31 0.00001 0.00000 0.00005
F32 0.00013 0.00000 -0.00015
F33 0.00015 0.00000 -0.00032
F34 0.00012 0.00000 -0.00031
F35 0.00187 0.00000 -0.00018
F36 -0.00175 0.00000 -0.00118
Xe1 -0.00002 0.00000 -0.00002
Xe2 -0.00007 0.00000 -0.00002
Xe3 0.00006 0.00000 -0.00190
Xe4 -0.00002 0.00000 0.00002
Xe5 -0.00003 0.00000 -0.00001
Xe6 -0.00003 0.00000 0.00001
Xe7 -0.00017 0.00000 0.00009
Xe8 -0.00005 0.00000 0.00014
Xe9 -0.00007 0.00000 0.00002
Xe10 -0.00005 0.00000 -0.00014
Xe11 -0.00017 0.00000 -0.00009
Xe12 0.00006 0.00000 0.00190
Hg1 0.00047 0.00000 -0.00102
Hg2 0.00020 0.00000 -0.00084
Hg3 0.00047 0.00000 0.00102
Hg4 0.00092 0.00000 0.00003
Hg5 0.00092 0.00000 -0.00003
Hg6 0.00020 0.00000 0.00084

F1 moved by 0.01031 0.01089 0.00000; energy -176971.448824
F1 -0.01957 -0.02234 0.00093
F2 0.00613 0.00738 -0.00022
F3 0.00094 0.00112 0.00024
F4 -0.01053 -0.01108 -0.00012
F5 0.00002 0.00000 0.00023
F6 0.00003 -0.00002 -0.00017
F7 0.00003 0.00000 0.00019
F8 0.00003 0.00000 -0.00024
F9 0.00002 0.00000 0.00025
F10 0.00001 0.00000 -0.00025
F11 0.00093 0.00112 0.00022
F12 0.00012 0.00010 -0.00025
F13 0.00012 0.00000 0.00030
F14 0.00015 0.00000 0.00032
F15 0.00013 0.00000 0.00014
F16 0.00001 0.00000 -0.00006
F17 0.00005 0.00000 0.00015
F18 0.00002 0.00000 -0.00025
F19 -0.00065 0.00000 0.00031
F20 -0.00017 0.00000 -0.00015
F21 -0.00081 0.00000 0.00108
F22 0.00001 0.00000 -0.00003
F23 -0.00175 0.00000 0.00117
F24 0.00186 0.00000 0.00017
F25 0.00001 0.00000 0.00002
F26 -0.00080 0.00000 -0.00110
F27 -0.00017 0.00000 0.00014
F28 -0.00065 0.00000 -0.00033
F29 -0.00042 0.00000 0.00027
F30 -0.00041 0.00000 -0.00029
F31 0.00001 0.00000 0.00003
F32 0.00013 0.00000 -0.00016
F33 0.00016 0.00000 -0.00034
F34 0.00012 0.00000 -0.00033
F35 0.00187 0.00000 -0.00018
F36 -0.00175 0.00000 -0.00119
Xe1 0.02115 0.02277 -0.00080
Xe2 -0.00014 -0.00010 -0.00002
Xe3 0.00006 0.00000 -0.00187
Xe4 -0.00002 0.00000 0.00005
Xe5 0.00000 0.00003 0.00002
Xe6 0.00099 0.00102 -0.00001
Xe7 -0.00017 0.00000 0.00012
Xe8 -0.00005 0.00000 0.00016
Xe9 -0.00007 0.00000 0.00004
Xe10 -0.00005 -0.00001 -0.00011
Xe11 -0.00017 0.00000 -0.00007
Xe12 0.00006 0.00000 0.00192
Hg1 0.00047 0.00000 -0.00100
Hg2 0.00020 0.00000 -0.00083
Hg3 0.00047 0.00000 0.00103
Hg4 0.00092 0.00000 0.00005
Hg5 0.00092 0.00000 -0.00002
Hg6 0.00020 0.00000 0.00085

F1 moved by -0.01031 -0.01089 0.00000; energy -176971.448824
F1 0.01959 0.02234 0.00095
F2 -0.00609 -0.00738 -0.00022
F3 -0.00088 -0.00112 0.00024
F4 0.01058 0.01108 -0.00012
F5 0.00003 0.00000 0.00023
F6 0.00007 0.00002 -0.00017
F7 0.00003 0.00000 0.00019
F8 0.00003 0.00000 -0.00024
F9 0.00003 0.00000 0.00025
F10 0.00001 0.00000 -0.00025
F11 -0.00089 -0.00112 0.00022
F12 -0.00009 -0.00010 -0.00025
F13 0.00012 0.00000 0.00030
F14 0.00015 0.00000 0.00032
F15 0.00013 0.00000 0.00014
F16 0.00001 0.00000 -0.00006
F17 0.00005 0.00000 0.00015
F18 0.00002 0.00000 -0.00025
F19 -0.00065 0.00000 0.00031
F20 -0.00017 0.00000 -0.00015
F21 -0.00081 0.00000 0.00108
F22 0.00001 0.00000 -0.00003
F23 -0.00175 0.00000 0.00117
F24 0.00186 0.00000 0.00017
F25 0.00001 0.00000 0.00001
F26 -0.00080 0.00000 -0.00110
F27 -0.00017 0.00000 0.00014
F28 -0.00065 0.00000 -0.00033
F29 -0.00042 0.00000 0.00027
F30 -0.00041 0.00000 -0.00029
F31 0.00001 0.00000 0.00003
F32 0.00012 0.00000 -0.00016
F33 0.00016 0.00000 -0.00034
F34 0.00012 0.00000 -0.00033
F35 0.00187 0.00000 -0.00018
F36 -0.00175 0.00000 -0.00120
Xe1 -0.02118 -0.02276 -0.00081
Xe2 0.00001 0.00010 -0.00002
Xe3 0.00006 0.00000 -0.00187
Xe4 -0.00002 0.00000 0.00005
Xe5 -0.00005 -0.00003 0.00002
Xe6 -0.00104 -0.00102 -0.00001
Xe7 -0.00017 0.00000 0.00012
Xe8 -0.00005 0.00000 0.00016
Xe9 -0.00007 0.00000 0.00004
Xe10 -0.00004 0.00001 -0.00011
Xe11 -0.00017 0.00000 -0.00007
Xe12 0.00006 0.00000 0.00192
Hg1 0.00047 0.00000 -0.00100
Hg2 0.00020 0.00000 -0.00083
Hg3 0.00047 0.00000 0.00103
Hg4 0.00092 0.00000 0.00005
Hg5 0.00092 0.00000 -0.00002
Hg6 0.00020 0.00000 0.00086

F1 moved by 0.00000 0.00000 0.01500; energy -176971.447099
F1 0.00008 0.00000 -0.26297
F2 0.00003 0.00000 -0.01693
F3 0.00003 0.00000 -0.00209
F4 0.00003 0.00000 0.00574
F5 0.00002 0.00000 0.00413
F6 0.00005 0.00000 0.00127
F7 0.00003 0.00000 0.00357
F8 0.00003 0.00000 0.00318
F9 0.00002 0.00000 0.00415
F10 0.00001 0.00000 0.00306
F11 0.00002 0.00000 -0.00205
F12 0.00002 0.00000 0.00458
F13 0.00012 0.00000 0.00363
F14 0.00013 0.00000 0.00385
F15 0.00012 0.00000 0.00356
F16 0.00000 0.00000 0.00336
F17 0.00005 0.00000 0.00357
F18 0.00002 0.00000 0.00316
F19 -0.00111 0.00000 0.00255
F20 0.00028 0.00000 0.00209
F21 -0.00032 0.00000 0.00323
F22 -0.00043 0.00000 0.00222
F23 -0.00205 0.00000 0.00478
F24 0.00242 0.00000 0.00212
F25 0.00044 0.00000 0.00226
F26 -0.00129 0.00000 0.00105
F27 -0.00062 0.00000 0.00238
F28 -0.00019 0.00000 0.00191
F29 -0.00002 0.00000 0.00251
F30 -0.00081 0.00000 0.00195
F31 0.00002 0.00000 0.00341
F32 0.00012 0.00000 0.00341
F33 0.00017 0.00000 0.00319
F34 0.00012 0.00000 0.00298
F35 0.00131 0.00000 0.00176
F36 -0.00145 0.00000 0.00242
Xe1 -0.00008 0.00000 0.25815
Xe2 -0.00007 0.00000 -0.00179
Xe3 0.00006 0.00000 -0.00881
Xe4 -0.00001 0.00000 -0.00671
Xe5 -0.00003 0.00000 -0.00784
Xe6 -0.00003 0.00000 0.01964
Xe7 -0.00016 0.00000 -0.00669
Xe8 -0.00005 0.00000 -0.00667
Xe9 -0.00007 0.00000 -0.00679
Xe10 -0.00005 0.00000 -0.00728
Xe11 -0.00019 0.00000 -0.00683
Xe12 0.00007 0.00000 -0.00500
Hg1 0.00098 0.00000 -0.00550
Hg2 -0.00031 0.00000 -0.00508
Hg3 -0.00004 0.00000 -0.00346
Hg4 0.00142 0.00000 -0.00443
Hg5 0.00041 0.00000 -0.00449
Hg6 0.00072 0.00000 -0.00338

F1 moved by 0.00000 0.00000 -0.01500; energy -176971.447179
F1 -0.00005 0.00000 0.24592
F2 0.00002 0.00000 0.01645
F3 0.00003 0.00000 0.00249
F4 0.00003 0.00000 -0.00547
F5 0.00002 0.00000 -0.00358
F6 0.00005 0.00000 -0.00157
F7 0.00003 0.00000 -0.00310
F8 0.00003 0.00000 -0.00357
F9 0.00002 0.00000 -0.00357
F10 0.00001 0.00000 -0.00346
F11 0.00002 0.00000 0.00252
F12 0.00002 0.00000 -0.00502
F13 0.00012 0.00000 -0.00293
F14 0.00017 0.00000 -0.00312
F15 0.00013 0.00000 -0.00319
F16 0.00002 0.00000 -0.00338
F17 0.00005 0.00000 -0.00317
F18 0.00003 0.00000 -0.00357
F19 -0.00020 0.00000 -0.00186
F20 -0.00060 0.00000 -0.00233
F21 -0.00128 0.00000 -0.00101
F22 0.00044 0.00000 -0.00222
F23 -0.00146 0.00000 -0.00235
F24 0.00132 0.00000 -0.00172
F25 -0.00042 0.00000 -0.00218
F26 -0.00033 0.00000 -0.00319
F27 0.00027 0.00000 -0.00205
F28 -0.00110 0.00000 -0.00250
F29 -0.00080 0.00000 -0.00190
F30 -0.00002 0.00000 -0.00246
F31 0.00001 0.00000 -0.00326
F32 0.00013 0.00000 -0.00365
F33 0.00014 0.00000 -0.00379
F34 0.00012 0.00000 -0.00355
F35 0.00242 0.00000 -0.00208
F36 -0.00204 0.00000 -0.00472
Xe1 0.00005 0.00000 -0.24079
Xe2 -0.00007 0.00000 0.00172
Xe3 0.00006 0.00000 0.00487
Xe4 -0.00002 0.00000 0.00662
Xe5 -0.00003 0.00000 0.00769
Xe6 -0.00002 0.00000 -0.02008
Xe7 -0.00019 0.00000 0.00673
Xe8 -0.00005 0.00000 0.00680
Xe9 -0.00007 0.00000 0.00669
Xe10 -0.00005 0.00000 0.00687
Xe11 -0.00016 0.00000 0.00653
Xe12 0.00005 0.00000 0.00868
Hg1 -0.00003 0.00000 0.00337
Hg2 0.00070 0.00000 0.00330
Hg3 0.00097 0.00000 0.00541
Hg4 0.00042 0.00000 0.00441
Hg5 0.00141 0.00000 0.00434
Hg6 -0.00030 0.00000 0.00499

F2 moved by 0.01031 0.01089 0.00000; energy -176971.448824
F1 0.00612 0.00738 0.00020
F2 -0.01956 -0.02234 -0.00096
F3 0.00013 0.00010 0.00024
F4 0.00094 0.00112 -0.00018
F5 0.00002 0.00000 0.00025
F6 0.00005 0.00000 -0.00015
F7 0.00003 0.00000 0.00021
F8 0.00003 0.00000 -0.00022
F9 0.00000 -0.00002 0.00026
F10 0.00001 0.00000 -0.00022
F11 -0.01054 -0.01108 0.00016
F12 0.00093 0.00112 -0.00024
F13 0.00012 0.00000 0.00033
F14 0.00015 0.00000 0.00034
F15 0.00012 0.00000 0.00016
F16 0.00001 0.00000 -0.00003
F17 0.00005 0.00000 0.00018
F18 0.00002 0.00000 -0.00023
F19 -0.00065 0.00000 0.00033
F20 -0.00017 0.00000 -0.00014
F21 -0.00080 0.00000 0.00110
F22 0.00001 0.00000 -0.00002
F23 -0.00175 0.00000 0.00119
F24 0.00187 0.00000 0.00018
F25 0.00001 0.00000 0.00003
F26 -0.00081 0.00000 -0.00108
F27 -0.00017 0.00000 0.00015
F28 -0.00065 0.00000 -0.00031
F29 -0.00041 0.00000 0.00029
F30 -0.00042 0.00000 -0.00027
F31 0.00001 0.00000 0.00006
F32 0.00013 0.00000 -0.00014
F33 0.00016 0.00000 -0.00032
F34 0.00012 0.00000 -0.00030
F35 0.00186 0.00000 -0.00017
F36 -0.00175 0.00000 -0.00117
Xe1 0.00100 0.00102 0.00000
Xe2 -0.00004 0.00003 -0.00004
Xe3 0.00006 0.00000 -0.00192
Xe4 -0.00002 -0.00001 0.00000
Xe5 -0.00010 -0.00010 -0.00001
Xe6 0.02114 0.02276 0.00080
Xe7 -0.00017 0.00000 0.00007
Xe8 -0.00005 0.00000 0.00011
Xe9 -0.00007 0.00000 -0.00001
Xe10 -0.00005 0.00000 -0.00016
Xe11 -0.00017 0.00000 -0.00011
Xe12 0.00006 0.00000 0.00188
Hg1 0.00047 0.00000 -0.00103
Hg2 0.00020 0.00000 -0.00086
Hg3 0.00047 0.00000 0.00100
Hg4 0.00092 0.00000 0.00002
Hg5 0.00092 0.00000 -0.00005
Hg6 0.00020 0.00000 0.00083

F2 moved by -0.01031 -0.01089 0.00000; energy -176971.448824
F1 -0.00610 -0.00738 0.00020
F2 0.01960 0.02234 -0.00095
F3 -0.00008 -0.00010 0.00024
F4 -0.00088 -0.00112 -0.00018
F5 0.00002 0.00000 0.00025
F6 0.00006 0.00000 -0.00015
F7 0.00003 0.00000 0.00021
F8 0.00003 0.00000 -0.00022
F9 0.00004 0.00002 0.00026
F10 0.00001 0.00000 -0.00022
F11 0.01058 0.01108 0.00016
F12 -0.00089 -0.00112 -0.00024
F13 0.00012 0.00000 0.00033
F14 0.00015 0.00000 0.00034
F15 0.00012 0.00000 0.00017
F16 0.00001 0.00000 -0.00003
F17 0.00005 0.00000 0.00018
F18 0.00002 0.00000 -0.00023
F19 -0.00065 0.00000 0.00033
F20 -0.00017 0.00000 -0.00014
F21 -0.00080 0.00000 0.00110
F22 0.00000 0.00000 -0.00001
F23 -0.00175 0.00000 0.00120
F24 0.00187 0.00000 0.00019
F25 0.00001 0.00000 0.00003
F26 -0.00080 0.00000 -0.00109
F27 -0.00017 0.00000 0.00015
F28 -0.00065 0.00000 -0.00031
F29 -0.00041 0.00000 0.00029
F30 -0.00042 0.00000 -0.00027
F31 0.00001 0.00000 0.00005
F32 0.00013 0.00000 -0.00014
F33 0.00016 0.00000 -0.00032
F34 0.00012 0.00000 -0.00031
F35 0.00186 0.00000 -0.00017
F36 -0.00175 0.00000 -0.00118
Xe1 -0.00103 -0.00102 0.00000
Xe2 -0.00009 -0.00003 -0.00003
Xe3 0.00006 0.00000 -0.00194
Xe4 -0.00001 0.00001 -0.00001
Xe5 0.00005 0.00010 -0.00001
Xe6 -0.02119 -0.02277 0.00078
Xe7 -0.00017 0.00000 0.00006
Xe8 -0.00005 0.00000 0.00010
Xe9 -0.00007 0.00000 -0.00001
Xe10 -0.00005 0.00000 -0.00015
Xe11 -0.00017 0.00000 -0.00010
Xe12 0.00006 0.00000 0.00189
Hg1 0.00047 0.00000 -0.00104
Hg2 0.00019 0.00000 -0.00087
Hg3 0.00047 0.00000 0.00101
Hg4 0.00092 0.00000 0.00002
Hg5 0.00091 0.00000 -0.00005
Hg6 0.00020 0.00000 0.00085

F2 moved by 0.00000 0.00000 0.01500; energy -176971.447179
F1 0.00001 0.00000 -0.01647
F2 0.00009 0.00000 -0.24594
F3 0.00003 0.00000 0.00501
F4 0.00003 0.00000 -0.00249
F5 0.00002 0.00000 0.00347
F6 0.00005 0.00000 0.00366
F7 0.00003 0.00000 0.00369
F8 0.00003 0.00000 0.00307
F9 0.00002 0.00000 0.00166
F10 0.00001 0.00000 0.00359
F11 0.00002 0.00000 0.00551
F12 0.00002 0.00000 -0.00249
F13 0.00012 0.00000 0.00356
F14 0.00014 0.00000 0.00378
F15 0.00012 0.00000 0.00349
F16 0.00000 0.00000 0.00329
F17 0.00005 0.00000 0.00349
F18 0.00002 0.00000 0.00310
F19 -0.00110 0.00000 0.00250
F20 0.00027 0.00000 0.00205
F21 -0.00033 0.00000 0.00319
F22 -0.00042 0.00000 0.00218
F23 -0.00204 0.00000 0.00471
F24 0.00241 0.00000 0.00208
F25 0.00043 0.00000 0.00222
F26 -0.00128 0.00000 0.00101
F27 -0.00061 0.00000 0.00233
F28 -0.00020 0.00000 0.00186
F29 -0.00002 0.00000 0.00246
F30 -0.00080 0.00000 0.00190
F31 0.00002 0.00000 0.00338
F32 0.00012 0.00000 0.00316
F33 0.00017 0.00000 0.00312
F34 0.00013 0.00000 0.00294
F35 0.00132 0.00000 0.00172
F36 -0.00146 0.00000 0.00234
Xe1 -0.00002 0.00000 0.02007
Xe2 -0.00006 0.00000 -0.00771
Xe3 0.00006 0.00000 -0.00867
Xe4 -0.00001 0.00000 -0.00699
Xe5 -0.00003 0.00000 -0.00174
Xe6 -0.00009 0.00000 0.24078
Xe7 -0.00016 0.00000 -0.00655
Xe8 -0.00005 0.00000 -0.00654
Xe9 -0.00007 0.00000 -0.00663
Xe10 -0.00005 0.00000 -0.00674
Xe11 -0.00019 0.00000 -0.00674
Xe12 0.00007 0.00000 -0.00487
Hg1 0.00097 0.00000 -0.00541
Hg2 -0.00030 0.00000 -0.00500
Hg3 -0.00003 0.00000 -0.00337
Hg4 0.00141 0.00000 -0.00434
Hg5 0.00042 0.00000 -0.00440
Hg6 0.00071 0.00000 -0.00330

F2 moved by 0.00000 0.00000 -0.01500; energy -176971.447099
F1 0.00001 0.00000 0.01691
F2 -0.00005 0.00000 0.26295
F3 0.00003 0.00000 -0.00459
F4 0.00003 0.00000 0.00209
F5 0.00002 0.00000 -0.00305
F6 0.00005 0.00000 -0.00405
F7 0.00003 0.00000 -0.00336
F8 0.00003 0.00000 -0.00359
F9 0.00002 0.00000 -0.00118
F10 0.00001 0.00000 -0.00413
F11 0.00002 0.00000 -0.00570
F12 0.00002 0.00000 0.00208
F13 0.00012 0.00000 -0.00300
F14 0.00017 0.00000 -0.00319
F15 0.00013 0.00000 -0.00326
F16 0.00002 0.00000 -0.00344
F17 0.00005 0.00000 -0.00322
F18 0.00003 0.00000 -0.00364
F19 -0.00019 0.00000 -0.00191
F20 -0.00061 0.00000 -0.00238
F21 -0.00128 0.00000 -0.00105
F22 0.00044 0.00000 -0.00226
F23 -0.00145 0.00000 -0.00242
F24 0.00131 0.00000 -0.00176
F25 -0.00043 0.00000 -0.00222
F26 -0.00032 0.00000 -0.00324
F27 0.00028 0.00000 -0.00209
F28 -0.00111 0.00000 -0.00255
F29 -0.00081 0.00000 -0.00195
F30 -0.00002 0.00000 -0.00251
F31 0.00001 0.00000 -0.00337
F32 0.00013 0.00000 -0.00352
F33 0.00014 0.00000 -0.00385
F34 0.00012 0.00000 -0.00363
F35 0.00243 0.00000 -0.00212
F36 -0.00204 0.00000 -0.00478
Xe1 -0.00001 0.00000 -0.01965
Xe2 -0.00007 0.00000 0.00782
Xe3 0.00006 0.00000 0.00500
Xe4 -0.00002 0.00000 0.00716
Xe5 -0.00003 0.00000 0.00177
Xe6 0.00004 0.00000 -0.25816
Xe7 -0.00019 0.00000 0.00686
Xe8 -0.00005 0.00000 0.00694
Xe9 -0.00007 0.00000 0.00679
Xe10 -0.00005 0.00000 0.00660
Xe11 -0.00016 0.00000 0.00670
Xe12 0.00005 0.00000 0.00882
Hg1 -0.00004 0.00000 0.00346
Hg2 0.00071 0.00000 0.00338
Hg3 0.00098 0.00000 0.00550
Hg4 0.00041 0.00000 0.00449
Hg5 0.00142 0.00000 0.00443
Hg6 -0.00032 0.00000 0.00508

F3 moved by 0.01031 0.01089 0.00000; energy -176971.448824
F1 0.00092 0.00112 0.00022
F2 0.00013 0.00010 -0.00027
F3 -0.01955 -0.02234 0.00092
F4 0.00614 0.00738 -0.00016
F5 0.00093 0.00112 0.00025
F6 -0.01050 -0.01108 -0.00009
F7 0.00003 0.00000 0.00019
F8 0.00003 0.00000 -0.00024
F9 0.00002 0.00000 0.00025
F10 0.00001 0.00000 -0.00025
F11 0.00002 0.00000 0.00023
F12 0.00002 0.00000 -0.00025
F13 0.00012 0.00000 0.00030
F14 0.00015 0.00000 0.00032
F15 0.00012 0.00000 0.00014
F16 0.00001 0.00000 -0.00006
F17 0.00005 0.00000 0.00015
F18 0.00002 0.00000 -0.00025
F19 -0.00065 0.00000 0.00031
F20 -0.00017 0.00000 -0.00015
F21 -0.00081 0.00000 0.00108
F22 0.00001 0.00000 -0.00003
F23 -0.00175 0.00000 0.00117
F24 0.00186 0.00000 0.00017
F25 0.00001 0.00000 0.00001
F26 -0.00080 0.00000 -0.00110
F27 -0.00017 0.00000 0.00014
F28 -0.00065 0.00000 -0.00033
F29 -0.00042 0.00000 0.00027
F30 -0.00041 0.00000 -0.00029
F31 0.00001 0.00000 0.00003
F32 0.00011 -0.00002 -0.00015
F33 0.00016 0.00000 -0.00034
F34 0.00013 0.00000 -0.00033
F35 0.00187 0.00000 -0.00018
F36 -0.00175 0.00000 -0.00120
Xe1 0.00100 0.00102 -0.00004
Xe2 0.02110 0.02277 -0.00079
Xe3 0.00006 0.00000 -0.00187
Xe4 -0.00002 0.00000 0.00004
Xe5 -0.00003 0.00000 0.00002
Xe6 0.00000 0.00003 0.00003
Xe7 -0.00017 0.00000 0.00012
Xe8 -0.00005 0.00000 0.00016
Xe9 -0.00007 0.00000 0.00004
Xe10 -0.00012 -0.00010 -0.00013
Xe11 -0.00018 -0.00001 -0.00007
Xe12 0.00006 0.00000 0.00192
Hg1 0.00047 0.00000 -0.00100
Hg2 0.00020 0.00000 -0.00083
Hg3 0.00047 0.00000 0.00103
Hg4 0.00091 0.00000 0.00005
Hg5 0.00092 0.00000 -0.00002
Hg6 0.00020 0.00000 0.00086

F3 moved by -0.01031 -0.01089 0.00000; energy -176971.448824
F1 -0.00090 -0.00112 0.00022
F2 -0.00008 -0.00010 -0.00027
F3 0.01961 0.02234 0.00094
F4 -0.00608 -0.00738 -0.00016
F5 -0.00089 -0.00112 0.00025
F6 0.01061 0.01108 -0.00008
F7 0.00003 0.00000 0.00019
F8 0.00003 0.00000 -0.00024
F9 0.00002 0.00000 0.00025
F10 0.00001 0.00000 -0.00025
F11 0.00002 0.00000 0.00022
F12 0.00002 0.00000 -0.00025
F13 0.00012 0.00000 0.00030
F14 0.00015 0.00000 0.00032
F15 0.00013 0.00000 0.00014
F16 0.00001 0.00000 -0.00006
F17 0.00005 0.00000 0.00015
F18 0.00002 0.00000 -0.00025
F19 -0.00065 0.00000 0.00031
F20 -0.00017 0.00000 -0.00015
F21 -0.00081 0.00000 0.00108
F22 0.00001 0.00000 -0.00003
F23 -0.00175 0.00000 0.00117
F24 0.00186 0.00000 0.00017
F25 0.00001 0.00000 0.00001
F26 -0.00080 0.00000 -0.00110
F27 -0.00017 0.00000 0.00014
F28 -0.00065 0.00000 -0.00033
F29 -0.00042 0.00000 0.00027
F30 -0.00041 0.00000 -0.00029
F31 0.00001 0.00000 0.00003
F32 0.00015 0.00002 -0.00015
F33 0.00016 0.00000 -0.00034
F34 0.00012 0.00000 -0.00033
F35 0.00187 0.00000 -0.00018
F36 -0.00175 0.00000 -0.00120
Xe1 -0.00103 -0.00102 -0.00004
Xe2 -0.02123 -0.02277 -0.00081
Xe3 0.00006 0.00000 -0.00187
Xe4 -0.00002 0.00000 0.00005
Xe5 -0.00003 0.00000 0.00002
Xe6 -0.00005 -0.00003 0.00003
Xe7 -0.00017 0.00000 0.00011
Xe8 -0.00005 0.00000 0.00016
Xe9 -0.00007 0.00000 0.00004
Xe10 0.00003 0.00010 -0.00013
Xe11 -0.00017 0.00001 -0.00007
Xe12 0.00006 0.00000 0.00193
Hg1 0.00047 0.00000 -0.00100
Hg2 0.00020 0.00000 -0.00083
Hg3 0.00047 0.00000 0.00103
Hg4 0.00092 0.00000 0.00005
Hg5 0.00092 0.00000 -0.00002
Hg6 0.00020 0.00000 0.00086

F3 moved by 0.00000 0.00000 0.01500; energy -176971.447099
F1 0.00001 0.00000 -0.00205
F2 0.00002 0.00000 0.00456
F3 0.00009 0.00000 -0.26296
F4 0.00003 0.00000 -0.01688
F5 0.00002 0.00000 -0.00208
F6 0.00005 0.00000 0.00577
F7 0.00003 0.00000 0.00361
F8 0.00003 0.00000 0.00317
F9 0.00002 0.00000 0.00362
F10 0.00001 0.00000 0.00317
F11 0.00002 0.00000 0.00412
F12 0.00002 0.00000 0.00306
F13 0.00012 0.00000 0.00363
F14 0.00013 0.00000 0.00385
F15 0.00012 0.00000 0.00356
F16 0.00000 0.00000 0.00336
F17 0.00005 0.00000 0.00357
F18 0.00002 0.00000 0.00316
F19 -0.00111 0.00000 0.00255
F20 0.00028 0.00000 0.00209
F21 -0.00032 0.00000 0.00323
F22 -0.00043 0.00000 0.00222
F23 -0.00205 0.00000 0.00478
F24 0.00242 0.00000 0.00212
F25 0.00044 0.00000 0.00226
F26 -0.00129 0.00000 0.00105
F27 -0.00062 0.00000 0.00238
F28 -0.00019 0.00000 0.00191
F29 -0.00002 0.00000 0.00251
F30 -0.00081 0.00000 0.00195
F31 0.00002 0.00000 0.00394
F32 0.00012 0.00000 0.00129
F33 0.00017 0.00000 0.00315
F34 0.00013 0.00000 0.00315
F35 0.00131 0.00000 0.00177
F36 -0.00145 0.00000 0.00240
Xe1 -0.00002 0.00000 0.01962
Xe2 -0.00013 0.00000 0.25814
Xe3 0.00006 0.00000 -0.00881
Xe4 -0.00001 0.00000 -0.00679
Xe5 -0.00003 0.00000 -0.00674
Xe6 -0.00002 0.00000 -0.00783
Xe7 -0.00016 0.00000 -0.00669
Xe8 -0.00005 0.00000 -0.00667
Xe9 -0.00007 0.00000 -0.00679
Xe10 -0.00005 0.00000 -0.00191
Xe11 -0.00019 0.00000 -0.00720
Xe12 0.00007 0.00000 -0.00498
Hg1 0.00098 0.00000 -0.00550
Hg2 -0.00031 0.00000 -0.00508
Hg3 -0.00004 0.00000 -0.00346
Hg4 0.00142 0.00000 -0.00443
Hg5 0.00041 0.00000 -0.00449
Hg6 0.00072 0.00000 -0.00339

F3 moved by 0.00000 0.00000 -0.01500; energy -176971.447179
F1 0.00001 0.00000 0.00253
F2 0.00002 0.00000 -0.00504
F3 -0.00003 0.00000 0.24590
F4 0.00003 0.00000 0.01651
F5 0.00002 0.00000 0.00250
F6 0.00005 0.00000 -0.00543
F7 0.00003 0.00000 -0.00314
F8 0.00003 0.00000 -0.00356
F9 0.00002 0.00000 -0.00304
F10 0.00001 0.00000 -0.00358
F11 0.00002 0.00000 -0.00359
F12 0.00002 0.00000 -0.00346
F13 0.00012 0.00000 -0.00293
F14 0.00017 0.00000 -0.00312
F15 0.00013 0.00000 -0.00319
F16 0.00002 0.00000 -0.00338
F17 0.00005 0.00000 -0.00317
F18 0.00003 0.00000 -0.00358
F19 -0.00020 0.00000 -0.00187
F20 -0.00060 0.00000 -0.00233
F21 -0.00128 0.00000 -0.00101
F22 0.00044 0.00000 -0.00222
F23 -0.00145 0.00000 -0.00235
F24 0.00132 0.00000 -0.00172
F25 -0.00042 0.00000 -0.00218
F26 -0.00033 0.00000 -0.00319
F27 0.00027 0.00000 -0.00205
F28 -0.00110 0.00000 -0.00250
F29 -0.00080 0.00000 -0.00190
F30 -0.00002 0.00000 -0.00246
F31 0.00001 0.00000 -0.00378
F32 0.00013 0.00000 -0.00156
F33 0.00014 0.00000 -0.00375
F34 0.00012 0.00000 -0.00372
F35 0.00242 0.00000 -0.00209
F36 -0.00204 0.00000 -0.00470
Xe1 -0.00001 0.00000 -0.02012
Xe2 -0.00001 0.00000 -0.24078
Xe3 0.00006 0.00000 0.00487
Xe4 -0.00002 0.00000 0.00670
Xe5 -0.00003 0.00000 0.00660
Xe6 -0.00003 0.00000 0.00770
Xe7 -0.00019 0.00000 0.00673
Xe8 -0.00005 0.00000 0.00680
Xe9 -0.00007 0.00000 0.00669
Xe10 -0.00005 0.00000 0.00160
Xe11 -0.00016 0.00000 0.00689
Xe12 0.00005 0.00000 0.00865
Hg1 -0.00003 0.00000 0.00337
Hg2 0.00070 0.00000 0.00330
Hg3 0.00097 0.00000 0.00541
Hg4 0.00042 0.00000 0.00441
Hg5 0.00141 0.00000 0.00434
Hg6 -0.00031 0.00000 0.00500

F4 moved by 0.01031 0.01089 0.00000; energy -176971.448824
F1 -0.01054 -0.01108 0.00016
F2 0.00093 0.00112 -0.00026
F3 0.00614 0.00738 0.00020
F4 -0.01955 -0.02234 -0.00091
F5 0.00013 0.00010 0.00026
F6 0.00096 0.00112 -0.00015
F7 0.00003 0.00000 0.00021
F8 0.00003 0.00000 -0.00022
F9 0.00003 0.00000 0.00027
F10 0.00001 0.00000 -0.00023
F11 0.00000 -0.00002 0.00024
F12 0.00002 0.00000 -0.00023
F13 0.00012 0.00000 0.00032
F14 0.00015 0.00000 0.00033
F15 0.00012 0.00000 0.00016
F16 0.00001 0.00000 -0.00004
F17 0.00005 0.00000 0.00018
F18 0.00002 0.00000 -0.00023
F19 -0.00065 0.00000 0.00032
F20 -0.00017 0.00000 -0.00014
F21 -0.00080 0.00000 0.00109
F22 0.00001 0.00000 -0.00002
F23 -0.00175 0.00000 0.00119
F24 0.00187 0.00000 0.00018
F25 0.00001 0.00000 0.00003
F26 -0.00080 0.00000 -0.00108
F27 -0.00017 0.00000 0.00015
F28 -0.00065 0.00000 -0.00031
F29 -0.00041 0.00000 0.00029
F30 -0.00042 0.00000 -0.00027
F31 0.00001 0.00000 0.00006
F32 0.00012 0.00000 -0.00014
F33 0.00016 0.00000 -0.00031
F34 0.00012 0.00000 -0.00030
F35 0.00186 0.00000 -0.00017
F36 -0.00175 0.00000 -0.00117
Xe1 0.02115 0.02277 0.00077
Xe2 0.00095 0.00102 0.00000
Xe3 0.00006 0.00000 -0.00191
Xe4 -0.00002 0.00000 0.00000
Xe5 -0.00003 -0.00001 -0.00003
Xe6 -0.00010 -0.00010 0.00000
Xe7 -0.00017 0.00000 0.00008
Xe8 -0.00005 0.00000 0.00011
Xe9 -0.00007 0.00000 0.00000
Xe10 -0.00002 0.00003 -0.00016
Xe11 -0.00017 0.00000 -0.00012
Xe12 0.00006 0.00000 0.00187
Hg1 0.00047 0.00000 -0.00103
Hg2 0.00020 0.00000 -0.00085
Hg3 0.00047 0.00000 0.00100
Hg4 0.00092 0.00000 0.00002
Hg5 0.00092 0.00000 -0.00004
Hg6 0.00020 0.00000 0.00082

F4 moved by -0.01031 -0.01089 0.00000; energy -176971.448824
F1 0.01057 0.01108 0.00016
F2 -0.00089 -0.00112 -0.00026
F3 -0.00608 -0.00738 0.00019
F4 0.01961 0.02234 -0.00089
F5 -0.00008 -0.00010 0.00025
F6 -0.00086 -0.00112 -0.00015
F7 0.00003 0.00000 0.00021
F8 0.00003 0.00000 -0.00022
F9 0.00002 0.00000 0.00027
F10 0.00001 0.00000 -0.00023
F11 0.00004 0.00002 0.00024
F12 0.00002 0.00000 -0.00022
F13 0.00012 0.00000 0.00033
F14 0.00015 0.00000 0.00034
F15 0.00013 0.00000 0.00016
F16 0.00001 0.00000 -0.00003
F17 0.00005 0.00000 0.00018
F18 0.00002 0.00000 -0.00023
F19 -0.00065 0.00000 0.00033
F20 -0.00017 0.00000 -0.00014
F21 -0.00080 0.00000 0.00110
F22 0.00001 0.00000 -0.00002
F23 -0.00175 0.00000 0.00119
F24 0.00187 0.00000 0.00018
F25 0.00001 0.00000 0.00003
F26 -0.00081 0.00000 -0.00108
F27 -0.00017 0.00000 0.00015
F28 -0.00065 0.00000 -0.00031
F29 -0.00041 0.00000 0.00029
F30 -0.00042 0.00000 -0.00027
F31 0.00001 0.00000 0.00006
F32 0.00013 0.00000 -0.00014
F33 0.00016 0.00000 -0.00032
F34 0.00012 0.00000 -0.00030
F35 0.00186 0.00000 -0.00017
F36 -0.00175 0.00000 -0.00117
Xe1 -0.02118 -0.02276 0.00075
Xe2 -0.00108 -0.00102 0.00000
Xe3 0.00006 0.00000 -0.00192
Xe4 -0.00002 0.00000 0.00000
Xe5 -0.00002 0.00001 -0.00003
Xe6 0.00005 0.00010 0.00000
Xe7 -0.00017 0.00000 0.00007
Xe8 -0.00005 0.00000 0.00011
Xe9 -0.00007 0.00000 0.00000
Xe10 -0.00007 -0.00003 -0.00016
Xe11 -0.00017 0.00000 -0.00011
Xe12 0.00006 0.00000 0.00188
Hg1 0.00047 0.00000 -0.00103
Hg2 0.00020 0.00000 -0.00086
Hg3 0.00047 0.00000 0.00100
Hg4 0.00092 0.00000 0.00002
Hg5 0.00092 0.00000 -0.00005
Hg6 0.00020 0.00000 0.00083

F4 moved by 0.00000 0.00000 0.01500; energy -176971.447180
F1 0.00001 0.00000 0.00551
F2 0.00002 0.00000 -0.00252
F3 0.00003 0.00000 -0.01648
F4 0.00009 0.00000 -0.24588
F5 0.00002 0.00000 0.00502
F6 0.00005 0.00000 -0.00245
F7 0.00003 0.00000 0.00352
F8 0.00003 0.00000 0.00311
F9 0.00002 0.00000 0.00375
F10 0.00001 0.00000 0.00306
F11 0.00002 0.00000 0.00164
F12 0.00002 0.00000 0.00359
F13 0.00012 0.00000 0.00356
F14 0.00013 0.00000 0.00378
F15 0.00012 0.00000 0.00349
F16 0.00000 0.00000 0.00329
F17 0.00005 0.00000 0.00350
F18 0.00002 0.00000 0.00310
F19 -0.00110 0.00000 0.00250
F20 0.00027 0.00000 0.00205
F21 -0.00033 0.00000 0.00319
F22 -0.00042 0.00000 0.00218
F23 -0.00204 0.00000 0.00471
F24 0.00241 0.00000 0.00208
F25 0.00043 0.00000 0.00222
F26 -0.00128 0.00000 0.00101
F27 -0.00061 0.00000 0.00233
F28 -0.00020 0.00000 0.00187
F29 -0.00002 0.00000 0.00246
F30 -0.00080 0.00000 0.00190
F31 0.00002 0.00000 0.00327
F32 0.00012 0.00000 0.00368
F33 0.00017 0.00000 0.00313
F34 0.00012 0.00000 0.00290
F35 0.00132 0.00000 0.00172
F36 -0.00146 0.00000 0.00235
Xe1 -0.00008 0.00000 0.24074
Xe2 -0.00007 0.00000 0.02008
Xe3 0.00006 0.00000 -0.00867
Xe4 -0.00001 0.00000 -0.00663
Xe5 -0.00003 0.00000 -0.00701
Xe6 -0.00003 0.00000 -0.00173
Xe7 -0.00016 0.00000 -0.00655
Xe8 -0.00005 0.00000 -0.00654
Xe9 -0.00007 0.00000 -0.00666
Xe10 -0.00005 0.00000 -0.00783
Xe11 -0.00019 0.00000 -0.00666
Xe12 0.00007 0.00000 -0.00487
Hg1 0.00097 0.00000 -0.00541
Hg2 -0.00030 0.00000 -0.00499
Hg3 -0.00003 0.00000 -0.00337
Hg4 0.00141 0.00000 -0.00434
Hg5 0.00042 0.00000 -0.00441
Hg6 0.00071 0.00000 -0.00330

F4 moved by 0.00000 0.00000 -0.01500; energy -176971.447098
F1 0.00001 0.00000 -0.00570
F2 0.00002 0.00000 0.00206
F3 0.00002 0.00000 0.01691
F4 -0.00004 0.00000 0.26300
F5 0.00002 0.00000 -0.00457
F6 0.00005 0.00000 0.00213
F7 0.00003 0.00000 -0.00319
F8 0.00003 0.00000 -0.00363
F9 0.00002 0.00000 -0.00330
F10 0.00001 0.00000 -0.00360
F11 0.00002 0.00000 -0.00120
F12 0.00002 0.00000 -0.00413
F13 0.00012 0.00000 -0.00300
F14 0.00017 0.00000 -0.00319
F15 0.00013 0.00000 -0.00326
F16 0.00002 0.00000 -0.00344
F17 0.00005 0.00000 -0.00324
F18 0.00003 0.00000 -0.00364
F19 -0.00019 0.00000 -0.00191
F20 -0.00061 0.00000 -0.00238
F21 -0.00128 0.00000 -0.00105
F22 0.00044 0.00000 -0.00226
F23 -0.00145 0.00000 -0.00242
F24 0.00131 0.00000 -0.00176
F25 -0.00043 0.00000 -0.00222
F26 -0.00032 0.00000 -0.00324
F27 0.00028 0.00000 -0.00209
F28 -0.00111 0.00000 -0.00255
F29 -0.00081 0.00000 -0.00195
F30 -0.00002 0.00000 -0.00251
F31 0.00001 0.00000 -0.00325
F32 0.00013 0.00000 -0.00405
F33 0.00014 0.00000 -0.00386
F34 0.00012 0.00000 -0.00359
F35 0.00243 0.00000 -0.00212
F36 -0.00204 0.00000 -0.00479
Xe1 0.00005 0.00000 -0.25818
Xe2 -0.00006 0.00000 -0.01966
Xe3 0.00006 0.00000 0.00500
Xe4 -0.00002 0.00000 0.00680
Xe5 -0.00003 0.00000 0.00714
Xe6 -0.00003 0.00000 0.00178
Xe7 -0.00019 0.00000 0.00686
Xe8 -0.00005 0.00000 0.00693
Xe9 -0.00007 0.00000 0.00682
Xe10 -0.00005 0.00000 0.00770
Xe11 -0.00016 0.00000 0.00662
Xe12 0.00005 0.00000 0.00882
Hg1 -0.00004 0.00000 0.00346
Hg2 0.00072 0.00000 0.00338
Hg3 0.00098 0.00000 0.00550
Hg4 0.00041 0.00000 0.00449
Hg5 0.00142 0.00000 0.00443
Hg6 -0.00031 0.00000 0.00508

F5 moved by 0.01031 0.01089 0.00000; energy -176971.448824
F1 0.00001 0.00000 0.00023
F2 0.00002 0.00000 -0.00027
F3 0.00094 0.00112 0.00021
F4 0.00013 0.00010 -0.00021
F5 -0.01956 -0.02234 0.00092
F6 0.00616 0.00739 -0.00013
F7 0.00003 0.00000 0.00019
F8 0.00003 0.00000 -0.00024
F9 0.00002 0.00000 0.00025
F10 0.00001 0.00000 -0.00025
F11 0.00002 0.00000 0.00023
F12 0.00002 0.00000 -0.00025
F13 0.00012 0.00000 0.00030
F14 0.00015 0.00000 0.00032
F15 0.00013 0.00000 0.00014
F16 0.00001 0.00000 -0.00006
F17 0.00005 0.00000 0.00015
F18 0.00002 0.00000 -0.00025
F19 -0.00065 0.00000 0.00031
F20 -0.00017 0.00000 -0.00015
F21 -0.00081 0.00000 0.00108
F22 0.00001 0.00000 -0.00003
F23 -0.00175 0.00000 0.00117
F24 0.00186 0.00000 0.00017
F25 0.00001 0.00000 0.00001
F26 -0.00080 0.00000 -0.00110
F27 -0.00017 0.00000 0.00014
F28 -0.00065 0.00000 -0.00033
F29 -0.00042 0.00000 0.00027
F30 -0.00041 0.00000 -0.00029
F31 0.00093 0.00113 0.00005
F32 -0.01042 -0.01107 -0.00008
F33 0.00015 0.00000 -0.00035
F34 0.00010 -0.00002 -0.00032
F35 0.00187 0.00000 -0.00018
F36 -0.00175 0.00000 -0.00120
Xe1 0.00001 0.00003 0.00000
Xe2 0.00094 0.00102 -0.00004
Xe3 0.00006 0.00000 -0.00188
Xe4 -0.00002 0.00000 0.00004
Xe5 -0.00003 0.00000 0.00002
Xe6 -0.00003 0.00000 0.00003
Xe7 -0.00017 0.00000 0.00011
Xe8 -0.00005 0.00000 0.00015
Xe9 -0.00007 0.00000 0.00004
Xe10 0.02110 0.02275 -0.00090
Xe11 -0.00025 -0.00010 -0.00008
Xe12 0.00006 -0.00001 0.00193
Hg1 0.00047 0.00000 -0.00100
Hg2 0.00020 0.00000 -0.00083
Hg3 0.00047 0.00000 0.00103
Hg4 0.00092 0.00000 0.00005
Hg5 0.00092 0.00000 -0.00002
Hg6 0.00020 0.00000 0.00086

F5 moved by -0.01031 -0.01089 0.00000; energy -176971.448824
F1 0.00001 0.00000 0.00023
F2 0.00002 0.00000 -0.00027
F3 -0.00088 -0.00112 0.00021
F4 -0.00008 -0.00010 -0.00021
F5 0.01960 0.02234 0.00096
F6 -0.00606 -0.00739 -0.00013
F7 0.00003 0.00000 0.00019
F8 0.00003 0.00000 -0.00024
F9 0.00002 0.00000 0.00025
F10 0.00001 0.00000 -0.00025
F11 0.00002 0.00000 0.00022
F12 0.00002 0.00000 -0.00025
F13 0.00012 0.00000 0.00030
F14 0.00015 0.00000 0.00032
F15 0.00013 0.00000 0.00014
F16 0.00001 0.00000 -0.00006
F17 0.00005 0.00000 0.00015
F18 0.00002 0.00000 -0.00025
F19 -0.00065 0.00000 0.00031
F20 -0.00017 0.00000 -0.00015
F21 -0.00081 0.00000 0.00108
F22 0.00001 0.00000 -0.00003
F23 -0.00175 0.00000 0.00117
F24 0.00186 0.00000 0.00017
F25 0.00001 0.00000 0.00001
F26 -0.00080 0.00000 -0.00110
F27 -0.00017 0.00000 0.00014
F28 -0.00065 0.00000 -0.00033
F29 -0.00042 0.00000 0.00027
F30 -0.00041 0.00000 -0.00029
F31 -0.00091 -0.00113 0.00005
F32 0.01067 0.01107 -0.00007
F33 0.00016 0.00000 -0.00034
F34 0.00014 0.00002 -0.00032
F35 0.00187 0.00000 -0.00018
F36 -0.00175 0.00000 -0.00120
Xe1 -0.00004 -0.00003 0.00000
Xe2 -0.00108 -0.00102 -0.00004
Xe3 0.00006 0.00000 -0.00188
Xe4 -0.00002 0.00000 0.00004
Xe5 -0.00003 0.00000 0.00002
Xe6 -0.00003 0.00000 0.00003
Xe7 -0.00017 0.00000 0.00011
Xe8 -0.00005 0.00000 0.00016
Xe9 -0.00007 0.00000 0.00004
Xe10 -0.02120 -0.02275 -0.00094
Xe11 -0.00009 0.00010 -0.00008
Xe12 0.00006 0.00001 0.00193
Hg1 0.00047 0.00000 -0.00100
Hg2 0.00020 0.00000 -0.00083
Hg3 0.00047 0.00000 0.00104
Hg4 0.00092 0.00000 0.00005
Hg5 0.00092 0.00000 -0.00002
Hg6 0.00020 0.00000 0.00086

F5 moved by 0.00000 0.00000 0.01500; energy -176971.447098
F1 0.00001 0.00000 0.00412
F2 0.00002 0.00000 0.00304
F3 0.00003 0.00000 -0.00206
F4 0.00003 0.00000 0.00462
F5 0.00007 0.00000 -0.26307
F6 0.00006 0.00000 -0.01681
F7 0.00003 0.00000 0.00360
F8 0.00003 0.00000 0.00317
F9 0.00002 0.00000 0.00366
F10 0.00001 0.00000 0.00317
F11 0.00002 0.00000 0.00360
F12 0.00002 0.00000 0.00317
F13 0.00012 0.00000 0.00363
F14 0.00013 0.00000 0.00385
F15 0.00012 0.00000 0.00356
F16 0.00000 0.00000 0.00336
F17 0.00005 0.00000 0.00357
F18 0.00002 0.00000 0.00316
F19 -0.00111 0.00000 0.00255
F20 0.00028 0.00000 0.00209
F21 -0.00032 0.00000 0.00323
F22 -0.00043 0.00000 0.00222
F23 -0.00205 0.00000 0.00478
F24 0.00242 0.00000 0.00212
F25 0.00044 0.00000 0.00226
F26 -0.00129 0.00000 0.00105
F27 -0.00061 0.00000 0.00238
F28 -0.00019 0.00000 0.00191
F29 -0.00002 0.00000 0.00250
F30 -0.00081 0.00000 0.00195
F31 0.00001 0.00000 -0.00231
F32 0.00012 0.00000 0.00585
F33 0.00017 0.00000 0.00366
F34 0.00012 0.00000 0.00105
F35 0.00131 0.00000 0.00170
F36 -0.00144 0.00000 0.00257
Xe1 -0.00001 0.00000 -0.00786
Xe2 -0.00007 0.00000 0.01959
Xe3 0.00006 0.00000 -0.00881
Xe4 -0.00001 0.00000 -0.00678
Xe5 -0.00003 0.00000 -0.00681
Xe6 -0.00002 0.00000 -0.00673
Xe7 -0.00016 0.00000 -0.00668
Xe8 -0.00005 0.00000 -0.00667
Xe9 -0.00007 0.00000 -0.00679
Xe10 -0.00010 0.00000 0.25811
Xe11 -0.00018 0.00000 -0.00182
Xe12 0.00006 0.00000 -0.00533
Hg1 0.00098 0.00000 -0.00550
Hg2 -0.00031 0.00000 -0.00508
Hg3 -0.00004 0.00000 -0.00346
Hg4 0.00142 0.00000 -0.00443
Hg5 0.00041 0.00000 -0.00449
Hg6 0.00070 0.00000 -0.00336

F5 moved by 0.00000 0.00000 -0.01500; energy -176971.447178
F1 0.00001 0.00000 -0.00359
F2 0.00002 0.00000 -0.00348
F3 0.00003 0.00000 0.00251
F4 0.00003 0.00000 -0.00498
F5 -0.00002 0.00000 0.24601
F6 0.00005 0.00000 0.01652
F7 0.00003 0.00000 -0.00314
F8 0.00003 0.00000 -0.00356
F9 0.00002 0.00000 -0.00308
F10 0.00001 0.00000 -0.00357
F11 0.00002 0.00000 -0.00306
F12 0.00002 0.00000 -0.00358
F13 0.00012 0.00000 -0.00293
F14 0.00017 0.00000 -0.00312
F15 0.00013 0.00000 -0.00319
F16 0.00002 0.00000 -0.00338
F17 0.00005 0.00000 -0.00317
F18 0.00003 0.00000 -0.00357
F19 -0.00020 0.00000 -0.00187
F20 -0.00060 0.00000 -0.00233
F21 -0.00128 0.00000 -0.00101
F22 0.00044 0.00000 -0.00222
F23 -0.00145 0.00000 -0.00235
F24 0.00132 0.00000 -0.00172
F25 -0.00042 0.00000 -0.00218
F26 -0.00033 0.00000 -0.00319
F27 0.00027 0.00000 -0.00205
F28 -0.00110 0.00000 -0.00250
F29 -0.00080 0.00000 -0.00190
F30 -0.00002 0.00000 -0.00246
F31 0.00001 0.00000 0.00233
F32 0.00013 0.00000 -0.00548
F33 0.00014 0.00000 -0.00424
F34 0.00012 0.00000 -0.00165
F35 0.00241 0.00000 -0.00203
F36 -0.00205 0.00000 -0.00486
Xe1 -0.00002 0.00000 0.00767
Xe2 -0.00006 0.00000 -0.02009
Xe3 0.00006 0.00000 0.00487
Xe4 -0.00002 0.00000 0.00669
Xe5 -0.00003 0.00000 0.00667
Xe6 -0.00003 0.00000 0.00660
Xe7 -0.00019 0.00000 0.00673
Xe8 -0.00005 0.00000 0.00680
Xe9 -0.00007 0.00000 0.00669
Xe10 0.00000 0.00000 -0.24098
Xe11 -0.00017 0.00000 0.00161
Xe12 0.00006 0.00000 0.00900
Hg1 -0.00003 0.00000 0.00337
Hg2 0.00070 0.00000 0.00330
Hg3 0.00097 0.00000 0.00541
Hg4 0.00042 0.00000 0.00441
Hg5 0.00141 0.00000 0.00434
Hg6 -0.00029 0.00000 0.00497

F6 moved by 0.01031 0.01089 0.00000; energy -176971.448825
F1 -0.00001 -0.00002 0.00024
F2 0.00002 0.00000 -0.00024
F3 -0.01053 -0.01108 0.00015
F4 0.00094 0.00112 -0.00020
F5 0.00614 0.00739 0.00021
F6 -0.01952 -0.02234 -0.00087
F7 0.00003 0.00000 0.00021
F8 0.00003 0.00000 -0.00022
F9 0.00002 0.00000 0.00027
F10 0.00001 0.00000 -0.00023
F11 0.00002 0.00000 0.00025
F12 0.00002 0.00000 -0.00023
F13 0.00012 0.00000 0.00033
F14 0.00015 0.00000 0.00034
F15 0.00012 0.00000 0.00017
F16 0.00001 0.00000 -0.00003
F17 0.00005 0.00000 0.00018
F18 0.00002 0.00000 -0.00023
F19 -0.00065 0.00000 0.00033
F20 -0.00017 0.00000 -0.00014
F21 -0.00080 0.00000 0.00110
F22 0.00001 0.00000 -0.00001
F23 -0.00175 0.00000 0.00120
F24 0.00187 0.00000 0.00019
F25 0.00001 0.00000 0.00003
F26 -0.00081 0.00000 -0.00108
F27 -0.00017 0.00000 0.00015
F28 -0.00065 0.00000 -0.00031
F29 -0.00041 0.00000 0.00029
F30 -0.00042 0.00000 -0.00027
F31 0.00012 0.00010 0.00005
F32 0.00104 0.00112 -0.00014
F33 0.00016 0.00000 -0.00032
F34 0.00012 0.00000 -0.00031
F35 0.00186 0.00000 -0.00017
F36 -0.00175 0.00000 -0.00117
Xe1 -0.00009 -0.00010 -0.00003
Xe2 0.02110 0.02277 0.00077
Xe3 0.00006 0.00000 -0.00193
Xe4 -0.00002 0.00000 0.00000
Xe5 -0.00003 0.00000 -0.00003
Xe6 -0.00003 -0.00001 -0.00002
Xe7 -0.00017 0.00000 0.00006
Xe8 -0.00005 0.00000 0.00011
Xe9 -0.00007 0.00000 -0.00001
Xe10 0.00096 0.00101 -0.00012
Xe11 -0.00015 0.00003 -0.00011
Xe12 0.00006 0.00000 0.00188
Hg1 0.00047 0.00000 -0.00104
Hg2 0.00020 0.00000 -0.00086
Hg3 0.00047 0.00000 0.00101
Hg4 0.00092 0.00000 0.00002
Hg5 0.00092 0.00000 -0.00005
Hg6 0.00020 0.00000 0.00083

F6 moved by -0.01031 -0.01089 0.00000; energy -176971.448823
F1 0.00003 0.00002 0.00024
F2 0.00003 0.00000 -0.00024
F3 0.01059 0.01108 0.00015
F4 -0.00088 -0.00112 -0.00020
F5 -0.00609 -0.00739 0.00020
F6 0.01963 0.02234 -0.00086
F7 0.00003 0.00000 0.00021
F8 0.00003 0.00000 -0.00022
F9 0.00002 0.00000 0.00027
F10 0.00001 0.00000 -0.00023
F11 0.00002 0.00000 0.00025
F12 0.00002 0.00000 -0.00023
F13 0.00012 0.00000 0.00033
F14 0.00015 0.00000 0.00034
F15 0.00013 0.00000 0.00016
F16 0.00001 0.00000 -0.00003
F17 0.00005 0.00000 0.00018
F18 0.00002 0.00000 -0.00023
F19 -0.00065 0.00000 0.00033
F20 -0.00017 0.00000 -0.00014
F21 -0.00080 0.00000 0.00110
F22 0.00001 0.00000 -0.00001
F23 -0.00175 0.00000 0.00120
F24 0.00187 0.00000 0.00019
F25 0.00001 0.00000 0.00003
F26 -0.00081 0.00000 -0.00108
F27 -0.00017 0.00000 0.00015
F28 -0.00065 0.00000 -0.00031
F29 -0.00041 0.00000 0.00029
F30 -0.00042 0.00000 -0.00027
F31 -0.00009 -0.00010 0.00005
F32 -0.00078 -0.00112 -0.00014
F33 0.00016 0.00000 -0.00032
F34 0.00013 0.00000 -0.00030
F35 0.00186 0.00000 -0.00017
F36 -0.00175 0.00000 -0.00117
Xe1 0.00006 0.00010 -0.00003
Xe2 -0.02123 -0.02277 0.00076
Xe3 0.00006 0.00000 -0.00192
Xe4 -0.00002 0.00000 0.00000
Xe5 -0.00003 0.00000 -0.00003
Xe6 -0.00002 0.00001 -0.00002
Xe7 -0.00017 0.00000 0.00007
Xe8 -0.00005 0.00000 0.00011
Xe9 -0.00007 0.00000 -0.00001
Xe10 -0.00106 -0.00102 -0.00011
Xe11 -0.00020 -0.00003 -0.00011
Xe12 0.00006 0.00000 0.00188
Hg1 0.00047 0.00000 -0.00103
Hg2 0.00020 0.00000 -0.00086
Hg3 0.00047 0.00000 0.00100
Hg4 0.00092 0.00000 0.00002
Hg5 0.00092 0.00000 -0.00005
Hg6 0.00020 0.00000 0.00083

F6 moved by 0.00000 0.00000 0.01500; energy -176971.447180
F1 0.00001 0.00000 0.00164
F2 0.00002 0.00000 0.00356
F3 0.00003 0.00000 0.00549
F4 0.00003 0.00000 -0.00246
F5 0.00003 0.00000 -0.01644
F6 0.00012 0.00000 -0.24591
F7 0.00003 0.00000 0.00354
F8 0.00003 0.00000 0.00311
F9 0.00002 0.00000 0.00358
F10 0.00001 0.00000 0.00310
F11 0.00002 0.00000 0.00372
F12 0.00002 0.00000 0.00306
F13 0.00012 0.00000 0.00356
F14 0.00014 0.00000 0.00378
F15 0.00012 0.00000 0.00349
F16 0.00000 0.00000 0.00329
F17 0.00005 0.00000 0.00350
F18 0.00002 0.00000 0.00310
F19 -0.00110 0.00000 0.00250
F20 0.00027 0.00000 0.00205
F21 -0.00033 0.00000 0.00319
F22 -0.00042 0.00000 0.00218
F23 -0.00204 0.00000 0.00471
F24 0.00241 0.00000 0.00208
F25 0.00043 0.00000 0.00222
F26 -0.00128 0.00000 0.00101
F27 -0.00061 0.00000 0.00233
F28 -0.00020 0.00000 0.00186
F29 -0.00003 0.00000 0.00246
F30 -0.00081 0.00000 0.00190
F31 0.00002 0.00000 0.00484
F32 0.00013 0.00000 -0.00244
F33 0.00017 0.00000 0.00302
F34 0.00013 0.00000 0.00342
F35 0.00132 0.00000 0.00174
F36 -0.00146 0.00000 0.00231
Xe1 -0.00002 0.00000 -0.00176
Xe2 -0.00013 0.00000 0.24081
Xe3 0.00006 0.00000 -0.00868
Xe4 -0.00001 0.00000 -0.00665
Xe5 -0.00003 0.00000 -0.00665
Xe6 -0.00002 0.00000 -0.00700
Xe7 -0.00016 0.00000 -0.00655
Xe8 -0.00005 0.00000 -0.00654
Xe9 -0.00007 0.00000 -0.00665
Xe10 -0.00006 0.00000 0.01993
Xe11 -0.00019 0.00000 -0.00775
Xe12 0.00007 0.00000 -0.00480
Hg1 0.00097 0.00000 -0.00541
Hg2 -0.00030 0.00000 -0.00500
Hg3 -0.00003 0.00000 -0.00337
Hg4 0.00141 0.00000 -0.00434
Hg5 0.00042 0.00000 -0.00441
Hg6 0.00071 0.00000 -0.00331

F6 moved by 0.00000 0.00000 -0.01500; energy -176971.447097
F1 0.00001 0.00000 -0.00120
F2 0.00002 0.00000 -0.00415
F3 0.00003 0.00000 -0.00570
F4 0.00003 0.00000 0.00212
F5 0.00002 0.00000 0.01689
F6 -0.00002 0.00000 0.26311
F7 0.00003 0.00000 -0.00320
F8 0.00003 0.00000 -0.00363
F9 0.00002 0.00000 -0.00313
F10 0.00001 0.00000 -0.00364
F11 0.00002 0.00000 -0.00332
F12 0.00002 0.00000 -0.00360
F13 0.00012 0.00000 -0.00300
F14 0.00017 0.00000 -0.00319
F15 0.00013 0.00000 -0.00326
F16 0.00002 0.00000 -0.00344
F17 0.00005 0.00000 -0.00324
F18 0.00003 0.00000 -0.00364
F19 -0.00019 0.00000 -0.00191
F20 -0.00061 0.00000 -0.00238
F21 -0.00128 0.00000 -0.00105
F22 0.00044 0.00000 -0.00226
F23 -0.00145 0.00000 -0.00242
F24 0.00131 0.00000 -0.00176
F25 -0.00043 0.00000 -0.00222
F26 -0.00032 0.00000 -0.00323
F27 0.00028 0.00000 -0.00209
F28 -0.00111 0.00000 -0.00255
F29 -0.00081 0.00000 -0.00195
F30 -0.00002 0.00000 -0.00250
F31 0.00001 0.00000 -0.00479
F32 0.00013 0.00000 0.00214
F33 0.00014 0.00000 -0.00375
F34 0.00012 0.00000 -0.00411
F35 0.00243 0.00000 -0.00213
F36 -0.00204 0.00000 -0.00475
Xe1 -0.00002 0.00000 0.00175
Xe2 0.00000 0.00000 -0.25825
Xe3 0.00006 0.00000 0.00500
Xe4 -0.00002 0.00000 0.00683
Xe5 -0.00003 0.00000 0.00677
Xe6 -0.00003 0.00000 0.00715
Xe7 -0.00019 0.00000 0.00686
Xe8 -0.00005 0.00000 0.00693
Xe9 -0.00007 0.00000 0.00682
Xe10 -0.00004 0.00000 -0.01974
Xe11 -0.00016 0.00000 0.00772
Xe12 0.00005 0.00000 0.00874
Hg1 -0.00004 0.00000 0.00346
Hg2 0.00071 0.00000 0.00338
Hg3 0.00098 0.00000 0.00550
Hg4 0.00041 0.00000 0.00449
Hg5 0.00142 0.00000 0.00443
Hg6 -0.00032 0.00000 0.00508

F11 moved by 0.01031 0.01089 0.00000; energy -176971.448824
F1 0.00092 0.00112 0.00024
F2 -0.01053 -0.01108 -0.00018
F3 0.00003 0.00000 0.00022
F4 0.00001 -0.00002 -0.00020
F5 0.00002 0.00000 0.00023
F6 0.00005 0.00000 -0.00018
F7 0.00003 0.00000 0.00019
F8 0.00003 0.00000 -0.00024
F9 0.00094 0.00112 0.00024
F10 0.00011 0.00010 -0.00025
F11 -0.01956 -0.02234 0.00093
F12 0.00613 0.00738 -0.00020
F13 0.00012 0.00000 0.00030
F14 0.00015 0.00000 0.00032
F15 0.00013 0.00000 0.00014
F16 0.00001 0.00000 -0.00006
F17 0.00005 0.00000 0.00015
F18 0.00002 0.00000 -0.00025
F19 -0.00065 0.00000 0.00031
F20 -0.00017 0.00000 -0.00015
F21 -0.00081 0.00000 0.00108
F22 0.00001 0.00000 -0.00003
F23 -0.00175 0.00000 0.00117
F24 0.00186 0.00000 0.00017
F25 0.00001 0.00000 0.00001
F26 -0.00080 0.00000 -0.00110
F27 -0.00017 0.00000 0.00014
F28 -0.00065 0.00000 -0.00033
F29 -0.00042 0.00000 0.00027
F30 -0.00041 0.00000 -0.00029
F31 0.00001 0.00000 0.00003
F32 0.00013 0.00000 -0.00016
F33 0.00016 0.00000 -0.00034
F34 0.00012 0.00000 -0.00033
F35 0.00187 0.00000 -0.00018
F36 -0.00175 0.00000 -0.00120
Xe1 -0.00009 -0.00010 -0.00002
Xe2 -0.00007 -0.00001 0.00001
Xe3 0.00006 0.00000 -0.00188
Xe4 0.00001 0.00003 0.00004
Xe5 0.00098 0.00102 -0.00002
Xe6 0.02114 0.02276 -0.00077
Xe7 -0.00017 0.00000 0.00011
Xe8 -0.00005 0.00000 0.00016
Xe9 -0.00007 0.00000 0.00004
Xe10 -0.00005 0.00000 -0.00011
Xe11 -0.00017 0.00000 -0.00007
Xe12 0.00006 0.00000 0.00193
Hg1 0.00047 0.00000 -0.00100
Hg2 0.00020 0.00000 -0.00083
Hg3 0.00047 0.00000 0.00103
Hg4 0.00091 0.00000 0.00005
Hg5 0.00092 0.00000 -0.00002
Hg6 0.00020 0.00000 0.00086

F11 moved by -0.01031 -0.01089 0.00000; energy -176971.448824
F1 -0.00090 -0.00112 0.00024
F2 0.01058 0.01108 -0.00018
F3 0.00003 0.00000 0.00022
F4 0.00005 0.00002 -0.00020
F5 0.00002 0.00000 0.00023
F6 0.00005 0.00000 -0.00018
F7 0.00003 0.00000 0.00019
F8 0.00003 0.00000 -0.00024
F9 -0.00089 -0.00112 0.00024
F10 -0.00009 -0.00010 -0.00025
F11 0.01960 0.02234 0.00094
F12 -0.00609 -0.00738 -0.00020
F13 0.00012 0.00000 0.00030
F14 0.00015 0.00000 0.00032
F15 0.00012 0.00000 0.00014
F16 0.00001 0.00000 -0.00006
F17 0.00005 0.00000 0.00015
F18 0.00002 0.00000 -0.00025
F19 -0.00065 0.00000 0.00031
F20 -0.00017 0.00000 -0.00015
F21 -0.00081 0.00000 0.00108
F22 0.00001 0.00000 -0.00003
F23 -0.00175 0.00000 0.00117
F24 0.00186 0.00000 0.00017
F25 0.00001 0.00000 0.00001
F26 -0.00080 0.00000 -0.00110
F27 -0.00017 0.00000 0.00014
F28 -0.00065 0.00000 -0.00033
F29 -0.00042 0.00000 0.00027
F30 -0.00041 0.00000 -0.00029
F31 0.00001 0.00000 0.00003
F32 0.00013 0.00000 -0.00016
F33 0.00016 0.00000 -0.00034
F34 0.00012 0.00000 -0.00033
F35 0.00187 0.00000 -0.00018
F36 -0.00175 0.00000 -0.00120
Xe1 0.00006 0.00010 -0.00002
Xe2 -0.00006 0.00001 0.00000
Xe3 0.00006 0.00000 -0.00187
Xe4 -0.00004 -0.00003 0.00004
Xe5 -0.00104 -0.00102 -0.00002
Xe6 -0.02119 -0.02277 -0.00079
Xe7 -0.00017 0.00000 0.00012
Xe8 -0.00005 0.00000 0.00016
Xe9 -0.00007 0.00000 0.00004
Xe10 -0.00005 0.00000 -0.00011
Xe11 -0.00017 0.00000 -0.00007
Xe12 0.00006 0.00000 0.00192
Hg1 0.00047 0.00000 -0.00100
Hg2 0.00020 0.00000 -0.00083
Hg3 0.00047 0.00000 0.00103
Hg4 0.00091 0.00000 0.00005
Hg5 0.00092 0.00000 -0.00002
Hg6 0.00020 0.00000 0.00086

F11 moved by 0.00000 0.00000 0.01500; energy -176971.447099
F1 0.00001 0.00000 -0.00208
F2 0.00002 0.00000 0.00568
F3 0.00003 0.00000 0.00412
F4 0.00003 0.00000 0.00124
F5 0.00002 0.00000 0.00361
F6 0.00005 0.00000 0.00340
F7 0.00003 0.00000 0.00409
F8 0.00003 0.00000 0.00307
F9 0.00002 0.00000 -0.00203
F10 0.00001 0.00000 0.00458
F11 0.00009 0.00000 -0.26297
F12 0.00002 0.00000 -0.01691
F13 0.00012 0.00000 0.00363
F14 0.00013 0.00000 0.00385
F15 0.00012 0.00000 0.00356
F16 0.00000 0.00000 0.00336
F17 0.00005 0.00000 0.00353
F18 0.00002 0.00000 0.00317
F19 -0.00111 0.00000 0.00255
F20 0.00028 0.00000 0.00209
F21 -0.00032 0.00000 0.00323
F22 -0.00043 0.00000 0.00222
F23 -0.00205 0.00000 0.00478
F24 0.00243 0.00000 0.00212
F25 0.00044 0.00000 0.00226
F26 -0.00129 0.00000 0.00105
F27 -0.00062 0.00000 0.00238
F28 -0.00019 0.00000 0.00191
F29 -0.00002 0.00000 0.00251
F30 -0.00081 0.00000 0.00195
F31 0.00002 0.00000 0.00344
F32 0.00012 0.00000 0.00324
F33 0.00017 0.00000 0.00319
F34 0.00013 0.00000 0.00300
F35 0.00131 0.00000 0.00176
F36 -0.00145 0.00000 0.00241
Xe1 -0.00002 0.00000 -0.00179
Xe2 -0.00006 0.00000 -0.00716
Xe3 0.00006 0.00000 -0.00881
Xe4 -0.00001 0.00000 -0.00782
Xe5 -0.00003 0.00000 0.01963
Xe6 -0.00009 0.00000 0.25817
Xe7 -0.00016 0.00000 -0.00669
Xe8 -0.00005 0.00000 -0.00668
Xe9 -0.00007 0.00000 -0.00672
Xe10 -0.00005 0.00000 -0.00691
Xe11 -0.00019 0.00000 -0.00686
Xe12 0.00007 0.00000 -0.00500
Hg1 0.00098 0.00000 -0.00550
Hg2 -0.00031 0.00000 -0.00508
Hg3 -0.00004 0.00000 -0.00346
Hg4 0.00142 0.00000 -0.00443
Hg5 0.00041 0.00000 -0.00449
Hg6 0.00072 0.00000 -0.00339

F11 moved by 0.00000 0.00000 -0.01500; energy -176971.447179
F1 0.00001 0.00000 0.00250
F2 0.00002 0.00000 -0.00553
F3 0.00003 0.00000 -0.00359
F4 0.00003 0.00000 -0.00160
F5 0.00002 0.00000 -0.00306
F6 0.00005 0.00000 -0.00365
F7 0.00003 0.00000 -0.00363
F8 0.00003 0.00000 -0.00346
F9 0.00002 0.00000 0.00255
F10 0.00001 0.00000 -0.00502
F11 -0.00004 0.00000 0.24592
F12 0.00001 0.00000 0.01647
F13 0.00012 0.00000 -0.00293
F14 0.00017 0.00000 -0.00312
F15 0.00013 0.00000 -0.00319
F16 0.00002 0.00000 -0.00337
F17 0.00005 0.00000 -0.00313
F18 0.00003 0.00000 -0.00358
F19 -0.00020 0.00000 -0.00187
F20 -0.00060 0.00000 -0.00233
F21 -0.00128 0.00000 -0.00101
F22 0.00044 0.00000 -0.00222
F23 -0.00146 0.00000 -0.00235
F24 0.00132 0.00000 -0.00172
F25 -0.00042 0.00000 -0.00218
F26 -0.00033 0.00000 -0.00319
F27 0.00027 0.00000 -0.00205
F28 -0.00110 0.00000 -0.00250
F29 -0.00080 0.00000 -0.00190
F30 -0.00002 0.00000 -0.00246
F31 0.00001 0.00000 -0.00330
F32 0.00013 0.00000 -0.00348
F33 0.00014 0.00000 -0.00379
F34 0.00012 0.00000 -0.00357
F35 0.00242 0.00000 -0.00208
F36 -0.00204 0.00000 -0.00471
Xe1 -0.00002 0.00000 0.00172
Xe2 -0.00007 0.00000 0.00699
Xe3 0.00006 0.00000 0.00487
Xe4 -0.00002 0.00000 0.00771
Xe5 -0.00002 0.00000 -0.02010
Xe6 0.00004 0.00000 -0.24077
Xe7 -0.00019 0.00000 0.00673
Xe8 -0.00005 0.00000 0.00681
Xe9 -0.00007 0.00000 0.00662
Xe10 -0.00005 0.00000 0.00651
Xe11 -0.00016 0.00000 0.00656
Xe12 0.00005 0.00000 0.00868
Hg1 -0.00003 0.00000 0.00337
Hg2 0.00070 0.00000 0.00330
Hg3 0.00097 0.00000 0.00541
Hg4 0.00042 0.00000 0.00441
Hg5 0.00141 0.00000 0.00434
Hg6 -0.00031 0.00000 0.00500

F13 moved by 0.01031 0.01089 0.00000; energy -176971.448827
F1 0.00001 0.00000 0.00022
F2 0.00002 0.00000 -0.00027
F3 0.00003 0.00000 0.00022
F4 0.00003 0.00000 -0.00021
F5 0.00002 0.00000 0.00023
F6 0.00005 0.00000 -0.00018
F7 0.00003 0.00000 0.00019
F8 0.00003 0.00000 -0.00024
F9 0.00002 0.00000 0.00024
F10 0.00001 0.00000 -0.00025
F11 0.00002 0.00000 0.00022
F12 0.00002 0.00000 -0.00025
F13 -0.01933 -0.02221 0.00102
F14 0.00631 0.00745 0.00044
F15 0.00105 0.00113 0.00017
F16 -0.01059 -0.01112 0.00002
F17 0.00005 0.00000 0.00015
F18 0.00000 -0.00002 -0.00025
F19 -0.00065 0.00000 0.00031
F20 -0.00017 0.00000 -0.00015
F21 -0.00081 0.00000 0.00108
F22 0.00001 0.00000 -0.00004
F23 -0.00091 0.00105 0.00125
F24 0.00196 0.00009 0.00022
F25 0.00001 0.00000 0.00001
F26 -0.00080 0.00000 -0.00110
F27 -0.00017 0.00000 0.00014
F28 -0.00065 0.00000 -0.00033
F29 -0.00042 0.00000 0.00027
F30 -0.00041 0.00000 -0.00029
F31 0.00001 0.00000 0.00003
F32 0.00013 0.00000 -0.00017
F33 0.00016 0.00000 -0.00034
F34 0.00012 0.00000 -0.00033
F35 0.00187 0.00000 -0.00019
F36 -0.00175 0.00000 -0.00120
Xe1 -0.00002 0.00000 0.00001
Xe2 -0.00007 0.00000 0.00001
Xe3 0.00096 0.00090 -0.00163
Xe4 -0.00002 0.00000 0.00005
Xe5 -0.00003 0.00000 0.00002
Xe6 -0.00003 0.00000 0.00003
Xe7 0.02106 0.02282 -0.00116
Xe8 -0.00013 -0.00010 0.00013
Xe9 -0.00007 -0.00001 0.00005
Xe10 -0.00005 0.00000 -0.00011
Xe11 -0.00017 0.00000 -0.00006
Xe12 0.00006 0.00000 0.00193
Hg1 0.00047 0.00000 -0.00100
Hg2 0.00021 0.00000 -0.00084
Hg3 0.00047 0.00000 0.00104
Hg4 0.00091 0.00000 0.00005
Hg5 0.00092 0.00000 -0.00001
Hg6 0.00020 0.00000 0.00086

F13 moved by -0.01031 -0.01089 0.00000; energy -176971.448824
F1 0.00001 0.00000 0.00023
F2 0.00002 0.00000 -0.00027
F3 0.00003 0.00000 0.00022
F4 0.00003 0.00000 -0.00021
F5 0.00002 0.00000 0.00023
F6 0.00005 0.00000 -0.00017
F7 0.00003 0.00000 0.00019
F8 0.00003 0.00000 -0.00024
F9 0.00002 0.00000 0.00025
F10 0.00001 0.00000 -0.00025
F11 0.00002 0.00000 0.00023
F12 0.00002 0.00000 -0.00025
F13 0.01955 0.02219 0.00104
F14 -0.00598 -0.00743 0.00029
F15 -0.00080 -0.00113 0.00015
F16 0.01061 0.01112 0.00005
F17 0.00006 0.00000 0.00015
F18 0.00004 0.00002 -0.00025
F19 -0.00065 0.00000 0.00031
F20 -0.00017 0.00000 -0.00015
F21 -0.00080 -0.00001 0.00108
F22 0.00000 0.00000 -0.00002
F23 -0.00258 -0.00105 0.00108
F24 0.00176 -0.00009 0.00012
F25 0.00001 0.00000 0.00002
F26 -0.00080 0.00000 -0.00110
F27 -0.00017 0.00000 0.00014
F28 -0.00065 0.00000 -0.00033
F29 -0.00041 0.00000 0.00027
F30 -0.00041 0.00000 -0.00029
F31 0.00001 0.00000 0.00003
F32 0.00013 0.00000 -0.00016
F33 0.00016 0.00000 -0.00034
F34 0.00012 0.00000 -0.00032
F35 0.00187 0.00000 -0.00018
F36 -0.00175 0.00000 -0.00119
Xe1 -0.00002 0.00000 0.00000
Xe2 -0.00007 0.00000 0.00000
Xe3 -0.00084 -0.00091 -0.00219
Xe4 -0.00002 0.00000 0.00004
Xe5 -0.00003 0.00000 0.00002
Xe6 -0.00003 0.00000 0.00002
Xe7 -0.02140 -0.02282 -0.00025
Xe8 0.00003 0.00010 0.00014
Xe9 -0.00006 0.00001 0.00004
Xe10 -0.00005 0.00000 -0.00012
Xe11 -0.00017 0.00000 -0.00007
Xe12 0.00006 0.00000 0.00192
Hg1 0.00047 0.00000 -0.00100
Hg2 0.00019 0.00000 -0.00083
Hg3 0.00047 0.00000 0.00103
Hg4 0.00092 0.00000 0.00005
Hg5 0.00092 0.00000 -0.00002
Hg6 0.00020 0.00000 0.00085

F13 moved by 0.00000 0.00000 0.01500; energy -176971.447086
F1 0.00001 0.00000 0.00355
F2 0.00002 0.00000 0.00306
F3 0.00003 0.00000 0.00354
F4 0.00003 0.00000 0.00312
F5 0.00002 0.00000 0.00355
F6 0.00005 0.00000 0.00315
F7 0.00003 0.00000 0.00348
F8 0.00003 0.00000 0.00324
F9 0.00002 0.00000 0.00357
F10 0.00001 0.00000 0.00307
F11 0.00002 0.00000 0.00355
F12 0.00002 0.00000 0.00308
F13 0.00021 0.00000 -0.26473
F14 0.00021 0.00000 -0.01503
F15 0.00013 0.00000 -0.00222
F16 -0.00002 0.00000 0.00538
F17 0.00005 0.00000 0.00397
F18 0.00002 0.00000 0.00113
F19 -0.00111 0.00000 0.00249
F20 0.00026 0.00000 0.00203
F21 -0.00050 0.00000 0.00319
F22 -0.00038 0.00000 0.00216
F23 -0.00163 0.00000 -0.00060
F24 0.00271 0.00000 0.00385
F25 0.00043 0.00000 0.00220
F26 -0.00127 0.00000 0.00100
F27 -0.00060 0.00000 0.00232
F28 -0.00020 0.00000 0.00185
F29 -0.00003 0.00000 0.00245
F30 -0.00080 0.00000 0.00189
F31 0.00002 0.00000 0.00336
F32 0.00012 0.00000 0.00317
F33 0.00017 0.00000 0.00310
F34 0.00013 0.00000 0.00291
F35 0.00132 0.00000 0.00171
F36 -0.00146 0.00000 0.00232
Xe1 -0.00001 0.00000 -0.00665
Xe2 -0.00006 0.00000 -0.00665
Xe3 0.00034 0.00000 0.01588
Xe4 -0.00001 0.00000 -0.00658
Xe5 -0.00003 0.00000 -0.00664
Xe6 -0.00002 0.00000 -0.00662
Xe7 -0.00069 0.00000 0.26064
Xe8 -0.00005 0.00000 -0.00150
Xe9 -0.00007 0.00000 -0.00695
Xe10 -0.00005 0.00000 -0.00676
Xe11 -0.00019 0.00000 -0.00669
Xe12 0.00007 0.00000 -0.00482
Hg1 0.00097 0.00000 -0.00538
Hg2 -0.00080 0.00000 -0.00583
Hg3 -0.00003 0.00000 -0.00334
Hg4 0.00141 0.00000 -0.00431
Hg5 0.00043 0.00000 -0.00438
Hg6 0.00070 0.00000 -0.00328

F13 moved by 0.00000 0.00000 -0.01500; energy -176971.447165
F1 0.00001 0.00000 -0.00301
F2 0.00002 0.00000 -0.00350
F3 0.00003 0.00000 -0.00302
F4 0.00003 0.00000 -0.00344
F5 0.00002 0.00000 -0.00300
F6 0.00005 0.00000 -0.00341
F7 0.00003 0.00000 -0.00301
F8 0.00003 0.00000 -0.00363
F9 0.00002 0.00000 -0.00299
F10 0.00001 0.00000 -0.00347
F11 0.00002 0.00000 -0.00301
F12 0.00002 0.00000 -0.00348
F13 0.00009 0.00000 0.24763
F14 0.00008 0.00000 0.01571
F15 0.00012 0.00000 0.00246
F16 0.00003 0.00000 -0.00478
F17 0.00005 0.00000 -0.00356
F18 0.00003 0.00000 -0.00158
F19 -0.00020 0.00000 -0.00181
F20 -0.00059 0.00000 -0.00227
F21 -0.00110 0.00000 -0.00096
F22 0.00038 0.00000 -0.00216
F23 -0.00186 0.00000 0.00294
F24 0.00104 0.00000 -0.00346
F25 -0.00041 0.00000 -0.00212
F26 -0.00034 0.00000 -0.00314
F27 0.00026 0.00000 -0.00199
F28 -0.00109 0.00000 -0.00245
F29 -0.00079 0.00000 -0.00184
F30 -0.00003 0.00000 -0.00240
F31 0.00001 0.00000 -0.00320
F32 0.00013 0.00000 -0.00340
F33 0.00014 0.00000 -0.00369
F34 0.00012 0.00000 -0.00348
F35 0.00240 0.00000 -0.00203
F36 -0.00203 0.00000 -0.00462
Xe1 -0.00002 0.00000 0.00647
Xe2 -0.00007 0.00000 0.00647
Xe3 -0.00023 0.00000 -0.02009
Xe4 -0.00002 0.00000 0.00649
Xe5 -0.00003 0.00000 0.00649
Xe6 -0.00003 0.00000 0.00649
Xe7 0.00030 0.00000 -0.24292
Xe8 -0.00005 0.00000 0.00172
Xe9 -0.00007 0.00000 0.00684
Xe10 -0.00005 0.00000 0.00636
Xe11 -0.00016 0.00000 0.00637
Xe12 0.00005 0.00000 0.00849
Hg1 -0.00002 0.00000 0.00324
Hg2 0.00118 0.00000 0.00404
Hg3 0.00095 0.00000 0.00529
Hg4 0.00043 0.00000 0.00429
Hg5 0.00140 0.00000 0.00422
Hg6 -0.00029 0.00000 0.00488

F14 moved by 0.01031 0.01089 0.00000; energy -176971.448828
F1 0.00001 0.00000 0.00024
F2 0.00002 0.00000 -0.00026
F3 0.00003 0.00000 0.00023
F4 0.00003 0.00000 -0.00020
F5 0.00002 0.00000 0.00024
F6 0.00005 0.00000 -0.00016
F7 0.00003 0.00000 0.00020
F8 0.00003 0.00000 -0.00023
F9 0.00002 0.00000 0.00026
F10 0.00001 0.00000 -0.00024
F11 0.00002 0.00000 0.00024
F12 0.00002 0.00000 -0.00024
F13 0.00626 0.00743 0.00033
F14 -0.01921 -0.02209 0.00208
F15 0.00023 0.00010 0.00015
F16 0.00087 0.00105 -0.00004
F17 0.00005 0.00000 0.00016
F18 0.00002 0.00000 -0.00024
F19 -0.00065 0.00000 0.00032
F20 -0.00017 0.00000 -0.00015
F21 -0.00078 -0.00008 0.00109
F22 -0.00003 0.00002 0.00005
F23 -0.01165 -0.01073 -0.00034
F24 0.00290 0.00118 0.00066
F25 0.00001 0.00000 0.00002
F26 -0.00080 0.00000 -0.00109
F27 -0.00017 0.00000 0.00014
F28 -0.00065 0.00000 -0.00032
F29 -0.00041 0.00000 0.00028
F30 -0.00041 0.00000 -0.00028
F31 0.00001 0.00000 0.00004
F32 0.00013 0.00000 -0.00015
F33 0.00016 0.00000 -0.00033
F34 0.00012 0.00000 -0.00032
F35 0.00187 0.00000 -0.00018
F36 -0.00175 0.00000 -0.00119
Xe1 -0.00002 0.00000 -0.00002
Xe2 -0.00007 0.00000 -0.00002
Xe3 0.02032 0.02199 -0.00295
Xe4 -0.00002 0.00000 0.00002
Xe5 -0.00003 0.00000 0.00000
Xe6 -0.00003 0.00000 0.00001
Xe7 0.00081 0.00100 0.00013
Xe8 -0.00002 0.00003 0.00014
Xe9 -0.00007 0.00000 0.00002
Xe10 -0.00005 0.00000 -0.00013
Xe11 -0.00017 0.00000 -0.00009
Xe12 0.00006 0.00000 0.00190
Hg1 0.00048 0.00000 -0.00097
Hg2 0.00007 0.00010 -0.00068
Hg3 0.00047 0.00000 0.00102
Hg4 0.00092 0.00000 0.00003
Hg5 0.00092 0.00000 -0.00003
Hg6 0.00020 0.00000 0.00084

F14 moved by -0.01031 -0.01089 0.00000; energy -176971.448824
F1 0.00001 0.00000 0.00026
F2 0.00002 0.00000 -0.00023
F3 0.00003 0.00000 0.00025
F4 0.00003 0.00000 -0.00017
F5 0.00002 0.00000 0.00027
F6 0.00005 0.00000 -0.00014
F7 0.00003 0.00000 0.00022
F8 0.00003 0.00000 -0.00021
F9 0.00002 0.00000 0.00028
F10 0.00001 0.00000 -0.00021
F11 0.00002 0.00000 0.00026
F12 0.00002 0.00000 -0.00021
F13 -0.00604 -0.00745 0.00024
F14 0.01957 0.02214 -0.00285
F15 0.00002 -0.00010 0.00018
F16 -0.00084 -0.00105 -0.00002
F17 0.00005 0.00000 0.00019
F18 0.00003 0.00000 -0.00022
F19 -0.00065 0.00000 0.00033
F20 -0.00017 0.00000 -0.00013
F21 -0.00082 0.00008 0.00110
F22 0.00004 -0.00003 -0.00008
F23 0.00816 0.01073 0.00254
F24 0.00083 -0.00117 -0.00033
F25 0.00001 0.00000 0.00004
F26 -0.00081 0.00000 -0.00108
F27 -0.00017 0.00000 0.00016
F28 -0.00065 0.00000 -0.00030
F29 -0.00041 0.00000 0.00030
F30 -0.00042 0.00000 -0.00026
F31 0.00001 0.00000 0.00007
F32 0.00013 0.00000 -0.00013
F33 0.00016 0.00000 -0.00030
F34 0.00012 0.00000 -0.00029
F35 0.00186 0.00000 -0.00016
F36 -0.00175 0.00000 -0.00116
Xe1 -0.00002 0.00000 -0.00007
Xe2 -0.00007 0.00000 -0.00007
Xe3 -0.02025 -0.02201 0.00078
Xe4 -0.00002 0.00000 -0.00003
Xe5 -0.00003 0.00000 -0.00005
Xe6 -0.00003 0.00000 -0.00004
Xe7 -0.00116 -0.00101 0.00008
Xe8 -0.00008 -0.00003 0.00009
Xe9 -0.00007 0.00000 -0.00003
Xe10 -0.00005 0.00000 -0.00018
Xe11 -0.00017 0.00000 -0.00014
Xe12 0.00006 0.00000 0.00185
Hg1 0.00046 0.00000 -0.00110
Hg2 0.00034 -0.00010 -0.00101
Hg3 0.00046 0.00000 0.00099
Hg4 0.00092 0.00000 0.00000
Hg5 0.00091 0.00000 -0.00007
Hg6 0.00021 0.00000 0.00081

F14 moved by 0.00000 0.00000 0.01500; energy -176971.447172
F1 0.00001 0.00000 0.00369
F2 0.00002 0.00000 0.00320
F3 0.00003 0.00000 0.00368
F4 0.00003 0.00000 0.00326
F5 0.00002 0.00000 0.00369
F6 0.00005 0.00000 0.00329
F7 0.00003 0.00000 0.00366
F8 0.00003 0.00000 0.00319
F9 0.00002 0.00000 0.00371
F10 0.00001 0.00000 0.00322
F11 0.00002 0.00000 0.00369
F12 0.00002 0.00000 0.00322
F13 0.00023 0.00000 -0.01508
F14 0.00366 0.00000 -0.24737
F15 0.00012 0.00000 0.00496
F16 0.00000 0.00000 -0.00206
F17 0.00005 0.00000 0.00352
F18 0.00002 0.00000 0.00368
F19 -0.00108 0.00000 0.00257
F20 0.00028 0.00000 0.00214
F21 0.00043 0.00000 0.00304
F22 -0.00066 0.00000 0.00224
F23 -0.00305 0.00000 0.00709
F24 0.00094 0.00000 -0.00564
F25 0.00045 0.00000 0.00230
F26 -0.00129 0.00000 0.00108
F27 -0.00062 0.00000 0.00241
F28 -0.00018 0.00000 0.00194
F29 -0.00001 0.00000 0.00254
F30 -0.00082 0.00000 0.00198
F31 0.00002 0.00000 0.00349
F32 0.00012 0.00000 0.00331
F33 0.00017 0.00000 0.00324
F34 0.00013 0.00000 0.00305
F35 0.00130 0.00000 0.00179
F36 -0.00145 0.00000 0.00247
Xe1 -0.00001 0.00000 -0.00693
Xe2 -0.00006 0.00000 -0.00693
Xe3 -0.00349 0.00000 0.24168
Xe4 -0.00001 0.00000 -0.00689
Xe5 -0.00003 0.00000 -0.00691
Xe6 -0.00002 0.00000 -0.00690
Xe7 -0.00032 0.00000 0.01872
Xe8 -0.00005 0.00000 -0.00777
Xe9 -0.00007 0.00000 -0.00682
Xe10 -0.00005 0.00000 -0.00704
Xe11 -0.00019 0.00000 -0.00696
Xe12 0.00007 0.00000 -0.00511
Hg1 0.00096 0.00000 -0.00563
Hg2 0.00170 0.00000 -0.00065
Hg3 -0.00005 0.00000 -0.00353
Hg4 0.00143 0.00000 -0.00450
Hg5 0.00040 0.00000 -0.00456
Hg6 0.00073 0.00000 -0.00345

F14 moved by 0.00000 0.00000 -0.01500; energy -176971.447073
F1 0.00001 0.00000 -0.00328
F2 0.00002 0.00000 -0.00378
F3 0.00003 0.00000 -0.00329
F4 0.00003 0.00000 -0.00372
F5 0.00002 0.00000 -0.00328
F6 0.00005 0.00000 -0.00368
F7 0.00003 0.00000 -0.00333
F8 0.00003 0.00000 -0.00371
F9 0.00002 0.00000 -0.00326
F10 0.00001 0.00000 -0.00376
F11 0.00002 0.00000 -0.00328
F12 0.00002 0.00000 -0.00376
F13 0.00002 0.00000 0.01566
F14 -0.00367 0.00000 0.26589
F15 0.00013 0.00000 -0.00469
F16 0.00002 0.00000 0.00198
F17 0.00005 0.00000 -0.00325
F18 0.00002 0.00000 -0.00422
F19 -0.00021 0.00000 -0.00198
F20 -0.00063 0.00000 -0.00247
F21 -0.00207 0.00000 -0.00091
F22 0.00068 0.00000 -0.00233
F23 -0.00036 0.00000 -0.00548
F24 0.00281 0.00000 0.00613
F25 -0.00044 0.00000 -0.00230
F26 -0.00030 0.00000 -0.00331
F27 0.00029 0.00000 -0.00217
F28 -0.00113 0.00000 -0.00262
F29 -0.00082 0.00000 -0.00202
F30 0.00000 0.00000 -0.00258
F31 0.00001 0.00000 -0.00347
F32 0.00013 0.00000 -0.00367
F33 0.00014 0.00000 -0.00397
F34 0.00012 0.00000 -0.00374
F35 0.00245 0.00000 -0.00219
F36 -0.00205 0.00000 -0.00491
Xe1 -0.00002 0.00000 0.00702
Xe2 -0.00007 0.00000 0.00702
Xe3 0.00389 0.00000 -0.26316
Xe4 -0.00002 0.00000 0.00707
Xe5 -0.00003 0.00000 0.00703
Xe6 -0.00003 0.00000 0.00704
Xe7 -0.00003 0.00000 -0.01809
Xe8 -0.00005 0.00000 0.00818
Xe9 -0.00007 0.00000 0.00699
Xe10 -0.00005 0.00000 0.00690
Xe11 -0.00016 0.00000 0.00692
Xe12 0.00005 0.00000 0.00905
Hg1 -0.00003 0.00000 0.00369
Hg2 -0.00135 0.00000 -0.00101
Hg3 0.00099 0.00000 0.00565
Hg4 0.00039 0.00000 0.00465
Hg5 0.00144 0.00000 0.00459
Hg6 -0.00033 0.00000 0.00522

F15 moved by 0.01031 0.01089 0.00000; energy -176971.448825
F1 0.00001 0.00000 0.00023
F2 0.00002 0.00000 -0.00027
F3 0.00003 0.00000 0.00022
F4 0.00003 0.00000 -0.00021
F5 0.00002 0.00000 0.00023
F6 0.00005 0.00000 -0.00018
F7 0.00003 0.00000 0.00019
F8 0.00001 -0.00002 -0.00023
F9 0.00002 0.00000 0.00025
F10 0.00001 0.00000 -0.00025
F11 0.00002 0.00000 0.00023
F12 0.00002 0.00000 -0.00025
F13 0.00104 0.00113 0.00030
F14 0.00026 0.00010 0.00032
F15 -0.01947 -0.02236 0.00083
F16 0.00611 0.00738 0.00000
F17 0.00096 0.00112 0.00017
F18 -0.01052 -0.01107 -0.00017
F19 -0.00065 0.00000 0.00031
F20 -0.00017 0.00000 -0.00015
F21 -0.00081 0.00000 0.00108
F22 0.00001 0.00000 -0.00003
F23 -0.00175 0.00000 0.00117
F24 0.00186 0.00000 0.00017
F25 0.00001 0.00000 0.00001
F26 -0.00080 0.00000 -0.00110
F27 -0.00017 0.00000 0.00014
F28 -0.00065 0.00000 -0.00033
F29 -0.00042 0.00000 0.00027
F30 -0.00041 0.00000 -0.00029
F31 0.00001 0.00000 0.00003
F32 0.00013 0.00000 -0.00016
F33 0.00016 0.00000 -0.00034
F34 0.00012 0.00000 -0.00033
F35 0.00187 0.00000 -0.00018
F36 -0.00175 0.00000 -0.00120
Xe1 -0.00002 0.00000 0.00000
Xe2 -0.00007 0.00000 0.00000
Xe3 0.00008 0.00003 -0.00188
Xe4 -0.00002 -0.00001 0.00004
Xe5 -0.00003 0.00000 0.00002
Xe6 -0.00003 0.00000 0.00003
Xe7 0.00086 0.00105 0.00011
Xe8 0.02110 0.02276 -0.00067
Xe9 -0.00014 -0.00010 0.00002
Xe10 -0.00005 0.00000 -0.00011
Xe11 -0.00017 0.00000 -0.00007
Xe12 0.00006 0.00000 0.00193
Hg1 0.00047 0.00000 -0.00100
Hg2 0.00020 0.00000 -0.00083
Hg3 0.00047 0.00000 0.00103
Hg4 0.00092 0.00000 0.00005
Hg5 0.00092 0.00000 -0.00002
Hg6 0.00020 0.00000 0.00086

F15 moved by -0.01031 -0.01089 0.00000; energy -176971.448822
F1 0.00001 0.00000 0.00023
F2 0.00002 0.00000 -0.00027
F3 0.00003 0.00000 0.00022
F4 0.00003 0.00000 -0.00021
F5 0.00002 0.00000 0.00023
F6 0.00005 0.00000 -0.00018
F7 0.00003 0.00000 0.00019
F8 0.00005 0.00002 -0.00023
F9 0.00002 0.00000 0.00025
F10 0.00001 0.00000 -0.00025
F11 0.00002 0.00000 0.00022
F12 0.00002 0.00000 -0.00025
F13 -0.00080 -0.00113 0.00030
F14 0.00005 -0.00010 0.00032
F15 0.01972 0.02237 0.00087
F16 -0.00609 -0.00737 -0.00002
F17 -0.00086 -0.00112 0.00017
F18 0.01057 0.01107 -0.00016
F19 -0.00065 0.00000 0.00031
F20 -0.00017 0.00000 -0.00015
F21 -0.00081 0.00000 0.00108
F22 0.00001 0.00000 -0.00003
F23 -0.00174 0.00000 0.00117
F24 0.00186 0.00000 0.00017
F25 0.00001 0.00000 0.00001
F26 -0.00080 0.00000 -0.00110
F27 -0.00017 0.00000 0.00014
F28 -0.00065 0.00000 -0.00033
F29 -0.00042 0.00000 0.00027
F30 -0.00041 0.00000 -0.00029
F31 0.00001 0.00000 0.00003
F32 0.00013 0.00000 -0.00016
F33 0.00016 0.00000 -0.00034
F34 0.00012 0.00000 -0.00033
F35 0.00187 0.00000 -0.00018
F36 -0.00175 0.00000 -0.00120
Xe1 -0.00002 0.00000 0.00000
Xe2 -0.00007 0.00000 0.00000
Xe3 0.00004 -0.00003 -0.00188
Xe4 -0.00001 0.00001 0.00005
Xe5 -0.00003 0.00000 0.00002
Xe6 -0.00003 0.00000 0.00003
Xe7 -0.00121 -0.00105 0.00003
Xe8 -0.02120 -0.02276 -0.00063
Xe9 0.00001 0.00010 0.00002
Xe10 -0.00005 0.00000 -0.00011
Xe11 -0.00017 0.00000 -0.00007
Xe12 0.00006 0.00000 0.00193
Hg1 0.00047 0.00000 -0.00100
Hg2 0.00020 0.00000 -0.00083
Hg3 0.00047 0.00000 0.00103
Hg4 0.00092 0.00000 0.00005
Hg5 0.00092 0.00000 -0.00002
Hg6 0.00020 0.00000 0.00086

F15 moved by 0.00000 0.00000 0.01500; energy -176971.447101
F1 0.00001 0.00000 0.00364
F2 0.00002 0.00000 0.00315
F3 0.00003 0.00000 0.00364
F4 0.00003 0.00000 0.00321
F5 0.00002 0.00000 0.00365
F6 0.00005 0.00000 0.00324
F7 0.00003 0.00000 0.00410
F8 0.00003 0.00000 0.00121
F9 0.00002 0.00000 0.00363
F10 0.00001 0.00000 0.00333
F11 0.00002 0.00000 0.00365
F12 0.00002 0.00000 0.00316
F13 0.00013 0.00000 -0.00202
F14 0.00013 0.00000 0.00518
F15 0.00018 0.00000 -0.26263
F16 0.00002 0.00000 -0.01687
F17 0.00005 0.00000 -0.00215
F18 0.00002 0.00000 0.00576
F19 -0.00111 0.00000 0.00255
F20 0.00028 0.00000 0.00209
F21 -0.00030 0.00000 0.00324
F22 -0.00044 0.00000 0.00222
F23 -0.00209 0.00000 0.00528
F24 0.00240 0.00000 0.00196
F25 0.00044 0.00000 0.00226
F26 -0.00129 0.00000 0.00105
F27 -0.00062 0.00000 0.00238
F28 -0.00019 0.00000 0.00191
F29 -0.00002 0.00000 0.00251
F30 -0.00081 0.00000 0.00195
F31 0.00002 0.00000 0.00345
F32 0.00012 0.00000 0.00326
F33 0.00017 0.00000 0.00319
F34 0.00013 0.00000 0.00300
F35 0.00131 0.00000 0.00176
F36 -0.00145 0.00000 0.00242
Xe1 -0.00001 0.00000 -0.00684
Xe2 -0.00006 0.00000 -0.00683
Xe3 0.00007 0.00000 -0.00983
Xe4 -0.00001 0.00000 -0.00714
Xe5 -0.00003 0.00000 -0.00679
Xe6 -0.00002 0.00000 -0.00681
Xe7 -0.00016 0.00000 0.01991
Xe8 -0.00014 0.00000 0.25790
Xe9 -0.00007 0.00000 -0.00177
Xe10 -0.00005 0.00000 -0.00695
Xe11 -0.00019 0.00000 -0.00687
Xe12 0.00007 0.00000 -0.00501
Hg1 0.00098 0.00000 -0.00551
Hg2 -0.00027 0.00000 -0.00504
Hg3 -0.00004 0.00000 -0.00346
Hg4 0.00142 0.00000 -0.00443
Hg5 0.00041 0.00000 -0.00450
Hg6 0.00072 0.00000 -0.00339

F15 moved by 0.00000 0.00000 -0.01500; energy -176971.447183
F1 0.00001 0.00000 -0.00310
F2 0.00002 0.00000 -0.00360
F3 0.00003 0.00000 -0.00311
F4 0.00003 0.00000 -0.00354
F5 0.00002 0.00000 -0.00310
F6 0.00005 0.00000 -0.00350
F7 0.00003 0.00000 -0.00363
F8 0.00003 0.00000 -0.00164
F9 0.00002 0.00000 -0.00305
F10 0.00001 0.00000 -0.00373
F11 0.00002 0.00000 -0.00311
F12 0.00002 0.00000 -0.00356
F13 0.00011 0.00000 0.00265
F14 0.00018 0.00000 -0.00447
F15 0.00008 0.00000 0.24543
F16 0.00000 0.00000 0.01682
F17 0.00005 0.00000 0.00242
F18 0.00002 0.00000 -0.00557
F19 -0.00019 0.00000 -0.00187
F20 -0.00061 0.00000 -0.00234
F21 -0.00129 0.00000 -0.00101
F22 0.00044 0.00000 -0.00222
F23 -0.00141 0.00000 -0.00285
F24 0.00134 0.00000 -0.00156
F25 -0.00042 0.00000 -0.00218
F26 -0.00033 0.00000 -0.00320
F27 0.00027 0.00000 -0.00205
F28 -0.00110 0.00000 -0.00251
F29 -0.00080 0.00000 -0.00191
F30 -0.00002 0.00000 -0.00247
F31 0.00001 0.00000 -0.00330
F32 0.00013 0.00000 -0.00350
F33 0.00014 0.00000 -0.00379
F34 0.00012 0.00000 -0.00357
F35 0.00242 0.00000 -0.00208
F36 -0.00204 0.00000 -0.00472
Xe1 -0.00002 0.00000 0.00666
Xe2 -0.00007 0.00000 0.00666
Xe3 0.00005 0.00000 0.00588
Xe4 -0.00002 0.00000 0.00704
Xe5 -0.00003 0.00000 0.00665
Xe6 -0.00003 0.00000 0.00669
Xe7 -0.00019 0.00000 -0.02020
Xe8 0.00004 0.00000 -0.24026
Xe9 -0.00007 0.00000 0.00177
Xe10 -0.00005 0.00000 0.00655
Xe11 -0.00016 0.00000 0.00656
Xe12 0.00005 0.00000 0.00869
Hg1 -0.00003 0.00000 0.00338
Hg2 0.00066 0.00000 0.00326
Hg3 0.00097 0.00000 0.00542
Hg4 0.00042 0.00000 0.00441
Hg5 0.00141 0.00000 0.00435
Hg6 -0.00031 0.00000 0.00500

F16 moved by 0.01031 0.01089 0.00000; energy -176971.448824
F1 0.00001 0.00000 0.00025
F2 0.00002 0.00000 -0.00025
F3 0.00003 0.00000 0.00024
F4 0.00003 0.00000 -0.00019
F5 0.00002 0.00000 0.00025
F6 0.00005 0.00000 -0.00016
F7 0.00003 0.00000 0.00021
F8 0.00003 0.00000 -0.00022
F9 0.00002 0.00000 0.00026
F10 0.00001 0.00000 -0.00023
F11 0.00002 0.00000 0.00024
F12 0.00002 0.00000 -0.00023
F13 -0.01048 -0.01112 0.00022
F14 0.00101 0.00105 0.00032
F15 0.00623 0.00737 0.00012
F16 -0.01957 -0.02234 -0.00045
F17 0.00016 0.00010 0.00017
F18 0.00095 0.00113 -0.00023
F19 -0.00065 0.00000 0.00032
F20 -0.00017 0.00000 -0.00014
F21 -0.00080 0.00000 0.00109
F22 0.00001 0.00000 -0.00002
F23 -0.00177 -0.00002 0.00118
F24 0.00186 0.00000 0.00019
F25 0.00001 0.00000 0.00003
F26 -0.00080 0.00000 -0.00109
F27 -0.00017 0.00000 0.00015
F28 -0.00065 0.00000 -0.00031
F29 -0.00041 0.00000 0.00028
F30 -0.00042 0.00000 -0.00027
F31 0.00001 0.00000 0.00005
F32 0.00013 0.00000 -0.00014
F33 0.00016 0.00000 -0.00032
F34 0.00012 0.00000 -0.00031
F35 0.00186 0.00000 -0.00017
F36 -0.00175 0.00000 -0.00118
Xe1 -0.00002 0.00000 -0.00004
Xe2 -0.00007 0.00000 -0.00003
Xe3 0.00000 -0.00008 -0.00192
Xe4 -0.00002 0.00000 0.00001
Xe5 -0.00003 0.00000 -0.00002
Xe6 -0.00003 0.00000 -0.00001
Xe7 0.02106 0.02285 0.00060
Xe8 0.00097 0.00103 0.00016
Xe9 -0.00004 0.00003 0.00000
Xe10 -0.00005 0.00000 -0.00015
Xe11 -0.00017 0.00000 -0.00010
Xe12 0.00006 0.00000 0.00189
Hg1 0.00047 0.00000 -0.00103
Hg2 0.00020 0.00000 -0.00085
Hg3 0.00047 0.00000 0.00101
Hg4 0.00092 0.00000 0.00002
Hg5 0.00092 0.00000 -0.00004
Hg6 0.00020 0.00000 0.00083

F16 moved by -0.01031 -0.01089 0.00000; energy -176971.448824
F1 0.00001 0.00000 0.00026
F2 0.00002 0.00000 -0.00024
F3 0.00003 0.00000 0.00025
F4 0.00003 0.00000 -0.00018
F5 0.00002 0.00000 0.00026
F6 0.00005 0.00000 -0.00015
F7 0.00003 0.00000 0.00022
F8 0.00003 0.00000 -0.00022
F9 0.00002 0.00000 0.00027
F10 0.00001 0.00000 -0.00022
F11 0.00002 0.00000 0.00025
F12 0.00002 0.00000 -0.00022
F13 0.01072 0.01112 0.00025
F14 -0.00070 -0.00105 0.00032
F15 -0.00598 -0.00738 0.00011
F16 0.01960 0.02235 -0.00104
F17 -0.00005 -0.00010 0.00018
F18 -0.00090 -0.00113 -0.00023
F19 -0.00065 0.00000 0.00033
F20 -0.00017 0.00000 -0.00014
F21 -0.00080 0.00000 0.00110
F22 0.00001 0.00000 -0.00002
F23 -0.00173 0.00002 0.00119
F24 0.00187 0.00000 0.00018
F25 0.00001 0.00000 0.00003
F26 -0.00081 0.00000 -0.00108
F27 -0.00017 0.00000 0.00016
F28 -0.00065 0.00000 -0.00031
F29 -0.00041 0.00000 0.00029
F30 -0.00042 0.00000 -0.00027
F31 0.00001 0.00000 0.00007
F32 0.00013 0.00000 -0.00013
F33 0.00016 0.00000 -0.00031
F34 0.00012 0.00000 -0.00030
F35 0.00186 0.00000 -0.00017
F36 -0.00175 0.00000 -0.00117
Xe1 -0.00002 0.00000 -0.00006
Xe2 -0.00007 0.00000 -0.00005
Xe3 0.00012 0.00008 -0.00189
Xe4 -0.00002 0.00000 -0.00001
Xe5 -0.00003 0.00000 -0.00004
Xe6 -0.00003 0.00000 -0.00003
Xe7 -0.02141 -0.02285 0.00114
Xe8 -0.00107 -0.00103 0.00015
Xe9 -0.00009 -0.00003 -0.00001
Xe10 -0.00005 0.00000 -0.00017
Xe11 -0.00017 0.00000 -0.00013
Xe12 0.00006 0.00000 0.00186
Hg1 0.00047 0.00000 -0.00103
Hg2 0.00020 0.00000 -0.00086
Hg3 0.00047 0.00000 0.00100
Hg4 0.00092 0.00000 0.00001
Hg5 0.00091 0.00000 -0.00005
Hg6 0.00020 0.00000 0.00082

F16 moved by 0.00000 0.00000 0.01500; energy -176971.447187
F1 0.00001 0.00000 0.00357
F2 0.00002 0.00000 0.00308
F3 0.00003 0.00000 0.00356
F4 0.00003 0.00000 0.00314
F5 0.00002 0.00000 0.00357
F6 0.00005 0.00000 0.00317
F7 0.00003 0.00000 0.00342
F8 0.00003 0.00000 0.00360
F9 0.00002 0.00000 0.00360
F10 0.00001 0.00000 0.00306
F11 0.00002 0.00000 0.00357
F12 0.00002 0.00000 0.00310
F13 0.00010 0.00000 0.00507
F14 0.00014 0.00000 -0.00166
F15 0.00014 0.00000 -0.01671
F16 0.00049 0.00000 -0.24507
F17 0.00005 0.00000 0.00496
F18 0.00002 0.00000 -0.00256
F19 -0.00111 0.00000 0.00250
F20 0.00027 0.00000 0.00204
F21 -0.00041 0.00000 0.00319
F22 -0.00040 0.00000 0.00218
F23 -0.00187 0.00000 0.00274
F24 0.00252 0.00000 0.00281
F25 0.00043 0.00000 0.00222
F26 -0.00128 0.00000 0.00101
F27 -0.00061 0.00000 0.00233
F28 -0.00020 0.00000 0.00186
F29 -0.00002 0.00000 0.00246
F30 -0.00080 0.00000 0.00190
F31 0.00002 0.00000 0.00337
F32 0.00012 0.00000 0.00319
F33 0.00017 0.00000 0.00312
F34 0.00013 0.00000 0.00293
F35 0.00132 0.00000 0.00172
F36 -0.00146 0.00000 0.00234
Xe1 -0.00001 0.00000 -0.00669
Xe2 -0.00006 0.00000 -0.00669
Xe3 0.00002 0.00000 -0.00382
Xe4 -0.00001 0.00000 -0.00658
Xe5 -0.00003 0.00000 -0.00668
Xe6 -0.00002 0.00000 -0.00666
Xe7 -0.00061 0.00000 0.24040
Xe8 -0.00007 0.00000 0.02040
Xe9 -0.00007 0.00000 -0.00767
Xe10 -0.00005 0.00000 -0.00680
Xe11 -0.00019 0.00000 -0.00672
Xe12 0.00007 0.00000 -0.00486
Hg1 0.00097 0.00000 -0.00540
Hg2 -0.00051 0.00000 -0.00523
Hg3 -0.00003 0.00000 -0.00337
Hg4 0.00141 0.00000 -0.00434
Hg5 0.00042 0.00000 -0.00440
Hg6 0.00071 0.00000 -0.00330

F16 moved by 0.00000 0.00000 -0.01500; energy -176971.447101
F1 0.00001 0.00000 -0.00316
F2 0.00002 0.00000 -0.00366
F3 0.00003 0.00000 -0.00317
F4 0.00003 0.00000 -0.00360
F5 0.00002 0.00000 -0.00316
F6 0.00005 0.00000 -0.00356
F7 0.00003 0.00000 -0.00309
F8 0.00003 0.00000 -0.00412
F9 0.00002 0.00000 -0.00315
F10 0.00001 0.00000 -0.00360
F11 0.00002 0.00000 -0.00316
F12 0.00002 0.00000 -0.00364
F13 0.00014 0.00000 -0.00510
F14 0.00016 0.00000 0.00237
F15 0.00011 0.00000 0.01698
F16 -0.00052 0.00000 0.26243
F17 0.00005 0.00000 -0.00467
F18 0.00002 0.00000 0.00208
F19 -0.00018 0.00000 -0.00191
F20 -0.00061 0.00000 -0.00238
F21 -0.00121 0.00000 -0.00105
F22 0.00043 0.00000 -0.00226
F23 -0.00162 0.00000 -0.00041
F24 0.00120 0.00000 -0.00250
F25 -0.00043 0.00000 -0.00222
F26 -0.00032 0.00000 -0.00323
F27 0.00028 0.00000 -0.00209
F28 -0.00111 0.00000 -0.00255
F29 -0.00081 0.00000 -0.00195
F30 -0.00002 0.00000 -0.00250
F31 0.00001 0.00000 -0.00335
F32 0.00013 0.00000 -0.00355
F33 0.00014 0.00000 -0.00385
F34 0.00012 0.00000 -0.00362
F35 0.00243 0.00000 -0.00212
F36 -0.00204 0.00000 -0.00478
Xe1 -0.00002 0.00000 0.00678
Xe2 -0.00007 0.00000 0.00678
Xe3 0.00010 0.00000 0.00006
Xe4 -0.00002 0.00000 0.00675
Xe5 -0.00003 0.00000 0.00680
Xe6 -0.00003 0.00000 0.00680
Xe7 0.00030 0.00000 -0.25755
Xe8 -0.00003 0.00000 -0.01968
Xe9 -0.00007 0.00000 0.00785
Xe10 -0.00005 0.00000 0.00666
Xe11 -0.00016 0.00000 0.00668
Xe12 0.00005 0.00000 0.00880
Hg1 -0.00004 0.00000 0.00345
Hg2 0.00093 0.00000 0.00363
Hg3 0.00098 0.00000 0.00550
Hg4 0.00041 0.00000 0.00449
Hg5 0.00142 0.00000 0.00443
Hg6 -0.00031 0.00000 0.00507

F19 moved by 0.01031 0.01089 0.00000; energy -176971.448627
F1 0.00001 0.00000 -0.00008
F2 0.00002 0.00000 -0.00057
F3 0.00003 0.00000 -0.00009
F4 0.00003 0.00000 -0.00052
F5 0.00002 0.00000 -0.00007
F6 0.00005 0.00000 -0.00048
F7 0.00003 0.00000 -0.00012
F8 0.00003 0.00000 -0.00055
F9 0.00002 0.00000 -0.00006
F10 0.00001 0.00000 -0.00055
F11 0.00002 0.00000 -0.00008
F12 0.00002 0.00000 -0.00055
F13 0.00012 0.00000 0.00000
F14 0.00016 0.00000 0.00003
F15 0.00013 0.00000 -0.00016
F16 0.00001 0.00000 -0.00036
F17 0.00005 0.00000 -0.00015
F18 0.00002 0.00000 -0.00056
F19 -0.04688 -0.03190 0.03041
F20 0.01896 0.01706 0.01105
F21 -0.00185 0.00171 -0.00336
F22 -0.01510 -0.00305 0.01062
F23 -0.00175 0.00000 0.00095
F24 0.00186 -0.00005 0.00013
F25 -0.00003 0.00000 -0.00019
F26 -0.00076 0.00000 -0.00129
F27 -0.00021 0.00005 -0.00009
F28 -0.00068 -0.00004 -0.00053
F29 -0.00145 0.00213 -0.00010
F30 -0.00042 -0.00349 -0.00341
F31 0.00001 0.00000 -0.00027
F32 0.00013 0.00000 -0.00047
F33 0.00015 0.00000 -0.00066
F34 0.00012 0.00000 -0.00062
F35 0.00192 0.00000 -0.00036
F36 -0.00178 0.00000 -0.00152
Xe1 -0.00002 0.00000 0.00061
Xe2 -0.00007 0.00000 0.00061
Xe3 0.00005 0.00000 -0.00129
Xe4 -0.00002 0.00000 0.00065
Xe5 -0.00003 0.00000 0.00063
Xe6 -0.00003 0.00000 0.00064
Xe7 -0.00018 0.00000 0.00073
Xe8 -0.00005 0.00000 0.00077
Xe9 -0.00007 0.00000 0.00065
Xe10 -0.00005 0.00000 0.00050
Xe11 -0.00017 0.00000 0.00054
Xe12 0.00006 0.00000 0.00254
Hg1 0.04641 0.00295 -0.04119
Hg2 0.00136 0.00011 -0.00080
Hg3 0.00051 0.00000 0.00144
Hg4 0.00063 -0.00022 0.00016
Hg5 -0.00153 0.01474 -0.00380
Hg6 0.00015 0.00000 0.00124

F19 moved by -0.01031 -0.01089 0.00000; energy -176971.448638
F1 0.00001 0.00000 0.00055
F2 0.00002 0.00000 0.00006
F3 0.00003 0.00000 0.00054
F4 0.00003 0.00000 0.00011
F5 0.00002 0.00000 0.00056
F6 0.00005 0.00000 0.00015
F7 0.00003 0.00000 0.00051
F8 0.00003 0.00000 0.00008
F9 0.00002 0.00000 0.00057
F10 0.00001 0.00000 0.00008
F11 0.00002 0.00000 0.00055
F12 0.00002 0.00000 0.00008
F13 0.00012 0.00000 0.00062
F14 0.00015 0.00000 0.00063
F15 0.00012 0.00000 0.00047
F16 0.00001 0.00000 0.00027
F17 0.00005 0.00000 0.00048
F18 0.00002 0.00000 0.00007
F19 0.04696 0.03140 -0.03060
F20 -0.01913 -0.01697 -0.01120
F21 0.00024 -0.00178 0.00555
F22 0.01494 0.00309 -0.01066
F23 -0.00175 0.00000 0.00141
F24 0.00187 0.00005 0.00022
F25 0.00005 0.00000 0.00023
F26 -0.00085 0.00000 -0.00089
F27 -0.00013 -0.00004 0.00038
F28 -0.00062 0.00004 -0.00011
F29 0.00055 -0.00208 0.00054
F30 -0.00048 0.00340 0.00294
F31 0.00001 0.00000 0.00036
F32 0.00013 0.00000 0.00016
F33 0.00016 0.00000 -0.00001
F34 0.00012 0.00000 -0.00001
F35 0.00181 0.00000 0.00000
F36 -0.00172 0.00000 -0.00085
Xe1 -0.00002 0.00000 -0.00065
Xe2 -0.00007 0.00000 -0.00065
Xe3 0.00007 0.00000 -0.00250
Xe4 -0.00002 0.00000 -0.00060
Xe5 -0.00003 0.00000 -0.00063
Xe6 -0.00003 0.00000 -0.00062
Xe7 -0.00017 0.00000 -0.00053
Xe8 -0.00005 0.00000 -0.00049
Xe9 -0.00007 0.00000 -0.00061
Xe10 -0.00005 0.00000 -0.00076
Xe11 -0.00017 0.00000 -0.00071
Xe12 0.00006 0.00000 0.00127
Hg1 -0.04689 -0.00257 0.04067
Hg2 -0.00095 -0.00012 -0.00088
Hg3 0.00042 0.00000 0.00060
Hg4 0.00122 0.00022 -0.00009
Hg5 0.00353 -0.01462 0.00292
Hg6 0.00025 0.00000 0.00045

F19 moved by 0.00000 0.00000 0.01500; energy -176971.448368
F1 0.00001 0.00000 0.00244
F2 0.00002 0.00000 0.00195
F3 0.00003 0.00000 0.00243
F4 0.00003 0.00000 0.00201
F5 0.00002 0.00000 0.00245
F6 0.00005 0.00000 0.00204
F7 0.00003 0.00000 0.00240
F8 0.00003 0.00000 0.00198
F9 0.00002 0.00000 0.00246
F10 0.00001 0.00000 0.00197
F11 0.00002 0.00000 0.00244
F12 0.00002 0.00000 0.00197
F13 0.00012 0.00000 0.00246
F14 0.00014 0.00000 0.00260
F15 0.00012 0.00000 0.00236
F16 0.00001 0.00000 0.00216
F17 0.00005 0.00000 0.00237
F18 0.00002 0.00000 0.00196
F19 0.04482 0.00000 -0.09102
F20 -0.01586 0.00000 -0.03606
F21 -0.00021 0.00000 0.00420
F22 0.01832 0.00000 0.00582
F23 -0.00192 0.00000 0.00347
F24 0.00226 0.00000 0.00144
F25 0.00027 0.00000 0.00147
F26 -0.00112 0.00000 0.00031
F27 -0.00009 0.00000 0.00155
F28 -0.00035 0.00000 0.00129
F29 0.00714 0.00000 0.00331
F30 -0.00488 0.00000 0.01146
F31 0.00001 0.00000 0.00225
F32 0.00013 0.00000 0.00206
F33 0.00017 0.00000 0.00195
F34 0.00012 0.00000 0.00183
F35 0.00150 0.00000 0.00108
F36 -0.00156 0.00000 0.00115
Xe1 -0.00002 0.00000 -0.00443
Xe2 -0.00007 0.00000 -0.00443
Xe3 0.00006 0.00000 -0.00638
Xe4 -0.00001 0.00000 -0.00439
Xe5 -0.00003 0.00000 -0.00441
Xe6 -0.00002 0.00000 -0.00441
Xe7 -0.00016 0.00000 -0.00430
Xe8 -0.00005 0.00000 -0.00428
Xe9 -0.00007 0.00000 -0.00439
Xe10 -0.00005 0.00000 -0.00454
Xe11 -0.00018 0.00000 -0.00448
Xe12 0.00006 0.00000 -0.00257
Hg1 -0.05575 0.00000 0.07283
Hg2 -0.00030 0.00000 -0.00302
Hg3 0.00012 0.00000 -0.00193
Hg4 0.00174 0.00000 -0.00278
Hg5 0.00467 0.00000 0.03184
Hg6 0.00054 0.00000 -0.00191

F19 moved by 0.00000 0.00000 -0.01500; energy -176971.448365
F1 0.00001 0.00000 -0.00197
F2 0.00002 0.00000 -0.00246
F3 0.00003 0.00000 -0.00198
F4 0.00003 0.00000 -0.00241
F5 0.00002 0.00000 -0.00197
F6 0.00005 0.00000 -0.00237
F7 0.00003 0.00000 -0.00201
F8 0.00003 0.00000 -0.00244
F9 0.00002 0.00000 -0.00195
F10 0.00001 0.00000 -0.00244
F11 0.00002 0.00000 -0.00197
F12 0.00002 0.00000 -0.00244
F13 0.00012 0.00000 -0.00183
F14 0.00017 0.00000 -0.00194
F15 0.00013 0.00000 -0.00206
F16 0.00002 0.00000 -0.00225
F17 0.00005 0.00000 -0.00204
F18 0.00002 0.00000 -0.00245
F19 -0.04403 0.00000 0.09033
F20 0.01561 0.00000 0.03589
F21 -0.00138 0.00000 -0.00197
F22 -0.01800 0.00000 -0.00542
F23 -0.00157 0.00000 -0.00110
F24 0.00147 0.00000 -0.00107
F25 -0.00026 0.00000 -0.00143
F26 -0.00049 0.00000 -0.00249
F27 -0.00026 0.00000 -0.00126
F28 -0.00096 0.00000 -0.00193
F29 -0.00808 0.00000 -0.00279
F30 0.00424 0.00000 -0.01258
F31 0.00001 0.00000 -0.00216
F32 0.00013 0.00000 -0.00236
F33 0.00014 0.00000 -0.00262
F34 0.00012 0.00000 -0.00247
F35 0.00223 0.00000 -0.00144
F36 -0.00194 0.00000 -0.00352
Xe1 -0.00002 0.00000 0.00439
Xe2 -0.00007 0.00000 0.00440
Xe3 0.00006 0.00000 0.00258
Xe4 -0.00002 0.00000 0.00443
Xe5 -0.00003 0.00000 0.00441
Xe6 -0.00003 0.00000 0.00442
Xe7 -0.00018 0.00000 0.00448
Xe8 -0.00005 0.00000 0.00455
Xe9 -0.00007 0.00000 0.00443
Xe10 -0.00005 0.00000 0.00428
Xe11 -0.00016 0.00000 0.00431
Xe12 0.00006 0.00000 0.00639
Hg1 0.05398 0.00000 -0.07305
Hg2 0.00070 0.00000 0.00135
Hg3 0.00082 0.00000 0.00397
Hg4 0.00007 0.00000 0.00283
Hg5 -0.00268 0.00000 -0.03242
Hg6 -0.00013 0.00000 0.00360

F20 moved by 0.01031 0.01089 0.00000; energy -176971.448636
F1 0.00001 0.00000 0.00054
F2 0.00002 0.00000 0.00005
F3 0.00003 0.00000 0.00053
F4 0.00003 0.00000 0.00011
F5 0.00002 0.00000 0.00055
F6 0.00005 0.00000 0.00014
F7 0.00003 0.00000 0.00050
F8 0.00003 0.00000 0.00007
F9 0.00002 0.00000 0.00056
F10 0.00001 0.00000 0.00007
F11 0.00002 0.00000 0.00054
F12 0.00002 0.00000 0.00007
F13 0.00012 0.00000 0.00061
F14 0.00015 0.00000 0.00065
F15 0.00012 0.00000 0.00046
F16 0.00001 0.00000 0.00026
F17 0.00005 0.00000 0.00047
F18 0.00002 0.00000 0.00006
F19 0.01849 0.01707 -0.01056
F20 -0.04480 -0.03269 -0.02910
F21 -0.00059 -0.00275 0.00403
F22 -0.00106 0.00226 0.00039
F23 -0.00177 -0.00001 0.00153
F24 0.00190 0.00005 0.00032
F25 0.00007 0.00000 0.00022
F26 -0.00085 0.00000 -0.00091
F27 0.00004 -0.00004 0.00036
F28 -0.00069 0.00004 -0.00038
F29 -0.01505 -0.00287 -0.01005
F30 -0.00111 0.00192 0.00432
F31 0.00001 0.00000 0.00035
F32 0.00013 0.00000 0.00015
F33 0.00016 0.00000 -0.00002
F34 0.00012 0.00000 -0.00002
F35 0.00181 0.00000 0.00000
F36 -0.00172 0.00000 -0.00086
Xe1 -0.00002 0.00000 -0.00063
Xe2 -0.00007 0.00000 -0.00063
Xe3 0.00006 0.00000 -0.00253
Xe4 -0.00002 0.00000 -0.00059
Xe5 -0.00003 0.00000 -0.00061
Xe6 -0.00003 0.00000 -0.00060
Xe7 -0.00017 0.00000 -0.00052
Xe8 -0.00005 0.00000 -0.00048
Xe9 -0.00007 0.00000 -0.00059
Xe10 -0.00005 0.00000 -0.00075
Xe11 -0.00017 0.00000 -0.00070
Xe12 0.00006 0.00000 0.00128
Hg1 -0.00199 0.01473 0.00272
Hg2 -0.00021 -0.00028 -0.00094
Hg3 0.00045 0.00000 0.00066
Hg4 0.00169 0.00009 -0.00014
Hg5 0.04447 0.00245 0.03855
Hg6 0.00025 0.00000 0.00047

F20 moved by -0.01031 -0.01089 0.00000; energy -176971.448637
F1 0.00001 0.00000 -0.00006
F2 0.00002 0.00000 -0.00056
F3 0.00003 0.00000 -0.00007
F4 0.00003 0.00000 -0.00050
F5 0.00002 0.00000 -0.00006
F6 0.00005 0.00000 -0.00046
F7 0.00003 0.00000 -0.00010
F8 0.00003 0.00000 -0.00053
F9 0.00002 0.00000 -0.00004
F10 0.00001 0.00000 -0.00054
F11 0.00002 0.00000 -0.00006
F12 0.00002 0.00000 -0.00054
F13 0.00012 0.00000 0.00002
F14 0.00016 0.00000 0.00002
F15 0.00013 0.00000 -0.00015
F16 0.00001 0.00000 -0.00035
F17 0.00005 0.00000 -0.00014
F18 0.00002 0.00000 -0.00054
F19 -0.01961 -0.01696 0.01108
F20 0.04576 0.03215 0.02956
F21 -0.00109 0.00267 -0.00193
F22 0.00100 -0.00222 -0.00032
F23 -0.00172 0.00001 0.00084
F24 0.00183 -0.00005 0.00005
F25 -0.00006 0.00000 -0.00018
F26 -0.00076 0.00000 -0.00127
F27 -0.00038 0.00004 -0.00006
F28 -0.00061 -0.00004 -0.00026
F29 0.01407 0.00291 0.01063
F30 0.00028 -0.00199 -0.00489
F31 0.00001 0.00000 -0.00026
F32 0.00013 0.00000 -0.00045
F33 0.00015 0.00000 -0.00064
F34 0.00012 0.00000 -0.00061
F35 0.00192 0.00000 -0.00035
F36 -0.00177 0.00000 -0.00150
Xe1 -0.00002 0.00000 0.00058
Xe2 -0.00007 0.00000 0.00058
Xe3 0.00006 0.00000 -0.00128
Xe4 -0.00002 0.00000 0.00062
Xe5 -0.00003 0.00000 0.00060
Xe6 -0.00003 0.00000 0.00061
Xe7 -0.00018 0.00000 0.00069
Xe8 -0.00005 0.00000 0.00074
Xe9 -0.00007 0.00000 0.00062
Xe10 -0.00005 0.00000 0.00047
Xe11 -0.00017 0.00000 0.00051
Xe12 0.00006 0.00000 0.00251
Hg1 0.00309 -0.01461 -0.00394
Hg2 0.00063 0.00027 -0.00075
Hg3 0.00049 0.00000 0.00138
Hg4 0.00014 -0.00009 0.00020
Hg5 -0.04401 -0.00208 -0.04010
Hg6 0.00016 0.00000 0.00121

F20 moved by 0.00000 0.00000 0.01500; energy -176971.448391
F1 0.00001 0.00000 0.00245
F2 0.00002 0.00000 0.00195
F3 0.00003 0.00000 0.00244
F4 0.00003 0.00000 0.00201
F5 0.00002 0.00000 0.00245
F6 0.00005 0.00000 0.00205
F7 0.00003 0.00000 0.00241
F8 0.00003 0.00000 0.00198
F9 0.00002 0.00000 0.00247
F10 0.00001 0.00000 0.00197
F11 0.00002 0.00000 0.00245
F12 0.00002 0.00000 0.00197
F13 0.00012 0.00000 0.00246
F14 0.00014 0.00000 0.00264
F15 0.00012 0.00000 0.00237
F16 0.00001 0.00000 0.00217
F17 0.00005 0.00000 0.00238
F18 0.00002 0.00000 0.00197
F19 0.01558 0.00000 -0.03571
F20 -0.04181 0.00000 -0.08710
F21 0.00356 0.00000 0.01184
F22 -0.00820 0.00000 0.00343
F23 -0.00198 0.00000 0.00365
F24 0.00209 0.00000 0.00122
F25 0.00029 0.00000 0.00148
F26 -0.00112 0.00000 0.00030
F27 -0.00047 0.00000 0.00158
F28 -0.00031 0.00000 0.00108
F29 -0.01723 0.00000 0.00597
F30 -0.00068 0.00000 0.00271
F31 0.00001 0.00000 0.00225
F32 0.00013 0.00000 0.00206
F33 0.00017 0.00000 0.00196
F34 0.00012 0.00000 0.00184
F35 0.00150 0.00000 0.00108
F36 -0.00155 0.00000 0.00115
Xe1 -0.00002 0.00000 -0.00444
Xe2 -0.00007 0.00000 -0.00444
Xe3 0.00006 0.00000 -0.00644
Xe4 -0.00001 0.00000 -0.00440
Xe5 -0.00003 0.00000 -0.00443
Xe6 -0.00002 0.00000 -0.00442
Xe7 -0.00016 0.00000 -0.00431
Xe8 -0.00005 0.00000 -0.00429
Xe9 -0.00007 0.00000 -0.00441
Xe10 -0.00005 0.00000 -0.00456
Xe11 -0.00018 0.00000 -0.00449
Xe12 0.00006 0.00000 -0.00259
Hg1 -0.00304 0.00000 0.03149
Hg2 -0.00076 0.00000 -0.00342
Hg3 0.00015 0.00000 -0.00191
Hg4 0.00128 0.00000 -0.00234
Hg5 0.05153 0.00000 0.06992
Hg6 0.00054 0.00000 -0.00191

F20 moved by 0.00000 0.00000 -0.01500; energy -176971.448388
F1 0.00001 0.00000 -0.00197
F2 0.00002 0.00000 -0.00247
F3 0.00003 0.00000 -0.00198
F4 0.00003 0.00000 -0.00241
F5 0.00002 0.00000 -0.00197
F6 0.00005 0.00000 -0.00237
F7 0.00003 0.00000 -0.00201
F8 0.00003 0.00000 -0.00244
F9 0.00002 0.00000 -0.00195
F10 0.00001 0.00000 -0.00245
F11 0.00002 0.00000 -0.00198
F12 0.00002 0.00000 -0.00245
F13 0.00012 0.00000 -0.00184
F14 0.00017 0.00000 -0.00198
F15 0.00013 0.00000 -0.00206
F16 0.00002 0.00000 -0.00225
F17 0.00005 0.00000 -0.00205
F18 0.00002 0.00000 -0.00245
F19 -0.01679 0.00000 0.03623
F20 0.04346 0.00000 0.08814
F21 -0.00499 0.00000 -0.00917
F22 0.00809 0.00000 -0.00342
F23 -0.00151 0.00000 -0.00129
F24 0.00164 0.00000 -0.00086
F25 -0.00028 0.00000 -0.00144
F26 -0.00049 0.00000 -0.00248
F27 0.00014 0.00000 -0.00129
F28 -0.00100 0.00000 -0.00172
F29 0.01670 0.00000 -0.00585
F30 -0.00013 0.00000 -0.00331
F31 0.00001 0.00000 -0.00217
F32 0.00013 0.00000 -0.00237
F33 0.00014 0.00000 -0.00262
F34 0.00012 0.00000 -0.00247
F35 0.00223 0.00000 -0.00144
F36 -0.00194 0.00000 -0.00352
Xe1 -0.00002 0.00000 0.00440
Xe2 -0.00007 0.00000 0.00440
Xe3 0.00006 0.00000 0.00264
Xe4 -0.00002 0.00000 0.00444
Xe5 -0.00003 0.00000 0.00442
Xe6 -0.00003 0.00000 0.00443
Xe7 -0.00018 0.00000 0.00449
Xe8 -0.00005 0.00000 0.00456
Xe9 -0.00007 0.00000 0.00444
Xe10 -0.00005 0.00000 0.00429
Xe11 -0.00016 0.00000 0.00431
Xe12 0.00006 0.00000 0.00639
Hg1 0.00414 0.00000 -0.03303
Hg2 0.00114 0.00000 0.00174
Hg3 0.00079 0.00000 0.00395
Hg4 0.00056 0.00000 0.00238
Hg5 -0.05227 0.00000 -0.07174
Hg6 -0.00013 0.00000 0.00360

F21 moved by 0.01031 0.01089 0.00000; energy -176971.448548
F1 0.00001 0.00000 0.00056
F2 0.00002 0.00000 0.00007
F3 0.00003 0.00000 0.00056
F4 0.00003 0.00000 0.00013
F5 0.00002 0.00000 0.00057
F6 0.00005 0.00000 0.00016
F7 0.00003 0.00000 0.00053
F8 0.00003 0.00000 0.00010
F9 0.00002 0.00000 0.00058
F10 0.00001 0.00000 0.00009
F11 0.00002 0.00000 0.00056
F12 0.00002 0.00000 0.00009
F13 0.00012 0.00001 0.00052
F14 0.00017 -0.00008 0.00119
F15 0.00013 0.00000 0.00049
F16 0.00001 0.00000 0.00023
F17 0.00005 0.00000 0.00049
F18 0.00002 0.00000 0.00009
F19 -0.00167 0.00173 0.00067
F20 0.00012 -0.00267 0.00283
F21 -0.06271 -0.03166 -0.04309
F22 0.01871 0.01588 -0.01146
F23 -0.00360 0.00113 0.00589
F24 -0.00721 -0.00369 -0.01619
F25 0.00005 0.00000 0.00024
F26 -0.00085 0.00000 -0.00088
F27 -0.00021 0.00000 0.00036
F28 -0.00061 0.00000 -0.00010
F29 -0.00048 0.00004 0.00051
F30 -0.00044 -0.00003 -0.00005
F31 0.00001 0.00000 0.00037
F32 0.00013 0.00000 0.00018
F33 0.00016 0.00000 0.00001
F34 0.00012 0.00000 0.00000
F35 0.00181 0.00000 0.00001
F36 -0.00172 0.00000 -0.00084
Xe1 -0.00002 0.00000 -0.00068
Xe2 -0.00007 0.00000 -0.00067
Xe3 0.00007 0.00021 -0.00390
Xe4 -0.00002 0.00000 -0.00063
Xe5 -0.00003 0.00000 -0.00066
Xe6 -0.00003 0.00000 -0.00065
Xe7 -0.00017 0.00000 -0.00046
Xe8 -0.00005 0.00000 -0.00053
Xe9 -0.00007 0.00000 -0.00063
Xe10 -0.00005 0.00000 -0.00079
Xe11 -0.00017 0.00000 -0.00074
Xe12 0.00006 0.00000 0.00124
Hg1 -0.00254 0.01265 0.00138
Hg2 0.05841 0.00669 0.06185
Hg3 0.00042 0.00000 0.00059
Hg4 0.00097 0.00000 -0.00040
Hg5 0.00063 -0.00019 -0.00021
Hg6 0.00025 0.00000 0.00044

F21 moved by -0.01031 -0.01089 0.00000; energy -176971.448569
F1 0.00001 0.00000 -0.00009
F2 0.00002 0.00000 -0.00059
F3 0.00003 0.00000 -0.00010
F4 0.00003 0.00000 -0.00053
F5 0.00002 0.00000 -0.00009
F6 0.00005 0.00000 -0.00049
F7 0.00003 0.00000 -0.00013
F8 0.00003 0.00000 -0.00056
F9 0.00002 0.00000 -0.00007
F10 0.00001 0.00000 -0.00057
F11 0.00002 0.00000 -0.00009
F12 0.00002 0.00000 -0.00057
F13 0.00013 0.00000 0.00011
F14 0.00014 0.00009 -0.00053
F15 0.00012 0.00000 -0.00019
F16 0.00001 0.00000 -0.00032
F17 0.00005 0.00000 -0.00016
F18 0.00002 0.00000 -0.00057
F19 0.00043 -0.00177 -0.00013
F20 -0.00039 0.00275 -0.00305
F21 0.05928 0.03218 0.04380
F22 -0.01883 -0.01591 0.01151
F23 0.00012 -0.00110 -0.00355
F24 0.01096 0.00355 0.01669
F25 -0.00003 0.00000 -0.00020
F26 -0.00076 0.00000 -0.00130
F27 -0.00013 0.00000 -0.00007
F28 -0.00070 0.00000 -0.00054
F29 -0.00036 -0.00004 0.00004
F30 -0.00038 0.00003 -0.00051
F31 0.00001 0.00000 -0.00029
F32 0.00013 0.00000 -0.00048
F33 0.00015 0.00000 -0.00067
F34 0.00012 0.00000 -0.00064
F35 0.00192 0.00000 -0.00037
F36 -0.00178 0.00000 -0.00153
Xe1 -0.00002 0.00000 0.00064
Xe2 -0.00007 0.00000 0.00064
Xe3 0.00005 -0.00021 0.00013
Xe4 -0.00002 0.00000 0.00068
Xe5 -0.00003 0.00000 0.00065
Xe6 -0.00003 0.00000 0.00066
Xe7 -0.00018 0.00000 0.00065
Xe8 -0.00005 0.00000 0.00080
Xe9 -0.00007 0.00000 0.00068
Xe10 -0.00005 0.00000 0.00052
Xe11 -0.00017 0.00000 0.00057
Xe12 0.00006 0.00000 0.00257
Hg1 0.00333 -0.01271 -0.00413
Hg2 -0.05605 -0.00705 -0.06157
Hg3 0.00052 0.00000 0.00146
Hg4 0.00087 0.00000 0.00047
Hg5 0.00119 0.00020 0.00014
Hg6 0.00015 0.00000 0.00125

F21 moved by 0.00000 0.00000 0.01500; energy -176971.448325
F1 0.00001 0.00000 0.00236
F2 0.00002 0.00000 0.00186
F3 0.00003 0.00000 0.00235
F4 0.00003 0.00000 0.00192
F5 0.00002 0.00000 0.00236
F6 0.00005 0.00000 0.00195
F7 0.00003 0.00000 0.00232
F8 0.00003 0.00000 0.00189
F9 0.00002 0.00000 0.00238
F10 0.00001 0.00000 0.00188
F11 0.00002 0.00000 0.00236
F12 0.00002 0.00000 0.00188
F13 0.00012 0.00000 0.00239
F14 0.00015 0.00000 0.00230
F15 0.00013 0.00000 0.00228
F16 0.00001 0.00000 0.00208
F17 0.00005 0.00000 0.00228
F18 0.00002 0.00000 0.00188
F19 -0.00708 0.00000 0.00338
F20 0.00408 0.00000 0.01012
F21 -0.06564 0.00000 -0.09759
F22 0.01452 0.00000 -0.03351
F23 -0.00330 0.00000 0.00655
F24 -0.00156 0.00000 -0.00898
F25 0.00028 0.00000 0.00142
F26 -0.00110 0.00000 0.00024
F27 -0.00043 0.00000 0.00153
F28 -0.00036 0.00000 0.00108
F29 -0.00054 0.00000 0.00162
F30 -0.00067 0.00000 0.00127
F31 0.00001 0.00000 0.00216
F32 0.00013 0.00000 0.00197
F33 0.00017 0.00000 0.00186
F34 0.00012 0.00000 0.00175
F35 0.00152 0.00000 0.00103
F36 -0.00156 0.00000 0.00106
Xe1 -0.00002 0.00000 -0.00426
Xe2 -0.00007 0.00000 -0.00426
Xe3 0.00007 0.00000 -0.00691
Xe4 -0.00001 0.00000 -0.00422
Xe5 -0.00003 0.00000 -0.00424
Xe6 -0.00002 0.00000 -0.00423
Xe7 -0.00016 0.00000 -0.00414
Xe8 -0.00005 0.00000 -0.00411
Xe9 -0.00007 0.00000 -0.00422
Xe10 -0.00005 0.00000 -0.00437
Xe11 -0.00018 0.00000 -0.00431
Xe12 0.00006 0.00000 -0.00240
Hg1 -0.00376 0.00000 0.02775
Hg2 0.06283 0.00000 0.09740
Hg3 0.00015 0.00000 -0.00178
Hg4 0.00125 0.00000 -0.00279
Hg5 0.00018 0.00000 -0.00281
Hg6 0.00052 0.00000 -0.00179

F21 moved by 0.00000 0.00000 -0.01500; energy -176971.448300
F1 0.00001 0.00000 -0.00189
F2 0.00002 0.00000 -0.00238
F3 0.00003 0.00000 -0.00190
F4 0.00003 0.00000 -0.00232
F5 0.00002 0.00000 -0.00188
F6 0.00005 0.00000 -0.00229
F7 0.00003 0.00000 -0.00192
F8 0.00003 0.00000 -0.00235
F9 0.00002 0.00000 -0.00187
F10 0.00001 0.00000 -0.00236
F11 0.00002 0.00000 -0.00189
F12 0.00002 0.00000 -0.00236
F13 0.00012 0.00000 -0.00176
F14 0.00016 0.00000 -0.00165
F15 0.00013 0.00000 -0.00197
F16 0.00002 0.00000 -0.00217
F17 0.00005 0.00000 -0.00196
F18 0.00002 0.00000 -0.00236
F19 0.00589 0.00000 -0.00279
F20 -0.00460 0.00000 -0.01089
F21 0.06068 0.00000 0.09821
F22 -0.01467 0.00000 0.03372
F23 -0.00020 0.00000 -0.00417
F24 0.00548 0.00000 0.00947
F25 -0.00026 0.00000 -0.00138
F26 -0.00050 0.00000 -0.00243
F27 0.00009 0.00000 -0.00125
F28 -0.00094 0.00000 -0.00172
F29 -0.00029 0.00000 -0.00107
F30 -0.00016 0.00000 -0.00183
F31 0.00001 0.00000 -0.00208
F32 0.00013 0.00000 -0.00228
F33 0.00014 0.00000 -0.00253
F34 0.00012 0.00000 -0.00239
F35 0.00222 0.00000 -0.00139
F36 -0.00193 0.00000 -0.00343
Xe1 -0.00002 0.00000 0.00423
Xe2 -0.00007 0.00000 0.00423
Xe3 0.00004 0.00000 0.00314
Xe4 -0.00002 0.00000 0.00427
Xe5 -0.00003 0.00000 0.00424
Xe6 -0.00003 0.00000 0.00425
Xe7 -0.00019 0.00000 0.00432
Xe8 -0.00005 0.00000 0.00438
Xe9 -0.00007 0.00000 0.00427
Xe10 -0.00005 0.00000 0.00412
Xe11 -0.00017 0.00000 0.00415
Xe12 0.00006 0.00000 0.00622
Hg1 0.00457 0.00000 -0.03034
Hg2 -0.05892 0.00000 -0.09687
Hg3 0.00079 0.00000 0.00383
Hg4 0.00058 0.00000 0.00286
Hg5 0.00167 0.00000 0.00273
Hg6 -0.00012 0.00000 0.00349

F22 moved by 0.01031 0.01089 0.00000; energy -176971.448615
F1 0.00001 0.00000 -0.00006
F2 0.00002 0.00000 -0.00055
F3 0.00003 0.00000 -0.00007
F4 0.00003 0.00000 -0.00049
F5 0.00002 0.00000 -0.00005
F6 0.00005 0.00000 -0.00046
F7 0.00003 0.00000 -0.00010
F8 0.00003 0.00000 -0.00053
F9 0.00002 0.00000 -0.00004
F10 0.00001 0.00000 -0.00053
F11 0.00002 0.00000 -0.00006
F12 0.00002 0.00000 -0.00053
F13 0.00012 0.00000 0.00006
F14 0.00012 0.00003 -0.00013
F15 0.00013 0.00000 -0.00015
F16 0.00001 0.00000 -0.00033
F17 0.00005 0.00000 -0.00013
F18 0.00002 0.00000 -0.00054
F19 -0.01560 -0.00310 0.01280
F20 -0.00120 0.00228 -0.00575
F21 0.01786 0.01580 0.01110
F22 -0.05093 -0.03114 0.03130
F23 -0.00104 -0.00005 -0.00106
F24 0.00143 0.00296 -0.00056
F25 -0.00003 0.00000 -0.00017
F26 -0.00076 0.00000 -0.00128
F27 -0.00010 0.00000 -0.00005
F28 -0.00069 0.00000 -0.00050
F29 -0.00008 -0.00004 0.00008
F30 -0.00048 0.00005 -0.00019
F31 0.00001 0.00000 -0.00025
F32 0.00013 0.00000 -0.00045
F33 0.00015 0.00000 -0.00064
F34 0.00012 0.00000 -0.00060
F35 0.00191 0.00000 -0.00035
F36 -0.00177 0.00000 -0.00150
Xe1 -0.00002 0.00000 0.00057
Xe2 -0.00007 0.00000 0.00057
Xe3 0.00022 -0.00007 -0.00116
Xe4 -0.00002 0.00000 0.00061
Xe5 -0.00003 0.00000 0.00059
Xe6 -0.00003 0.00000 0.00060
Xe7 -0.00018 0.00000 0.00066
Xe8 -0.00005 0.00000 0.00073
Xe9 -0.00007 0.00000 0.00061
Xe10 -0.00005 0.00000 0.00046
Xe11 -0.00017 0.00000 0.00050
Xe12 0.00006 0.00000 0.00250
Hg1 0.05084 0.00216 -0.04463
Hg2 -0.00361 0.01104 -0.00309
Hg3 0.00051 0.00000 0.00140
Hg4 0.00090 0.00000 0.00038
Hg5 0.00189 0.00009 0.00024
Hg6 0.00016 0.00000 0.00121

F22 moved by -0.01031 -0.01089 0.00000; energy -176971.448618
F1 0.00001 0.00000 0.00054
F2 0.00002 0.00000 0.00004
F3 0.00003 0.00000 0.00053
F4 0.00003 0.00000 0.00010
F5 0.00002 0.00000 0.00054
F6 0.00005 0.00000 0.00013
F7 0.00003 0.00000 0.00050
F8 0.00003 0.00000 0.00007
F9 0.00002 0.00000 0.00056
F10 0.00001 0.00000 0.00006
F11 0.00002 0.00000 0.00054
F12 0.00002 0.00000 0.00006
F13 0.00012 0.00000 0.00058
F14 0.00019 -0.00002 0.00079
F15 0.00013 0.00000 0.00046
F16 0.00001 0.00000 0.00024
F17 0.00005 0.00000 0.00046
F18 0.00002 0.00000 0.00006
F19 0.01445 0.00305 -0.01215
F20 0.00086 -0.00220 0.00545
F21 -0.01967 -0.01599 -0.00896
F22 0.04949 0.03176 -0.03045
F23 -0.00244 0.00009 0.00341
F24 0.00231 -0.00302 0.00100
F25 0.00005 0.00000 0.00022
F26 -0.00085 0.00000 -0.00091
F27 -0.00024 0.00000 0.00034
F28 -0.00061 0.00000 -0.00014
F29 -0.00075 0.00004 0.00048
F30 -0.00035 -0.00005 -0.00036
F31 0.00001 0.00000 0.00034
F32 0.00013 0.00000 0.00015
F33 0.00016 0.00000 -0.00002
F34 0.00012 0.00000 -0.00003
F35 0.00182 0.00000 -0.00001
F36 -0.00172 0.00000 -0.00087
Xe1 -0.00002 0.00000 -0.00062
Xe2 -0.00007 0.00000 -0.00062
Xe3 -0.00010 0.00008 -0.00262
Xe4 -0.00002 0.00000 -0.00058
Xe5 -0.00003 0.00000 -0.00060
Xe6 -0.00003 0.00000 -0.00059
Xe7 -0.00017 0.00000 -0.00048
Xe8 -0.00005 0.00000 -0.00047
Xe9 -0.00007 0.00000 -0.00058
Xe10 -0.00005 0.00000 -0.00073
Xe11 -0.00017 0.00000 -0.00068
Xe12 0.00006 0.00000 0.00130
Hg1 -0.04834 -0.00257 0.04092
Hg2 0.00392 -0.01106 0.00214
Hg3 0.00043 0.00000 0.00064
Hg4 0.00093 0.00000 -0.00032
Hg5 -0.00006 -0.00009 -0.00031
Hg6 0.00025 0.00000 0.00048

F22 moved by 0.00000 0.00000 0.01500; energy -176971.448391
F1 0.00001 0.00000 0.00245
F2 0.00002 0.00000 0.00196
F3 0.00003 0.00000 0.00245
F4 0.00003 0.00000 0.00202
F5 0.00002 0.00000 0.00246
F6 0.00005 0.00000 0.00205
F7 0.00003 0.00000 0.00242
F8 0.00003 0.00000 0.00199
F9 0.00002 0.00000 0.00248
F10 0.00001 0.00000 0.00198
F11 0.00002 0.00000 0.00245
F12 0.00002 0.00000 0.00198
F13 0.00011 0.00000 0.00247
F14 0.00025 0.00000 0.00262
F15 0.00012 0.00000 0.00237
F16 0.00001 0.00000 0.00218
F17 0.00005 0.00000 0.00238
F18 0.00002 0.00000 0.00198
F19 0.01473 0.00000 0.00570
F20 0.00034 0.00000 0.00327
F21 -0.01757 0.00000 -0.03262
F22 0.04390 0.00000 -0.08715
F23 -0.00402 0.00000 0.00733
F24 0.00649 0.00000 0.00746
F25 0.00029 0.00000 0.00148
F26 -0.00112 0.00000 0.00031
F27 -0.00046 0.00000 0.00160
F28 -0.00035 0.00000 0.00113
F29 -0.00017 0.00000 0.00170
F30 -0.00072 0.00000 0.00114
F31 0.00001 0.00000 0.00226
F32 0.00013 0.00000 0.00207
F33 0.00017 0.00000 0.00196
F34 0.00012 0.00000 0.00184
F35 0.00150 0.00000 0.00109
F36 -0.00155 0.00000 0.00116
Xe1 -0.00002 0.00000 -0.00446
Xe2 -0.00007 0.00000 -0.00445
Xe3 -0.00044 0.00000 -0.00627
Xe4 -0.00001 0.00000 -0.00442
Xe5 -0.00003 0.00000 -0.00444
Xe6 -0.00002 0.00000 -0.00443
Xe7 -0.00016 0.00000 -0.00433
Xe8 -0.00005 0.00000 -0.00431
Xe9 -0.00007 0.00000 -0.00442
Xe10 -0.00005 0.00000 -0.00457
Xe11 -0.00018 0.00000 -0.00450
Xe12 0.00006 0.00000 -0.00260
Hg1 -0.05216 0.00000 0.07224
Hg2 0.00816 0.00000 0.02772
Hg3 0.00014 0.00000 -0.00190
Hg4 0.00124 0.00000 -0.00291
Hg5 0.00052 0.00000 -0.00247
Hg6 0.00054 0.00000 -0.00191

F22 moved by 0.00000 0.00000 -0.01500; energy -176971.448384
F1 0.00001 0.00000 -0.00198
F2 0.00002 0.00000 -0.00248
F3 0.00003 0.00000 -0.00199
F4 0.00003 0.00000 -0.00242
F5 0.00002 0.00000 -0.00198
F6 0.00005 0.00000 -0.00238
F7 0.00003 0.00000 -0.00202
F8 0.00003 0.00000 -0.00245
F9 0.00002 0.00000 -0.00196
F10 0.00001 0.00000 -0.00246
F11 0.00002 0.00000 -0.00198
F12 0.00002 0.00000 -0.00246
F13 0.00013 0.00000 -0.00184
F14 0.00006 0.00000 -0.00195
F15 0.00013 0.00000 -0.00207
F16 0.00001 0.00000 -0.00227
F17 0.00005 0.00000 -0.00206
F18 0.00002 0.00000 -0.00246
F19 -0.01625 0.00000 -0.00553
F20 -0.00070 0.00000 -0.00359
F21 0.01584 0.00000 0.03463
F22 -0.04602 0.00000 0.08860
F23 0.00041 0.00000 -0.00475
F24 -0.00264 0.00000 -0.00696
F25 -0.00028 0.00000 -0.00144
F26 -0.00049 0.00000 -0.00249
F27 0.00012 0.00000 -0.00131
F28 -0.00095 0.00000 -0.00177
F29 -0.00066 0.00000 -0.00115
F30 -0.00010 0.00000 -0.00170
F31 0.00001 0.00000 -0.00217
F32 0.00013 0.00000 -0.00237
F33 0.00014 0.00000 -0.00263
F34 0.00012 0.00000 -0.00248
F35 0.00223 0.00000 -0.00144
F36 -0.00194 0.00000 -0.00353
Xe1 -0.00002 0.00000 0.00442
Xe2 -0.00007 0.00000 0.00442
Xe3 0.00055 0.00000 0.00248
Xe4 -0.00002 0.00000 0.00446
Xe5 -0.00003 0.00000 0.00444
Xe6 -0.00003 0.00000 0.00444
Xe7 -0.00019 0.00000 0.00452
Xe8 -0.00005 0.00000 0.00457
Xe9 -0.00007 0.00000 0.00446
Xe10 -0.00005 0.00000 0.00430
Xe11 -0.00016 0.00000 0.00433
Xe12 0.00006 0.00000 0.00641
Hg1 0.05573 0.00000 -0.07591
Hg2 -0.00791 0.00000 -0.02895
Hg3 0.00080 0.00000 0.00395
Hg4 0.00059 0.00000 0.00297
Hg5 0.00131 0.00000 0.00238
Hg6 -0.00014 0.00000 0.00361

F23 moved by 0.01031 0.01089 0.00000; energy -176971.448700
F1 0.00001 0.00000 0.00003
F2 0.00002 0.00000 -0.00047
F3 0.00003 0.00000 0.00002
F4 0.00003 0.00000 -0.00041
F5 0.00002 0.00000 0.00003
F6 0.00005 0.00000 -0.00038
F7 0.00003 0.00000 -0.00001
F8 0.00003 0.00000 -0.00044
F9 0.00002 0.00000 0.00005
F10 0.00001 0.00000 -0.00045
F11 0.00002 0.00000 0.00002
F12 0.00002 0.00000 -0.00045
F13 0.00095 0.00105 0.00040
F14 -0.00974 -0.01072 -0.00051
F15 0.00012 0.00000 -0.00009
F16 -0.00001 -0.00002 -0.00013
F17 0.00005 0.00000 -0.00004
F18 0.00003 0.00000 -0.00046
F19 -0.00065 0.00001 0.00019
F20 -0.00020 -0.00001 -0.00031
F21 -0.00270 0.00112 -0.00003
F22 0.00071 -0.00009 -0.00154
F23 -0.02313 -0.04019 0.00976
F24 0.01311 0.01174 0.00338
F25 -0.00002 0.00000 -0.00012
F26 -0.00077 0.00000 -0.00122
F27 -0.00014 0.00000 0.00001
F28 -0.00068 0.00000 -0.00046
F29 -0.00044 0.00000 0.00014
F30 -0.00039 0.00000 -0.00042
F31 0.00001 0.00000 -0.00017
F32 0.00013 0.00000 -0.00036
F33 0.00015 0.00000 -0.00055
F34 0.00012 0.00000 -0.00052
F35 0.00190 0.00000 -0.00030
F36 -0.00177 0.00000 -0.00141
Xe1 -0.00002 0.00000 0.00040
Xe2 -0.00007 0.00000 0.00041
Xe3 0.01928 0.02156 -0.00146
Xe4 -0.00002 0.00000 0.00045
Xe5 -0.00003 0.00000 0.00042
Xe6 -0.00003 0.00000 0.00043
Xe7 -0.00024 -0.00009 0.00024
Xe8 -0.00005 -0.00001 0.00058
Xe9 -0.00007 0.00000 0.00044
Xe10 -0.00005 0.00000 0.00029
Xe11 -0.00017 0.00000 0.00033
Xe12 0.00006 0.00000 0.00233
Hg1 0.00035 -0.00011 -0.00102
Hg2 0.00160 0.01574 -0.00956
Hg3 0.00050 0.00000 0.00130
Hg4 0.00088 0.00000 0.00031
Hg5 0.00095 0.00000 0.00025
Hg6 0.00017 0.00000 0.00111

F23 moved by -0.01031 -0.01089 0.00000; energy -176971.448738
F1 0.00001 0.00000 0.00043
F2 0.00002 0.00000 -0.00006
F3 0.00003 0.00000 0.00042
F4 0.00003 0.00000 -0.00001
F5 0.00002 0.00000 0.00044
F6 0.00005 0.00000 0.00003
F7 0.00003 0.00000 0.00039
F8 0.00003 0.00000 -0.00004
F9 0.00002 0.00000 0.00045
F10 0.00001 0.00000 -0.00004
F11 0.00002 0.00000 0.00043
F12 0.00002 0.00000 -0.00004
F13 -0.00072 -0.00105 0.00024
F14 0.01007 0.01073 0.00134
F15 0.00013 0.00000 0.00037
F16 0.00003 0.00002 0.00004
F17 0.00005 0.00000 0.00036
F18 0.00002 0.00000 -0.00004
F19 -0.00065 0.00000 0.00043
F20 -0.00014 0.00001 0.00001
F21 0.00101 -0.00111 0.00211
F22 -0.00070 0.00005 0.00150
F23 0.01948 0.03975 -0.00590
F24 -0.00947 -0.01202 -0.00275
F25 0.00003 0.00000 0.00015
F26 -0.00083 0.00000 -0.00097
F27 -0.00020 0.00000 0.00027
F28 -0.00062 0.00000 -0.00019
F29 -0.00039 0.00000 0.00041
F30 -0.00044 0.00000 -0.00015
F31 0.00001 0.00000 0.00024
F32 0.00013 0.00000 0.00004
F33 0.00016 0.00000 -0.00013
F34 0.00012 0.00000 -0.00013
F35 0.00183 0.00000 -0.00007
F36 -0.00173 0.00000 -0.00098
Xe1 -0.00002 0.00000 -0.00041
Xe2 -0.00007 0.00000 -0.00041
Xe3 -0.01916 -0.02159 -0.00360
Xe4 -0.00002 0.00000 -0.00037
Xe5 -0.00003 0.00000 -0.00039
Xe6 -0.00003 0.00000 -0.00038
Xe7 -0.00011 0.00009 -0.00006
Xe8 -0.00005 0.00001 -0.00027
Xe9 -0.00007 0.00000 -0.00037
Xe10 -0.00005 0.00000 -0.00052
Xe11 -0.00017 0.00000 -0.00047
Xe12 0.00006 0.00000 0.00151
Hg1 0.00059 0.00011 -0.00100
Hg2 -0.00088 -0.01499 0.00728
Hg3 0.00044 0.00000 0.00077
Hg4 0.00095 0.00000 -0.00022
Hg5 0.00089 0.00000 -0.00029
Hg6 0.00023 0.00000 0.00060

F23 moved by 0.00000 0.00000 0.01500; energy -176971.447302
F1 0.00001 0.00000 0.00384
F2 0.00002 0.00000 0.00335
F3 0.00003 0.00000 0.00383
F4 0.00003 0.00000 0.00341
F5 0.00002 0.00000 0.00384
F6 0.00005 0.00000 0.00344
F7 0.00003 0.00000 0.00381
F8 0.00003 0.00000 0.00336
F9 0.00002 0.00000 0.00386
F10 0.00001 0.00000 0.00337
F11 0.00002 0.00000 0.00384
F12 0.00002 0.00000 0.00337
F13 0.00024 0.00000 -0.00149
F14 -0.00194 0.00000 0.00699
F15 0.00012 0.00000 0.00426
F16 -0.00001 0.00000 0.00155
F17 0.00005 0.00000 0.00373
F18 0.00002 0.00000 0.00352
F19 -0.00099 0.00000 0.00263
F20 0.00033 0.00000 0.00235
F21 0.00603 0.00000 0.00643
F22 -0.00317 0.00000 0.00592
F23 0.00992 0.00000 -0.23651
F24 -0.00906 0.00000 -0.02802
F25 0.00047 0.00000 0.00239
F26 -0.00131 0.00000 0.00118
F27 -0.00064 0.00000 0.00251
F28 -0.00016 0.00000 0.00204
F29 -0.00001 0.00000 0.00264
F30 -0.00084 0.00000 0.00208
F31 0.00002 0.00000 0.00364
F32 0.00012 0.00000 0.00346
F33 0.00017 0.00000 0.00340
F34 0.00013 0.00000 0.00319
F35 0.00127 0.00000 0.00188
F36 -0.00143 0.00000 0.00263
Xe1 -0.00001 0.00000 -0.00723
Xe2 -0.00006 0.00000 -0.00723
Xe3 -0.00290 0.00000 0.23098
Xe4 -0.00001 0.00000 -0.00719
Xe5 -0.00003 0.00000 -0.00721
Xe6 -0.00002 0.00000 -0.00720
Xe7 -0.00016 0.00000 -0.00226
Xe8 -0.00005 0.00000 -0.00742
Xe9 -0.00007 0.00000 -0.00716
Xe10 -0.00005 0.00000 -0.00734
Xe11 -0.00019 0.00000 -0.00726
Xe12 0.00007 0.00000 -0.00541
Hg1 0.00112 0.00000 -0.00648
Hg2 0.00024 0.00000 0.01955
Hg3 -0.00007 0.00000 -0.00372
Hg4 0.00145 0.00000 -0.00470
Hg5 0.00037 0.00000 -0.00480
Hg6 0.00075 0.00000 -0.00364

F23 moved by 0.00000 0.00000 -0.01500; energy -176971.447347
F1 0.00001 0.00000 -0.00329
F2 0.00002 0.00000 -0.00378
F3 0.00003 0.00000 -0.00330
F4 0.00003 0.00000 -0.00372
F5 0.00002 0.00000 -0.00328
F6 0.00005 0.00000 -0.00369
F7 0.00003 0.00000 -0.00333
F8 0.00003 0.00000 -0.00374
F9 0.00002 0.00000 -0.00327
F10 0.00001 0.00000 -0.00376
F11 0.00002 0.00000 -0.00329
F12 0.00002 0.00000 -0.00376
F13 0.00000 0.00000 0.00205
F14 0.00224 0.00000 -0.00558
F15 0.00013 0.00000 -0.00387
F16 0.00003 0.00000 -0.00159
F17 0.00005 0.00000 -0.00332
F18 0.00003 0.00000 -0.00392
F19 -0.00032 0.00000 -0.00194
F20 -0.00066 0.00000 -0.00259
F21 -0.00770 0.00000 -0.00430
F22 0.00333 0.00000 -0.00616
F23 -0.01300 0.00000 0.22285
F24 0.01289 0.00000 0.02819
F25 -0.00044 0.00000 -0.00230
F26 -0.00030 0.00000 -0.00331
F27 0.00029 0.00000 -0.00217
F28 -0.00113 0.00000 -0.00263
F29 -0.00081 0.00000 -0.00203
F30 0.00000 0.00000 -0.00259
F31 0.00001 0.00000 -0.00348
F32 0.00013 0.00000 -0.00368
F33 0.00014 0.00000 -0.00398
F34 0.00012 0.00000 -0.00375
F35 0.00245 0.00000 -0.00219
F36 -0.00206 0.00000 -0.00491
Xe1 -0.00002 0.00000 0.00703
Xe2 -0.00007 0.00000 0.00703
Xe3 0.00229 0.00000 -0.21881
Xe4 -0.00002 0.00000 0.00707
Xe5 -0.00003 0.00000 0.00704
Xe6 -0.00003 0.00000 0.00705
Xe7 -0.00019 0.00000 0.00239
Xe8 -0.00005 0.00000 0.00752
Xe9 -0.00007 0.00000 0.00704
Xe10 -0.00005 0.00000 0.00691
Xe11 -0.00016 0.00000 0.00693
Xe12 0.00005 0.00000 0.00906
Hg1 -0.00018 0.00000 0.00436
Hg2 0.00032 0.00000 -0.02141
Hg3 0.00100 0.00000 0.00566
Hg4 0.00039 0.00000 0.00466
Hg5 0.00145 0.00000 0.00463
Hg6 -0.00033 0.00000 0.00523

F24 moved by 0.01031 0.01089 0.00000; energy -176971.448660
F1 0.00001 0.00000 0.00062
F2 0.00002 0.00000 0.00013
F3 0.00003 0.00000 0.00061
F4 0.00003 0.00000 0.00018
F5 0.00002 0.00000 0.00063
F6 0.00005 0.00000 0.00022
F7 0.00003 0.00000 0.00058
F8 0.00003 0.00000 0.00015
F9 0.00002 0.00000 0.00064
F10 0.00001 0.00000 0.00015
F11 0.00002 0.00000 0.00062
F12 0.00002 0.00000 0.00015
F13 0.00022 0.00010 0.00089
F14 0.00120 0.00119 -0.00030
F15 0.00013 0.00000 0.00052
F16 0.00001 0.00000 0.00041
F17 0.00005 0.00000 0.00055
F18 0.00002 0.00000 0.00014
F19 -0.00065 -0.00005 0.00059
F20 -0.00014 0.00005 0.00001
F21 -0.01003 -0.00357 -0.00147
F22 -0.00045 0.00295 0.00315
F23 0.00967 0.01206 -0.00644
F24 -0.05969 -0.01627 -0.06738
F25 0.00006 0.00000 0.00027
F26 -0.00086 0.00000 -0.00085
F27 -0.00022 0.00000 0.00040
F28 -0.00060 0.00000 -0.00007
F29 -0.00036 0.00000 0.00053
F30 -0.00046 0.00000 -0.00003
F31 0.00001 0.00000 0.00043
F32 0.00013 0.00000 0.00023
F33 0.00016 0.00000 0.00007
F34 0.00012 0.00000 0.00006
F35 0.00180 0.00000 0.00004
F36 -0.00171 0.00000 -0.00078
Xe1 -0.00002 0.00000 -0.00079
Xe2 -0.00007 0.00000 -0.00079
Xe3 -0.00038 0.00009 0.00184
Xe4 -0.00002 0.00000 -0.00075
Xe5 -0.00003 0.00000 -0.00077
Xe6 -0.00003 0.00000 -0.00076
Xe7 -0.00015 0.00002 -0.00086
Xe8 -0.00005 0.00000 -0.00062
Xe9 -0.00007 0.00000 -0.00075
Xe10 -0.00005 0.00000 -0.00090
Xe11 -0.00017 0.00000 -0.00085
Xe12 0.00006 0.00000 0.00112
Hg1 0.00086 0.00016 -0.00096
Hg2 0.05889 0.00329 0.07025
Hg3 0.00041 0.00000 0.00052
Hg4 0.00097 0.00000 -0.00046
Hg5 0.00087 0.00000 -0.00048
Hg6 0.00026 0.00000 0.00037

F24 moved by -0.01031 -0.01089 0.00000; energy -176971.448624
F1 0.00001 0.00000 -0.00014
F2 0.00002 0.00000 -0.00064
F3 0.00003 0.00000 -0.00015
F4 0.00003 0.00000 -0.00058
F5 0.00002 0.00000 -0.00014
F6 0.00005 0.00000 -0.00054
F7 0.00003 0.00000 -0.00018
F8 0.00003 0.00000 -0.00061
F9 0.00002 0.00000 -0.00012
F10 0.00001 0.00000 -0.00061
F11 0.00002 0.00000 -0.00014
F12 0.00002 0.00000 -0.00061
F13 0.00002 -0.00009 -0.00026
F14 -0.00088 -0.00117 0.00099
F15 0.00012 0.00000 -0.00021
F16 0.00002 0.00001 -0.00050
F17 0.00005 0.00000 -0.00021
F18 0.00002 0.00000 -0.00061
F19 -0.00064 0.00005 0.00005
F20 -0.00020 -0.00005 -0.00030
F21 0.00815 0.00366 0.00338
F22 0.00044 -0.00303 -0.00312
F23 -0.01291 -0.01169 0.00866
F24 0.06406 0.01502 0.06967
F25 -0.00004 0.00000 -0.00023
F26 -0.00075 0.00000 -0.00133
F27 -0.00012 0.00000 -0.00010
F28 -0.00070 0.00000 -0.00057
F29 -0.00047 0.00000 0.00003
F30 -0.00037 0.00000 -0.00052
F31 0.00001 0.00000 -0.00033
F32 0.00013 0.00000 -0.00053
F33 0.00015 0.00000 -0.00072
F34 0.00012 0.00000 -0.00068
F35 0.00193 0.00000 -0.00039
F36 -0.00178 0.00000 -0.00158
Xe1 -0.00002 0.00000 0.00073
Xe2 -0.00007 0.00000 0.00074
Xe3 0.00053 -0.00003 -0.00553
Xe4 -0.00002 0.00000 0.00078
Xe5 -0.00003 0.00000 0.00075
Xe6 -0.00003 0.00000 0.00076
Xe7 -0.00019 -0.00002 0.00103
Xe8 -0.00005 0.00000 0.00088
Xe9 -0.00007 0.00000 0.00078
Xe10 -0.00005 0.00000 0.00062
Xe11 -0.00017 0.00000 0.00066
Xe12 0.00006 0.00000 0.00267
Hg1 0.00010 -0.00016 -0.00109
Hg2 -0.05915 -0.00249 -0.07365
Hg3 0.00052 0.00000 0.00152
Hg4 0.00086 0.00000 0.00052
Hg5 0.00096 0.00000 0.00041
Hg6 0.00014 0.00000 0.00131

F24 moved by 0.00000 0.00000 0.01500; energy -176971.447961
F1 0.00001 0.00000 0.00216
F2 0.00002 0.00000 0.00166
F3 0.00003 0.00000 0.00215
F4 0.00003 0.00000 0.00172
F5 0.00002 0.00000 0.00216
F6 0.00005 0.00000 0.00176
F7 0.00003 0.00000 0.00212
F8 0.00003 0.00000 0.00170
F9 0.00002 0.00000 0.00218
F10 0.00001 0.00000 0.00169
F11 0.00002 0.00000 0.00216
F12 0.00002 0.00000 0.00169
F13 0.00019 0.00000 0.00399
F14 0.00088 0.00000 -0.00554
F15 0.00012 0.00000 0.00191
F16 0.00001 0.00000 0.00262
F17 0.00005 0.00000 0.00210
F18 0.00002 0.00000 0.00163
F19 -0.00072 0.00000 0.00157
F20 0.00003 0.00000 0.00090
F21 -0.02456 0.00000 -0.00806
F22 -0.00110 0.00000 0.00712
F23 0.00267 0.00000 -0.02702
F24 -0.09423 0.00000 -0.14385
F25 0.00025 0.00000 0.00129
F26 -0.00108 0.00000 0.00012
F27 -0.00042 0.00000 0.00141
F28 -0.00039 0.00000 0.00094
F29 -0.00017 0.00000 0.00154
F30 -0.00064 0.00000 0.00097
F31 0.00001 0.00000 0.00196
F32 0.00013 0.00000 0.00177
F33 0.00017 0.00000 0.00166
F34 0.00012 0.00000 0.00156
F35 0.00155 0.00000 0.00092
F36 -0.00158 0.00000 0.00085
Xe1 -0.00002 0.00000 -0.00386
Xe2 -0.00007 0.00000 -0.00386
Xe3 0.00162 0.00000 0.02800
Xe4 -0.00002 0.00000 -0.00382
Xe5 -0.00003 0.00000 -0.00385
Xe6 -0.00002 0.00000 -0.00384
Xe7 -0.00018 0.00000 -0.00505
Xe8 -0.00005 0.00000 -0.00360
Xe9 -0.00007 0.00000 -0.00384
Xe10 -0.00005 0.00000 -0.00398
Xe11 -0.00018 0.00000 -0.00391
Xe12 0.00006 0.00000 -0.00200
Hg1 0.00159 0.00000 -0.00274
Hg2 0.11324 0.00000 0.14892
Hg3 0.00018 0.00000 -0.00151
Hg4 0.00120 0.00000 -0.00248
Hg5 0.00066 0.00000 -0.00252
Hg6 0.00049 0.00000 -0.00154

F24 moved by 0.00000 0.00000 -0.01500; energy -176971.447921
F1 0.00001 0.00000 -0.00168
F2 0.00002 0.00000 -0.00218
F3 0.00003 0.00000 -0.00169
F4 0.00003 0.00000 -0.00212
F5 0.00002 0.00000 -0.00168
F6 0.00005 0.00000 -0.00208
F7 0.00003 0.00000 -0.00172
F8 0.00003 0.00000 -0.00215
F9 0.00002 0.00000 -0.00166
F10 0.00001 0.00000 -0.00216
F11 0.00002 0.00000 -0.00168
F12 0.00002 0.00000 -0.00216
F13 0.00005 0.00000 -0.00332
F14 -0.00056 0.00000 0.00623
F15 0.00013 0.00000 -0.00161
F16 0.00001 0.00000 -0.00269
F17 0.00005 0.00000 -0.00177
F18 0.00002 0.00000 -0.00211
F19 -0.00058 0.00000 -0.00094
F20 -0.00036 0.00000 -0.00118
F21 0.02326 0.00000 0.01042
F22 0.00116 0.00000 -0.00729
F23 -0.00625 0.00000 0.02919
F24 0.10515 0.00000 0.15110
F25 -0.00024 0.00000 -0.00124
F26 -0.00053 0.00000 -0.00230
F27 0.00008 0.00000 -0.00112
F28 -0.00091 0.00000 -0.00158
F29 -0.00066 0.00000 -0.00098
F30 -0.00019 0.00000 -0.00153
F31 0.00001 0.00000 -0.00188
F32 0.00013 0.00000 -0.00208
F33 0.00015 0.00000 -0.00232
F34 0.00012 0.00000 -0.00219
F35 0.00218 0.00000 -0.00127
F36 -0.00192 0.00000 -0.00322
Xe1 -0.00002 0.00000 0.00382
Xe2 -0.00007 0.00000 0.00382
Xe3 -0.00143 0.00000 -0.03120
Xe4 -0.00002 0.00000 0.00386
Xe5 -0.00003 0.00000 0.00384
Xe6 -0.00003 0.00000 0.00385
Xe7 -0.00017 0.00000 0.00523
Xe8 -0.00005 0.00000 0.00386
Xe9 -0.00007 0.00000 0.00387
Xe10 -0.00005 0.00000 0.00371
Xe11 -0.00017 0.00000 0.00374
Xe12 0.00006 0.00000 0.00580
Hg1 -0.00067 0.00000 0.00067
Hg2 -0.12037 0.00000 -0.15801
Hg3 0.00076 0.00000 0.00355
Hg4 0.00063 0.00000 0.00255
Hg5 0.00118 0.00000 0.00245
Hg6 -0.00009 0.00000 0.00323

F29 moved by 0.01031 0.01089 0.00000; energy -176971.448638
F1 0.00001 0.00000 0.00051
F2 0.00002 0.00000 0.00001
F3 0.00003 0.00000 0.00050
F4 0.00003 0.00000 0.00007
F5 0.00002 0.00000 0.00051
F6 0.00005 0.00000 0.00011
F7 0.00003 0.00000 0.00047
F8 0.00003 0.00000 0.00004
F9 0.00002 0.00000 0.00053
F10 0.00001 0.00000 0.00003
F11 0.00002 0.00000 0.00051
F12 0.00002 0.00000 0.00003
F13 0.00012 0.00000 0.00058
F14 0.00015 0.00000 0.00061
F15 0.00013 0.00000 0.00042
F16 0.00001 0.00000 0.00022
F17 0.00005 0.00000 0.00043
F18 0.00002 0.00000 0.00003
F19 -0.00165 0.00214 0.00556
F20 -0.01466 -0.00291 -0.01182
F21 -0.00086 0.00004 0.00100
F22 0.00034 -0.00004 0.00014
F23 -0.00177 0.00000 0.00146
F24 0.00192 0.00000 0.00035
F25 -0.00006 0.00005 0.00023
F26 -0.00083 -0.00003 -0.00091
F27 -0.00084 0.00194 0.00028
F28 -0.00059 -0.00341 0.00286
F29 -0.04827 -0.02911 -0.02888
F30 0.01806 0.01688 -0.01021
F31 0.00001 0.00000 0.00031
F32 0.00013 0.00000 0.00012
F33 0.00016 0.00000 -0.00005
F34 0.00012 0.00000 -0.00005
F35 0.00182 0.00000 -0.00002
F36 -0.00172 0.00000 -0.00090
Xe1 -0.00002 0.00000 -0.00056
Xe2 -0.00007 0.00000 -0.00056
Xe3 0.00006 0.00000 -0.00244
Xe4 -0.00002 0.00000 -0.00052
Xe5 -0.00003 0.00000 -0.00054
Xe6 -0.00003 0.00000 -0.00053
Xe7 -0.00017 0.00000 -0.00044
Xe8 -0.00005 0.00000 -0.00041
Xe9 -0.00007 0.00000 -0.00052
Xe10 -0.00005 0.00000 -0.00068
Xe11 -0.00017 0.00000 -0.00063
Xe12 0.00006 0.00000 0.00135
Hg1 0.00141 0.00009 -0.00125
Hg2 0.00020 0.00000 -0.00114
Hg3 0.00017 -0.00022 0.00091
Hg4 -0.00127 0.01252 0.00218
Hg5 0.04770 0.00208 0.04021
Hg6 0.00024 0.00000 0.00050

F29 moved by -0.01031 -0.01089 0.00000; energy -176971.448650
F1 0.00001 0.00000 -0.00003
F2 0.00002 0.00000 -0.00053
F3 0.00003 0.00000 -0.00004
F4 0.00003 0.00000 -0.00047
F5 0.00002 0.00000 -0.00003
F6 0.00005 0.00000 -0.00044
F7 0.00003 0.00000 -0.00007
F8 0.00003 0.00000 -0.00050
F9 0.00002 0.00000 -0.00001
F10 0.00001 0.00000 -0.00051
F11 0.00002 0.00000 -0.00004
F12 0.00002 0.00000 -0.00051
F13 0.00012 0.00000 0.00005
F14 0.00015 0.00000 0.00005
F15 0.00012 0.00000 -0.00012
F16 0.00001 0.00000 -0.00032
F17 0.00005 0.00000 -0.00011
F18 0.00002 0.00000 -0.00051
F19 0.00035 -0.00207 -0.00490
F20 0.01446 0.00286 0.01150
F21 -0.00075 -0.00004 0.00117
F22 -0.00033 0.00004 -0.00019
F23 -0.00173 0.00000 0.00091
F24 0.00181 0.00000 0.00001
F25 0.00006 -0.00005 -0.00019
F26 -0.00077 0.00003 -0.00127
F27 0.00055 -0.00198 -0.00010
F28 -0.00064 0.00349 -0.00341
F29 0.04604 0.02957 0.02857
F30 -0.01904 -0.01698 0.00972
F31 0.00001 0.00000 -0.00023
F32 0.00013 0.00000 -0.00042
F33 0.00015 0.00000 -0.00061
F34 0.00012 0.00000 -0.00058
F35 0.00191 0.00000 -0.00033
F36 -0.00177 0.00000 -0.00147
Xe1 -0.00002 0.00000 0.00052
Xe2 -0.00007 0.00000 0.00053
Xe3 0.00006 0.00000 -0.00135
Xe4 -0.00002 0.00000 0.00057
Xe5 -0.00003 0.00000 0.00054
Xe6 -0.00003 0.00000 0.00055
Xe7 -0.00018 0.00000 0.00063
Xe8 -0.00005 0.00000 0.00068
Xe9 -0.00007 0.00000 0.00056
Xe10 -0.00005 0.00000 0.00041
Xe11 -0.00017 0.00000 0.00045
Xe12 0.00006 0.00000 0.00246
Hg1 -0.00047 -0.00008 -0.00078
Hg2 0.00020 0.00000 -0.00054
Hg3 0.00076 0.00023 0.00113
Hg4 0.00297 -0.01257 -0.00286
Hg5 -0.04442 -0.00246 -0.03872
Hg6 0.00016 0.00000 0.00119

F29 moved by 0.00000 0.00000 0.01500; energy -176971.448388
F1 0.00001 0.00000 0.00244
F2 0.00002 0.00000 0.00195
F3 0.00003 0.00000 0.00243
F4 0.00003 0.00000 0.00200
F5 0.00002 0.00000 0.00244
F6 0.00005 0.00000 0.00204
F7 0.00003 0.00000 0.00240
F8 0.00003 0.00000 0.00198
F9 0.00002 0.00000 0.00246
F10 0.00001 0.00000 0.00197
F11 0.00002 0.00000 0.00244
F12 0.00002 0.00000 0.00197
F13 0.00012 0.00000 0.00246
F14 0.00014 0.00000 0.00261
F15 0.00012 0.00000 0.00236
F16 0.00001 0.00000 0.00216
F17 0.00005 0.00000 0.00237
F18 0.00002 0.00000 0.00196
F19 -0.00112 0.00000 0.00338
F20 -0.01533 0.00000 0.00600
F21 -0.00046 0.00000 0.00244
F22 -0.00028 0.00000 0.00140
F23 -0.00194 0.00000 0.00351
F24 0.00223 0.00000 0.00144
F25 -0.00011 0.00000 0.00144
F26 -0.00113 0.00000 0.00046
F27 -0.00682 0.00000 0.00313
F28 0.00387 0.00000 0.01142
F29 -0.04310 0.00000 -0.08825
F30 0.01405 0.00000 -0.03485
F31 0.00001 0.00000 0.00225
F32 0.00013 0.00000 0.00206
F33 0.00017 0.00000 0.00195
F34 0.00012 0.00000 0.00183
F35 0.00151 0.00000 0.00107
F36 -0.00155 0.00000 0.00115
Xe1 -0.00002 0.00000 -0.00443
Xe2 -0.00007 0.00000 -0.00443
Xe3 0.00006 0.00000 -0.00638
Xe4 -0.00001 0.00000 -0.00439
Xe5 -0.00003 0.00000 -0.00441
Xe6 -0.00002 0.00000 -0.00440
Xe7 -0.00016 0.00000 -0.00430
Xe8 -0.00005 0.00000 -0.00428
Xe9 -0.00007 0.00000 -0.00439
Xe10 -0.00005 0.00000 -0.00454
Xe11 -0.00018 0.00000 -0.00448
Xe12 0.00006 0.00000 -0.00258
Hg1 0.00084 0.00000 -0.00343
Hg2 -0.00012 0.00000 -0.00361
Hg3 -0.00034 0.00000 -0.00179
Hg4 -0.00347 0.00000 0.03047
Hg5 0.05208 0.00000 0.07101
Hg6 0.00057 0.00000 -0.00194

F29 moved by 0.00000 0.00000 -0.01500; energy -176971.448385
F1 0.00001 0.00000 -0.00197
F2 0.00002 0.00000 -0.00246
F3 0.00003 0.00000 -0.00198
F4 0.00003 0.00000 -0.00240
F5 0.00002 0.00000 -0.00196
F6 0.00005 0.00000 -0.00237
F7 0.00003 0.00000 -0.00200
F8 0.00003 0.00000 -0.00243
F9 0.00002 0.00000 -0.00195
F10 0.00001 0.00000 -0.00244
F11 0.00002 0.00000 -0.00197
F12 0.00002 0.00000 -0.00244
F13 0.00012 0.00000 -0.00183
F14 0.00017 0.00000 -0.00195
F15 0.00013 0.00000 -0.00206
F16 0.00002 0.00000 -0.00225
F17 0.00005 0.00000 -0.00204
F18 0.00002 0.00000 -0.00245
F19 -0.00020 0.00000 -0.00271
F20 0.01475 0.00000 -0.00583
F21 -0.00115 0.00000 -0.00026
F22 0.00029 0.00000 -0.00145
F23 -0.00155 0.00000 -0.00115
F24 0.00150 0.00000 -0.00108
F25 0.00014 0.00000 -0.00140
F26 -0.00047 0.00000 -0.00264
F27 0.00659 0.00000 -0.00288
F28 -0.00536 0.00000 -0.01262
F29 0.04040 0.00000 0.08772
F30 -0.01497 0.00000 0.03446
F31 0.00001 0.00000 -0.00216
F32 0.00013 0.00000 -0.00236
F33 0.00014 0.00000 -0.00261
F34 0.00012 0.00000 -0.00246
F35 0.00222 0.00000 -0.00143
F36 -0.00194 0.00000 -0.00352
Xe1 -0.00002 0.00000 0.00439
Xe2 -0.00007 0.00000 0.00439
Xe3 0.00006 0.00000 0.00258
Xe4 -0.00002 0.00000 0.00443
Xe5 -0.00003 0.00000 0.00440
Xe6 -0.00003 0.00000 0.00441
Xe7 -0.00018 0.00000 0.00448
Xe8 -0.00005 0.00000 0.00454
Xe9 -0.00007 0.00000 0.00443
Xe10 -0.00005 0.00000 0.00427
Xe11 -0.00016 0.00000 0.00430
Xe12 0.00006 0.00000 0.00639
Hg1 0.00010 0.00000 0.00141
Hg2 0.00052 0.00000 0.00192
Hg3 0.00130 0.00000 0.00382
Hg4 0.00518 0.00000 -0.03094
Hg5 -0.04783 0.00000 -0.06954
Hg6 -0.00016 0.00000 0.00363

Xe1 moved by 0.01031 0.01089 0.00000; energy -176971.448523
F1 0.02117 0.02276 0.00051
F2 0.00103 0.00102 -0.00030
F3 0.00104 0.00102 0.00027
F4 0.02119 0.02276 -0.00046
F5 0.00005 0.00003 0.00025
F6 -0.00002 -0.00010 -0.00018
F7 0.00003 0.00000 0.00020
F8 0.00003 0.00000 -0.00023
F9 0.00002 -0.00001 0.00025
F10 0.00001 0.00000 -0.00024
F11 -0.00006 -0.00010 0.00026
F12 0.00004 0.00003 -0.00024
F13 0.00012 0.00000 0.00032
F14 0.00015 0.00000 0.00033
F15 0.00013 0.00000 0.00015
F16 0.00001 0.00000 -0.00004
F17 0.00005 0.00000 0.00016
F18 0.00002 0.00000 -0.00024
F19 -0.00065 0.00000 0.00032
F20 -0.00017 0.00000 -0.00014
F21 -0.00080 0.00000 0.00109
F22 0.00001 0.00000 -0.00002
F23 -0.00175 0.00000 0.00118
F24 0.00187 0.00000 0.00018
F25 0.00001 0.00000 0.00002
F26 -0.00080 0.00000 -0.00109
F27 -0.00017 0.00000 0.00014
F28 -0.00065 0.00000 -0.00032
F29 -0.00041 0.00000 0.00028
F30 -0.00041 0.00000 -0.00028
F31 0.00001 0.00000 0.00004
F32 0.00012 -0.00001 -0.00015
F33 0.00016 0.00000 -0.00033
F34 0.00012 0.00000 -0.00032
F35 0.00187 0.00000 -0.00018
F36 -0.00175 0.00000 -0.00118
Xe1 -0.04735 -0.05121 -0.00004
Xe2 0.00148 0.00189 0.00006
Xe3 0.00006 0.00000 -0.00190
Xe4 -0.00002 0.00000 0.00002
Xe5 -0.00002 0.00002 0.00000
Xe6 0.00152 0.00189 -0.00007
Xe7 -0.00017 0.00000 0.00009
Xe8 -0.00005 0.00000 0.00013
Xe9 -0.00007 0.00000 0.00002
Xe10 -0.00004 0.00001 -0.00014
Xe11 -0.00017 0.00000 -0.00009
Xe12 0.00006 0.00000 0.00190
Hg1 0.00047 0.00000 -0.00102
Hg2 0.00020 0.00000 -0.00084
Hg3 0.00047 0.00000 0.00102
Hg4 0.00092 0.00000 0.00003
Hg5 0.00092 0.00000 -0.00003
Hg6 0.00020 0.00000 0.00084

Xe1 moved by -0.01031 -0.01089 0.00000; energy -176971.448524
F1 -0.02115 -0.02276 0.00050
F2 -0.00099 -0.00102 -0.00030
F3 -0.00098 -0.00102 0.00027
F4 -0.02113 -0.02276 -0.00047
F5 0.00000 -0.00003 0.00025
F6 0.00013 0.00010 -0.00018
F7 0.00003 0.00000 0.00020
F8 0.00003 0.00000 -0.00023
F9 0.00003 0.00001 0.00025
F10 0.00001 0.00000 -0.00024
F11 0.00010 0.00010 0.00026
F12 -0.00001 -0.00003 -0.00024
F13 0.00012 0.00000 0.00031
F14 0.00015 0.00000 0.00033
F15 0.00013 0.00000 0.00015
F16 0.00001 0.00000 -0.00005
F17 0.00005 0.00000 0.00016
F18 0.00002 0.00000 -0.00024
F19 -0.00065 0.00000 0.00032
F20 -0.00017 0.00000 -0.00015
F21 -0.00080 0.00000 0.00109
F22 0.00001 0.00000 -0.00002
F23 -0.00175 0.00000 0.00118
F24 0.00187 0.00000 0.00018
F25 0.00001 0.00000 0.00002
F26 -0.00080 0.00000 -0.00109
F27 -0.00017 0.00000 0.00015
F28 -0.00065 0.00000 -0.00032
F29 -0.00041 0.00000 0.00028
F30 -0.00041 0.00000 -0.00028
F31 0.00001 0.00000 0.00004
F32 0.00013 0.00001 -0.00015
F33 0.00016 0.00000 -0.00033
F34 0.00012 0.00000 -0.00032
F35 0.00187 0.00000 -0.00018
F36 -0.00175 0.00000 -0.00118
Xe1 0.04732 0.05122 -0.00001
Xe2 -0.00161 -0.00189 0.00006
Xe3 0.00006 0.00000 -0.00190
Xe4 -0.00002 0.00000 0.00002
Xe5 -0.00004 -0.00001 0.00000
Xe6 -0.00157 -0.00189 -0.00007
Xe7 -0.00017 0.00000 0.00009
Xe8 -0.00005 0.00000 0.00013
Xe9 -0.00007 0.00000 0.00002
Xe10 -0.00006 -0.00002 -0.00014
Xe11 -0.00017 0.00000 -0.00009
Xe12 0.00006 0.00000 0.00190
Hg1 0.00047 0.00000 -0.00102
Hg2 0.00020 0.00000 -0.00084
Hg3 0.00047 0.00000 0.00102
Hg4 0.00092 0.00000 0.00003
Hg5 0.00092 0.00000 -0.00003
Hg6 0.00020 0.00000 0.00084

Xe1 moved by 0.00000 0.00000 0.01500; energy -176971.444933
F1 -0.00005 0.00000 0.24088
F2 0.00002 0.00000 0.01954
F3 0.00002 0.00000 0.02016
F4 -0.00004 0.00000 0.25808
F5 0.00002 0.00000 -0.00754
F6 0.00005 0.00000 -0.00187
F7 0.00003 0.00000 -0.00652
F8 0.00003 0.00000 -0.00697
F9 0.00003 0.00000 -0.00682
F10 0.00001 0.00000 -0.00690
F11 0.00002 0.00000 -0.00156
F12 0.00002 0.00000 -0.00799
F13 0.00013 0.00000 -0.00625
F14 0.00019 0.00000 -0.00664
F15 0.00013 0.00000 -0.00660
F16 0.00002 0.00000 -0.00677
F17 0.00005 0.00000 -0.00658
F18 0.00003 0.00000 -0.00697
F19 0.00027 0.00000 -0.00409
F20 -0.00105 0.00000 -0.00457
F21 -0.00176 0.00000 -0.00315
F22 0.00087 0.00000 -0.00446
F23 -0.00116 0.00000 -0.00595
F24 0.00076 0.00000 -0.00366
F25 -0.00086 0.00000 -0.00442
F26 0.00015 0.00000 -0.00534
F27 0.00071 0.00000 -0.00428
F28 -0.00157 0.00000 -0.00473
F29 -0.00120 0.00000 -0.00413
F30 0.00037 0.00000 -0.00469
F31 0.00000 0.00000 -0.00663
F32 0.00013 0.00000 -0.00724
F33 0.00012 0.00000 -0.00732
F34 0.00012 0.00000 -0.00685
F35 0.00298 0.00000 -0.00402
F36 -0.00234 0.00000 -0.00831
Xe1 0.00013 0.00000 -0.54860
Xe2 -0.00007 0.00000 0.00716
Xe3 0.00007 0.00000 0.01177
Xe4 -0.00002 0.00000 0.01344
Xe5 -0.00003 0.00000 0.01431
Xe6 -0.00003 0.00000 0.00720
Xe7 -0.00021 0.00000 0.01350
Xe8 -0.00006 0.00000 0.01360
Xe9 -0.00007 0.00000 0.01350
Xe10 -0.00005 0.00000 0.01420
Xe11 -0.00015 0.00000 0.01328
Xe12 0.00005 0.00000 0.01559
Hg1 -0.00054 0.00000 0.00785
Hg2 0.00122 0.00000 0.00753
Hg3 0.00148 0.00000 0.00990
Hg4 -0.00009 0.00000 0.00887
Hg5 0.00192 0.00000 0.00880
Hg6 -0.00082 0.00000 0.00923

Xe1 moved by 0.00000 0.00000 -0.01500; energy -176971.444934
F1 0.00008 0.00000 -0.25805
F2 0.00003 0.00000 -0.02019
F3 0.00004 0.00000 -0.01957
F4 0.00009 0.00000 -0.24084
F5 0.00002 0.00000 0.00799
F6 0.00005 0.00000 0.00164
F7 0.00003 0.00000 0.00691
F8 0.00003 0.00000 0.00652
F9 0.00002 0.00000 0.00733
F10 0.00001 0.00000 0.00644
F11 0.00002 0.00000 0.00194
F12 0.00002 0.00000 0.00754
F13 0.00011 0.00000 0.00687
F14 0.00012 0.00000 0.00731
F15 0.00012 0.00000 0.00690
F16 0.00000 0.00000 0.00670
F17 0.00005 0.00000 0.00690
F18 0.00002 0.00000 0.00650
F19 -0.00157 0.00000 0.00473
F20 0.00071 0.00000 0.00428
F21 0.00015 0.00000 0.00534
F22 -0.00086 0.00000 0.00442
F23 -0.00234 0.00000 0.00831
F24 0.00297 0.00000 0.00402
F25 0.00087 0.00000 0.00446
F26 -0.00176 0.00000 0.00315
F27 -0.00105 0.00000 0.00457
F28 0.00026 0.00000 0.00409
F29 0.00037 0.00000 0.00469
F30 -0.00120 0.00000 0.00413
F31 0.00002 0.00000 0.00670
F32 0.00012 0.00000 0.00694
F33 0.00019 0.00000 0.00664
F34 0.00013 0.00000 0.00622
F35 0.00076 0.00000 0.00366
F36 -0.00116 0.00000 0.00595
Xe1 -0.00016 0.00000 0.54855
Xe2 -0.00006 0.00000 -0.00722
Xe3 0.00005 0.00000 -0.01558
Xe4 -0.00001 0.00000 -0.01340
Xe5 -0.00002 0.00000 -0.01433
Xe6 -0.00002 0.00000 -0.00718
Xe7 -0.00014 0.00000 -0.01333
Xe8 -0.00004 0.00000 -0.01334
Xe9 -0.00006 0.00000 -0.01347
Xe10 -0.00005 0.00000 -0.01445
Xe11 -0.00020 0.00000 -0.01345
Xe12 0.00007 0.00000 -0.01178
Hg1 0.00148 0.00000 -0.00989
Hg2 -0.00082 0.00000 -0.00923
Hg3 -0.00054 0.00000 -0.00785
Hg4 0.00192 0.00000 -0.00880
Hg5 -0.00008 0.00000 -0.00886
Hg6 0.00122 0.00000 -0.00753

Xe2 moved by 0.01031 0.01089 0.00000; energy -176971.448523
F1 -0.00007 -0.00010 0.00026
F2 0.00005 0.00003 -0.00026
F3 0.02119 0.02276 0.00050
F4 0.00104 0.00102 -0.00024
F5 0.00103 0.00102 0.00029
F6 0.02121 0.02276 -0.00042
F7 0.00003 0.00000 0.00020
F8 0.00003 0.00000 -0.00023
F9 0.00002 0.00000 0.00026
F10 0.00001 0.00000 -0.00024
F11 0.00002 -0.00001 0.00023
F12 0.00002 0.00000 -0.00024
F13 0.00012 0.00000 0.00032
F14 0.00015 0.00000 0.00033
F15 0.00013 0.00000 0.00015
F16 0.00001 0.00000 -0.00004
F17 0.00005 0.00000 0.00016
F18 0.00002 0.00000 -0.00024
F19 -0.00065 0.00000 0.00032
F20 -0.00017 0.00000 -0.00014
F21 -0.00080 0.00000 0.00109
F22 0.00001 0.00000 -0.00002
F23 -0.00175 0.00000 0.00118
F24 0.00187 0.00000 0.00018
F25 0.00001 0.00000 0.00002
F26 -0.00080 0.00000 -0.00109
F27 -0.00017 0.00000 0.00014
F28 -0.00065 0.00000 -0.00032
F29 -0.00041 0.00000 0.00028
F30 -0.00041 0.00000 -0.00028
F31 0.00004 0.00003 0.00005
F32 0.00005 -0.00010 -0.00017
F33 0.00016 0.00000 -0.00033
F34 0.00012 -0.00001 -0.00031
F35 0.00187 0.00000 -0.00018
F36 -0.00175 0.00000 -0.00118
Xe1 0.00152 0.00189 -0.00010
Xe2 -0.04741 -0.05122 -0.00004
Xe3 0.00006 0.00000 -0.00190
Xe4 -0.00002 0.00000 0.00002
Xe5 -0.00003 0.00000 0.00000
Xe6 -0.00002 0.00001 0.00001
Xe7 -0.00017 0.00000 0.00009
Xe8 -0.00005 0.00000 0.00013
Xe9 -0.00007 0.00000 0.00002
Xe10 0.00149 0.00188 -0.00006
Xe11 -0.00016 0.00001 -0.00009
Xe12 0.00006 0.00000 0.00190
Hg1 0.00047 0.00000 -0.00102
Hg2 0.00020 0.00000 -0.00084
Hg3 0.00047 0.00000 0.00102
Hg4 0.00092 0.00000 0.00003
Hg5 0.00092 0.00000 -0.00003
Hg6 0.00020 0.00000 0.00084

Xe2 moved by -0.01031 -0.01089 0.00000; energy -176971.448524
F1 0.00009 0.00010 0.00026
F2 0.00000 -0.00003 -0.00026
F3 -0.02113 -0.02276 0.00048
F4 -0.00098 -0.00102 -0.00024
F5 -0.00099 -0.00102 0.00029
F6 -0.02111 -0.02276 -0.00044
F7 0.00003 0.00000 0.00020
F8 0.00003 0.00000 -0.00023
F9 0.00002 0.00000 0.00026
F10 0.00001 0.00000 -0.00024
F11 0.00002 0.00001 0.00023
F12 0.00002 0.00000 -0.00024
F13 0.00012 0.00000 0.00032
F14 0.00015 0.00000 0.00033
F15 0.00012 0.00000 0.00015
F16 0.00001 0.00000 -0.00004
F17 0.00005 0.00000 0.00016
F18 0.00002 0.00000 -0.00024
F19 -0.00065 0.00000 0.00032
F20 -0.00017 0.00000 -0.00014
F21 -0.00080 0.00000 0.00109
F22 0.00001 0.00000 -0.00002
F23 -0.00175 0.00000 0.00118
F24 0.00187 0.00000 0.00018
F25 0.00001 0.00000 0.00002
F26 -0.00080 0.00000 -0.00109
F27 -0.00017 0.00000 0.00015
F28 -0.00065 0.00000 -0.00032
F29 -0.00041 0.00000 0.00028
F30 -0.00041 0.00000 -0.00028
F31 -0.00001 -0.00003 0.00005
F32 0.00020 0.00010 -0.00017
F33 0.00016 0.00000 -0.00033
F34 0.00013 0.00001 -0.00031
F35 0.00187 0.00000 -0.00018
F36 -0.00175 0.00000 -0.00118
Xe1 -0.00156 -0.00189 -0.00010
Xe2 0.04727 0.05122 0.00000
Xe3 0.00006 0.00000 -0.00190
Xe4 -0.00002 0.00000 0.00002
Xe5 -0.00003 0.00000 0.00000
Xe6 -0.00004 -0.00001 0.00001
Xe7 -0.00017 0.00000 0.00009
Xe8 -0.00005 0.00000 0.00013
Xe9 -0.00007 0.00000 0.00002
Xe10 -0.00159 -0.00188 -0.00006
Xe11 -0.00018 -0.00001 -0.00009
Xe12 0.00006 0.00000 0.00190
Hg1 0.00047 0.00000 -0.00102
Hg2 0.00020 0.00000 -0.00085
Hg3 0.00047 0.00000 0.00102
Hg4 0.00092 0.00000 0.00003
Hg5 0.00092 0.00000 -0.00003
Hg6 0.00020 0.00000 0.00084

Xe2 moved by 0.00000 0.00000 0.01500; energy -176971.444933
F1 0.00001 0.00000 -0.00156
F2 0.00003 0.00000 -0.00801
F3 -0.00003 0.00000 0.24086
F4 0.00002 0.00000 0.01960
F5 0.00002 0.00000 0.02015
F6 -0.00001 0.00000 0.25818
F7 0.00003 0.00000 -0.00654
F8 0.00003 0.00000 -0.00696
F9 0.00003 0.00000 -0.00646
F10 0.00001 0.00000 -0.00698
F11 0.00002 0.00000 -0.00684
F12 0.00002 0.00000 -0.00690
F13 0.00013 0.00000 -0.00625
F14 0.00019 0.00000 -0.00664
F15 0.00013 0.00000 -0.00660
F16 0.00002 0.00000 -0.00677
F17 0.00005 0.00000 -0.00658
F18 0.00003 0.00000 -0.00697
F19 0.00027 0.00000 -0.00409
F20 -0.00105 0.00000 -0.00457
F21 -0.00176 0.00000 -0.00315
F22 0.00087 0.00000 -0.00446
F23 -0.00116 0.00000 -0.00595
F24 0.00076 0.00000 -0.00366
F25 -0.00086 0.00000 -0.00442
F26 0.00015 0.00000 -0.00534
F27 0.00071 0.00000 -0.00428
F28 -0.00157 0.00000 -0.00473
F29 -0.00120 0.00000 -0.00413
F30 0.00037 0.00000 -0.00469
F31 0.00000 0.00000 -0.00773
F32 0.00013 0.00000 -0.00187
F33 0.00012 0.00000 -0.00725
F34 0.00012 0.00000 -0.00721
F35 0.00298 0.00000 -0.00403
F36 -0.00233 0.00000 -0.00828
Xe1 -0.00002 0.00000 0.00718
Xe2 0.00007 0.00000 -0.54863
Xe3 0.00007 0.00000 0.01178
Xe4 -0.00002 0.00000 0.01350
Xe5 -0.00003 0.00000 0.01342
Xe6 -0.00003 0.00000 0.01432
Xe7 -0.00021 0.00000 0.01350
Xe8 -0.00006 0.00000 0.01361
Xe9 -0.00007 0.00000 0.01349
Xe10 -0.00005 0.00000 0.00706
Xe11 -0.00015 0.00000 0.01419
Xe12 0.00005 0.00000 0.01553
Hg1 -0.00054 0.00000 0.00785
Hg2 0.00122 0.00000 0.00753
Hg3 0.00148 0.00000 0.00989
Hg4 -0.00009 0.00000 0.00887
Hg5 0.00192 0.00000 0.00880
Hg6 -0.00083 0.00000 0.00923

Xe2 moved by 0.00000 0.00000 -0.01500; energy -176971.444933
F1 0.00001 0.00000 0.00195
F2 0.00002 0.00000 0.00752
F3 0.00009 0.00000 -0.25805
F4 0.00004 0.00000 -0.02013
F5 0.00003 0.00000 -0.01953
F6 0.00011 0.00000 -0.24087
F7 0.00003 0.00000 0.00694
F8 0.00003 0.00000 0.00651
F9 0.00002 0.00000 0.00697
F10 0.00001 0.00000 0.00651
F11 0.00002 0.00000 0.00731
F12 0.00002 0.00000 0.00644
F13 0.00011 0.00000 0.00687
F14 0.00012 0.00000 0.00731
F15 0.00012 0.00000 0.00690
F16 0.00000 0.00000 0.00670
F17 0.00005 0.00000 0.00690
F18 0.00002 0.00000 0.00650
F19 -0.00157 0.00000 0.00473
F20 0.00071 0.00000 0.00428
F21 0.00015 0.00000 0.00534
F22 -0.00086 0.00000 0.00442
F23 -0.00234 0.00000 0.00831
F24 0.00297 0.00000 0.00402
F25 0.00087 0.00000 0.00446
F26 -0.00176 0.00000 0.00315
F27 -0.00105 0.00000 0.00457
F28 0.00026 0.00000 0.00409
F29 0.00037 0.00000 0.00469
F30 -0.00120 0.00000 0.00413
F31 0.00002 0.00000 0.00779
F32 0.00012 0.00000 0.00166
F33 0.00019 0.00000 0.00657
F34 0.00013 0.00000 0.00658
F35 0.00076 0.00000 0.00367
F36 -0.00116 0.00000 0.00592
Xe1 -0.00001 0.00000 -0.00720
Xe2 -0.00021 0.00000 0.54859
Xe3 0.00005 0.00000 -0.01558
Xe4 -0.00001 0.00000 -0.01346
Xe5 -0.00002 0.00000 -0.01343
Xe6 -0.00002 0.00000 -0.01433
Xe7 -0.00014 0.00000 -0.01333
Xe8 -0.00004 0.00000 -0.01335
Xe9 -0.00006 0.00000 -0.01346
Xe10 -0.00005 0.00000 -0.00734
Xe11 -0.00020 0.00000 -0.01434
Xe12 0.00007 0.00000 -0.01173
Hg1 0.00148 0.00000 -0.00989
Hg2 -0.00082 0.00000 -0.00923
Hg3 -0.00054 0.00000 -0.00785
Hg4 0.00192 0.00000 -0.00880
Hg5 -0.00008 0.00000 -0.00887
Hg6 0.00123 0.00000 -0.00754

Xe3 moved by 0.01031 0.01089 0.00000; energy -176971.448567
F1 0.00001 0.00000 0.00024
F2 0.00002 0.00000 -0.00026
F3 0.00003 0.00000 0.00023
F4 0.00003 0.00000 -0.00020
F5 0.00002 0.00000 0.00024
F6 0.00005 0.00000 -0.00017
F7 0.00003 0.00000 0.00020
F8 0.00003 0.00000 -0.00024
F9 0.00002 0.00000 0.00026
F10 0.00001 0.00000 -0.00024
F11 0.00002 0.00000 0.00024
F12 0.00002 0.00000 -0.00024
F13 0.00102 0.00091 0.00056
F14 0.02048 0.02203 -0.00247
F15 0.00015 0.00003 0.00016
F16 -0.00005 -0.00008 -0.00010
F17 0.00005 0.00000 0.00016
F18 0.00002 -0.00001 -0.00024
F19 -0.00066 0.00000 0.00032
F20 -0.00017 0.00000 -0.00015
F21 -0.00081 0.00021 0.00109
F22 0.00017 -0.00007 -0.00037
F23 0.01750 0.02156 -0.00043
F24 0.00142 0.00003 0.00122
F25 0.00001 0.00000 0.00002
F26 -0.00080 0.00000 -0.00109
F27 -0.00017 0.00000 0.00014
F28 -0.00065 0.00000 -0.00032
F29 -0.00042 0.00000 0.00028
F30 -0.00041 0.00000 -0.00028
F31 0.00001 0.00000 0.00005
F32 0.00013 0.00000 -0.00015
F33 0.00016 0.00000 -0.00033
F34 0.00012 0.00000 -0.00032
F35 0.00187 0.00000 -0.00018
F36 -0.00175 0.00000 -0.00119
Xe1 -0.00002 0.00000 -0.00002
Xe2 -0.00007 0.00000 -0.00002
Xe3 -0.04230 -0.04811 0.00281
Xe4 -0.00002 0.00000 0.00003
Xe5 -0.00003 0.00000 0.00000
Xe6 -0.00003 0.00000 0.00001
Xe7 0.00128 0.00180 0.00031
Xe8 -0.00004 0.00002 0.00013
Xe9 -0.00007 0.00000 0.00003
Xe10 -0.00005 0.00000 -0.00013
Xe11 -0.00017 0.00000 -0.00009
Xe12 0.00006 0.00000 0.00190
Hg1 0.00042 0.00000 -0.00116
Hg2 0.00102 0.00169 -0.00212
Hg3 0.00047 0.00000 0.00102
Hg4 0.00092 0.00000 0.00004
Hg5 0.00092 0.00000 -0.00003
Hg6 0.00020 0.00000 0.00084

Xe3 moved by -0.01031 -0.01089 0.00000; energy -176971.448566
F1 0.00001 0.00000 0.00024
F2 0.00002 0.00000 -0.00025
F3 0.00003 0.00000 0.00023
F4 0.00003 0.00000 -0.00019
F5 0.00002 0.00000 0.00025
F6 0.00005 0.00000 -0.00016
F7 0.00003 0.00000 0.00020
F8 0.00003 0.00000 -0.00023
F9 0.00002 0.00000 0.00026
F10 0.00001 0.00000 -0.00023
F11 0.00002 0.00000 0.00024
F12 0.00002 0.00000 -0.00023
F13 -0.00078 -0.00090 0.00016
F14 -0.02009 -0.02195 0.00250
F15 0.00010 -0.00003 0.00015
F16 0.00007 0.00008 -0.00003
F17 0.00005 0.00000 0.00017
F18 0.00003 0.00001 -0.00024
F19 -0.00064 0.00000 0.00032
F20 -0.00017 0.00000 -0.00014
F21 -0.00082 -0.00021 0.00108
F22 -0.00015 0.00007 0.00031
F23 -0.02094 -0.02158 0.00303
F24 0.00233 -0.00008 -0.00089
F25 0.00001 0.00000 0.00002
F26 -0.00080 0.00000 -0.00109
F27 -0.00017 0.00000 0.00015
F28 -0.00065 0.00000 -0.00032
F29 -0.00041 0.00000 0.00028
F30 -0.00041 0.00000 -0.00028
F31 0.00001 0.00000 0.00005
F32 0.00013 0.00000 -0.00015
F33 0.00016 0.00000 -0.00033
F34 0.00012 0.00000 -0.00031
F35 0.00187 0.00000 -0.00018
F36 -0.00175 0.00000 -0.00118
Xe1 -0.00002 0.00000 -0.00003
Xe2 -0.00007 0.00000 -0.00003
Xe3 0.04241 0.04807 -0.00631
Xe4 -0.00002 0.00000 0.00001
Xe5 -0.00003 0.00000 -0.00001
Xe6 -0.00003 0.00000 0.00000
Xe7 -0.00163 -0.00179 0.00001
Xe8 -0.00006 -0.00002 0.00013
Xe9 -0.00007 0.00000 0.00001
Xe10 -0.00005 0.00000 -0.00014
Xe11 -0.00017 0.00000 -0.00010
Xe12 0.00006 0.00000 0.00189
Hg1 0.00052 0.00000 -0.00087
Hg2 -0.00074 -0.00165 0.00035
Hg3 0.00047 0.00000 0.00101
Hg4 0.00092 0.00000 0.00003
Hg5 0.00092 0.00000 -0.00003
Hg6 0.00020 0.00000 0.00084

Xe3 moved by 0.00000 0.00000 0.01500; energy -176971.445008
F1 0.00001 0.00000 -0.00661
F2 0.00002 0.00000 -0.00709
F3 0.00003 0.00000 -0.00661
F4 0.00003 0.00000 -0.00703
F5 0.00002 0.00000 -0.00660
F6 0.00005 0.00000 -0.00700
F7 0.00003 0.00000 -0.00665
F8 0.00003 0.00000 -0.00704
F9 0.00003 0.00000 -0.00659
F10 0.00001 0.00000 -0.00707
F11 0.00002 0.00000 -0.00661
F12 0.00002 0.00000 -0.00707
F13 0.00054 0.00000 0.01835
F14 -0.00279 0.00000 0.26173
F15 0.00013 0.00000 -0.00772
F16 0.00000 0.00000 -0.00192
F17 0.00005 0.00000 -0.00661
F18 0.00003 0.00000 -0.00740
F19 0.00023 0.00000 -0.00417
F20 -0.00107 0.00000 -0.00469
F21 -0.00375 0.00000 -0.00394
F22 0.00107 0.00000 -0.00440
F23 0.00001 0.00000 0.21794
F24 0.00719 0.00000 0.02967
F25 -0.00087 0.00000 -0.00449
F26 0.00017 0.00000 -0.00540
F27 0.00073 0.00000 -0.00435
F28 -0.00158 0.00000 -0.00480
F29 -0.00120 0.00000 -0.00420
F30 0.00039 0.00000 -0.00476
F31 0.00000 0.00000 -0.00680
F32 0.00013 0.00000 -0.00700
F33 0.00012 0.00000 -0.00741
F34 0.00012 0.00000 -0.00697
F35 0.00299 0.00000 -0.00408
F36 -0.00234 0.00000 -0.00841
Xe1 -0.00002 0.00000 0.01366
Xe2 -0.00007 0.00000 0.01366
Xe3 0.00671 0.00000 -0.53700
Xe4 -0.00002 0.00000 0.01370
Xe5 -0.00003 0.00000 0.01367
Xe6 -0.00003 0.00000 0.01368
Xe7 -0.00016 0.00000 0.00832
Xe8 -0.00006 0.00000 0.01464
Xe9 -0.00007 0.00000 0.01364
Xe10 -0.00005 0.00000 0.01354
Xe11 -0.00015 0.00000 0.01353
Xe12 0.00005 0.00000 0.01579
Hg1 -0.00053 0.00000 0.00861
Hg2 -0.00864 0.00000 0.00698
Hg3 0.00149 0.00000 0.01003
Hg4 -0.00010 0.00000 0.00900
Hg5 0.00193 0.00000 0.00896
Hg6 -0.00084 0.00000 0.00935

Xe3 moved by 0.00000 0.00000 -0.01500; energy -176971.445073
F1 0.00001 0.00000 0.00707
F2 0.00002 0.00000 0.00659
F3 0.00003 0.00000 0.00707
F4 0.00003 0.00000 0.00665
F5 0.00002 0.00000 0.00708
F6 0.00005 0.00000 0.00668
F7 0.00003 0.00000 0.00704
F8 0.00003 0.00000 0.00659
F9 0.00002 0.00000 0.00709
F10 0.00001 0.00000 0.00661
F11 0.00002 0.00000 0.00707
F12 0.00002 0.00000 0.00661
F13 -0.00028 0.00000 -0.01762
F14 0.00280 0.00000 -0.24311
F15 0.00012 0.00000 0.00799
F16 0.00002 0.00000 0.00194
F17 0.00005 0.00000 0.00693
F18 0.00002 0.00000 0.00693
F19 -0.00153 0.00000 0.00480
F20 0.00074 0.00000 0.00440
F21 0.00213 0.00000 0.00611
F22 -0.00105 0.00000 0.00435
F23 -0.00294 0.00000 -0.23186
F24 -0.00352 0.00000 -0.02953
F25 0.00088 0.00000 0.00452
F26 -0.00177 0.00000 0.00322
F27 -0.00106 0.00000 0.00463
F28 0.00028 0.00000 0.00416
F29 0.00038 0.00000 0.00476
F30 -0.00122 0.00000 0.00420
F31 0.00002 0.00000 0.00688
F32 0.00012 0.00000 0.00670
F33 0.00019 0.00000 0.00674
F34 0.00013 0.00000 0.00635
F35 0.00074 0.00000 0.00372
F36 -0.00115 0.00000 0.00606
Xe1 -0.00001 0.00000 -0.01370
Xe2 -0.00006 0.00000 -0.01370
Xe3 -0.00690 0.00000 0.53163
Xe4 -0.00001 0.00000 -0.01366
Xe5 -0.00002 0.00000 -0.01368
Xe6 -0.00002 0.00000 -0.01368
Xe7 -0.00019 0.00000 -0.00814
Xe8 -0.00004 0.00000 -0.01437
Xe9 -0.00006 0.00000 -0.01361
Xe10 -0.00005 0.00000 -0.01381
Xe11 -0.00020 0.00000 -0.01371
Xe12 0.00007 0.00000 -0.01198
Hg1 0.00147 0.00000 -0.01067
Hg2 0.00913 0.00000 -0.00872
Hg3 -0.00055 0.00000 -0.00798
Hg4 0.00194 0.00000 -0.00894
Hg5 -0.00010 0.00000 -0.00903
Hg6 0.00124 0.00000 -0.00766

Xe5 moved by 0.01031 0.01089 0.00000; energy -176971.448523
F1 0.00004 0.00003 0.00024
F2 -0.00005 -0.00010 -0.00028
F3 0.00003 0.00000 0.00023
F4 0.00003 -0.00001 -0.00020
F5 0.00002 0.00000 0.00024
F6 0.00005 0.00000 -0.00016
F7 -0.00005 -0.00010 0.00022
F8 0.00006 0.00003 -0.00023
F9 0.02118 0.02276 0.00053
F10 0.00102 0.00102 -0.00028
F11 0.00103 0.00102 0.00028
F12 0.02118 0.02276 -0.00050
F13 0.00012 0.00000 0.00031
F14 0.00015 0.00000 0.00033
F15 0.00012 0.00000 0.00015
F16 0.00001 0.00000 -0.00005
F17 0.00005 0.00000 0.00016
F18 0.00002 0.00000 -0.00024
F19 -0.00065 0.00000 0.00032
F20 -0.00017 0.00000 -0.00014
F21 -0.00080 0.00000 0.00109
F22 0.00001 0.00000 -0.00002
F23 -0.00175 0.00000 0.00118
F24 0.00187 0.00000 0.00018
F25 0.00001 0.00000 0.00002
F26 -0.00080 0.00000 -0.00109
F27 -0.00017 0.00000 0.00015
F28 -0.00065 0.00000 -0.00032
F29 -0.00041 0.00000 0.00028
F30 -0.00041 0.00000 -0.00028
F31 0.00001 0.00000 0.00004
F32 0.00013 0.00000 -0.00015
F33 0.00016 0.00000 -0.00033
F34 0.00012 0.00000 -0.00032
F35 0.00187 0.00000 -0.00018
F36 -0.00175 0.00000 -0.00118
Xe1 -0.00001 0.00002 -0.00003
Xe2 -0.00007 0.00000 -0.00002
Xe3 0.00006 0.00000 -0.00190
Xe4 0.00153 0.00189 -0.00006
Xe5 -0.04736 -0.05122 -0.00002
Xe6 0.00152 0.00189 0.00008
Xe7 -0.00017 0.00000 0.00009
Xe8 -0.00005 0.00000 0.00013
Xe9 -0.00006 0.00001 0.00002
Xe10 -0.00005 0.00000 -0.00014
Xe11 -0.00017 0.00000 -0.00009
Xe12 0.00006 0.00000 0.00190
Hg1 0.00047 0.00000 -0.00102
Hg2 0.00020 0.00000 -0.00084
Hg3 0.00047 0.00000 0.00102
Hg4 0.00092 0.00000 0.00003
Hg5 0.00092 0.00000 -0.00003
Hg6 0.00020 0.00000 0.00084

Xe5 moved by -0.01031 -0.01089 0.00000; energy -176971.448524
F1 -0.00002 -0.00003 0.00024
F2 0.00010 0.00010 -0.00028
F3 0.00003 0.00000 0.00023
F4 0.00003 0.00001 -0.00020
F5 0.00002 0.00000 0.00024
F6 0.00005 0.00000 -0.00016
F7 0.00010 0.00010 0.00022
F8 0.00000 -0.00003 -0.00023
F9 -0.02114 -0.02276 0.00052
F10 -0.00100 -0.00102 -0.00028
F11 -0.00099 -0.00102 0.00028
F12 -0.02114 -0.02276 -0.00051
F13 0.00012 0.00000 0.00032
F14 0.00015 0.00000 0.00033
F15 0.00013 0.00000 0.00015
F16 0.00001 0.00000 -0.00004
F17 0.00006 0.00001 0.00016
F18 0.00002 0.00000 -0.00024
F19 -0.00065 0.00000 0.00032
F20 -0.00017 0.00000 -0.00014
F21 -0.00080 0.00000 0.00109
F22 0.00001 0.00000 -0.00002
F23 -0.00175 0.00000 0.00118
F24 0.00187 0.00000 0.00018
F25 0.00001 0.00000 0.00002
F26 -0.00080 0.00000 -0.00109
F27 -0.00017 0.00000 0.00015
F28 -0.00065 0.00000 -0.00032
F29 -0.00041 0.00000 0.00028
F30 -0.00041 0.00000 -0.00028
F31 0.00001 0.00000 0.00004
F32 0.00013 0.00000 -0.00015
F33 0.00016 0.00000 -0.00033
F34 0.00012 0.00000 -0.00032
F35 0.00187 0.00000 -0.00018
F36 -0.00175 0.00000 -0.00118
Xe1 -0.00003 -0.00001 -0.00002
Xe2 -0.00007 0.00000 -0.00002
Xe3 0.00006 0.00000 -0.00190
Xe4 -0.00156 -0.00189 -0.00006
Xe5 0.04731 0.05122 0.00001
Xe6 -0.00157 -0.00189 0.00008
Xe7 -0.00017 0.00000 0.00009
Xe8 -0.00005 0.00000 0.00013
Xe9 -0.00008 -0.00001 0.00002
Xe10 -0.00005 0.00000 -0.00013
Xe11 -0.00017 0.00000 -0.00009
Xe12 0.00006 0.00000 0.00190
Hg1 0.00047 0.00000 -0.00102
Hg2 0.00020 0.00000 -0.00084
Hg3 0.00047 0.00000 0.00102
Hg4 0.00092 0.00000 0.00003
Hg5 0.00092 0.00000 -0.00003
Hg6 0.00020 0.00000 0.00084

Xe5 moved by 0.00000 0.00000 0.01500; energy -176971.444933
F1 0.00001 0.00000 -0.00754
F2 0.00002 0.00000 -0.00197
F3 0.00003 0.00000 -0.00644
F4 0.00003 0.00000 -0.00727
F5 0.00002 0.00000 -0.00651
F6 0.00005 0.00000 -0.00687
F7 0.00003 0.00000 -0.00160
F8 0.00003 0.00000 -0.00798
F9 -0.00004 0.00000 0.24090
F10 0.00001 0.00000 0.01956
F11 0.00002 0.00000 0.02017
F12 -0.00005 0.00000 0.25805
F13 0.00013 0.00000 -0.00625
F14 0.00019 0.00000 -0.00664
F15 0.00013 0.00000 -0.00657
F16 0.00002 0.00000 -0.00678
F17 0.00005 0.00000 -0.00691
F18 0.00003 0.00000 -0.00690
F19 0.00027 0.00000 -0.00409
F20 -0.00105 0.00000 -0.00457
F21 -0.00176 0.00000 -0.00315
F22 0.00087 0.00000 -0.00446
F23 -0.00116 0.00000 -0.00595
F24 0.00076 0.00000 -0.00366
F25 -0.00086 0.00000 -0.00442
F26 0.00015 0.00000 -0.00534
F27 0.00071 0.00000 -0.00428
F28 -0.00156 0.00000 -0.00473
F29 -0.00120 0.00000 -0.00413
F30 0.00037 0.00000 -0.00469
F31 0.00000 0.00000 -0.00670
F32 0.00013 0.00000 -0.00690
F33 0.00012 0.00000 -0.00731
F34 0.00012 0.00000 -0.00688
F35 0.00298 0.00000 -0.00402
F36 -0.00234 0.00000 -0.00831
Xe1 -0.00002 0.00000 0.01431
Xe2 -0.00007 0.00000 0.01341
Xe3 0.00007 0.00000 0.01177
Xe4 -0.00002 0.00000 0.00722
Xe5 0.00012 0.00000 -0.54858
Xe6 -0.00003 0.00000 0.00719
Xe7 -0.00021 0.00000 0.01351
Xe8 -0.00006 0.00000 0.01355
Xe9 -0.00007 0.00000 0.01433
Xe10 -0.00005 0.00000 0.01335
Xe11 -0.00015 0.00000 0.01333
Xe12 0.00005 0.00000 0.01559
Hg1 -0.00054 0.00000 0.00785
Hg2 0.00122 0.00000 0.00753
Hg3 0.00148 0.00000 0.00989
Hg4 -0.00009 0.00000 0.00887
Hg5 0.00192 0.00000 0.00880
Hg6 -0.00082 0.00000 0.00923

Xe5 moved by 0.00000 0.00000 -0.01500; energy -176971.444934
F1 0.00001 0.00000 0.00799
F2 0.00002 0.00000 0.00154
F3 0.00003 0.00000 0.00689
F4 0.00003 0.00000 0.00688
F5 0.00002 0.00000 0.00698
F6 0.00005 0.00000 0.00655
F7 0.00003 0.00000 0.00191
F8 0.00003 0.00000 0.00755
F9 0.00009 0.00000 -0.25803
F10 0.00002 0.00000 -0.02017
F11 0.00002 0.00000 -0.01956
F12 0.00008 0.00000 -0.24088
F13 0.00011 0.00000 0.00688
F14 0.00012 0.00000 0.00731
F15 0.00012 0.00000 0.00687
F16 0.00000 0.00000 0.00670
F17 0.00005 0.00000 0.00724
F18 0.00002 0.00000 0.00643
F19 -0.00157 0.00000 0.00473
F20 0.00071 0.00000 0.00428
F21 0.00015 0.00000 0.00534
F22 -0.00086 0.00000 0.00442
F23 -0.00234 0.00000 0.00831
F24 0.00297 0.00000 0.00403
F25 0.00087 0.00000 0.00446
F26 -0.00176 0.00000 0.00315
F27 -0.00105 0.00000 0.00457
F28 0.00026 0.00000 0.00409
F29 0.00037 0.00000 0.00469
F30 -0.00120 0.00000 0.00413
F31 0.00002 0.00000 0.00677
F32 0.00012 0.00000 0.00660
F33 0.00019 0.00000 0.00664
F34 0.00013 0.00000 0.00625
F35 0.00076 0.00000 0.00366
F36 -0.00116 0.00000 0.00595
Xe1 -0.00001 0.00000 -0.01434
Xe2 -0.00006 0.00000 -0.01344
Xe3 0.00005 0.00000 -0.01558
Xe4 -0.00001 0.00000 -0.00716
Xe5 -0.00017 0.00000 0.54857
Xe6 -0.00002 0.00000 -0.00719
Xe7 -0.00014 0.00000 -0.01333
Xe8 -0.00004 0.00000 -0.01329
Xe9 -0.00006 0.00000 -0.01431
Xe10 -0.00005 0.00000 -0.01361
Xe11 -0.00020 0.00000 -0.01350
Xe12 0.00007 0.00000 -0.01178
Hg1 0.00148 0.00000 -0.00989
Hg2 -0.00082 0.00000 -0.00923
Hg3 -0.00054 0.00000 -0.00785
Hg4 0.00192 0.00000 -0.00880
Hg5 -0.00008 0.00000 -0.00887
Hg6 0.00122 0.00000 -0.00753

Xe7 moved by 0.01031 0.01089 0.00000; energy -176971.448521
F1 0.00001 0.00000 0.00025
F2 0.00002 0.00000 -0.00025
F3 0.00003 0.00000 0.00024
F4 0.00003 0.00000 -0.00019
F5 0.00002 0.00000 0.00025
F6 0.00005 0.00000 -0.00015
F7 0.00003 0.00000 0.00021
F8 0.00003 -0.00001 -0.00022
F9 0.00002 0.00000 0.00027
F10 0.00001 0.00000 -0.00023
F11 0.00002 0.00000 0.00025
F12 0.00002 0.00000 -0.00023
F13 0.02135 0.02281 0.00031
F14 0.00114 0.00101 0.00019
F15 0.00116 0.00105 0.00021
F16 0.02125 0.02285 -0.00056
F17 0.00008 0.00003 0.00018
F18 -0.00005 -0.00010 -0.00026
F19 -0.00065 0.00000 0.00033
F20 -0.00017 0.00000 -0.00014
F21 -0.00080 0.00000 0.00110
F22 0.00001 0.00000 -0.00002
F23 -0.00181 -0.00009 0.00121
F24 0.00188 0.00002 0.00017
F25 0.00001 0.00000 0.00003
F26 -0.00081 0.00000 -0.00108
F27 -0.00017 0.00000 0.00015
F28 -0.00065 0.00000 -0.00031
F29 -0.00041 0.00000 0.00029
F30 -0.00042 0.00000 -0.00027
F31 0.00001 0.00000 0.00005
F32 0.00013 0.00000 -0.00014
F33 0.00016 0.00000 -0.00032
F34 0.00012 0.00000 -0.00031
F35 0.00186 0.00000 -0.00017
F36 -0.00175 0.00000 -0.00117
Xe1 -0.00002 0.00000 -0.00004
Xe2 -0.00007 0.00000 -0.00004
Xe3 0.00151 0.00180 -0.00196
Xe4 -0.00002 0.00000 0.00000
Xe5 -0.00003 0.00000 -0.00003
Xe6 -0.00003 0.00000 -0.00002
Xe7 -0.04758 -0.05130 0.00067
Xe8 0.00151 0.00190 0.00021
Xe9 -0.00006 0.00001 -0.00001
Xe10 -0.00005 0.00000 -0.00016
Xe11 -0.00017 0.00000 -0.00011
Xe12 0.00006 0.00000 0.00188
Hg1 0.00047 0.00000 -0.00103
Hg2 0.00020 0.00001 -0.00085
Hg3 0.00047 0.00000 0.00101
Hg4 0.00092 0.00000 0.00002
Hg5 0.00092 0.00000 -0.00004
Hg6 0.00020 0.00000 0.00083

Xe7 moved by -0.01031 -0.01089 0.00000; energy -176971.448525
F1 0.00001 0.00000 0.00023
F2 0.00002 0.00000 -0.00027
F3 0.00003 0.00000 0.00022
F4 0.00003 0.00000 -0.00021
F5 0.00002 0.00000 0.00023
F6 0.00005 0.00000 -0.00017
F7 0.00003 0.00000 0.00019
F8 0.00003 0.00001 -0.00024
F9 0.00002 0.00000 0.00025
F10 0.00001 0.00000 -0.00025
F11 0.00002 0.00000 0.00023
F12 0.00002 0.00000 -0.00025
F13 -0.02111 -0.02282 0.00088
F14 -0.00083 -0.00100 0.00038
F15 -0.00091 -0.00105 0.00018
F16 -0.02122 -0.02285 -0.00004
F17 0.00003 -0.00003 0.00016
F18 0.00010 0.00010 -0.00026
F19 -0.00065 0.00000 0.00031
F20 -0.00017 0.00000 -0.00015
F21 -0.00081 0.00000 0.00108
F22 0.00001 0.00000 -0.00003
F23 -0.00168 0.00009 0.00119
F24 0.00184 -0.00002 0.00017
F25 0.00001 0.00000 0.00002
F26 -0.00080 0.00000 -0.00110
F27 -0.00017 0.00000 0.00014
F28 -0.00065 0.00000 -0.00033
F29 -0.00042 0.00000 0.00027
F30 -0.00041 0.00000 -0.00029
F31 0.00001 0.00000 0.00003
F32 0.00013 0.00000 -0.00016
F33 0.00016 0.00000 -0.00034
F34 0.00012 0.00000 -0.00033
F35 0.00187 0.00000 -0.00018
F36 -0.00175 0.00000 -0.00120
Xe1 -0.00002 0.00000 0.00000
Xe2 -0.00007 0.00000 0.00000
Xe3 -0.00139 -0.00179 -0.00198
Xe4 -0.00002 0.00000 0.00004
Xe5 -0.00003 0.00000 0.00002
Xe6 -0.00003 0.00000 0.00003
Xe7 0.04723 0.05129 -0.00054
Xe8 -0.00161 -0.00191 0.00021
Xe9 -0.00008 -0.00001 0.00004
Xe10 -0.00005 0.00000 -0.00011
Xe11 -0.00017 0.00000 -0.00007
Xe12 0.00006 0.00000 0.00192
Hg1 0.00047 0.00000 -0.00101
Hg2 0.00020 -0.00001 -0.00083
Hg3 0.00047 0.00000 0.00103
Hg4 0.00092 0.00000 0.00004
Hg5 0.00092 0.00000 -0.00002
Hg6 0.00020 0.00000 0.00086

Xe7 moved by 0.00000 0.00000 0.01500; energy -176971.444927
F1 0.00001 0.00000 -0.00647
F2 0.00002 0.00000 -0.00696
F3 0.00003 0.00000 -0.00648
F4 0.00003 0.00000 -0.00690
F5 0.00002 0.00000 -0.00647
F6 0.00005 0.00000 -0.00687
F7 0.00003 0.00000 -0.00644
F8 0.00003 0.00000 -0.00727
F9 0.00003 0.00000 -0.00646
F10 0.00001 0.00000 -0.00691
F11 0.00002 0.00000 -0.00648
F12 0.00002 0.00000 -0.00694
F13 -0.00058 0.00000 0.24322
F14 0.00019 0.00000 0.01867
F15 0.00018 0.00000 0.02028
F16 -0.00047 0.00000 0.25773
F17 0.00005 0.00000 -0.00758
F18 0.00002 0.00000 -0.00191
F19 0.00027 0.00000 -0.00408
F20 -0.00104 0.00000 -0.00455
F21 -0.00161 0.00000 -0.00314
F22 0.00083 0.00000 -0.00444
F23 -0.00152 0.00000 -0.00119
F24 0.00049 0.00000 -0.00495
F25 -0.00085 0.00000 -0.00440
F26 0.00015 0.00000 -0.00532
F27 0.00071 0.00000 -0.00426
F28 -0.00156 0.00000 -0.00471
F29 -0.00120 0.00000 -0.00411
F30 0.00037 0.00000 -0.00467
F31 0.00000 0.00000 -0.00667
F32 0.00013 0.00000 -0.00687
F33 0.00012 0.00000 -0.00728
F34 0.00012 0.00000 -0.00684
F35 0.00297 0.00000 -0.00401
F36 -0.00233 0.00000 -0.00828
Xe1 -0.00002 0.00000 0.01340
Xe2 -0.00007 0.00000 0.01340
Xe3 0.00027 0.00000 0.00634
Xe4 -0.00002 0.00000 0.01338
Xe5 -0.00003 0.00000 0.01342
Xe6 -0.00003 0.00000 0.01342
Xe7 0.00087 0.00000 -0.54946
Xe8 -0.00004 0.00000 0.00719
Xe9 -0.00007 0.00000 0.01429
Xe10 -0.00005 0.00000 0.01328
Xe11 -0.00015 0.00000 0.01327
Xe12 0.00005 0.00000 0.01552
Hg1 -0.00054 0.00000 0.00779
Hg2 0.00162 0.00000 0.00815
Hg3 0.00147 0.00000 0.00985
Hg4 -0.00008 0.00000 0.00883
Hg5 0.00191 0.00000 0.00876
Hg6 -0.00082 0.00000 0.00919

Xe7 moved by 0.00000 0.00000 -0.01500; energy -176971.444924
F1 0.00001 0.00000 0.00694
F2 0.00002 0.00000 0.00645
F3 0.00003 0.00000 0.00693
F4 0.00003 0.00000 0.00651
F5 0.00002 0.00000 0.00694
F6 0.00005 0.00000 0.00655
F7 0.00003 0.00000 0.00683
F8 0.00003 0.00000 0.00682
F9 0.00002 0.00000 0.00697
F10 0.00001 0.00000 0.00645
F11 0.00002 0.00000 0.00694
F12 0.00002 0.00000 0.00648
F13 0.00088 0.00000 -0.26035
F14 0.00012 0.00000 -0.01814
F15 0.00007 0.00000 -0.01984
F16 0.00045 0.00000 -0.24023
F17 0.00005 0.00000 0.00789
F18 0.00003 0.00000 0.00152
F19 -0.00157 0.00000 0.00471
F20 0.00071 0.00000 0.00426
F21 0.00000 0.00000 0.00532
F22 -0.00082 0.00000 0.00440
F23 -0.00197 0.00000 0.00346
F24 0.00324 0.00000 0.00533
F25 0.00087 0.00000 0.00444
F26 -0.00175 0.00000 0.00313
F27 -0.00105 0.00000 0.00455
F28 0.00026 0.00000 0.00407
F29 0.00037 0.00000 0.00467
F30 -0.00120 0.00000 0.00411
F31 0.00002 0.00000 0.00674
F32 0.00012 0.00000 0.00657
F33 0.00019 0.00000 0.00661
F34 0.00013 0.00000 0.00622
F35 0.00076 0.00000 0.00365
F36 -0.00116 0.00000 0.00592
Xe1 -0.00001 0.00000 -0.01344
Xe2 -0.00006 0.00000 -0.01343
Xe3 -0.00015 0.00000 -0.01013
Xe4 -0.00001 0.00000 -0.01334
Xe5 -0.00002 0.00000 -0.01342
Xe6 -0.00002 0.00000 -0.01341
Xe7 -0.00123 0.00000 0.54981
Xe8 -0.00006 0.00000 -0.00694
Xe9 -0.00006 0.00000 -0.01424
Xe10 -0.00005 0.00000 -0.01355
Xe11 -0.00020 0.00000 -0.01344
Xe12 0.00007 0.00000 -0.01171
Hg1 0.00148 0.00000 -0.00984
Hg2 -0.00123 0.00000 -0.00986
Hg3 -0.00053 0.00000 -0.00781
Hg4 0.00192 0.00000 -0.00876
Hg5 -0.00008 0.00000 -0.00883
Hg6 0.00122 0.00000 -0.00750

Xe8 moved by 0.01031 0.01089 0.00000; energy -176971.448523
F1 0.00001 0.00000 0.00024
F2 0.00002 0.00000 -0.00026
F3 0.00003 0.00000 0.00023
F4 0.00003 0.00000 -0.00020
F5 0.00002 0.00000 0.00024
F6 0.00005 0.00000 -0.00016
F7 0.00005 0.00003 0.00021
F8 -0.00004 -0.00010 -0.00025
F9 0.00002 0.00000 0.00026
F10 0.00001 -0.00001 -0.00023
F11 0.00002 0.00000 0.00024
F12 0.00002 0.00000 -0.00024
F13 0.00004 -0.00010 0.00033
F14 0.00018 0.00003 0.00032
F15 0.02128 0.02275 0.00040
F16 0.00103 0.00103 -0.00010
F17 0.00106 0.00102 0.00021
F18 0.02117 0.02275 -0.00052
F19 -0.00065 0.00000 0.00032
F20 -0.00017 0.00000 -0.00014
F21 -0.00080 0.00000 0.00109
F22 0.00001 0.00000 -0.00002
F23 -0.00175 -0.00001 0.00118
F24 0.00187 0.00000 0.00018
F25 0.00001 0.00000 0.00002
F26 -0.00080 0.00000 -0.00109
F27 -0.00017 0.00000 0.00015
F28 -0.00065 0.00000 -0.00032
F29 -0.00041 0.00000 0.00028
F30 -0.00041 0.00000 -0.00028
F31 0.00001 0.00000 0.00005
F32 0.00013 0.00000 -0.00015
F33 0.00016 0.00000 -0.00033
F34 0.00012 0.00000 -0.00031
F35 0.00187 0.00000 -0.00018
F36 -0.00175 0.00000 -0.00118
Xe1 -0.00002 0.00000 -0.00002
Xe2 -0.00007 0.00000 -0.00002
Xe3 0.00007 0.00002 -0.00190
Xe4 -0.00001 0.00002 0.00002
Xe5 -0.00003 0.00000 0.00000
Xe6 -0.00003 0.00000 0.00000
Xe7 0.00138 0.00191 0.00002
Xe8 -0.04738 -0.05121 0.00016
Xe9 0.00147 0.00188 0.00010
Xe10 -0.00005 0.00000 -0.00014
Xe11 -0.00017 0.00000 -0.00009
Xe12 0.00006 0.00000 0.00190
Hg1 0.00047 0.00000 -0.00102
Hg2 0.00020 0.00000 -0.00084
Hg3 0.00047 0.00000 0.00102
Hg4 0.00092 0.00000 0.00003
Hg5 0.00092 0.00000 -0.00003
Hg6 0.00020 0.00000 0.00084

Xe8 moved by -0.01031 -0.01089 0.00000; energy -176971.448524
F1 0.00001 0.00000 0.00024
F2 0.00002 0.00000 -0.00026
F3 0.00003 0.00000 0.00023
F4 0.00003 0.00000 -0.00020
F5 0.00002 0.00000 0.00024
F6 0.00005 0.00000 -0.00016
F7 0.00000 -0.00003 0.00020
F8 0.00011 0.00010 -0.00025
F9 0.00002 0.00000 0.00026
F10 0.00001 0.00001 -0.00024
F11 0.00002 0.00000 0.00024
F12 0.00002 0.00000 -0.00024
F13 0.00020 0.00010 0.00033
F14 0.00013 -0.00003 0.00033
F15 -0.02103 -0.02275 0.00042
F16 -0.00101 -0.00103 -0.00008
F17 -0.00096 -0.00101 0.00021
F18 -0.02112 -0.02275 -0.00050
F19 -0.00065 0.00000 0.00032
F20 -0.00017 0.00000 -0.00015
F21 -0.00080 0.00000 0.00109
F22 0.00001 0.00000 -0.00002
F23 -0.00174 0.00001 0.00118
F24 0.00187 0.00000 0.00018
F25 0.00001 0.00000 0.00002
F26 -0.00080 0.00000 -0.00109
F27 -0.00017 0.00000 0.00014
F28 -0.00065 0.00000 -0.00032
F29 -0.00041 0.00000 0.00028
F30 -0.00041 0.00000 -0.00028
F31 0.00001 0.00000 0.00004
F32 0.00013 0.00000 -0.00015
F33 0.00016 0.00000 -0.00033
F34 0.00012 0.00000 -0.00032
F35 0.00187 0.00000 -0.00018
F36 -0.00175 0.00000 -0.00118
Xe1 -0.00002 0.00000 -0.00002
Xe2 -0.00007 0.00000 -0.00002
Xe3 0.00005 -0.00001 -0.00189
Xe4 -0.00003 -0.00001 0.00002
Xe5 -0.00003 0.00000 0.00000
Xe6 -0.00003 0.00000 0.00001
Xe7 -0.00173 -0.00190 0.00001
Xe8 0.04728 0.05121 0.00012
Xe9 -0.00161 -0.00188 0.00009
Xe10 -0.00005 0.00000 -0.00013
Xe11 -0.00017 0.00000 -0.00009
Xe12 0.00006 0.00000 0.00190
Hg1 0.00047 0.00000 -0.00102
Hg2 0.00020 0.00000 -0.00084
Hg3 0.00047 0.00000 0.00102
Hg4 0.00092 0.00000 0.00003
Hg5 0.00092 0.00000 -0.00003
Hg6 0.00020 0.00000 0.00084

Xe8 moved by 0.00000 0.00000 0.01500; energy -176971.444937
F1 0.00001 0.00000 -0.00650
F2 0.00002 0.00000 -0.00699
F3 0.00003 0.00000 -0.00651
F4 0.00003 0.00000 -0.00693
F5 0.00002 0.00000 -0.00650
F6 0.00005 0.00000 -0.00690
F7 0.00003 0.00000 -0.00758
F8 0.00003 0.00000 -0.00194
F9 0.00003 0.00000 -0.00641
F10 0.00001 0.00000 -0.00731
F11 0.00002 0.00000 -0.00651
F12 0.00002 0.00000 -0.00694
F13 0.00012 0.00000 -0.00133
F14 0.00019 0.00000 -0.00763
F15 0.00002 0.00000 0.24042
F16 0.00001 0.00000 0.01993
F17 0.00005 0.00000 0.02007
F18 -0.00007 0.00000 0.25813
F19 0.00027 0.00000 -0.00409
F20 -0.00105 0.00000 -0.00457
F21 -0.00177 0.00000 -0.00316
F22 0.00088 0.00000 -0.00446
F23 -0.00113 0.00000 -0.00629
F24 0.00078 0.00000 -0.00355
F25 -0.00086 0.00000 -0.00442
F26 0.00015 0.00000 -0.00534
F27 0.00071 0.00000 -0.00428
F28 -0.00156 0.00000 -0.00473
F29 -0.00120 0.00000 -0.00413
F30 0.00037 0.00000 -0.00469
F31 0.00000 0.00000 -0.00670
F32 0.00013 0.00000 -0.00690
F33 0.00012 0.00000 -0.00731
F34 0.00012 0.00000 -0.00687
F35 0.00298 0.00000 -0.00402
F36 -0.00234 0.00000 -0.00831
Xe1 -0.00002 0.00000 0.01345
Xe2 -0.00007 0.00000 0.01346
Xe3 0.00006 0.00000 0.01259
Xe4 -0.00002 0.00000 0.01435
Xe5 -0.00003 0.00000 0.01342
Xe6 -0.00003 0.00000 0.01349
Xe7 -0.00017 0.00000 0.00716
Xe8 0.00014 0.00000 -0.54826
Xe9 -0.00007 0.00000 0.00721
Xe10 -0.00005 0.00000 0.01334
Xe11 -0.00015 0.00000 0.01333
Xe12 0.00005 0.00000 0.01558
Hg1 -0.00054 0.00000 0.00785
Hg2 0.00118 0.00000 0.00749
Hg3 0.00148 0.00000 0.00989
Hg4 -0.00009 0.00000 0.00887
Hg5 0.00192 0.00000 0.00880
Hg6 -0.00082 0.00000 0.00923

Xe8 moved by 0.00000 0.00000 -0.01500; energy -176971.444933
F1 0.00001 0.00000 0.00697
F2 0.00002 0.00000 0.00649
F3 0.00003 0.00000 0.00696
F4 0.00003 0.00000 0.00654
F5 0.00002 0.00000 0.00697
F6 0.00005 0.00000 0.00658
F7 0.00003 0.00000 0.00795
F8 0.00003 0.00000 0.00157
F9 0.00002 0.00000 0.00692
F10 0.00001 0.00000 0.00684
F11 0.00002 0.00000 0.00698
F12 0.00002 0.00000 0.00648
F13 0.00012 0.00000 0.00187
F14 0.00012 0.00000 0.00832
F15 0.00024 0.00000 -0.25774
F16 0.00001 0.00000 -0.02016
F17 0.00005 0.00000 -0.01961
F18 0.00011 0.00000 -0.24096
F19 -0.00157 0.00000 0.00473
F20 0.00071 0.00000 0.00428
F21 0.00016 0.00000 0.00534
F22 -0.00086 0.00000 0.00442
F23 -0.00237 0.00000 0.00865
F24 0.00296 0.00000 0.00391
F25 0.00087 0.00000 0.00446
F26 -0.00176 0.00000 0.00315
F27 -0.00105 0.00000 0.00457
F28 0.00027 0.00000 0.00409
F29 0.00037 0.00000 0.00469
F30 -0.00120 0.00000 0.00413
F31 0.00002 0.00000 0.00677
F32 0.00012 0.00000 0.00660
F33 0.00019 0.00000 0.00664
F34 0.00013 0.00000 0.00625
F35 0.00076 0.00000 0.00366
F36 -0.00116 0.00000 0.00595
Xe1 -0.00001 0.00000 -0.01349
Xe2 -0.00006 0.00000 -0.01349
Xe3 0.00006 0.00000 -0.01642
Xe4 -0.00001 0.00000 -0.01429
Xe5 -0.00002 0.00000 -0.01343
Xe6 -0.00002 0.00000 -0.01347
Xe7 -0.00018 0.00000 -0.00697
Xe8 -0.00024 0.00000 0.54849
Xe9 -0.00007 0.00000 -0.00719
Xe10 -0.00005 0.00000 -0.01361
Xe11 -0.00020 0.00000 -0.01350
Xe12 0.00007 0.00000 -0.01177
Hg1 0.00148 0.00000 -0.00990
Hg2 -0.00078 0.00000 -0.00919
Hg3 -0.00054 0.00000 -0.00785
Hg4 0.00192 0.00000 -0.00880
Hg5 -0.00008 0.00000 -0.00887
Hg6 0.00122 0.00000 -0.00753

Hg1 moved by 0.01031 0.01089 0.00000; energy -176971.448327
F1 0.00001 0.00000 0.00058
F2 0.00002 0.00000 0.00009
F3 0.00003 0.00000 0.00058
F4 0.00003 0.00000 0.00015
F5 0.00002 0.00000 0.00059
F6 0.00005 0.00000 0.00018
F7 0.00003 0.00000 0.00055
F8 0.00003 0.00000 0.00012
F9 0.00002 0.00000 0.00060
F10 0.00001 0.00000 0.00011
F11 0.00002 0.00000 0.00058
F12 0.00002 0.00000 0.00011
F13 0.00012 0.00000 0.00066
F14 0.00017 0.00000 0.00067
F15 0.00012 0.00000 0.00050
F16 0.00001 0.00000 0.00030
F17 0.00005 0.00000 0.00051
F18 0.00002 0.00000 0.00010
F19 0.04693 0.00238 -0.03857
F20 -0.00272 0.01466 -0.00296
F21 -0.00372 0.01268 -0.00145
F22 0.04858 0.00275 -0.03583
F23 -0.00187 -0.00011 0.00163
F24 0.00225 0.00016 0.00096
F25 0.00005 0.00000 0.00025
F26 -0.00085 0.00000 -0.00087
F27 -0.00019 0.00000 0.00037
F28 -0.00060 0.00000 -0.00008
F29 0.00051 0.00008 0.00053
F30 -0.00071 -0.00023 0.00028
F31 0.00001 0.00000 0.00039
F32 0.00013 0.00000 0.00020
F33 0.00016 0.00000 0.00003
F34 0.00012 0.00000 0.00002
F35 0.00181 0.00000 0.00002
F36 -0.00172 0.00000 -0.00082
Xe1 -0.00002 0.00000 -0.00071
Xe2 -0.00007 0.00000 -0.00071
Xe3 0.00001 0.00000 -0.00258
Xe4 -0.00002 0.00000 -0.00067
Xe5 -0.00003 0.00000 -0.00070
Xe6 -0.00003 0.00000 -0.00069
Xe7 -0.00017 0.00000 -0.00060
Xe8 -0.00005 0.00000 -0.00056
Xe9 -0.00007 0.00000 -0.00067
Xe10 -0.00005 0.00000 -0.00083
Xe11 -0.00017 0.00000 -0.00078
Xe12 0.00006 0.00000 0.00120
Hg1 -0.10067 -0.03719 0.07729
Hg2 0.00543 0.00231 -0.00081
Hg3 0.00041 0.00000 0.00056
Hg4 0.00099 -0.00002 -0.00041
Hg5 0.00521 0.00252 0.00019
Hg6 0.00025 0.00000 0.00041

Hg1 moved by -0.01031 -0.01089 0.00000; energy -176971.448317
F1 0.00001 0.00000 -0.00011
F2 0.00002 0.00000 -0.00060
F3 0.00003 0.00000 -0.00012
F4 0.00003 0.00000 -0.00055
F5 0.00002 0.00000 -0.00010
F6 0.00005 0.00000 -0.00051
F7 0.00003 0.00000 -0.00015
F8 0.00003 0.00000 -0.00058
F9 0.00002 0.00000 -0.00009
F10 0.00001 0.00000 -0.00058
F11 0.00002 0.00000 -0.00011
F12 0.00002 0.00000 -0.00058
F13 0.00012 0.00000 -0.00003
F14 0.00014 0.00000 -0.00001
F15 0.00013 0.00000 -0.00019
F16 0.00001 0.00000 -0.00039
F17 0.00005 0.00000 -0.00018
F18 0.00002 0.00000 -0.00059
F19 -0.04636 -0.00314 0.03679
F20 0.00236 -0.01469 0.00196
F21 0.00214 -0.01268 0.00426
F22 -0.05060 -0.00196 0.03828
F23 -0.00162 0.00011 0.00074
F24 0.00150 -0.00016 -0.00059
F25 -0.00004 0.00000 -0.00021
F26 -0.00075 0.00000 -0.00131
F27 -0.00015 0.00000 -0.00008
F28 -0.00070 0.00000 -0.00056
F29 -0.00137 -0.00009 0.00003
F30 -0.00012 0.00023 -0.00085
F31 0.00001 0.00000 -0.00030
F32 0.00013 0.00000 -0.00050
F33 0.00015 0.00000 -0.00069
F34 0.00012 0.00000 -0.00065
F35 0.00192 0.00000 -0.00038
F36 -0.00178 0.00000 -0.00155
Xe1 -0.00002 0.00000 0.00067
Xe2 -0.00007 0.00000 0.00067
Xe3 0.00012 0.00000 -0.00122
Xe4 -0.00002 0.00000 0.00071
Xe5 -0.00003 0.00000 0.00069
Xe6 -0.00003 0.00000 0.00070
Xe7 -0.00018 0.00000 0.00079
Xe8 -0.00005 0.00000 0.00083
Xe9 -0.00007 0.00000 0.00071
Xe10 -0.00005 0.00000 0.00056
Xe11 -0.00017 0.00000 0.00060
Xe12 0.00006 0.00000 0.00261
Hg1 0.10175 0.03720 -0.07931
Hg2 -0.00496 -0.00233 -0.00077
Hg3 0.00052 0.00000 0.00148
Hg4 0.00084 0.00002 0.00047
Hg5 -0.00343 -0.00251 -0.00040
Hg6 0.00015 0.00000 0.00128

Hg1 moved by 0.00000 0.00000 0.01500; energy -176971.447386
F1 0.00001 0.00000 -0.00420
F2 0.00002 0.00000 -0.00469
F3 0.00003 0.00000 -0.00421
F4 0.00003 0.00000 -0.00464
F5 0.00002 0.00000 -0.00420
F6 0.00005 0.00000 -0.00460
F7 0.00003 0.00000 -0.00424
F8 0.00003 0.00000 -0.00467
F9 0.00002 0.00000 -0.00418
F10 0.00001 0.00000 -0.00467
F11 0.00002 0.00000 -0.00420
F12 0.00002 0.00000 -0.00467
F13 0.00012 0.00000 -0.00400
F14 0.00025 0.00000 -0.00433
F15 0.00013 0.00000 -0.00430
F16 0.00002 0.00000 -0.00447
F17 0.00005 0.00000 -0.00427
F18 0.00003 0.00000 -0.00468
F19 -0.05849 0.00000 0.07238
F20 0.00453 0.00000 0.03195
F21 0.00333 0.00000 0.03037
F22 -0.06397 0.00000 0.07481
F23 -0.00177 0.00000 -0.00424
F24 0.00196 0.00000 -0.00153
F25 -0.00055 0.00000 -0.00291
F26 -0.00017 0.00000 -0.00390
F27 0.00036 0.00000 -0.00279
F28 -0.00126 0.00000 -0.00327
F29 -0.00077 0.00000 -0.00215
F30 -0.00026 0.00000 -0.00309
F31 0.00000 0.00000 -0.00439
F32 0.00013 0.00000 -0.00460
F33 0.00013 0.00000 -0.00493
F34 0.00012 0.00000 -0.00464
F35 0.00260 0.00000 -0.00271
F36 -0.00214 0.00000 -0.00588
Xe1 -0.00002 0.00000 0.00885
Xe2 -0.00007 0.00000 0.00886
Xe3 -0.00016 0.00000 0.00775
Xe4 -0.00002 0.00000 0.00890
Xe5 -0.00003 0.00000 0.00887
Xe6 -0.00003 0.00000 0.00888
Xe7 -0.00020 0.00000 0.00891
Xe8 -0.00005 0.00000 0.00901
Xe9 -0.00007 0.00000 0.00889
Xe10 -0.00005 0.00000 0.00874
Xe11 -0.00016 0.00000 0.00875
Xe12 0.00005 0.00000 0.01092
Hg1 0.11445 0.00000 -0.22026
Hg2 0.00028 0.00000 0.00634
Hg3 0.00113 0.00000 0.00691
Hg4 0.00028 0.00000 0.00649
Hg5 0.00045 0.00000 0.00755
Hg6 -0.00047 0.00000 0.00637

Hg1 moved by 0.00000 0.00000 -0.01500; energy -176971.447416
F1 0.00001 0.00000 0.00467
F2 0.00002 0.00000 0.00417
F3 0.00003 0.00000 0.00466
F4 0.00003 0.00000 0.00423
F5 0.00002 0.00000 0.00467
F6 0.00005 0.00000 0.00427
F7 0.00003 0.00000 0.00463
F8 0.00003 0.00000 0.00420
F9 0.00002 0.00000 0.00469
F10 0.00001 0.00000 0.00420
F11 0.00002 0.00000 0.00467
F12 0.00002 0.00000 0.00420
F13 0.00012 0.00000 0.00462
F14 0.00006 0.00000 0.00499
F15 0.00012 0.00000 0.00459
F16 0.00000 0.00000 0.00438
F17 0.00005 0.00000 0.00459
F18 0.00002 0.00000 0.00419
F19 0.06068 0.00000 -0.07349
F20 -0.00513 0.00000 -0.03258
F21 -0.00466 0.00000 -0.02771
F22 0.06058 0.00000 -0.07333
F23 -0.00174 0.00000 0.00659
F24 0.00177 0.00000 0.00189
F25 0.00056 0.00000 0.00294
F26 -0.00143 0.00000 0.00171
F27 -0.00069 0.00000 0.00307
F28 -0.00004 0.00000 0.00263
F29 -0.00007 0.00000 0.00269
F30 -0.00057 0.00000 0.00253
F31 0.00002 0.00000 0.00447
F32 0.00012 0.00000 0.00429
F33 0.00018 0.00000 0.00425
F34 0.00013 0.00000 0.00400
F35 0.00114 0.00000 0.00235
F36 -0.00136 0.00000 0.00350
Xe1 -0.00001 0.00000 -0.00888
Xe2 -0.00006 0.00000 -0.00888
Xe3 0.00028 0.00000 -0.01153
Xe4 -0.00001 0.00000 -0.00884
Xe5 -0.00002 0.00000 -0.00887
Xe6 -0.00002 0.00000 -0.00886
Xe7 -0.00015 0.00000 -0.00872
Xe8 -0.00005 0.00000 -0.00873
Xe9 -0.00006 0.00000 -0.00884
Xe10 -0.00005 0.00000 -0.00899
Xe11 -0.00019 0.00000 -0.00891
Xe12 0.00007 0.00000 -0.00709
Hg1 -0.11359 0.00000 0.21838
Hg2 0.00006 0.00000 -0.00811
Hg3 -0.00020 0.00000 -0.00485
Hg4 0.00155 0.00000 -0.00642
Hg5 0.00144 0.00000 -0.00760
Hg6 0.00087 0.00000 -0.00467

Hg2 moved by 0.01031 0.01089 0.00000; energy -176971.448215
F1 0.00001 0.00000 -0.00011
F2 0.00002 0.00000 -0.00061
F3 0.00003 0.00000 -0.00012
F4 0.00003 0.00000 -0.00055
F5 0.00002 0.00000 -0.00011
F6 0.00005 0.00000 -0.00051
F7 0.00003 0.00000 -0.00015
F8 0.00003 0.00000 -0.00058
F9 0.00002 0.00000 -0.00009
F10 0.00001 0.00000 -0.00058
F11 0.00002 0.00000 -0.00011
F12 0.00002 0.00000 -0.00058
F13 0.00013 0.00000 -0.00036
F14 0.00002 0.00011 0.00136
F15 0.00012 0.00000 -0.00016
F16 0.00001 0.00000 -0.00053
F17 0.00005 0.00000 -0.00019
F18 0.00002 0.00000 -0.00058
F19 0.00052 0.00012 -0.00002
F20 -0.00059 -0.00028 -0.00081
F21 0.05502 0.00721 0.04143
F22 -0.00377 0.01093 0.00526
F23 -0.00067 0.01506 0.00133
F24 0.06133 0.00219 0.08185
F25 -0.00004 0.00000 -0.00021
F26 -0.00075 0.00000 -0.00131
F27 -0.00013 0.00000 -0.00008
F28 -0.00070 0.00000 -0.00055
F29 -0.00041 0.00000 0.00006
F30 -0.00037 0.00000 -0.00053
F31 0.00001 0.00000 -0.00030
F32 0.00013 0.00000 -0.00050
F33 0.00015 0.00000 -0.00069
F34 0.00012 0.00000 -0.00065
F35 0.00192 0.00000 -0.00038
F36 -0.00178 0.00000 -0.00155
Xe1 -0.00002 0.00000 0.00067
Xe2 -0.00007 0.00000 0.00068
Xe3 0.00093 0.00165 -0.00786
Xe4 -0.00002 0.00000 0.00072
Xe5 -0.00003 0.00000 0.00069
Xe6 -0.00003 0.00000 0.00070
Xe7 -0.00017 0.00001 0.00106
Xe8 -0.00005 0.00000 0.00081
Xe9 -0.00007 0.00000 0.00072
Xe10 -0.00005 0.00000 0.00056
Xe11 -0.00017 0.00000 0.00060
Xe12 0.00006 0.00000 0.00261
Hg1 0.00571 0.00231 -0.00101
Hg2 -0.11922 -0.03928 -0.12240
Hg3 0.00052 0.00000 0.00148
Hg4 0.00086 0.00000 0.00049
Hg5 0.00100 -0.00002 0.00041
Hg6 0.00015 0.00000 0.00128

Hg2 moved by -0.01031 -0.01089 0.00000; energy -176971.448198
F1 0.00001 0.00000 0.00059
F2 0.00002 0.00000 0.00009
F3 0.00003 0.00000 0.00058
F4 0.00003 0.00000 0.00015
F5 0.00002 0.00000 0.00060
F6 0.00005 0.00000 0.00019
F7 0.00003 0.00000 0.00055
F8 0.00003 0.00000 0.00012
F9 0.00002 0.00000 0.00061
F10 0.00001 0.00000 0.00012
F11 0.00002 0.00000 0.00059
F12 0.00002 0.00000 0.00012
F13 0.00011 0.00000 0.00100
F14 0.00030 -0.00010 -0.00074
F15 0.00013 0.00000 0.00047
F16 0.00001 0.00000 0.00046
F17 0.00005 0.00000 0.00052
F18 0.00002 0.00000 0.00010
F19 -0.00178 -0.00011 0.00066
F20 0.00025 0.00027 0.00050
F21 -0.05945 -0.00652 -0.04232
F22 0.00376 -0.01116 -0.00580
F23 -0.00315 -0.01568 0.00138
F24 -0.05669 -0.00358 -0.07872
F25 0.00005 0.00000 0.00025
F26 -0.00085 0.00000 -0.00087
F27 -0.00021 0.00000 0.00038
F28 -0.00060 0.00000 -0.00009
F29 -0.00042 0.00000 0.00050
F30 -0.00046 0.00000 -0.00003
F31 0.00001 0.00000 0.00040
F32 0.00013 0.00000 0.00020
F33 0.00016 0.00000 0.00004
F34 0.00012 0.00000 0.00003
F35 0.00181 0.00000 0.00002
F36 -0.00172 0.00000 -0.00081
Xe1 -0.00002 0.00000 -0.00073
Xe2 -0.00007 0.00000 -0.00072
Xe3 -0.00083 -0.00169 0.00436
Xe4 -0.00002 0.00000 -0.00068
Xe5 -0.00003 0.00000 -0.00071
Xe6 -0.00003 0.00000 -0.00070
Xe7 -0.00017 -0.00001 -0.00090
Xe8 -0.00005 0.00000 -0.00055
Xe9 -0.00007 0.00000 -0.00069
Xe10 -0.00005 0.00000 -0.00084
Xe11 -0.00017 0.00000 -0.00079
Xe12 0.00006 0.00000 0.00118
Hg1 -0.00469 -0.00233 -0.00116
Hg2 0.12177 0.04088 0.12104
Hg3 0.00042 0.00000 0.00055
Hg4 0.00097 0.00000 -0.00044
Hg5 0.00084 0.00002 -0.00048
Hg6 0.00026 0.00000 0.00040

Hg2 moved by 0.00000 0.00000 0.01500; energy -176971.446674
F1 0.00001 0.00000 -0.00395
F2 0.00002 0.00000 -0.00445
F3 0.00003 0.00000 -0.00396
F4 0.00003 0.00000 -0.00439
F5 0.00002 0.00000 -0.00395
F6 0.00005 0.00000 -0.00435
F7 0.00003 0.00000 -0.00399
F8 0.00003 0.00000 -0.00442
F9 0.00002 0.00000 -0.00393
F10 0.00001 0.00000 -0.00442
F11 0.00002 0.00000 -0.00395
F12 0.00002 0.00000 -0.00442
F13 0.00012 0.00000 -0.00463
F14 0.00040 0.00000 0.00058
F15 0.00013 0.00000 -0.00399
F16 0.00002 0.00000 -0.00447
F17 0.00005 0.00000 -0.00403
F18 0.00003 0.00000 -0.00441
F19 -0.00059 0.00000 -0.00187
F20 -0.00030 0.00000 -0.00272
F21 0.08661 0.00000 0.09730
F22 -0.00367 0.00000 0.02810
F23 -0.01424 0.00000 0.02168
F24 0.11045 0.00000 0.15744
F25 -0.00053 0.00000 -0.00274
F26 -0.00021 0.00000 -0.00373
F27 0.00037 0.00000 -0.00261
F28 -0.00122 0.00000 -0.00307
F29 -0.00085 0.00000 -0.00248
F30 0.00009 0.00000 -0.00306
F31 0.00000 0.00000 -0.00415
F32 0.00013 0.00000 -0.00435
F33 0.00013 0.00000 -0.00467
F34 0.00012 0.00000 -0.00440
F35 0.00256 0.00000 -0.00257
F36 -0.00211 0.00000 -0.00562
Xe1 -0.00002 0.00000 0.00836
Xe2 -0.00007 0.00000 0.00836
Xe3 -0.00177 0.00000 0.00589
Xe4 -0.00002 0.00000 0.00840
Xe5 -0.00003 0.00000 0.00837
Xe6 -0.00003 0.00000 0.00838
Xe7 -0.00019 0.00000 0.00910
Xe8 -0.00005 0.00000 0.00847
Xe9 -0.00007 0.00000 0.00840
Xe10 -0.00005 0.00000 0.00825
Xe11 -0.00016 0.00000 0.00826
Xe12 0.00005 0.00000 0.01041
Hg1 0.00040 0.00000 0.00620
Hg2 -0.17823 0.00000 -0.31644
Hg3 0.00110 0.00000 0.00655
Hg4 0.00029 0.00000 0.00557
Hg5 0.00151 0.00000 0.00607
Hg6 -0.00044 0.00000 0.00606

Hg2 moved by 0.00000 0.00000 -0.01500; energy -176971.446726
F1 0.00001 0.00000 0.00443
F2 0.00002 0.00000 0.00393
F3 0.00003 0.00000 0.00442
F4 0.00003 0.00000 0.00399
F5 0.00002 0.00000 0.00443
F6 0.00005 0.00000 0.00403
F7 0.00003 0.00000 0.00439
F8 0.00003 0.00000 0.00396
F9 0.00002 0.00000 0.00445
F10 0.00001 0.00000 0.00395
F11 0.00002 0.00000 0.00443
F12 0.00002 0.00000 0.00396
F13 0.00012 0.00000 0.00523
F14 -0.00009 0.00000 0.00023
F15 0.00012 0.00000 0.00430
F16 0.00000 0.00000 0.00438
F17 0.00005 0.00000 0.00436
F18 0.00002 0.00000 0.00393
F19 -0.00071 0.00000 0.00250
F20 -0.00003 0.00000 0.00244
F21 -0.09287 0.00000 -0.09697
F22 0.00395 0.00000 -0.02856
F23 0.01025 0.00000 -0.01928
F24 -0.09890 0.00000 -0.14948
F25 0.00054 0.00000 0.00278
F26 -0.00140 0.00000 0.00155
F27 -0.00071 0.00000 0.00290
F28 -0.00008 0.00000 0.00244
F29 0.00002 0.00000 0.00304
F30 -0.00092 0.00000 0.00250
F31 0.00002 0.00000 0.00423
F32 0.00012 0.00000 0.00405
F33 0.00018 0.00000 0.00400
F34 0.00013 0.00000 0.00377
F35 0.00118 0.00000 0.00221
F36 -0.00138 0.00000 0.00325
Xe1 -0.00001 0.00000 -0.00840
Xe2 -0.00006 0.00000 -0.00840
Xe3 0.00185 0.00000 -0.00981
Xe4 -0.00001 0.00000 -0.00836
Xe5 -0.00002 0.00000 -0.00838
Xe6 -0.00002 0.00000 -0.00837
Xe7 -0.00016 0.00000 -0.00891
Xe8 -0.00005 0.00000 -0.00821
Xe9 -0.00007 0.00000 -0.00837
Xe10 -0.00005 0.00000 -0.00851
Xe11 -0.00019 0.00000 -0.00843
Xe12 0.00007 0.00000 -0.00660
Hg1 0.00046 0.00000 -0.00825
Hg2 0.17582 0.00000 0.30939
Hg3 -0.00016 0.00000 -0.00450
Hg4 0.00154 0.00000 -0.00550
Hg5 0.00032 0.00000 -0.00615
Hg6 0.00084 0.00000 -0.00437

Hg4 moved by 0.01031 0.01089 0.00000; energy -176971.448365
F1 0.00001 0.00000 0.00058
F2 0.00002 0.00000 0.00009
F3 0.00003 0.00000 0.00057
F4 0.00003 0.00000 0.00014
F5 0.00002 0.00000 0.00059
F6 0.00005 0.00000 0.00018
F7 0.00003 0.00000 0.00054
F8 0.00003 0.00000 0.00011
F9 0.00002 0.00000 0.00060
F10 0.00001 0.00000 0.00011
F11 0.00002 0.00000 0.00058
F12 0.00002 0.00000 0.00011
F13 0.00012 0.00000 0.00065
F14 0.00015 0.00000 0.00069
F15 0.00013 0.00000 0.00050
F16 0.00001 0.00000 0.00030
F17 0.00005 0.00000 0.00051
F18 0.00002 0.00000 0.00010
F19 -0.00095 -0.00022 0.00090
F20 0.00062 0.00009 0.00010
F21 -0.00076 0.00000 0.00132
F22 -0.00001 0.00000 0.00020
F23 -0.00178 0.00000 0.00155
F24 0.00192 0.00000 0.00037
F25 0.00097 0.00009 0.00029
F26 -0.00108 -0.00019 -0.00059
F27 0.04498 0.00189 -0.03669
F28 -0.00319 0.01467 -0.00322
F29 -0.00253 0.01252 -0.00235
F30 0.04473 0.00263 -0.03343
F31 0.00001 0.00000 0.00039
F32 0.00013 0.00000 0.00019
F33 0.00016 0.00000 0.00003
F34 0.00012 0.00000 0.00002
F35 0.00182 0.00000 0.00000
F36 -0.00171 0.00000 -0.00081
Xe1 -0.00002 0.00000 -0.00071
Xe2 -0.00007 0.00000 -0.00071
Xe3 0.00006 0.00000 -0.00260
Xe4 -0.00002 0.00000 -0.00067
Xe5 -0.00003 0.00000 -0.00069
Xe6 -0.00003 0.00000 -0.00068
Xe7 -0.00017 0.00000 -0.00059
Xe8 -0.00005 0.00000 -0.00055
Xe9 -0.00007 0.00000 -0.00067
Xe10 -0.00005 0.00000 -0.00082
Xe11 -0.00017 0.00000 -0.00077
Xe12 0.00006 0.00000 0.00120
Hg1 0.00054 -0.00002 -0.00146
Hg2 0.00015 0.00000 -0.00127
Hg3 0.00476 0.00252 0.00129
Hg4 -0.09452 -0.03646 0.07397
Hg5 0.00510 0.00250 0.00008
Hg6 0.00028 -0.00002 0.00043

Hg4 moved by -0.01031 -0.01089 0.00000; energy -176971.448346
F1 0.00001 0.00000 -0.00011
F2 0.00002 0.00000 -0.00060
F3 0.00003 0.00000 -0.00011
F4 0.00003 0.00000 -0.00054
F5 0.00002 0.00000 -0.00010
F6 0.00005 0.00000 -0.00051
F7 0.00003 0.00000 -0.00014
F8 0.00003 0.00000 -0.00057
F9 0.00002 0.00000 -0.00009
F10 0.00001 0.00000 -0.00058
F11 0.00002 0.00000 -0.00011
F12 0.00002 0.00000 -0.00058
F13 0.00012 0.00000 -0.00002
F14 0.00016 0.00000 -0.00003
F15 0.00013 0.00000 -0.00019
F16 0.00001 0.00000 -0.00039
F17 0.00005 0.00000 -0.00018
F18 0.00002 0.00000 -0.00059
F19 -0.00035 0.00022 -0.00025
F20 -0.00093 -0.00009 -0.00039
F21 -0.00085 0.00000 0.00086
F22 0.00002 0.00000 -0.00024
F23 -0.00172 0.00000 0.00082
F24 0.00181 0.00000 -0.00002
F25 -0.00099 -0.00009 -0.00025
F26 -0.00052 0.00020 -0.00161
F27 -0.04353 -0.00263 0.03466
F28 0.00186 -0.01469 0.00185
F29 0.00172 -0.01257 0.00359
F30 -0.04742 -0.00190 0.03524
F31 0.00001 0.00000 -0.00030
F32 0.00013 0.00000 -0.00049
F33 0.00015 0.00000 -0.00069
F34 0.00012 0.00000 -0.00065
F35 0.00191 0.00000 -0.00036
F36 -0.00178 0.00000 -0.00156
Xe1 -0.00002 0.00000 0.00067
Xe2 -0.00007 0.00000 0.00067
Xe3 0.00006 0.00000 -0.00120
Xe4 -0.00002 0.00000 0.00071
Xe5 -0.00003 0.00000 0.00068
Xe6 -0.00003 0.00000 0.00069
Xe7 -0.00018 0.00000 0.00078
Xe8 -0.00005 0.00000 0.00082
Xe9 -0.00007 0.00000 0.00071
Xe10 -0.00005 0.00000 0.00055
Xe11 -0.00017 0.00000 0.00059
Xe12 0.00006 0.00000 0.00260
Hg1 0.00040 0.00002 -0.00058
Hg2 0.00026 0.00000 -0.00041
Hg3 -0.00388 -0.00251 0.00061
Hg4 0.09645 0.03655 -0.07389
Hg5 -0.00322 -0.00252 -0.00002
Hg6 0.00012 0.00002 0.00125

Hg4 moved by 0.00000 0.00000 0.01500; energy -176971.447432
F1 0.00001 0.00000 -0.00418
F2 0.00002 0.00000 -0.00467
F3 0.00003 0.00000 -0.00419
F4 0.00003 0.00000 -0.00461
F5 0.00002 0.00000 -0.00417
F6 0.00005 0.00000 -0.00458
F7 0.00003 0.00000 -0.00422
F8 0.00003 0.00000 -0.00464
F9 0.00002 0.00000 -0.00416
F10 0.00001 0.00000 -0.00465
F11 0.00002 0.00000 -0.00418
F12 0.00002 0.00000 -0.00465
F13 0.00013 0.00000 -0.00399
F14 0.00018 0.00000 -0.00424
F15 0.00013 0.00000 -0.00427
F16 0.00002 0.00000 -0.00446
F17 0.00005 0.00000 -0.00425
F18 0.00003 0.00000 -0.00465
F19 -0.00047 0.00000 -0.00249
F20 -0.00042 0.00000 -0.00250
F21 -0.00144 0.00000 -0.00174
F22 0.00052 0.00000 -0.00296
F23 -0.00136 0.00000 -0.00350
F24 0.00115 0.00000 -0.00233
F25 -0.00039 0.00000 -0.00241
F26 -0.00055 0.00000 -0.00386
F27 -0.05574 0.00000 0.07010
F28 0.00408 0.00000 0.03162
F29 0.00336 0.00000 0.03119
F30 -0.05942 0.00000 0.07067
F31 0.00000 0.00000 -0.00437
F32 0.00013 0.00000 -0.00457
F33 0.00013 0.00000 -0.00491
F34 0.00012 0.00000 -0.00462
F35 0.00251 0.00000 -0.00266
F36 -0.00214 0.00000 -0.00590
Xe1 -0.00002 0.00000 0.00881
Xe2 -0.00007 0.00000 0.00881
Xe3 0.00006 0.00000 0.00707
Xe4 -0.00002 0.00000 0.00885
Xe5 -0.00003 0.00000 0.00882
Xe6 -0.00003 0.00000 0.00884
Xe7 -0.00020 0.00000 0.00888
Xe8 -0.00005 0.00000 0.00896
Xe9 -0.00007 0.00000 0.00885
Xe10 -0.00005 0.00000 0.00870
Xe11 -0.00016 0.00000 0.00870
Xe12 0.00006 0.00000 0.01090
Hg1 -0.00017 0.00000 0.00544
Hg2 0.00087 0.00000 0.00469
Hg3 0.00007 0.00000 0.00862
Hg4 0.10852 0.00000 -0.21527
Hg5 0.00082 0.00000 0.00737
Hg6 -0.00045 0.00000 0.00696

Hg4 moved by 0.00000 0.00000 -0.01500; energy -176971.447430
F1 0.00001 0.00000 0.00465
F2 0.00002 0.00000 0.00416
F3 0.00003 0.00000 0.00465
F4 0.00003 0.00000 0.00422
F5 0.00002 0.00000 0.00466
F6 0.00005 0.00000 0.00425
F7 0.00003 0.00000 0.00461
F8 0.00003 0.00000 0.00419
F9 0.00002 0.00000 0.00467
F10 0.00001 0.00000 0.00418
F11 0.00002 0.00000 0.00465
F12 0.00002 0.00000 0.00418
F13 0.00012 0.00000 0.00461
F14 0.00013 0.00000 0.00490
F15 0.00012 0.00000 0.00457
F16 0.00000 0.00000 0.00437
F17 0.00005 0.00000 0.00458
F18 0.00002 0.00000 0.00418
F19 -0.00083 0.00000 0.00313
F20 0.00008 0.00000 0.00222
F21 -0.00017 0.00000 0.00392
F22 -0.00051 0.00000 0.00292
F23 -0.00214 0.00000 0.00586
F24 0.00258 0.00000 0.00269
F25 0.00041 0.00000 0.00244
F26 -0.00106 0.00000 0.00167
F27 0.05871 0.00000 -0.07149
F28 -0.00566 0.00000 -0.03264
F29 -0.00394 0.00000 -0.03022
F30 0.05542 0.00000 -0.06981
F31 0.00002 0.00000 0.00446
F32 0.00012 0.00000 0.00428
F33 0.00018 0.00000 0.00424
F34 0.00013 0.00000 0.00399
F35 0.00122 0.00000 0.00230
F36 -0.00136 0.00000 0.00353
Xe1 -0.00001 0.00000 -0.00886
Xe2 -0.00006 0.00000 -0.00885
Xe3 0.00006 0.00000 -0.01087
Xe4 -0.00001 0.00000 -0.00881
Xe5 -0.00002 0.00000 -0.00884
Xe6 -0.00002 0.00000 -0.00883
Xe7 -0.00015 0.00000 -0.00870
Xe8 -0.00005 0.00000 -0.00870
Xe9 -0.00007 0.00000 -0.00881
Xe10 -0.00005 0.00000 -0.00897
Xe11 -0.00019 0.00000 -0.00888
Xe12 0.00006 0.00000 -0.00710
Hg1 0.00111 0.00000 -0.00747
Hg2 -0.00047 0.00000 -0.00638
Hg3 0.00092 0.00000 -0.00653
Hg4 -0.10680 0.00000 0.21555
Hg5 0.00097 0.00000 -0.00746
Hg6 0.00085 0.00000 -0.00527
```

The force constants are Φ(iα, jβ) = −ΔF(jβ)/Δu(iα), with the forces at rest taken off. In the first cell the force on F1 changes by -0.02969 eV/Å along its shift, so its spring that way is 0.02969/0.015 = 1.979 eV/Å² from this one sense. The two senses are averaged, and symmetry supplies the other atoms.

An exact Φ is symmetric, and each row sums to zero over the atoms, since moving the whole crystal costs nothing. The raw one is asymmetric by 0.00016 eV/Å² in root mean square and 0.0066 at most, and its sums miss zero by up to 0.00049. Both faults were taken out. That repair, weighted by the masses and applied to a mode's eigenvector, measures the mode's noise, which is taken as no less than the root-mean-square asymmetry divided by the mode's mean mass, weighted by the squared displacements. For the lowest mode its size is 5.85e-06 eV/Å²/amu, which is worth 521.47 × √5.85e-06 = 1.3 cm⁻¹. A mode whose frequency is under its own noise can't be told from zero.

Each site's own block of Φ gives the springs that hold it when all other atoms stand still, and the frequencies at which it would rattle alone:

| Site | Atoms | Principal springs (eV/Å²) | Lone frequencies (cm⁻¹) |
| --- | --- | --- | --- |
| F1 | 2 | 1.90 2.05 16.96 | 165 171 493 |
| F2 | 2 | 1.90 2.05 16.96 | 165 171 493 |
| F3 | 2 | 1.90 2.05 16.96 | 165 171 493 |
| F4 | 2 | 1.90 2.05 16.96 | 165 171 493 |
| F5 | 2 | 1.90 2.05 16.97 | 165 171 493 |
| F6 | 2 | 1.90 2.05 16.97 | 165 171 493 |
| F11 | 2 | 1.90 2.05 16.96 | 165 171 493 |
| F13 | 2 | 1.88 2.04 17.08 | 164 171 494 |
| F14 | 2 | 1.88 2.03 17.11 | 164 170 495 |
| F15 | 2 | 1.90 2.05 16.94 | 165 171 492 |
| F16 | 2 | 1.90 2.05 16.92 | 165 171 492 |
| F19 | 2 | 2.24 2.91 8.35 | 179 204 346 |
| F20 | 2 | 2.18 2.98 8.05 | 177 206 339 |
| F21 | 2 | 2.00 2.93 10.44 | 169 205 387 |
| F22 | 2 | 2.33 2.89 8.40 | 183 203 347 |
| F23 | 2 | 2.02 3.67 15.36 | 170 229 469 |
| F24 | 2 | 1.00 1.44 14.83 | 120 143 461 |
| F29 | 2 | 2.36 2.69 8.08 | 184 196 340 |
| Xe1 | 2 | 4.59 4.70 36.57 | 98 99 275 |
| Xe2 | 2 | 4.59 4.70 36.57 | 98 99 275 |
| Xe3 | 2 | 4.10 4.41 35.63 | 92 96 272 |
| Xe5 | 2 | 4.59 4.70 36.57 | 98 99 275 |
| Xe7 | 2 | 4.60 4.71 36.64 | 98 99 275 |
| Xe8 | 2 | 4.59 4.70 36.56 | 98 99 275 |
| Hg1 | 2 | 3.41 4.25 20.19 | 68 76 165 |
| Hg2 | 2 | 3.61 3.68 28.94 | 70 71 198 |
| Hg4 | 2 | 3.35 4.20 19.42 | 67 75 162 |

### The modes

Dividing Φ by the square roots of the two masses gives the dynamical matrix, whose eigenvalues are the squared frequencies. Three are the crystal's rigid translations, which leaves 159 optical modes. The matrix was first split by the point group's representations, so that each mode has a label however close two frequencies lie. By symmetry the optical modes are 27A2, allowed in Raman spectra alone; 53A1 + 26B1 + 53B2, allowed in both Raman and infrared spectra.

For the highest mode the eigenvalue is 1.2850 eV/Å²/amu, and 521.47 × √1.2850 = 591.1 cm⁻¹. These are transverse frequencies, without the field of a long polar wave. The number of atoms that take part is the inverse of the sum of the squares of their shares of the kinetic energy.

| Mode | cm⁻¹ | THz | Symmetry | Allowed in | Atoms taking part | Kinetic energy and motion |
| --- | --- | --- | --- | --- | --- | --- |
| 1 | 7.8 | 0.23 | A1 | Raman and infrared | 19.0 | Xe 44%, Hg 36%, F 20% |
| 2 | 8.7 | 0.26 | B1 | Raman and infrared | 18.6 | Xe 45%, Hg 35%, F 20% |
| 3 | 9.5 | 0.29 | B2 | Raman and infrared | 18.4 | Xe 67%, F 22% |
| 4 | 9.7 | 0.29 | A2 | Raman | 19.9 | Xe 59%, F 21%, Hg 20% |
| 5 | 16.7 | 0.50 | B2 | Raman and infrared | 20.3 | Xe 44%, Hg 36%, F 21% |
| 6 | 17.3 | 0.52 | B2 | Raman and infrared | 16.3 | Hg 44%, Xe 36%, F 20% |
| 7 | 17.5 | 0.53 | A1 | Raman and infrared | 18.0 | Xe 65%, F 23% |
| 8 | 17.7 | 0.53 | A2 | Raman | 17.4 | Xe 41%, Hg 39%, F 20% |
| 9 | 19.2 | 0.58 | B1 | Raman and infrared | 18.2 | Xe 60%, F 22%, Hg 17% |
| 10 | 20.3 | 0.61 | A1 | Raman and infrared | 18.1 | Xe 68%, F 22% |
| 11 | 25.2 | 0.76 | B2 | Raman and infrared | 20.1 | Xe 54%, F 24%, Hg 22% |
| 12 | 27.5 | 0.83 | A1 | Raman and infrared | 19.5 | Xe 53%, F 24%, Hg 23% |
| 13 | 27.8 | 0.83 | A2 | Raman | 18.6 | Xe 58%, F 24%, Hg 18% |
| 14 | 28.0 | 0.84 | B1 | Raman and infrared | 16.1 | Hg 41%, Xe 38%, F 21% |
| 15 | 34.0 | 1.02 | B2 | Raman and infrared | 19.8 | Xe 65%, F 25% |
| 16 | 34.3 | 1.03 | A1 | Raman and infrared | 16.0 | Hg 43%, Xe 33%, F 24% |
| 17 | 36.3 | 1.09 | B1 | Raman and infrared | 19.2 | Xe 50%, Hg 25%, F 25% |
| 18 | 36.9 | 1.11 | A1 | Raman and infrared | 15.4 | Hg 44%, Xe 36%, F 20% |
| 19 | 37.2 | 1.12 | B2 | Raman and infrared | 23.7 | Xe 63%, F 27% |
| 20 | 38.5 | 1.15 | A2 | Raman | 21.3 | Xe 47%, Hg 31%, F 23% |
| 21 | 42.5 | 1.27 | A1 | Raman and infrared | 21.1 | Xe 56%, F 26%, Hg 18% |
| 22 | 45.0 | 1.35 | B2 | Raman and infrared | 23.8 | Hg 38%, Xe 36%, F 26% |
| 23 | 45.3 | 1.36 | A2 | Raman | 18.6 | Hg 43%, Xe 35%, F 22% |
| 24 | 47.8 | 1.43 | B1 | Raman and infrared | 19.2 | Xe 58%, F 27%, Hg 15% |
| 25 | 48.5 | 1.45 | A1 | Raman and infrared | 25.1 | Xe 53%, F 34% |
| 26 | 50.7 | 1.52 | B2 | Raman and infrared | 18.6 | Hg 41%, Xe 36%, F 23% |
| 27 | 54.1 | 1.62 | B2 | Raman and infrared | 18.9 | Xe 61%, F 24%, Hg 16% |
| 28 | 55.2 | 1.65 | A1 | Raman and infrared | 22.6 | Xe 53%, F 27%, Hg 20% |
| 29 | 55.6 | 1.67 | A2 | Raman | 19.5 | Xe 58%, F 28% |
| 30 | 56.0 | 1.68 | B1 | Raman and infrared | 10.1 | Hg 59%, Xe 24%, F 17% |
| 31 | 57.8 | 1.73 | B2 | Raman and infrared | 24.6 | F 37%, Xe 36%, Hg 27% |
| 32 | 60.5 | 1.81 | A1 | Raman and infrared | 13.3 | Hg 54%, F 24%, Xe 22% |
| 33 | 63.0 | 1.89 | B1 | Raman and infrared | 20.1 | Xe 53%, F 27%, Hg 20% |
| 34 | 63.4 | 1.90 | A1 | Raman and infrared | 23.5 | Xe 56%, F 29%, Hg 15% |
| 35 | 64.5 | 1.93 | A2 | Raman | 7.8 | Hg 70%, Xe 20% |
| 36 | 65.9 | 1.98 | B2 | Raman and infrared | 24.4 | Xe 47%, F 35%, Hg 17% |
| 37 | 68.9 | 2.06 | B2 | Raman and infrared | 5.1 | Hg 93% |
| 38 | 68.9 | 2.07 | A2 | Raman | 20.3 | Xe 53%, Hg 26%, F 21% |
| 39 | 69.3 | 2.08 | A1 | Raman and infrared | 22.1 | Xe 57%, F 23%, Hg 20% |
| 40 | 70.2 | 2.11 | B2 | Raman and infrared | 20.3 | Xe 69%, F 23% |
| 41 | 73.3 | 2.20 | B1 | Raman and infrared | 13.9 | Xe 75%, F 17% |
| 42 | 75.0 | 2.25 | B2 | Raman and infrared | 20.9 | Xe 70%, F 27% |
| 43 | 75.5 | 2.26 | A1 | Raman and infrared | 29.2 | F 64%, Hg 23% |
| 44 | 75.7 | 2.27 | A2 | Raman | 15.5 | Xe 87% |
| 45 | 79.3 | 2.38 | A1 | Raman and infrared | 27.4 | F 57%, Xe 37% |
| 46 | 80.6 | 2.42 | A1 | Raman and infrared | 21.8 | F 42%, Hg 33%, Xe 25% |
| 47 | 83.9 | 2.52 | B2 | Raman and infrared | 27.2 | Xe 41%, F 38%, Hg 21% |
| 48 | 85.6 | 2.57 | A1 | Raman and infrared | 22.0 | F 79%, Xe 18% |
| 49 | 88.6 | 2.66 | B2 | Raman and infrared | 21.3 | Xe 42%, F 29%, Hg 29% |
| 50 | 91.2 | 2.73 | B2 | Raman and infrared | 28.2 | F 70%, Xe 21% |
| 51 | 91.3 | 2.74 | A1 | Raman and infrared | 16.0 | Xe 65%, F 27% |
| 52 | 92.8 | 2.78 | B1 | Raman and infrared | 18.8 | F 92% |
| 53 | 95.9 | 2.87 | B2 | Raman and infrared | 14.6 | Xe 68%, F 25% |
| 54 | 95.9 | 2.87 | A1 | Raman and infrared | 27.2 | F 66%, Xe 29% |
| 55 | 97.3 | 2.92 | A2 | Raman | 21.6 | F 83%, Xe 16% |
| 56 | 98.3 | 2.95 | A1 | Raman and infrared | 13.1 | Xe 70%, F 28% |
| 57 | 101.1 | 3.03 | B2 | Raman and infrared | 28.7 | F 58%, Xe 26%, Hg 16% |
| 58 | 101.2 | 3.03 | A1 | Raman and infrared | 19.0 | F 38%, Hg 36%, Xe 26% |
| 59 | 102.4 | 3.07 | B1 | Raman and infrared | 23.0 | F 80%, Xe 18% |
| 60 | 104.4 | 3.13 | B2 | Raman and infrared | 20.5 | F 51%, Hg 25%, Xe 23% |
| 61 | 105.8 | 3.17 | A1 | Raman and infrared | 12.9 | Hg 64%, F 26% |
| 62 | 107.7 | 3.23 | A2 | Raman | 24.4 | F 80%, Xe 17% |
| 63 | 108.2 | 3.24 | B2 | Raman and infrared | 10.5 | F 86% |
| 64 | 108.5 | 3.25 | A1 | Raman and infrared | 27.3 | F 74%, Xe 18% |
| 65 | 112.7 | 3.38 | B1 | Raman and infrared | 23.8 | F 83% |
| 66 | 113.8 | 3.41 | B2 | Raman and infrared | 24.2 | F 83%, Xe 16% |
| 67 | 116.5 | 3.49 | A2 | Raman | 11.9 | F 86% |
| 68 | 119.2 | 3.57 | B1 | Raman and infrared | 12.3 | F 87% |
| 69 | 119.6 | 3.58 | A1 | Raman and infrared | 21.1 | F 87% |
| 70 | 123.2 | 3.69 | A2 | Raman | 19.9 | F 86% |
| 71 | 125.3 | 3.76 | B2 | Raman and infrared | 18.9 | F 91% |
| 72 | 127.2 | 3.81 | B1 | Raman and infrared | 5.4 | F 93% |
| 73 | 128.0 | 3.84 | A1 | Raman and infrared | 12.9 | F 96% |
| 74 | 128.8 | 3.86 | B1 | Raman and infrared | 23.2 | F 87% |
| 75 | 130.8 | 3.92 | A1 | Raman and infrared | 19.3 | F 95% |
| 76 | 134.7 | 4.04 | B2 | Raman and infrared | 14.6 | F 98% |
| 77 | 134.8 | 4.04 | A2 | Raman | 18.9 | F 90% |
| 78 | 135.8 | 4.07 | A1 | Raman and infrared | 7.6 | F 92% |
| 79 | 140.1 | 4.20 | B2 | Raman and infrared | 18.3 | F 95% |
| 80 | 140.7 | 4.22 | B1 | Raman and infrared | 16.6 | F 94% |
| 81 | 143.8 | 4.31 | A2 | Raman | 9.7 | F 90% |
| 82 | 145.2 | 4.35 | A1 | Raman and infrared | 10.4 | F 95% |
| 83 | 145.4 | 4.36 | A2 | Raman | 14.8 | F 98% |
| 84 | 146.9 | 4.40 | B2 | Raman and infrared | 17.2 | F 93% |
| 85 | 148.6 | 4.46 | B1 | Raman and infrared | 10.7 | F 88% |
| 86 | 157.3 | 4.72 | A2 | Raman | 9.9 | F 86% |
| 87 | 159.4 | 4.78 | B1 | Raman and infrared | 12.1 | F 85% |
| 88 | 166.4 | 4.99 | B1 | Raman and infrared | 6.5 | F 90% |
| 89 | 166.5 | 4.99 | A2 | Raman | 6.5 | F 90% |
| 90 | 197.5 | 5.92 | B2 | Raman and infrared | 7.9 | F 91% |
| 91 | 200.0 | 5.99 | A1 | Raman and infrared | 24.7 | F 78%, Xe 22% |
| 92 | 201.2 | 6.03 | B2 | Raman and infrared | 8.1 | F 92% |
| 93 | 202.2 | 6.06 | B1 | Raman and infrared | 20.6 | F 79%, Xe 21% |
| 94 | 203.0 | 6.09 | B2 | Raman and infrared | 25.1 | F 81%, Xe 19% |
| 95 | 205.5 | 6.16 | A1 | Raman and infrared | 11.3 | F 90% |
| 96 | 206.4 | 6.19 | A1 | Raman and infrared | 24.5 | F 89% |
| 97 | 206.7 | 6.20 | A2 | Raman | 20.6 | F 82%, Xe 18% |
| 98 | 208.8 | 6.26 | A1 | Raman and infrared | 11.5 | F 91% |
| 99 | 211.4 | 6.34 | B2 | Raman and infrared | 17.4 | F 93% |
| 100 | 211.7 | 6.35 | B2 | Raman and infrared | 27.1 | F 90% |
| 101 | 212.7 | 6.38 | B1 | Raman and infrared | 20.2 | F 84%, Xe 16% |
| 102 | 216.5 | 6.49 | A1 | Raman and infrared | 23.8 | F 86% |
| 103 | 219.1 | 6.57 | A2 | Raman | 19.9 | F 86% |
| 104 | 220.9 | 6.62 | B2 | Raman and infrared | 21.6 | F 88% |
| 105 | 225.4 | 6.76 | A1 | Raman and infrared | 22.5 | F 89% |
| 106 | 225.5 | 6.76 | B1 | Raman and infrared | 19.1 | F 88% |
| 107 | 226.2 | 6.78 | A2 | Raman | 7.2 | F 100% |
| 108 | 229.4 | 6.88 | B2 | Raman and infrared | 21.6 | F 89% |
| 109 | 231.6 | 6.94 | A2 | Raman | 19.7 | F 89% |
| 110 | 232.9 | 6.98 | A1 | Raman and infrared | 21.2 | F 90% |
| 111 | 235.8 | 7.07 | B2 | Raman and infrared | 20.6 | F 90% |
| 112 | 236.6 | 7.09 | B1 | Raman and infrared | 21.8 | F 91% |
| 113 | 238.0 | 7.14 | A1 | Raman and infrared | 20.2 | F 91% |
| 114 | 239.3 | 7.18 | B2 | Raman and infrared | 20.0 | F 91% |
| 115 | 239.7 | 7.19 | B1 | Raman and infrared | 10.7 | F 98% |
| 116 | 241.1 | 7.23 | A2 | Raman | 18.1 | F 91% |
| 117 | 244.5 | 7.33 | B1 | Raman and infrared | 17.7 | F 91% |
| 118 | 246.5 | 7.39 | A2 | Raman | 16.8 | F 91% |
| 119 | 249.5 | 7.48 | A2 | Raman | 7.9 | F 99% |
| 120 | 254.6 | 7.63 | A1 | Raman and infrared | 7.5 | F 99% |
| 121 | 260.8 | 7.82 | B1 | Raman and infrared | 7.7 | F 96% |
| 122 | 263.3 | 7.89 | A2 | Raman | 5.6 | F 95% |
| 123 | 266.7 | 8.00 | B2 | Raman and infrared | 8.8 | F 98% |
| 124 | 267.9 | 8.03 | B1 | Raman and infrared | 12.2 | F 98% |
| 125 | 274.4 | 8.23 | A2 | Raman | 9.1 | F 99% |
| 126 | 289.5 | 8.68 | A1 | Raman and infrared | 10.0 | F 96%; stretches Hg–F |
| 127 | 320.0 | 9.59 | B2 | Raman and infrared | 9.9 | F 92%; stretches Hg–F |
| 128 | 338.9 | 10.16 | A1 | Raman and infrared | 13.4 | F 86%; stretches Hg–F |
| 129 | 406.9 | 12.20 | B2 | Raman and infrared | 10.7 | F 92%; stretches Hg–F |
| 130 | 417.0 | 12.50 | B2 | Raman and infrared | 6.3 | F 94%; stretches Hg–F |
| 131 | 421.1 | 12.62 | A1 | Raman and infrared | 10.8 | F 97%; stretches Hg–F |
| 132 | 430.3 | 12.90 | B2 | Raman and infrared | 7.4 | F 92%; stretches Hg–F |
| 133 | 439.0 | 13.16 | A1 | Raman and infrared | 8.3 | F 90%; stretches Hg–F |
| 134 | 478.9 | 14.36 | B2 | Raman and infrared | 7.9 | F 94%; stretches Xe–F and Hg–F |
| 135 | 479.4 | 14.37 | A1 | Raman and infrared | 7.1 | F 94%; stretches Xe–F and Hg–F |
| 136 | 488.4 | 14.64 | A1 | Raman and infrared | 15.5 | F 100%; stretches Xe–F |
| 137 | 488.7 | 14.65 | B2 | Raman and infrared | 14.7 | F 100%; stretches Xe–F |
| 138 | 489.2 | 14.67 | A1 | Raman and infrared | 14.5 | F 100%; stretches Xe–F |
| 139 | 490.1 | 14.69 | B2 | Raman and infrared | 15.0 | F 99%; stretches Xe–F |
| 140 | 491.4 | 14.73 | A1 | Raman and infrared | 15.7 | F 99%; stretches Xe–F |
| 141 | 493.1 | 14.78 | B2 | Raman and infrared | 16.1 | F 98%; stretches Xe–F |
| 142 | 495.5 | 14.85 | A1 | Raman and infrared | 16.7 | F 97%; stretches Xe–F |
| 143 | 497.8 | 14.92 | B2 | Raman and infrared | 21.3 | F 95%; stretches Xe–F |
| 144 | 501.4 | 15.03 | B2 | Raman and infrared | 17.6 | F 90%; stretches Xe–F |
| 145 | 501.7 | 15.04 | A1 | Raman and infrared | 19.6 | F 95%; stretches Xe–F |
| 146 | 506.8 | 15.19 | B2 | Raman and infrared | 16.7 | F 97%; stretches Xe–F |
| 147 | 510.5 | 15.30 | A1 | Raman and infrared | 12.6 | F 91%; stretches Xe–F and Hg–F |
| 148 | 517.4 | 15.51 | B2 | Raman and infrared | 12.3 | F 84%; stretches Xe–F |
| 149 | 527.7 | 15.82 | A1 | Raman and infrared | 24.7 | F 77%, Xe 22%; stretches Xe–F |
| 150 | 535.3 | 16.05 | B2 | Raman and infrared | 22.1 | F 79%, Xe 20%; stretches Xe–F |
| 151 | 541.6 | 16.24 | A1 | Raman and infrared | 26.7 | F 79%, Xe 20%; stretches Xe–F |
| 152 | 550.7 | 16.51 | B2 | Raman and infrared | 20.8 | F 79%, Xe 20%; stretches Xe–F |
| 153 | 556.9 | 16.69 | A1 | Raman and infrared | 25.6 | F 79%, Xe 20%; stretches Xe–F |
| 154 | 565.5 | 16.95 | B2 | Raman and infrared | 23.3 | F 79%, Xe 21%; stretches Xe–F |
| 155 | 571.4 | 17.13 | A1 | Raman and infrared | 26.2 | F 79%, Xe 21%; stretches Xe–F |
| 156 | 578.7 | 17.35 | B2 | Raman and infrared | 21.8 | F 78%, Xe 22%; stretches Xe–F |
| 157 | 583.5 | 17.49 | A1 | Raman and infrared | 23.8 | F 78%, Xe 22%; stretches Xe–F |
| 158 | 588.5 | 17.64 | B2 | Raman and infrared | 19.3 | F 78%, Xe 22%; stretches Xe–F |
| 159 | 591.1 | 17.72 | A1 | Raman and infrared | 23.6 | F 78%, Xe 22%; stretches Xe–F |

The eigenvectors of the lowest and highest modes follow, weighted by mass and of unit length, with one partner of any degenerate set:

| Atom | 8 cm⁻¹ (A1) | 9 cm⁻¹ (B1) | 10 cm⁻¹ (B2) | 589 cm⁻¹ (B2) | 591 cm⁻¹ (A1) |
| --- | --- | --- | --- | --- | --- |
| F1 | -0.110 0.000 0.000 | 0.000 -0.111 0.000 | -0.044 0.000 0.002 | 0.000 0.000 0.210 | 0.000 0.000 0.155 |
| F2 | -0.109 0.000 0.000 | 0.000 -0.110 0.000 | -0.048 0.000 0.003 | 0.000 0.000 0.286 | 0.000 0.000 0.085 |
| F3 | -0.093 0.000 0.001 | 0.000 -0.092 0.000 | -0.083 0.000 0.002 | 0.000 0.000 0.037 | 0.000 0.000 0.231 |
| F4 | -0.090 0.000 0.000 | 0.000 -0.091 0.000 | -0.087 0.000 0.002 | 0.000 0.000 0.151 | 0.000 0.000 0.189 |
| F5 | -0.065 0.000 0.001 | 0.000 -0.064 0.000 | -0.109 0.000 0.002 | 0.000 0.000 -0.123 | 0.000 0.000 0.248 |
| F6 | -0.062 0.000 0.001 | 0.000 -0.062 0.000 | -0.111 0.000 0.002 | 0.000 0.000 -0.028 | 0.000 0.000 0.245 |
| F7 | -0.090 0.000 -0.001 | 0.000 -0.091 0.000 | 0.087 0.000 0.002 | 0.000 0.000 0.151 | 0.000 0.000 -0.189 |
| F8 | -0.093 0.000 -0.001 | 0.000 -0.092 0.000 | 0.083 0.000 0.002 | 0.000 0.000 0.037 | 0.000 0.000 -0.231 |
| F9 | -0.109 0.000 0.000 | 0.000 -0.110 0.000 | 0.048 0.000 0.003 | 0.000 0.000 0.286 | 0.000 0.000 -0.085 |
| F10 | -0.110 0.000 -0.001 | 0.000 -0.111 0.000 | 0.044 0.000 0.002 | 0.000 0.000 0.210 | 0.000 0.000 -0.155 |
| F11 | -0.116 0.000 0.000 | 0.000 -0.117 0.000 | 0.002 0.000 0.003 | 0.000 0.000 0.309 | 0.000 0.000 0.040 |
| F12 | -0.116 0.000 0.000 | 0.000 -0.117 0.000 | -0.002 0.000 0.003 | 0.000 0.000 0.309 | 0.000 0.000 -0.040 |
| F13 | 0.012 0.000 -0.001 | 0.000 0.013 0.000 | 0.106 0.000 0.002 | 0.000 0.000 -0.189 | 0.000 0.000 -0.176 |
| F14 | 0.008 0.000 -0.002 | 0.000 0.011 0.000 | 0.107 0.000 0.002 | 0.002 0.000 -0.142 | 0.001 0.000 -0.110 |
| F15 | -0.027 0.000 -0.001 | 0.000 -0.026 0.000 | 0.118 0.000 0.002 | 0.000 0.000 -0.162 | 0.000 0.000 -0.238 |
| F16 | -0.031 0.000 -0.001 | 0.000 -0.028 0.000 | 0.118 0.000 0.002 | 0.000 0.000 -0.193 | 0.000 0.000 -0.203 |
| F17 | -0.062 0.000 -0.001 | 0.000 -0.062 0.000 | 0.111 0.000 0.002 | 0.000 0.000 -0.028 | 0.000 0.000 -0.245 |
| F18 | -0.065 0.000 -0.001 | 0.000 -0.064 0.000 | 0.109 0.000 0.002 | 0.000 0.000 -0.123 | 0.000 0.000 -0.248 |
| F19 | 0.078 0.000 0.000 | 0.000 0.082 0.000 | 0.032 0.000 -0.004 | 0.001 0.000 -0.001 | 0.000 0.000 0.000 |
| F20 | 0.080 0.000 0.000 | 0.000 0.080 0.000 | 0.022 0.000 -0.004 | -0.001 0.000 -0.001 | 0.000 0.000 0.000 |
| F21 | 0.069 0.000 -0.001 | 0.000 0.069 0.000 | 0.054 0.000 -0.001 | -0.005 0.000 -0.004 | -0.002 0.000 -0.002 |
| F22 | 0.073 0.000 0.000 | 0.000 0.065 0.000 | 0.046 0.000 -0.002 | 0.000 0.000 0.000 | -0.001 0.000 0.001 |
| F23 | 0.057 0.000 -0.001 | 0.000 0.056 0.000 | 0.073 0.000 0.002 | 0.004 0.000 -0.080 | 0.003 0.000 -0.058 |
| F24 | 0.061 0.000 0.003 | 0.000 0.052 0.000 | 0.066 0.000 -0.007 | -0.020 0.000 -0.034 | -0.013 0.000 -0.022 |
| F25 | 0.073 0.000 0.000 | 0.000 0.065 0.000 | -0.046 0.000 -0.002 | 0.000 0.000 0.000 | -0.001 0.000 -0.001 |
| F26 | 0.069 0.000 0.001 | 0.000 0.069 0.000 | -0.054 0.000 -0.001 | 0.005 0.000 -0.004 | -0.002 0.000 0.002 |
| F27 | 0.080 0.000 0.000 | 0.000 0.080 0.000 | -0.022 0.000 -0.004 | 0.001 0.000 -0.001 | 0.000 0.000 0.000 |
| F28 | 0.078 0.000 0.000 | 0.000 0.082 0.000 | -0.032 0.000 -0.004 | -0.001 0.000 -0.001 | 0.000 0.000 0.000 |
| F29 | 0.082 0.000 0.000 | 0.000 0.086 0.000 | 0.005 0.000 -0.002 | -0.001 0.000 -0.001 | 0.000 0.000 0.000 |
| F30 | 0.082 0.000 0.000 | 0.000 0.086 0.000 | -0.005 0.000 -0.002 | 0.001 0.000 -0.001 | 0.000 0.000 0.000 |
| F31 | -0.031 0.000 0.001 | 0.000 -0.028 0.000 | -0.118 0.000 0.002 | 0.000 0.000 -0.193 | 0.000 0.000 0.203 |
| F32 | -0.027 0.000 0.001 | 0.000 -0.026 0.000 | -0.118 0.000 0.002 | 0.000 0.000 -0.162 | 0.000 0.000 0.238 |
| F33 | 0.008 0.000 0.002 | 0.000 0.011 0.000 | -0.107 0.000 0.002 | -0.002 0.000 -0.142 | 0.001 0.000 0.110 |
| F34 | 0.012 0.000 0.001 | 0.000 0.013 0.000 | -0.106 0.000 0.002 | 0.000 0.000 -0.189 | 0.000 0.000 0.176 |
| F35 | 0.061 0.000 -0.003 | 0.000 0.052 0.000 | -0.066 0.000 -0.007 | 0.020 0.000 -0.034 | -0.013 0.000 0.022 |
| F36 | 0.057 0.000 0.001 | 0.000 0.056 0.000 | -0.073 0.000 0.002 | -0.004 0.000 -0.080 | 0.003 0.000 0.058 |
| Xe1 | -0.265 0.000 0.001 | 0.000 -0.266 0.000 | -0.173 0.000 0.007 | 0.000 0.000 -0.138 | 0.000 0.000 -0.131 |
| Xe2 | -0.204 0.000 0.002 | 0.000 -0.204 0.000 | -0.257 0.000 0.006 | 0.000 0.000 -0.004 | 0.000 0.000 -0.181 |
| Xe3 | 0.080 0.000 -0.004 | 0.000 0.086 0.000 | 0.243 0.000 0.004 | -0.001 0.000 0.085 | -0.001 0.000 0.064 |
| Xe4 | -0.265 0.000 -0.001 | 0.000 -0.266 0.000 | 0.173 0.000 0.007 | 0.000 0.000 -0.138 | 0.000 0.000 0.131 |
| Xe5 | -0.297 0.000 -0.001 | 0.000 -0.299 0.000 | 0.061 0.000 0.007 | 0.000 0.000 -0.227 | 0.000 0.000 0.048 |
| Xe6 | -0.297 0.000 0.000 | 0.000 -0.299 0.000 | -0.061 0.000 0.007 | 0.000 0.000 -0.227 | 0.000 0.000 -0.048 |
| Xe7 | -0.025 0.000 -0.004 | 0.000 -0.020 0.000 | 0.296 0.000 0.005 | 0.000 0.000 0.146 | 0.000 0.000 0.145 |
| Xe8 | -0.121 0.000 -0.003 | 0.000 -0.119 0.000 | 0.300 0.000 0.006 | 0.000 0.000 0.109 | 0.000 0.000 0.185 |
| Xe9 | -0.204 0.000 -0.002 | 0.000 -0.204 0.000 | 0.257 0.000 0.006 | 0.000 0.000 -0.004 | 0.000 0.000 0.181 |
| Xe10 | -0.121 0.000 0.003 | 0.000 -0.119 0.000 | -0.300 0.000 0.005 | 0.000 0.000 0.109 | 0.000 0.000 -0.185 |
| Xe11 | -0.025 0.000 0.004 | 0.000 -0.020 0.000 | -0.296 0.000 0.005 | 0.000 0.000 0.146 | 0.000 0.000 -0.145 |
| Xe12 | 0.080 0.000 0.004 | 0.000 0.086 0.000 | -0.243 0.000 0.004 | 0.001 0.000 0.085 | -0.001 0.000 -0.064 |
| Hg1 | 0.246 0.000 0.000 | 0.000 0.246 0.000 | 0.127 0.000 -0.009 | 0.000 0.000 0.001 | 0.000 0.000 0.000 |
| Hg2 | 0.217 0.000 0.001 | 0.000 0.200 0.000 | 0.188 0.000 -0.010 | 0.007 0.000 0.011 | 0.004 0.000 0.006 |
| Hg3 | 0.246 0.000 0.000 | 0.000 0.246 0.000 | -0.127 0.000 -0.009 | 0.000 0.000 0.001 | 0.000 0.000 0.000 |
| Hg4 | 0.265 0.000 0.000 | 0.000 0.276 0.000 | -0.044 0.000 -0.010 | 0.000 0.000 0.001 | 0.000 0.000 0.000 |
| Hg5 | 0.265 0.000 0.000 | 0.000 0.276 0.000 | 0.044 0.000 -0.010 | 0.000 0.000 0.001 | 0.000 0.000 0.000 |
| Hg6 | 0.217 0.000 -0.001 | 0.000 0.200 0.000 | -0.188 0.000 -0.010 | -0.007 0.000 0.011 | 0.004 0.000 -0.006 |

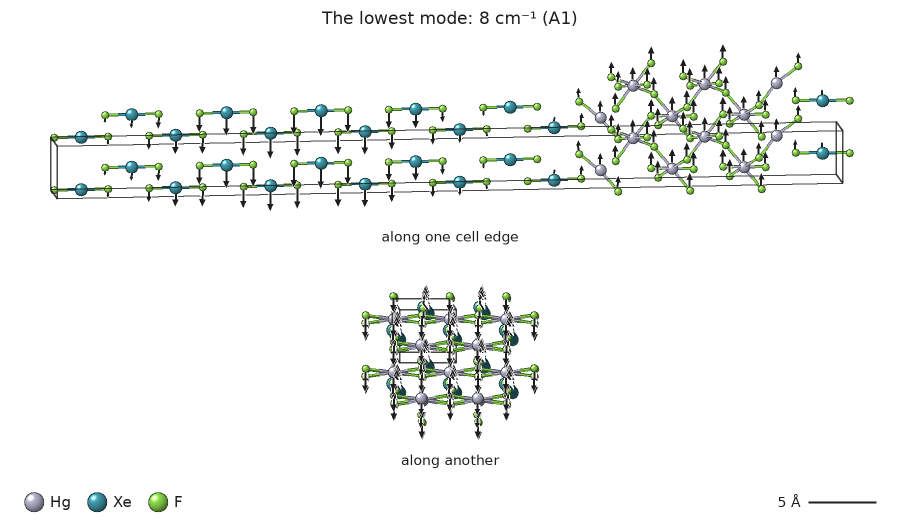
The lowest mode of polymorph S1 of HgXe2F6, at 8 cm⁻¹ (A1). Its kinetic energy and motion: Xe 44%, Hg 36%, F 20%. The arrows give the atoms' displacements, much enlarged and seen along two edges of the cell. Those under 15% of the largest are left out.

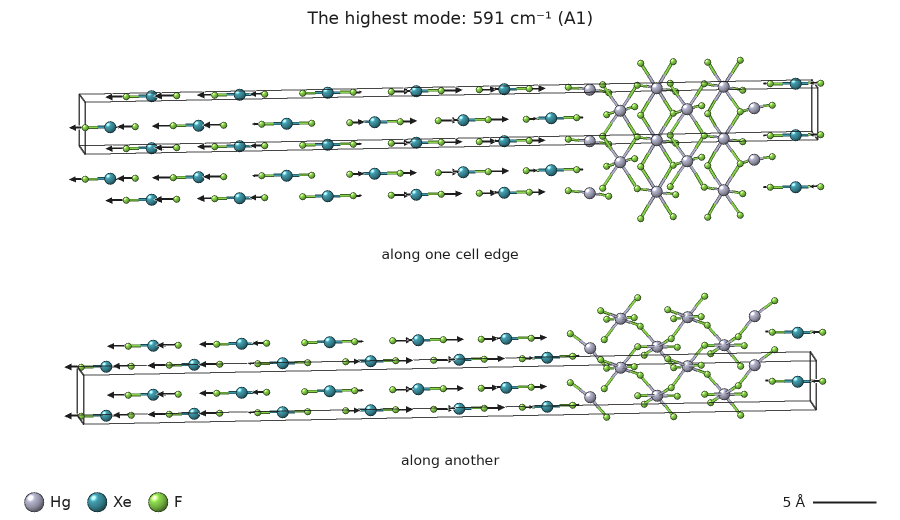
The highest mode of polymorph S1 of HgXe2F6, at 591 cm⁻¹ (A1). Its kinetic energy and motion: F 78%, Xe 22%; stretches Xe–F. The arrows give the atoms' displacements, much enlarged and seen along two edges of the cell. Those under 15% of the largest are left out.

### Convergence and error bars

To test the settings, a mode was frozen in, by 0.03 Å for the atom that moves most, in both senses. The table has its normal coordinate Q in Å √amu, and the returned forces projected on it, in eV/(Å √amu). The frequency is 521.47 times the root of (F₋ − F₊)/2Q.

| Mode | k-mesh | Cutoff (eV) | Q | F₊ | F₋ | cm⁻¹ |
| --- | --- | --- | --- | --- | --- | --- |
| 159 cm⁻¹ (B1) | 7×7×1 | 500 | 0.39363 | -0.036843 | 0.036843 | 159.54 |
| 159 cm⁻¹ (B1) | 11×10×1 | 500 | 0.39363 | -0.036843 | 0.036843 | 159.54 |
| 159 cm⁻¹ (B1) | 7×7×1 | 650 | 0.39363 | -0.036482 | 0.036482 | 158.75 |
| 591 cm⁻¹ (A1) | 7×7×1 | 500 | 0.52656 | -0.677974 | 0.678232 | 591.77 |
| 591 cm⁻¹ (A1) | 11×10×1 | 500 | 0.52656 | -0.677972 | 0.678230 | 591.77 |
| 591 cm⁻¹ (A1) | 7×7×1 | 650 | 0.52656 | -0.677157 | 0.677340 | 591.40 |

So the mode at 159 cm⁻¹ (B1) moves by 0.00 for the finer mesh, 0.78 for the higher cutoff, 0.19 for freezing the mode in place of single atoms and 0.01 for the noise in the force constants, which add in quadrature to ±0.9 cm⁻¹.

So the mode at 591 cm⁻¹ (A1) moves by 0.00 for the finer mesh, 0.37 for the higher cutoff, 0.65 for freezing the mode in place of single atoms and 0.01 for the noise in the force constants, which add in quadrature to ±0.8 cm⁻¹.

The error bars are numerical, and rounded up. They leave out the functional's own error, which is usually the larger, and all effects of temperature.

### Against the learned potential

The search for structures calculated the same modes in its learned interatomic potential, which is neither PET-MAD nor PET-OMat, and returned the frequencies in the last column.

| Place | DFT (cm⁻¹) | Potential (cm⁻¹) |
| --- | --- | --- |
| 1 | 8 | 7 |
| 2 | 9 | 8 |
| 3 | 10 | 9 |
| 4 | 10 | 10 |
| 5 | 17 | 16 |
| 6 | 17 | 17 |
| 7 | 18 | 17 |
| 8 | 18 | 18 |
| 9 | 19 | 18 |
| 10 | 20 | 20 |
| 11 | 25 | 24 |
| 12 | 28 | 27 |
| 13 | 28 | 27 |
| 14 | 28 | 28 |
| 15 | 34 | 33 |
| 16 | 34 | 35 |
| 17 | 36 | 35 |
| 18 | 37 | 36 |
| 19 | 37 | 36 |
| 20 | 38 | 38 |
| 21 | 42 | 41 |
| 22 | 45 | 45 |
| 23 | 45 | 46 |
| 24 | 48 | 46 |
| 25 | 49 | 48 |
| 26 | 51 | 51 |
| 27 | 54 | 52 |
| 28 | 55 | 53 |
| 29 | 56 | 53 |
| 30 | 56 | 56 |
| 31 | 58 | 58 |
| 32 | 61 | 60 |
| 33 | 63 | 61 |
| 34 | 63 | 63 |
| 35 | 65 | 64 |
| 36 | 66 | 65 |
| 37 | 69 | 67 |
| 38 | 69 | 67 |
| 39 | 69 | 67 |
| 40 | 70 | 71 |
| 41 | 73 | 71 |
| 42 | 75 | 72 |
| 43 | 75 | 73 |
| 44 | 76 | 75 |
| 45 | 79 | 76 |
| 46 | 81 | 80 |
| 47 | 84 | 81 |
| 48 | 86 | 83 |
| 49 | 89 | 85 |
| 50 | 91 | 86 |
| 51 | 91 | 88 |
| 52 | 93 | 89 |
| 53 | 96 | 90 |
| 54 | 96 | 90 |
| 55 | 97 | 91 |
| 56 | 98 | 94 |
| 57 | 101 | 95 |
| 58 | 101 | 95 |
| 59 | 102 | 99 |
| 60 | 104 | 99 |
| 61 | 106 | 100 |
| 62 | 108 | 104 |
| 63 | 108 | 104 |
| 64 | 109 | 106 |
| 65 | 113 | 109 |
| 66 | 114 | 109 |
| 67 | 116 | 112 |
| 68 | 119 | 114 |
| 69 | 120 | 117 |
| 70 | 123 | 117 |
| 71 | 125 | 120 |
| 72 | 127 | 120 |
| 73 | 128 | 123 |
| 74 | 129 | 123 |
| 75 | 131 | 124 |
| 76 | 135 | 128 |
| 77 | 135 | 133 |
| 78 | 136 | 137 |
| 79 | 140 | 137 |
| 80 | 141 | 138 |
| 81 | 144 | 138 |
| 82 | 145 | 140 |
| 83 | 145 | 142 |
| 84 | 147 | 144 |
| 85 | 149 | 148 |
| 86 | 157 | 150 |
| 87 | 159 | 151 |
| 88 | 166 | 165 |
| 89 | 166 | 165 |
| 90 | 198 | 201 |
| 91 | 200 | 205 |
| 92 | 201 | 207 |
| 93 | 202 | 208 |
| 94 | 203 | 208 |
| 95 | 206 | 208 |
| 96 | 206 | 210 |
| 97 | 207 | 210 |
| 98 | 209 | 213 |
| 99 | 211 | 214 |
| 100 | 212 | 217 |
| 101 | 213 | 218 |
| 102 | 216 | 221 |
| 103 | 219 | 221 |
| 104 | 221 | 224 |
| 105 | 225 | 225 |
| 106 | 226 | 229 |
| 107 | 226 | 229 |
| 108 | 229 | 232 |
| 109 | 232 | 233 |
| 110 | 233 | 235 |
| 111 | 236 | 235 |
| 112 | 237 | 238 |
| 113 | 238 | 239 |
| 114 | 239 | 240 |
| 115 | 240 | 241 |
| 116 | 241 | 244 |
| 117 | 245 | 245 |
| 118 | 246 | 247 |
| 119 | 249 | 249 |
| 120 | 255 | 254 |
| 121 | 261 | 261 |
| 122 | 263 | 265 |
| 123 | 267 | 265 |
| 124 | 268 | 316 |
| 125 | 274 | 335 |
| 126 | 289 | 364 |
| 127 | 320 | 397 |
| 128 | 339 | 428 |
| 129 | 407 | 462 |
| 130 | 417 | 480 |
| 131 | 421 | 482 |
| 132 | 430 | 503 |
| 133 | 439 | 504 |
| 134 | 479 | 504 |
| 135 | 479 | 504 |
| 136 | 488 | 504 |
| 137 | 489 | 504 |
| 138 | 489 | 506 |
| 139 | 490 | 507 |
| 140 | 491 | 510 |
| 141 | 493 | 511 |
| 142 | 495 | 515 |
| 143 | 498 | 516 |
| 144 | 501 | 521 |
| 145 | 502 | 524 |
| 146 | 507 | 532 |
| 147 | 511 | 533 |
| 148 | 517 | 540 |
| 149 | 528 | 544 |
| 150 | 535 | 553 |
| 151 | 542 | 553 |
| 152 | 551 | 560 |
| 153 | 557 | 566 |
| 154 | 565 | 571 |
| 155 | 571 | 575 |
| 156 | 579 | 578 |
| 157 | 583 | 583 |
| 158 | 589 | 590 |
| 159 | 591 | 599 |

Paired in order of frequency, the learned potential's 159 optical modes differ from DFT's by 18 cm⁻¹ in root mean square, and by 89 at most. Above 100 cm⁻¹ the potential is 0.9% higher at the median. Its lowest is 7 cm⁻¹ and its highest 599. Each method is on its own relaxed cell.

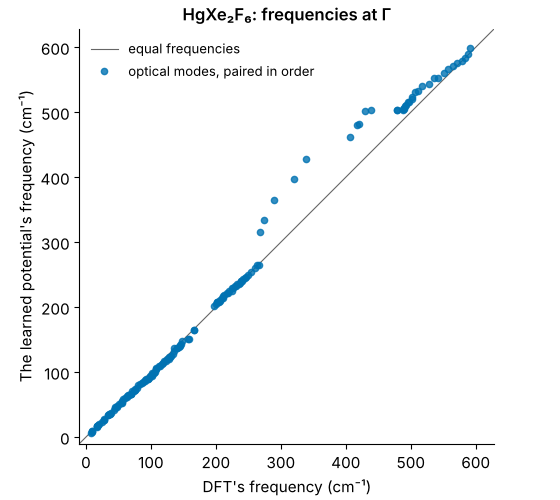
The optical frequencies at Γ of polymorph S1 of HgXe2F6, in the learned potential against DFT, paired in order of frequency and not by symmetry. An imaginary frequency is drawn as negative.


```
Our DFT code, r²SCAN+rVV10, a relaxation of the cell and the atoms: 54 atoms (Pmn2_1 at rest), 7×7×1 k-points, 500 eV, 11 s on one NVIDIA H100 GPU
Our DFT code, r²SCAN+rVV10, the forces and stress at rest: 54 atoms (Pmn2_1 at rest), 7×7×1 k-points, 500 eV, 5 s on one NVIDIA H100 GPU
Our DFT code, r²SCAN+rVV10, the forces of a displaced cell: 54 atoms (Pmn2_1 at rest), 7×7×1 k-points, 500 eV, 5 s (median of 108 runs) on one NVIDIA H100 GPU
Our DFT code, r²SCAN+rVV10, the forces of a frozen mode: 54 atoms (Pmn2_1 at rest), 7×7×1 k-points, 500 eV, 5 s (median of 4 runs) on one NVIDIA H100 GPU
Our DFT code, r²SCAN+rVV10, the forces of a frozen mode: 54 atoms (Pmn2_1 at rest), 11×10×1 k-points, 500 eV, 8 s (median of 4 runs) on one NVIDIA H100 GPU
Our DFT code, r²SCAN+rVV10, the forces of a frozen mode: 54 atoms (Pmn2_1 at rest), 7×7×1 k-points, 650 eV, 6 s (median of 4 runs) on one NVIDIA H100 GPU
```

### Limits

Only Γ was calculated, so these modes say nothing of distortions that enlarge the cell. They are harmonic, at 0 K.

## Raman spectrum: polymorph S1 of HgXe2F6

### The Raman tensors

A vibration scatters light if it changes the polarisability. The modes are from r²SCAN+rVV10. Third-order perturbation theory in r²SCAN, in our DFT code, gives how a shift of each atom changes the cell's polarisability. It also gives an estimate of its own error.

It returned these slopes of the polarisability in Å², for a shift of each atom along each axis, and 0.0358 Å² as its estimate of any one's error. They were then made to sum to zero over the atoms, and averaged over the symmetry.

| Atom | Shift | xx | yy | zz | yz | xz | xy |
| --- | --- | --- | --- | --- | --- | --- | --- |
| F1 | x | 0.0015 | 0.0004 | 0.0018 | 0.0000 | -2.2643 | 0.0000 |
| F1 | y | 0.0000 | 0.0000 | 0.0000 | -2.4145 | 0.0000 | 0.0006 |
| F1 | z | -1.3720 | -1.5242 | -11.7491 | 0.0000 | 0.0232 | 0.0000 |
| F2 | x | -0.0015 | -0.0004 | -0.0020 | 0.0000 | 2.2644 | 0.0000 |
| F2 | y | 0.0000 | 0.0000 | 0.0000 | 2.4146 | 0.0000 | -0.0006 |
| F2 | z | 1.3719 | 1.5241 | 11.7500 | 0.0000 | 0.0189 | 0.0000 |
| F3 | x | 0.0014 | 0.0003 | 0.0017 | 0.0000 | -2.2644 | 0.0000 |
| F3 | y | 0.0000 | 0.0000 | 0.0000 | -2.4145 | 0.0000 | 0.0005 |
| F3 | z | -1.3710 | -1.5232 | -11.7528 | 0.0000 | 0.0231 | 0.0000 |
| F4 | x | -0.0016 | -0.0005 | -0.0021 | 0.0000 | 2.2643 | 0.0000 |
| F4 | y | 0.0000 | 0.0000 | 0.0000 | 2.4144 | 0.0000 | -0.0008 |
| F4 | z | 1.3716 | 1.5238 | 11.7477 | 0.0000 | 0.0188 | 0.0000 |
| F5 | x | -0.0003 | -0.0002 | 0.0018 | 0.0000 | -2.2667 | 0.0000 |
| F5 | y | 0.0000 | 0.0000 | 0.0000 | -2.4171 | 0.0000 | -0.0003 |
| F5 | z | -1.3806 | -1.5341 | -11.7509 | 0.0000 | 0.0208 | 0.0000 |
| F6 | x | -0.0014 | -0.0005 | -0.0023 | 0.0000 | 2.2646 | 0.0000 |
| F6 | y | 0.0000 | 0.0000 | 0.0000 | 2.4149 | 0.0000 | -0.0008 |
| F6 | z | 1.3736 | 1.5262 | 11.7662 | 0.0000 | 0.0173 | 0.0000 |
| F7 | x | 0.0016 | 0.0003 | 0.0018 | 0.0000 | -2.2643 | 0.0000 |
| F7 | y | 0.0000 | 0.0000 | 0.0000 | -2.4144 | 0.0000 | 0.0005 |
| F7 | z | -1.3717 | -1.5238 | -11.7477 | 0.0000 | 0.0231 | 0.0000 |
| F8 | x | -0.0017 | -0.0005 | -0.0022 | 0.0000 | 2.2644 | 0.0000 |
| F8 | y | 0.0000 | 0.0000 | 0.0000 | 2.4145 | 0.0000 | -0.0008 |
| F8 | z | 1.3710 | 1.5232 | 11.7528 | 0.0000 | 0.0187 | 0.0000 |
| F9 | x | 0.0016 | 0.0004 | 0.0019 | 0.0000 | -2.2644 | 0.0000 |
| F9 | y | 0.0000 | 0.0000 | 0.0000 | -2.4146 | 0.0000 | 0.0007 |
| F9 | z | -1.3719 | -1.5241 | -11.7499 | 0.0000 | 0.0232 | 0.0000 |
| F10 | x | -0.0016 | -0.0004 | -0.0021 | 0.0000 | 2.2643 | 0.0000 |
| F10 | y | 0.0000 | 0.0000 | 0.0000 | 2.4145 | 0.0000 | -0.0007 |
| F10 | z | 1.3719 | 1.5242 | 11.7492 | 0.0000 | 0.0189 | 0.0000 |
| F11 | x | 0.0015 | 0.0003 | 0.0017 | 0.0000 | -2.2643 | 0.0000 |
| F11 | y | 0.0000 | 0.0000 | 0.0000 | -2.4144 | 0.0000 | 0.0005 |
| F11 | z | -1.3718 | -1.5240 | -11.7492 | 0.0000 | 0.0231 | 0.0000 |
| F12 | x | -0.0016 | -0.0005 | -0.0022 | 0.0000 | 2.2643 | 0.0000 |
| F12 | y | 0.0000 | 0.0000 | 0.0000 | 2.4144 | 0.0000 | -0.0008 |
| F12 | z | 1.3717 | 1.5240 | 11.7493 | 0.0000 | 0.0188 | 0.0000 |
| F13 | x | -0.0287 | -0.0194 | 0.0382 | 0.0000 | -2.2339 | 0.0000 |
| F13 | y | 0.0000 | 0.0000 | 0.0000 | -2.3862 | 0.0000 | -0.0392 |
| F13 | z | -1.4058 | -1.6021 | -12.1180 | 0.0000 | -0.1392 | 0.0000 |
| F14 | x | -0.2240 | 0.0597 | -0.1325 | 0.0000 | 2.5360 | 0.0000 |
| F14 | y | 0.0000 | 0.0000 | 0.0000 | 2.5986 | 0.0000 | 0.0218 |
| F14 | z | 2.5445 | 3.0500 | 13.8706 | 0.0000 | -0.4496 | 0.0000 |
| F15 | x | 0.0025 | -0.0018 | -0.0051 | 0.0000 | -2.2627 | 0.0000 |
| F15 | y | 0.0000 | 0.0000 | 0.0000 | -2.4120 | 0.0000 | -0.0025 |
| F15 | z | -1.3588 | -1.5122 | -11.7771 | 0.0000 | 0.0274 | 0.0000 |
| F16 | x | -0.0155 | -0.0123 | -0.0175 | 0.0000 | 2.2477 | 0.0000 |
| F16 | y | 0.0000 | 0.0000 | 0.0000 | 2.3956 | 0.0000 | -0.0079 |
| F16 | z | 1.3160 | 1.4679 | 11.7770 | 0.0000 | 0.0224 | 0.0000 |
| F17 | x | 0.0017 | 0.0003 | 0.0015 | 0.0000 | -2.2646 | 0.0000 |
| F17 | y | 0.0000 | 0.0000 | 0.0000 | -2.4149 | 0.0000 | 0.0005 |
| F17 | z | -1.3737 | -1.5262 | -11.7662 | 0.0000 | 0.0216 | 0.0000 |
| F18 | x | -0.0035 | -0.0010 | -0.0020 | 0.0000 | 2.2667 | 0.0000 |
| F18 | y | 0.0000 | 0.0000 | 0.0000 | 2.4171 | 0.0000 | -0.0016 |
| F18 | z | 1.3805 | 1.5341 | 11.7509 | 0.0000 | 0.0165 | 0.0000 |
| F19 | x | 1.9643 | 2.1326 | 1.6702 | 0.0000 | 0.9113 | 0.0000 |
| F19 | y | 0.0000 | 0.0000 | 0.0000 | -2.9517 | 0.0000 | 1.4940 |
| F19 | z | 0.5533 | -3.6746 | -1.3927 | 0.0000 | 1.5475 | 0.0000 |
| F20 | x | 1.9154 | 2.1262 | 1.8494 | 0.0000 | -1.0587 | 0.0000 |
| F20 | y | 0.0000 | 0.0000 | 0.0000 | 3.0959 | 0.0000 | 1.5281 |
| F20 | z | -0.0162 | 4.4118 | 3.5354 | 0.0000 | 1.4240 | 0.0000 |
| F21 | x | -2.8541 | -1.9930 | -1.1681 | 0.0000 | 0.3160 | 0.0000 |
| F21 | y | 0.0000 | 0.0000 | 0.0000 | -2.6769 | 0.0000 | -1.4357 |
| F21 | z | 1.0267 | -2.9304 | -1.1067 | 0.0000 | -2.3440 | 0.0000 |
| F22 | x | -2.1210 | -1.9458 | -1.7973 | 0.0000 | -0.7540 | 0.0000 |
| F22 | y | 0.0000 | 0.0000 | 0.0000 | 3.2308 | 0.0000 | -1.6022 |
| F22 | z | 0.7709 | 4.6864 | 4.3249 | 0.0000 | -2.1024 | 0.0000 |
| F23 | x | 0.1987 | 1.1819 | 1.9559 | 0.0000 | -2.1284 | 0.0000 |
| F23 | y | 0.0000 | 0.0000 | 0.0000 | -4.9644 | 0.0000 | 1.3816 |
| F23 | z | -2.3637 | -5.8304 | -16.4018 | 0.0000 | 2.8507 | 0.0000 |
| F24 | x | 3.6751 | 1.7790 | 2.1711 | 0.0000 | 2.1155 | 0.0000 |
| F24 | y | 0.0000 | 0.0000 | 0.0000 | 1.5264 | 0.0000 | 1.1680 |
| F24 | z | 2.8699 | 2.0460 | 3.2903 | 0.0000 | 2.3791 | 0.0000 |
| F25 | x | -2.1214 | -1.9433 | -1.7942 | 0.0000 | 0.7550 | 0.0000 |
| F25 | y | 0.0000 | 0.0000 | 0.0000 | -3.2317 | 0.0000 | -1.6005 |
| F25 | z | -0.7698 | -4.6874 | -4.3281 | 0.0000 | -2.1001 | 0.0000 |
| F26 | x | -2.8533 | -1.9945 | -1.1691 | 0.0000 | -0.3156 | 0.0000 |
| F26 | y | 0.0000 | 0.0000 | 0.0000 | 2.6761 | 0.0000 | -1.4372 |
| F26 | z | -1.0257 | 2.9293 | 1.1036 | 0.0000 | -2.3453 | 0.0000 |
| F27 | x | 1.9142 | 2.1285 | 1.8524 | 0.0000 | 1.0579 | 0.0000 |
| F27 | y | 0.0000 | 0.0000 | 0.0000 | -3.0950 | 0.0000 | 1.5297 |
| F27 | z | 0.0157 | -4.4107 | -3.5329 | 0.0000 | 1.4264 | 0.0000 |
| F28 | x | 1.9656 | 2.1306 | 1.6685 | 0.0000 | -0.9120 | 0.0000 |
| F28 | y | 0.0000 | 0.0000 | 0.0000 | 2.9525 | 0.0000 | 1.4924 |
| F28 | z | -0.5539 | 3.6757 | 1.3952 | 0.0000 | 1.5460 | 0.0000 |
| F29 | x | -2.0063 | -2.0213 | -1.8314 | 0.0000 | 1.1654 | 0.0000 |
| F29 | y | 0.0000 | 0.0000 | 0.0000 | -3.0085 | 0.0000 | -1.3895 |
| F29 | z | 0.4478 | -3.9109 | -2.5947 | 0.0000 | -1.6633 | 0.0000 |
| F30 | x | -2.0048 | -2.0233 | -1.8340 | 0.0000 | -1.1646 | 0.0000 |
| F30 | y | 0.0000 | 0.0000 | 0.0000 | 3.0077 | 0.0000 | -1.3911 |
| F30 | z | -0.4471 | 3.9099 | 2.5920 | 0.0000 | -1.6655 | 0.0000 |
| F31 | x | -0.0124 | -0.0115 | -0.0136 | 0.0000 | -2.2477 | 0.0000 |
| F31 | y | 0.0000 | 0.0000 | 0.0000 | -2.3957 | 0.0000 | -0.0066 |
| F31 | z | -1.3160 | -1.4679 | -11.7770 | 0.0000 | 0.0268 | 0.0000 |
| F32 | x | -0.0006 | -0.0026 | -0.0090 | 0.0000 | 2.2627 | 0.0000 |
| F32 | y | 0.0000 | 0.0000 | 0.0000 | 2.4120 | 0.0000 | -0.0038 |
| F32 | z | 1.3588 | 1.5122 | 11.7771 | 0.0000 | 0.0231 | 0.0000 |
| F33 | x | -0.2199 | 0.0613 | -0.1278 | 0.0000 | -2.5358 | 0.0000 |
| F33 | y | 0.0000 | 0.0000 | 0.0000 | -2.5985 | 0.0000 | 0.0232 |
| F33 | z | -2.5441 | -3.0499 | -13.8712 | 0.0000 | -0.4450 | 0.0000 |
| F34 | x | -0.0319 | -0.0203 | 0.0341 | 0.0000 | 2.2340 | 0.0000 |
| F34 | y | 0.0000 | 0.0000 | 0.0000 | 2.3862 | 0.0000 | -0.0404 |
| F34 | z | 1.4059 | 1.6021 | 12.1178 | 0.0000 | -0.1437 | 0.0000 |
| F35 | x | 3.6789 | 1.7801 | 2.1706 | 0.0000 | -2.1160 | 0.0000 |
| F35 | y | 0.0000 | 0.0000 | 0.0000 | -1.5258 | 0.0000 | 1.1688 |
| F35 | z | -2.8705 | -2.0451 | -3.2867 | 0.0000 | 2.3782 | 0.0000 |
| F36 | x | 0.1952 | 1.1788 | 1.9495 | 0.0000 | 2.1260 | 0.0000 |
| F36 | y | 0.0000 | 0.0000 | 0.0000 | 4.9652 | 0.0000 | 1.3789 |
| F36 | z | 2.3607 | 5.8310 | 16.4059 | 0.0000 | 2.8444 | 0.0000 |
| Xe1 | x | 0.0000 | 0.0001 | 0.0002 | 0.0000 | 0.0002 | 0.0000 |
| Xe1 | y | 0.0000 | 0.0000 | 0.0000 | 0.0001 | 0.0000 | 0.0001 |
| Xe1 | z | 0.0004 | 0.0003 | 0.0003 | 0.0000 | -0.0421 | 0.0000 |
| Xe2 | x | 0.0004 | 0.0003 | 0.0005 | 0.0000 | -0.0008 | 0.0000 |
| Xe2 | y | 0.0000 | 0.0000 | 0.0000 | -0.0008 | 0.0000 | 0.0004 |
| Xe2 | z | -0.0021 | -0.0026 | -0.0077 | 0.0000 | -0.0412 | 0.0000 |
| Xe3 | x | -0.7397 | -0.6841 | -0.8280 | 0.0000 | 0.0117 | 0.0000 |
| Xe3 | y | 0.0000 | 0.0000 | 0.0000 | 0.1552 | 0.0000 | -1.0571 |
| Xe3 | z | 0.0921 | 2.1184 | 3.4432 | 0.0000 | -1.9724 | 0.0000 |
| Xe4 | x | 0.0000 | 0.0001 | 0.0002 | 0.0000 | -0.0001 | 0.0000 |
| Xe4 | y | 0.0000 | 0.0000 | 0.0000 | -0.0001 | 0.0000 | 0.0001 |
| Xe4 | z | -0.0004 | -0.0003 | -0.0004 | 0.0000 | -0.0421 | 0.0000 |
| Xe5 | x | -0.0001 | 0.0001 | 0.0002 | 0.0000 | 0.0000 | 0.0000 |
| Xe5 | y | 0.0000 | 0.0000 | 0.0000 | -0.0001 | 0.0000 | 0.0001 |
| Xe5 | z | 0.0001 | -0.0002 | 0.0001 | 0.0000 | -0.0421 | 0.0000 |
| Xe6 | x | -0.0001 | 0.0001 | 0.0002 | 0.0000 | 0.0000 | 0.0000 |
| Xe6 | y | 0.0000 | 0.0000 | 0.0000 | 0.0001 | 0.0000 | 0.0001 |
| Xe6 | z | 0.0000 | 0.0002 | -0.0002 | 0.0000 | -0.0421 | 0.0000 |
| Xe7 | x | 0.0695 | 0.0328 | 0.0237 | 0.0000 | -0.0314 | 0.0000 |
| Xe7 | y | 0.0000 | 0.0000 | 0.0000 | -0.0288 | 0.0000 | 0.0608 |
| Xe7 | z | -0.0041 | 0.0209 | 0.4161 | 0.0000 | 0.0499 | 0.0000 |
| Xe8 | x | 0.0005 | 0.0028 | 0.0050 | 0.0000 | -0.0066 | 0.0000 |
| Xe8 | y | 0.0000 | 0.0000 | 0.0000 | -0.0078 | 0.0000 | 0.0023 |
| Xe8 | z | -0.0107 | -0.0118 | 0.0150 | 0.0000 | -0.0344 | 0.0000 |
| Xe9 | x | 0.0004 | 0.0003 | 0.0005 | 0.0000 | 0.0008 | 0.0000 |
| Xe9 | y | 0.0000 | 0.0000 | 0.0000 | 0.0008 | 0.0000 | 0.0004 |
| Xe9 | z | 0.0021 | 0.0026 | 0.0076 | 0.0000 | -0.0412 | 0.0000 |
| Xe10 | x | 0.0005 | 0.0027 | 0.0050 | 0.0000 | 0.0066 | 0.0000 |
| Xe10 | y | 0.0000 | 0.0000 | 0.0000 | 0.0078 | 0.0000 | 0.0023 |
| Xe10 | z | 0.0107 | 0.0118 | -0.0150 | 0.0000 | -0.0344 | 0.0000 |
| Xe11 | x | 0.0694 | 0.0328 | 0.0240 | 0.0000 | 0.0314 | 0.0000 |
| Xe11 | y | 0.0000 | 0.0000 | 0.0000 | 0.0288 | 0.0000 | 0.0608 |
| Xe11 | z | 0.0041 | -0.0208 | -0.4160 | 0.0000 | 0.0501 | 0.0000 |
| Xe12 | x | -0.7397 | -0.6830 | -0.8262 | 0.0000 | -0.0106 | 0.0000 |
| Xe12 | y | 0.0000 | 0.0000 | 0.0000 | -0.1558 | 0.0000 | -1.0571 |
| Xe12 | z | -0.0904 | -2.1188 | -3.4458 | 0.0000 | -1.9706 | 0.0000 |
| Hg1 | x | 0.2881 | -0.1185 | 0.1331 | 0.0000 | 0.0233 | 0.0000 |
| Hg1 | y | 0.0000 | 0.0000 | 0.0000 | -0.4416 | 0.0000 | -0.0930 |
| Hg1 | z | -0.9390 | -0.9771 | -2.3386 | 0.0000 | 0.5686 | 0.0000 |
| Hg2 | x | -0.2037 | -0.4310 | -2.0471 | 0.0000 | -0.5818 | 0.0000 |
| Hg2 | y | 0.0000 | 0.0000 | 0.0000 | 0.3958 | 0.0000 | 0.0729 |
| Hg2 | z | -1.1985 | -0.1742 | -0.4360 | 0.0000 | -0.3400 | 0.0000 |
| Hg3 | x | 0.2876 | -0.1190 | 0.1318 | 0.0000 | -0.0235 | 0.0000 |
| Hg3 | y | 0.0000 | 0.0000 | 0.0000 | 0.4415 | 0.0000 | -0.0932 |
| Hg3 | z | 0.9386 | 0.9771 | 2.3393 | 0.0000 | 0.5678 | 0.0000 |
| Hg4 | x | 0.0800 | -0.0864 | -0.0172 | 0.0000 | 0.1168 | 0.0000 |
| Hg4 | y | 0.0000 | 0.0000 | 0.0000 | 0.0448 | 0.0000 | -0.1000 |
| Hg4 | z | 0.2800 | 0.3476 | 1.1627 | 0.0000 | 0.1604 | 0.0000 |
| Hg5 | x | 0.0803 | -0.0862 | -0.0167 | 0.0000 | -0.1169 | 0.0000 |
| Hg5 | y | 0.0000 | 0.0000 | 0.0000 | -0.0449 | 0.0000 | -0.1000 |
| Hg5 | z | -0.2801 | -0.3476 | -1.1625 | 0.0000 | 0.1608 | 0.0000 |
| Hg6 | x | -0.2050 | -0.4311 | -2.0467 | 0.0000 | 0.5830 | 0.0000 |
| Hg6 | y | 0.0000 | 0.0000 | 0.0000 | -0.3958 | 0.0000 | 0.0731 |
| Hg6 | z | 1.1987 | 0.1740 | 0.4345 | 0.0000 | -0.3393 | 0.0000 |

Summing over the atoms with a mode's eigenvector, over the roots of the masses, gives its Raman tensor, in Å²/√amu. A degenerate mode has one for each partner.

| cm⁻¹ | Symmetry | xx | yy | zz | yz | xz | xy |
| --- | --- | --- | --- | --- | --- | --- | --- |
| 7.8 | A1 | 0.009 | 0.004 | 0.002 | 0.000 | 0.000 | 0.000 |
| 8.7 | B1 | 0.000 | 0.000 | 0.000 | 0.000 | 0.000 | 0.006 |
| 9.5 | B2 | 0.000 | 0.000 | 0.000 | 0.000 | -0.032 | 0.000 |
| 9.7 | A2 | 0.000 | 0.000 | 0.000 | 0.067 | 0.000 | 0.000 |
| 16.7 | B2 | 0.000 | 0.000 | 0.000 | 0.000 | 0.041 | 0.000 |
| 17.3 | B2 | 0.000 | 0.000 | 0.000 | 0.000 | -0.036 | 0.000 |
| 17.5 | A1 | -0.017 | -0.013 | 0.003 | 0.000 | 0.000 | 0.000 |
| 17.7 | A2 | 0.000 | 0.000 | 0.000 | -0.084 | 0.000 | 0.000 |
| 19.2 | B1 | 0.000 | 0.000 | 0.000 | 0.000 | 0.000 | -0.012 |
| 20.3 | A1 | -0.010 | 0.044 | -0.083 | 0.000 | 0.000 | 0.000 |
| 25.2 | B2 | 0.000 | 0.000 | 0.000 | 0.000 | -0.004 | 0.000 |
| 27.5 | A1 | -0.001 | -0.001 | -0.018 | 0.000 | 0.000 | 0.000 |
| 27.8 | A2 | 0.000 | 0.000 | 0.000 | 0.034 | 0.000 | 0.000 |
| 28.0 | B1 | 0.000 | 0.000 | 0.000 | 0.000 | 0.000 | 0.001 |
| 34.0 | B2 | 0.000 | 0.000 | 0.000 | 0.000 | 0.089 | 0.000 |
| 34.3 | A1 | 0.022 | -0.005 | -0.010 | 0.000 | 0.000 | 0.000 |
| 36.3 | B1 | 0.000 | 0.000 | 0.000 | 0.000 | 0.000 | -0.018 |
| 36.9 | A1 | -0.015 | -0.093 | 0.079 | 0.000 | 0.000 | 0.000 |
| 37.2 | B2 | 0.000 | 0.000 | 0.000 | 0.000 | -0.027 | 0.000 |
| 38.5 | A2 | 0.000 | 0.000 | 0.000 | 0.032 | 0.000 | 0.000 |
| 42.5 | A1 | -0.024 | -0.022 | -0.020 | 0.000 | 0.000 | 0.000 |
| 45.0 | B2 | 0.000 | 0.000 | 0.000 | 0.000 | -0.073 | 0.000 |
| 45.3 | A2 | 0.000 | 0.000 | 0.000 | -0.074 | 0.000 | 0.000 |
| 47.8 | B1 | 0.000 | 0.000 | 0.000 | 0.000 | 0.000 | -0.019 |
| 48.5 | A1 | -0.073 | -0.056 | -0.031 | 0.000 | 0.000 | 0.000 |
| 50.7 | B2 | 0.000 | 0.000 | 0.000 | 0.000 | 0.039 | 0.000 |
| 54.1 | B2 | 0.000 | 0.000 | 0.000 | 0.000 | -0.066 | 0.000 |
| 55.2 | A1 | 0.008 | -0.048 | -0.029 | 0.000 | 0.000 | 0.000 |
| 55.6 | A2 | 0.000 | 0.000 | 0.000 | 0.038 | 0.000 | 0.000 |
| 56.0 | B1 | 0.000 | 0.000 | 0.000 | 0.000 | 0.000 | 0.023 |
| 57.8 | B2 | 0.000 | 0.000 | 0.000 | 0.000 | -0.156 | 0.000 |
| 60.5 | A1 | -0.025 | -0.082 | -0.070 | 0.000 | 0.000 | 0.000 |
| 63.0 | B1 | 0.000 | 0.000 | 0.000 | 0.000 | 0.000 | -0.019 |
| 63.4 | A1 | 0.133 | 0.076 | 0.091 | 0.000 | 0.000 | 0.000 |
| 64.5 | A2 | 0.000 | 0.000 | 0.000 | -0.045 | 0.000 | 0.000 |
| 65.9 | B2 | 0.000 | 0.000 | 0.000 | 0.000 | 0.124 | 0.000 |
| 68.9 | B2 | 0.000 | 0.000 | 0.000 | 0.000 | 0.005 | 0.000 |
| 68.9 | A2 | 0.000 | 0.000 | 0.000 | -0.063 | 0.000 | 0.000 |
| 69.3 | A1 | -0.091 | -0.052 | 0.034 | 0.000 | 0.000 | 0.000 |
| 70.2 | B2 | 0.000 | 0.000 | 0.000 | 0.000 | 0.083 | 0.000 |
| 73.3 | B1 | 0.000 | 0.000 | 0.000 | 0.000 | 0.000 | 0.038 |
| 75.0 | B2 | 0.000 | 0.000 | 0.000 | 0.000 | -0.185 | 0.000 |
| 75.5 | A1 | -0.302 | -0.096 | 0.029 | 0.000 | 0.000 | 0.000 |
| 75.7 | A2 | 0.000 | 0.000 | 0.000 | 0.036 | 0.000 | 0.000 |
| 79.3 | A1 | -0.031 | 0.014 | 0.044 | 0.000 | 0.000 | 0.000 |
| 80.6 | A1 | 0.066 | -0.034 | 0.036 | 0.000 | 0.000 | 0.000 |
| 83.9 | B2 | 0.000 | 0.000 | 0.000 | 0.000 | -0.133 | 0.000 |
| 85.6 | A1 | -0.055 | -0.020 | 0.006 | 0.000 | 0.000 | 0.000 |
| 88.6 | B2 | 0.000 | 0.000 | 0.000 | 0.000 | -0.010 | 0.000 |
| 91.2 | B2 | 0.000 | 0.000 | 0.000 | 0.000 | 0.142 | 0.000 |
| 91.3 | A1 | -0.061 | -0.002 | -0.017 | 0.000 | 0.000 | 0.000 |
| 92.8 | B1 | 0.000 | 0.000 | 0.000 | 0.000 | 0.000 | -0.044 |
| 95.9 | B2 | 0.000 | 0.000 | 0.000 | 0.000 | -0.040 | 0.000 |
| 95.9 | A1 | 0.011 | 0.004 | -0.011 | 0.000 | 0.000 | 0.000 |
| 97.3 | A2 | 0.000 | 0.000 | 0.000 | -0.023 | 0.000 | 0.000 |
| 98.3 | A1 | -0.046 | -0.002 | 0.004 | 0.000 | 0.000 | 0.000 |
| 101.1 | B2 | 0.000 | 0.000 | 0.000 | 0.000 | -0.079 | 0.000 |
| 101.2 | A1 | -0.089 | 0.005 | 0.024 | 0.000 | 0.000 | 0.000 |
| 102.4 | B1 | 0.000 | 0.000 | 0.000 | 0.000 | 0.000 | 0.135 |
| 104.4 | B2 | 0.000 | 0.000 | 0.000 | 0.000 | 0.205 | 0.000 |
| 105.8 | A1 | -0.188 | -0.048 | -0.037 | 0.000 | 0.000 | 0.000 |
| 107.7 | A2 | 0.000 | 0.000 | 0.000 | -0.024 | 0.000 | 0.000 |
| 108.2 | B2 | 0.000 | 0.000 | 0.000 | 0.000 | -0.071 | 0.000 |
| 108.5 | A1 | 0.142 | 0.006 | -0.034 | 0.000 | 0.000 | 0.000 |
| 112.7 | B1 | 0.000 | 0.000 | 0.000 | 0.000 | 0.000 | -0.373 |
| 113.8 | B2 | 0.000 | 0.000 | 0.000 | 0.000 | -0.275 | 0.000 |
| 116.5 | A2 | 0.000 | 0.000 | 0.000 | 0.091 | 0.000 | 0.000 |
| 119.2 | B1 | 0.000 | 0.000 | 0.000 | 0.000 | 0.000 | -0.563 |
| 119.6 | A1 | -0.039 | -0.051 | -0.094 | 0.000 | 0.000 | 0.000 |
| 123.2 | A2 | 0.000 | 0.000 | 0.000 | 0.238 | 0.000 | 0.000 |
| 125.3 | B2 | 0.000 | 0.000 | 0.000 | 0.000 | -0.472 | 0.000 |
| 127.2 | B1 | 0.000 | 0.000 | 0.000 | 0.000 | 0.000 | -0.791 |
| 128.0 | A1 | 1.406 | 0.550 | 0.684 | 0.000 | 0.000 | 0.000 |
| 128.8 | B1 | 0.000 | 0.000 | 0.000 | 0.000 | 0.000 | 0.010 |
| 130.8 | A1 | -0.496 | -0.181 | -0.184 | 0.000 | 0.000 | 0.000 |
| 134.7 | B2 | 0.001 | 0.000 | -0.001 | 0.000 | -1.785 | 0.000 |
| 134.8 | A2 | 0.000 | 0.000 | 0.000 | 0.477 | 0.000 | 0.000 |
| 135.8 | A1 | 0.322 | 0.523 | 0.458 | 0.000 | 0.000 | 0.000 |
| 140.1 | B2 | 0.001 | 0.000 | -0.001 | 0.000 | -1.235 | 0.000 |
| 140.7 | B1 | 0.000 | 0.000 | 0.000 | 0.000 | 0.000 | -0.071 |
| 143.8 | A2 | 0.000 | 0.000 | 0.000 | 0.205 | 0.000 | 0.000 |
| 145.2 | A1 | 0.324 | -0.174 | -0.265 | 0.000 | 0.000 | 0.000 |
| 145.4 | A2 | 0.000 | 0.000 | 0.000 | 2.046 | 0.000 | -0.001 |
| 146.9 | B2 | 0.001 | 0.000 | -0.001 | 0.000 | -1.098 | 0.000 |
| 148.6 | B1 | 0.000 | 0.000 | 0.000 | 0.000 | 0.000 | -0.561 |
| 157.3 | A2 | 0.000 | 0.000 | 0.000 | -0.003 | 0.000 | 0.000 |
| 159.4 | B1 | 0.000 | 0.000 | 0.000 | 0.000 | 0.000 | -0.057 |
| 166.4 | B1 | 0.000 | 0.000 | 0.000 | 0.000 | 0.000 | -0.030 |
| 166.5 | A2 | 0.000 | 0.000 | 0.000 | 2.038 | 0.000 | -0.001 |
| 197.5 | B2 | 0.000 | 0.000 | 0.000 | 0.000 | 0.239 | 0.000 |
| 200.0 | A1 | -0.024 | -0.026 | -0.081 | 0.000 | 0.000 | 0.000 |
| 201.2 | B2 | 0.000 | 0.000 | 0.000 | 0.000 | -0.128 | 0.000 |
| 202.2 | B1 | 0.000 | 0.000 | 0.000 | 0.000 | 0.000 | 0.009 |
| 203.0 | B2 | 0.000 | 0.000 | 0.000 | 0.000 | -0.075 | 0.000 |
| 205.5 | A1 | -0.351 | 0.110 | -0.230 | 0.000 | 0.000 | 0.000 |
| 206.4 | A1 | 0.026 | 0.133 | 0.011 | 0.000 | 0.000 | 0.000 |
| 206.7 | A2 | 0.000 | 0.000 | 0.000 | 0.253 | 0.000 | 0.000 |
| 208.8 | A1 | 0.336 | -0.615 | -0.202 | 0.000 | 0.000 | 0.000 |
| 211.4 | B2 | 0.000 | 0.000 | 0.000 | 0.000 | 0.788 | 0.000 |
| 211.7 | B2 | 0.000 | 0.000 | 0.000 | 0.000 | -0.823 | 0.000 |
| 212.7 | B1 | 0.000 | 0.000 | 0.000 | 0.000 | 0.000 | 0.027 |
| 216.5 | A1 | 0.089 | -0.375 | -0.323 | 0.000 | 0.000 | 0.000 |
| 219.1 | A2 | 0.000 | 0.000 | 0.000 | -0.428 | 0.000 | 0.000 |
| 220.9 | B2 | 0.000 | 0.000 | 0.000 | 0.000 | -0.154 | 0.000 |
| 225.4 | A1 | 0.026 | -0.317 | -0.310 | 0.000 | 0.000 | 0.000 |
| 225.5 | B1 | 0.000 | 0.000 | 0.000 | 0.000 | 0.000 | -0.045 |
| 226.2 | A2 | 0.000 | 0.000 | 0.000 | 2.044 | 0.000 | -0.001 |
| 229.4 | B2 | 0.000 | 0.000 | 0.000 | 0.000 | -0.120 | 0.000 |
| 231.6 | A2 | 0.000 | 0.000 | 0.000 | -0.095 | 0.000 | 0.000 |
| 232.9 | A1 | 0.001 | 0.229 | 0.227 | 0.000 | 0.000 | 0.000 |
| 235.8 | B2 | 0.000 | 0.000 | 0.000 | 0.000 | 0.074 | 0.000 |
| 236.6 | B1 | 0.000 | 0.000 | 0.000 | 0.000 | 0.000 | 0.072 |
| 238.0 | A1 | -0.006 | -0.121 | -0.118 | 0.000 | 0.000 | 0.000 |
| 239.3 | B2 | 0.000 | 0.000 | 0.000 | 0.000 | -0.025 | 0.000 |
| 239.7 | B1 | 0.000 | 0.000 | 0.000 | 0.000 | 0.000 | -0.087 |
| 241.1 | A2 | 0.000 | 0.000 | 0.000 | 0.216 | 0.000 | 0.000 |
| 244.5 | B1 | 0.000 | 0.000 | 0.000 | 0.000 | 0.000 | -0.021 |
| 246.5 | A2 | 0.000 | 0.000 | 0.000 | 0.150 | 0.000 | 0.000 |
| 249.5 | A2 | 0.000 | 0.000 | 0.000 | 0.837 | 0.000 | 0.000 |
| 254.6 | A1 | 0.355 | 2.862 | 2.137 | 0.000 | 0.000 | 0.000 |
| 260.8 | B1 | 0.000 | 0.000 | 0.000 | 0.000 | 0.000 | -0.283 |
| 263.3 | A2 | 0.000 | 0.000 | 0.000 | -0.685 | 0.000 | 0.000 |
| 266.7 | B2 | 0.000 | 0.000 | 0.000 | 0.000 | -0.113 | 0.000 |
| 267.9 | B1 | 0.000 | 0.000 | 0.000 | 0.000 | 0.000 | 0.092 |
| 274.4 | A2 | 0.000 | 0.000 | 0.000 | -0.152 | 0.000 | 0.000 |
| 289.5 | A1 | 0.599 | 1.153 | 0.872 | 0.000 | 0.000 | 0.000 |
| 320.0 | B2 | 0.000 | 0.000 | 0.000 | 0.000 | 0.034 | 0.000 |
| 338.9 | A1 | 0.579 | 0.631 | 0.771 | 0.000 | 0.000 | 0.000 |
| 406.9 | B2 | 0.000 | 0.000 | 0.000 | 0.000 | 0.532 | 0.000 |
| 417.0 | B2 | 0.000 | 0.000 | 0.000 | 0.000 | 0.714 | 0.000 |
| 421.1 | A1 | 0.790 | 0.902 | 1.872 | 0.000 | 0.000 | 0.000 |
| 430.3 | B2 | 0.000 | 0.000 | 0.000 | 0.000 | 0.303 | 0.000 |
| 439.0 | A1 | 0.231 | 0.343 | 0.667 | 0.000 | 0.000 | 0.000 |
| 478.9 | B2 | 0.000 | 0.000 | 0.000 | 0.000 | -0.595 | 0.000 |
| 479.4 | A1 | -1.309 | -1.853 | -6.403 | 0.000 | 0.001 | 0.000 |
| 488.4 | A1 | -1.318 | -1.473 | -11.450 | 0.000 | 0.003 | 0.000 |
| 488.7 | B2 | 0.000 | 0.000 | 0.000 | 0.000 | -0.006 | 0.000 |
| 489.2 | A1 | 0.314 | 0.375 | 3.080 | 0.000 | -0.001 | 0.000 |
| 490.1 | B2 | 0.000 | 0.000 | 0.000 | 0.000 | -0.026 | 0.000 |
| 491.4 | A1 | 0.133 | 0.201 | 1.714 | 0.000 | 0.000 | 0.000 |
| 493.1 | B2 | 0.000 | 0.000 | 0.000 | 0.000 | -0.107 | 0.000 |
| 495.5 | A1 | 0.068 | 0.207 | 1.558 | 0.000 | 0.000 | 0.000 |
| 497.8 | B2 | 0.000 | 0.000 | 0.000 | 0.000 | 0.487 | 0.000 |
| 501.4 | B2 | 0.000 | 0.000 | 0.000 | 0.000 | -0.874 | 0.000 |
| 501.7 | A1 | -0.021 | 0.270 | 1.500 | 0.000 | 0.000 | 0.000 |
| 506.8 | B2 | 0.000 | 0.000 | 0.000 | 0.000 | -0.280 | 0.000 |
| 510.5 | A1 | -0.271 | 0.490 | 1.687 | 0.000 | -0.001 | 0.000 |
| 517.4 | B2 | 0.000 | 0.000 | 0.000 | 0.000 | 0.089 | 0.000 |
| 527.7 | A1 | 0.174 | -0.135 | -0.169 | 0.000 | 0.000 | 0.000 |
| 535.3 | B2 | 0.000 | 0.000 | 0.000 | 0.000 | 0.333 | 0.000 |
| 541.6 | A1 | 0.314 | -0.194 | -0.123 | 0.000 | 0.000 | 0.000 |
| 550.7 | B2 | 0.000 | 0.000 | 0.000 | 0.000 | 0.453 | 0.000 |
| 556.9 | A1 | -0.325 | 0.189 | 0.107 | 0.000 | 0.000 | 0.000 |
| 565.5 | B2 | 0.000 | 0.000 | 0.000 | 0.000 | 0.408 | 0.000 |
| 571.4 | A1 | 0.243 | -0.146 | -0.112 | 0.000 | 0.000 | 0.000 |
| 578.7 | B2 | 0.000 | 0.000 | 0.000 | 0.000 | -0.267 | 0.000 |
| 583.5 | A1 | 0.153 | -0.096 | -0.102 | 0.000 | 0.000 | 0.000 |
| 588.5 | B2 | 0.000 | 0.000 | 0.000 | 0.000 | -0.140 | 0.000 |
| 591.1 | A1 | -0.074 | 0.048 | 0.064 | 0.000 | 0.000 | 0.000 |

### The lines of a powder

A powder sees only a tensor's mean a and its anisotropy γ, summed in squares over any partners. The activity, here for each primitive cell, is 45a² + 7γ², and the depolarisation ratio is 3γ²/(45a² + 4γ²), which is 0.75 unless the mode keeps the whole symmetry. For the strongest line, at 488 cm⁻¹ (A1), a² = 22.5355 and γ² = 101.0940 Å⁴/amu, so 45a² + 7γ² = 1721.76. A line's area is the activity times (ν₀ − ν)⁴ (n + 1)/ν, where ν₀ is the laser's 18,797 cm⁻¹ and n is the mode's occupation, here 0.106 at 300 K. These modes include polar ones. Light that is sent straight back makes a wave along its own path, whose field mixes those modes and moves some of their scattering to other frequencies. So the waves were found for 300 directions, and each one's scattering was shared among the modes that it is made of, with a weight of 1/(1 + (Δ/15 cm⁻¹)⁴) for its distance Δ from each. That usually lowers a polar line's activity, and mixing can raise it. The depolarisation ratios are those of the plain tensors. For this line the activity that is seen becomes 1713.91. As the share of the light that is sent straight back, this line's is 262 × 10⁻⁹ per cm and steradian.

| cm⁻¹ | Symmetry | a² | γ² | Activity (Å⁴/amu) | Activity seen | Depolarisation | Area (strongest = 100) | Kinetic energy and motion |
| --- | --- | --- | --- | --- | --- | --- | --- | --- |
| 7.8 | A1 | 0 | 0 | 0.0015 | 0.0015 | 0.09 | 0.2 | Xe 44%, Hg 36%, F 20% |
| 8.7 | B1 | 0 | 0.0001 | 0.0008 | 0.0008 | 0.75 | 0.1 | Xe 45%, Hg 35%, F 20% |
| 9.5 | B2 | 0 | 0.0030 | 0.0211 | 0.0210 | 0.75 | 1.4 | Xe 67%, F 22% |
| 9.7 | A2 | 0 | 0.0137 | 0.0957 | 0.0957 | 0.75 | 6.2 | Xe 59%, F 21%, Hg 20% |
| 16.7 | B2 | 0 | 0.0051 | 0.0357 | 0.0357 | 0.75 | 0.8 | Xe 44%, Hg 36%, F 21% |
| 17.3 | B2 | 0 | 0.0038 | 0.0267 | 0.0265 | 0.75 | 0.6 | Hg 44%, Xe 36%, F 20% |
| 17.5 | A1 | 0.0001 | 0.0003 | 0.0059 | 0.0059 | 0.20 | 0.1 | Xe 65%, F 23% |
| 17.7 | A2 | 0 | 0.0210 | 0.147 | 0.147 | 0.75 | 2.9 | Xe 41%, Hg 39%, F 20% |
| 19.2 | B1 | 0 | 0.0005 | 0.0032 | 0.0033 | 0.75 | 0.1 | Xe 60%, F 22%, Hg 17% |
| 20.3 | A1 | 0.0003 | 0.0123 | 0.0982 | 0.0981 | 0.60 | 1.5 | Xe 68%, F 22% |
| 25.2 | B2 | 0 | 0 | 0.0003 | 0.0003 | 0.75 | 0.0 | Xe 54%, F 24%, Hg 22% |
| 27.5 | A1 | 0 | 0.0003 | 0.0042 | 0.0042 | 0.28 | 0.0 | Xe 53%, F 24%, Hg 23% |
| 27.8 | A2 | 0 | 0.0034 | 0.0237 | 0.0237 | 0.75 | 0.2 | Xe 58%, F 24%, Hg 18% |
| 28.0 | B1 | 0 | 0 | 0 | 0 | 0.75 | 0.0 | Hg 41%, Xe 38%, F 21% |
| 34.0 | B2 | 0 | 0.0238 | 0.167 | 0.165 | 0.75 | 0.9 | Xe 65%, F 25% |
| 34.3 | A1 | 0 | 0.0009 | 0.0064 | 0.0063 | 0.70 | 0.0 | Hg 43%, Xe 33%, F 24% |
| 36.3 | B1 | 0 | 0.0010 | 0.0069 | 0.0069 | 0.75 | 0.0 | Xe 50%, Hg 25%, F 25% |
| 36.9 | A1 | 0.0001 | 0.0222 | 0.160 | 0.160 | 0.71 | 0.8 | Hg 44%, Xe 36%, F 20% |
| 37.2 | B2 | 0 | 0.0022 | 0.0153 | 0.0152 | 0.75 | 0.1 | Xe 63%, F 27% |
| 38.5 | A2 | 0 | 0.0030 | 0.0209 | 0.0209 | 0.75 | 0.1 | Xe 47%, Hg 31%, F 23% |
| 42.5 | A1 | 0.0005 | 0 | 0.0218 | 0.0218 | 0.00 | 0.1 | Xe 56%, F 26%, Hg 18% |
| 45.0 | B2 | 0 | 0.0162 | 0.113 | 0.113 | 0.75 | 0.4 | Hg 38%, Xe 36%, F 26% |
| 45.3 | A2 | 0 | 0.0164 | 0.115 | 0.115 | 0.75 | 0.4 | Hg 43%, Xe 35%, F 22% |
| 47.8 | B1 | 0 | 0.0011 | 0.0078 | 0.0075 | 0.75 | 0.0 | Xe 58%, F 27%, Hg 15% |
| 48.5 | A1 | 0.0029 | 0.0014 | 0.138 | 0.142 | 0.03 | 0.4 | Xe 53%, F 34% |
| 50.7 | B2 | 0 | 0.0046 | 0.0321 | 0.0288 | 0.75 | 0.1 | Hg 41%, Xe 36%, F 23% |
| 54.1 | B2 | 0 | 0.0129 | 0.0903 | 0.0882 | 0.75 | 0.2 | Xe 61%, F 24%, Hg 16% |
| 55.2 | A1 | 0.0005 | 0.0025 | 0.0413 | 0.0419 | 0.22 | 0.1 | Xe 53%, F 27%, Hg 20% |
| 55.6 | A2 | 0 | 0.0044 | 0.0309 | 0.0309 | 0.75 | 0.1 | Xe 58%, F 28% |
| 56.0 | B1 | 0 | 0.0016 | 0.0110 | 0.0113 | 0.75 | 0.0 | Hg 59%, Xe 24%, F 17% |
| 57.8 | B2 | 0 | 0.0733 | 0.513 | 0.509 | 0.75 | 1.0 | F 37%, Xe 36%, Hg 27% |
| 60.5 | A1 | 0.0035 | 0.0027 | 0.176 | 0.176 | 0.05 | 0.3 | Hg 54%, F 24%, Xe 22% |
| 63.0 | B1 | 0 | 0.0010 | 0.0072 | 0.0071 | 0.75 | 0.0 | Xe 53%, F 27%, Hg 20% |
| 63.4 | A1 | 0.0100 | 0.0026 | 0.466 | 0.477 | 0.02 | 0.8 | Xe 56%, F 29%, Hg 15% |
| 64.5 | A2 | 0 | 0.0061 | 0.0428 | 0.0428 | 0.75 | 0.1 | Hg 70%, Xe 20% |
| 65.9 | B2 | 0 | 0.0465 | 0.325 | 0.323 | 0.75 | 0.5 | Xe 47%, F 35%, Hg 17% |
| 68.9 | B2 | 0 | 0.0001 | 0.0005 | 0.0380 | 0.75 | 0.1 | Hg 93% |
| 68.9 | A2 | 0 | 0.0121 | 0.0845 | 0.0845 | 0.75 | 0.1 | Xe 53%, Hg 26%, F 21% |
| 69.3 | A1 | 0.0013 | 0.0123 | 0.145 | 0.111 | 0.34 | 0.2 | Xe 57%, F 23%, Hg 20% |
| 70.2 | B2 | 0 | 0.0205 | 0.144 | 0.118 | 0.75 | 0.2 | Xe 69%, F 23% |
| 73.3 | B1 | 0 | 0.0043 | 0.0302 | 0.0291 | 0.75 | 0.0 | Xe 75%, F 17% |
| 75.0 | B2 | 0 | 0.103 | 0.720 | 0.689 | 0.75 | 0.9 | Xe 70%, F 27% |
| 75.5 | A1 | 0.0152 | 0.0834 | 1.27 | 1.22 | 0.25 | 1.5 | F 64%, Hg 23% |
| 75.7 | A2 | 0 | 0.0039 | 0.0273 | 0.0273 | 0.75 | 0.0 | Xe 87% |
| 79.3 | A1 | 0.0001 | 0.0043 | 0.0337 | 0.0904 | 0.61 | 0.1 | F 57%, Xe 37% |
| 80.6 | A1 | 0.0005 | 0.0079 | 0.0785 | 0.107 | 0.43 | 0.1 | F 42%, Hg 33%, Xe 25% |
| 83.9 | B2 | 0 | 0.0533 | 0.373 | 0.372 | 0.75 | 0.4 | Xe 41%, F 38%, Hg 21% |
| 85.6 | A1 | 0.0005 | 0.0028 | 0.0438 | 0.0515 | 0.24 | 0.1 | F 79%, Xe 18% |
| 88.6 | B2 | 0 | 0.0003 | 0.0019 | 0.0022 | 0.75 | 0.0 | Xe 42%, F 29%, Hg 29% |
| 91.2 | B2 | 0 | 0.0605 | 0.424 | 0.437 | 0.75 | 0.4 | F 70%, Xe 21% |
| 91.3 | A1 | 0.0007 | 0.0029 | 0.0525 | 0.0483 | 0.20 | 0.0 | Xe 65%, F 27% |
| 92.8 | B1 | 0 | 0.0058 | 0.0405 | 0.0404 | 0.75 | 0.0 | F 92% |
| 95.9 | B2 | 0 | 0.0049 | 0.0340 | 0.0334 | 0.75 | 0.0 | Xe 68%, F 25% |
| 95.9 | A1 | 0 | 0.0004 | 0.0028 | 0.0063 | 0.72 | 0.0 | F 66%, Xe 29% |
| 97.3 | A2 | 0 | 0.0016 | 0.0113 | 0.0113 | 0.75 | 0.0 | F 83%, Xe 16% |
| 98.3 | A1 | 0.0002 | 0.0022 | 0.0250 | 0.0232 | 0.36 | 0.0 | Xe 70%, F 28% |
| 101.1 | B2 | 0 | 0.0187 | 0.131 | 0.118 | 0.75 | 0.1 | F 58%, Xe 26%, Hg 16% |
| 101.2 | A1 | 0.0004 | 0.0110 | 0.0951 | 0.112 | 0.53 | 0.1 | F 38%, Hg 36%, Xe 26% |
| 102.4 | B1 | 0 | 0.0543 | 0.380 | 0.388 | 0.75 | 0.3 | F 80%, Xe 18% |
| 104.4 | B2 | 0 | 0.127 | 0.886 | 0.978 | 0.75 | 0.7 | F 51%, Hg 25%, Xe 23% |
| 105.8 | A1 | 0.0082 | 0.0212 | 0.520 | 0.475 | 0.14 | 0.3 | Hg 64%, F 26% |
| 107.7 | A2 | 0 | 0.0017 | 0.0117 | 0.0117 | 0.75 | 0.0 | F 80%, Xe 17% |
| 108.2 | B2 | 0 | 0.0150 | 0.105 | 0.110 | 0.75 | 0.1 | F 86% |
| 108.5 | A1 | 0.0015 | 0.0257 | 0.245 | 0.447 | 0.46 | 0.3 | F 74%, Xe 18% |
| 112.7 | B1 | 0 | 0.418 | 2.92 | 2.67 | 0.75 | 1.6 | F 83% |
| 113.8 | B2 | 0 | 0.226 | 1.58 | 1.51 | 0.75 | 0.9 | F 83%, Xe 16% |
| 116.5 | A2 | 0 | 0.0249 | 0.175 | 0.175 | 0.75 | 0.1 | F 86% |
| 119.2 | B1 | 0 | 0.949 | 6.65 | 5.44 | 0.75 | 2.9 | F 87% |
| 119.6 | A1 | 0.0038 | 0.0025 | 0.188 | 1.66 | 0.04 | 0.9 | F 87% |
| 123.2 | A2 | 0 | 0.171 | 1.19 | 1.19 | 0.75 | 0.6 | F 86% |
| 125.3 | B2 | 0 | 0.669 | 4.68 | 4.46 | 0.75 | 2.2 | F 91% |
| 127.2 | B1 | 0 | 1.88 | 13.1 | 15.4 | 0.75 | 7.4 | F 93% |
| 128.0 | A1 | 0.775 | 0.636 | 39.3 | 35.5 | 0.05 | 16.8 | F 96% |
| 128.8 | B1 | 0 | 0.0003 | 0.0022 | 2.76 | 0.75 | 1.3 | F 87% |
| 130.8 | A1 | 0.0825 | 0.0985 | 4.40 | 3.86 | 0.07 | 1.8 | F 95% |
| 134.7 | B2 | 0 | 9.56 | 66.9 | 67.5 | 0.75 | 29.3 | F 98% |
| 134.8 | A2 | 0 | 0.683 | 4.78 | 4.78 | 0.75 | 2.1 | F 90% |
| 135.8 | A1 | 0.188 | 0.0316 | 8.70 | 7.67 | 0.01 | 3.3 | F 92% |
| 140.1 | B2 | 0 | 4.57 | 32.0 | 31.3 | 0.75 | 12.7 | F 95% |
| 140.7 | B1 | 0 | 0.0153 | 0.107 | 0.184 | 0.75 | 0.1 | F 94% |
| 143.8 | A2 | 0 | 0.126 | 0.881 | 0.881 | 0.75 | 0.3 | F 90% |
| 145.2 | A1 | 0.0014 | 0.302 | 2.18 | 2.64 | 0.71 | 1.0 | F 95% |
| 145.4 | A2 | 0 | 12.6 | 87.9 | 87.9 | 0.75 | 33.4 | F 98% |
| 146.9 | B2 | 0 | 3.62 | 25.3 | 24.7 | 0.75 | 9.2 | F 93% |
| 148.6 | B1 | 0 | 0.945 | 6.62 | 6.61 | 0.75 | 2.4 | F 88% |
| 157.3 | A2 | 0 | 0 | 0.0001 | 0.0001 | 0.75 | 0.0 | F 86% |
| 159.4 | B1 | 0 | 0.0098 | 0.0686 | 0.0962 | 0.75 | 0.0 | F 85% |
| 166.4 | B1 | 0 | 0.0027 | 0.0186 | 0.0425 | 0.75 | 0.0 | F 90% |
| 166.5 | A2 | 0 | 12.5 | 87.3 | 87.3 | 0.75 | 26.3 | F 90% |
| 197.5 | B2 | 0 | 0.171 | 1.20 | 1.05 | 0.75 | 0.2 | F 91% |
| 200.0 | A1 | 0.0019 | 0.0032 | 0.108 | 0.474 | 0.10 | 0.1 | F 78%, Xe 22% |
| 201.2 | B2 | 0 | 0.0494 | 0.346 | 0.697 | 0.75 | 0.2 | F 92% |
| 202.2 | B1 | 0 | 0.0002 | 0.0017 | 0.399 | 0.75 | 0.1 | F 79%, Xe 21% |
| 203.0 | B2 | 0 | 0.0170 | 0.119 | 0.168 | 0.75 | 0.0 | F 81%, Xe 19% |
| 205.5 | A1 | 0.0246 | 0.172 | 2.31 | 2.31 | 0.29 | 0.5 | F 90% |
| 206.4 | A1 | 0.0032 | 0.0134 | 0.237 | 0.232 | 0.20 | 0.0 | F 89% |
| 206.7 | A2 | 0 | 0.192 | 1.34 | 1.34 | 0.75 | 0.3 | F 82%, Xe 18% |
| 208.8 | A1 | 0.0257 | 0.683 | 5.94 | 5.58 | 0.53 | 1.2 | F 91% |
| 211.4 | B2 | 0 | 1.86 | 13.0 | 12.1 | 0.75 | 2.5 | F 93% |
| 211.7 | B2 | 0 | 2.03 | 14.2 | 10.3 | 0.75 | 2.1 | F 90% |
| 212.7 | B1 | 0 | 0.0022 | 0.0156 | 2.69 | 0.75 | 0.5 | F 84%, Xe 16% |
| 216.5 | A1 | 0.0412 | 0.194 | 3.21 | 2.50 | 0.22 | 0.5 | F 86% |
| 219.1 | A2 | 0 | 0.549 | 3.85 | 3.85 | 0.75 | 0.7 | F 86% |
| 220.9 | B2 | 0 | 0.0709 | 0.496 | 0.804 | 0.75 | 0.2 | F 88% |
| 225.4 | A1 | 0.0401 | 0.115 | 2.61 | 2.37 | 0.15 | 0.4 | F 89% |
| 225.5 | B1 | 0 | 0.0060 | 0.0419 | 0.940 | 0.75 | 0.2 | F 88% |
| 226.2 | A2 | 0 | 12.5 | 87.7 | 87.7 | 0.75 | 16.0 | F 100% |
| 229.4 | B2 | 0 | 0.0430 | 0.301 | 0.405 | 0.75 | 0.1 | F 89% |
| 231.6 | A2 | 0 | 0.0269 | 0.188 | 0.188 | 0.75 | 0.0 | F 89% |
| 232.9 | A1 | 0.0232 | 0.0517 | 1.41 | 1.50 | 0.12 | 0.3 | F 90% |
| 235.8 | B2 | 0 | 0.0163 | 0.114 | 0.124 | 0.75 | 0.0 | F 90% |
| 236.6 | B1 | 0 | 0.0155 | 0.109 | 0.183 | 0.75 | 0.0 | F 91% |
| 238.0 | A1 | 0.0067 | 0.0130 | 0.391 | 0.402 | 0.11 | 0.1 | F 91% |
| 239.3 | B2 | 0 | 0.0018 | 0.0129 | 0.0138 | 0.75 | 0.0 | F 91% |
| 239.7 | B1 | 0 | 0.0227 | 0.159 | 0.187 | 0.75 | 0.0 | F 98% |
| 241.1 | A2 | 0 | 0.140 | 0.982 | 0.982 | 0.75 | 0.2 | F 91% |
| 244.5 | B1 | 0 | 0.0014 | 0.0096 | 0.0197 | 0.75 | 0.0 | F 91% |
| 246.5 | A2 | 0 | 0.0672 | 0.470 | 0.470 | 0.75 | 0.1 | F 91% |
| 249.5 | A2 | 0 | 2.10 | 14.7 | 14.7 | 0.75 | 2.3 | F 99% |
| 254.6 | A1 | 3.19 | 4.99 | 178 | 178 | 0.09 | 26.9 | F 99% |
| 260.8 | B1 | 0 | 0.240 | 1.68 | 1.65 | 0.75 | 0.2 | F 96% |
| 263.3 | A2 | 0 | 1.41 | 9.85 | 9.85 | 0.75 | 1.4 | F 95% |
| 266.7 | B2 | 0 | 0.0384 | 0.268 | 0.227 | 0.75 | 0.0 | F 98% |
| 267.9 | B1 | 0 | 0.0256 | 0.179 | 0.220 | 0.75 | 0.0 | F 98% |
| 274.4 | A2 | 0 | 0.0695 | 0.486 | 0.486 | 0.75 | 0.1 | F 99% |
| 289.5 | A1 | 0.765 | 0.230 | 36.0 | 36.1 | 0.02 | 4.5 | F 96%; stretches Hg–F |
| 320.0 | B2 | 0 | 0.0035 | 0.0248 | 0.0449 | 0.75 | 0.0 | F 92%; stretches Hg–F |
| 338.9 | A1 | 0.436 | 0.0296 | 19.8 | 17.3 | 0.00 | 1.7 | F 86%; stretches Hg–F |
| 406.9 | B2 | 0 | 0.849 | 5.95 | 8.78 | 0.75 | 0.7 | F 92%; stretches Hg–F |
| 417.0 | B2 | 0 | 1.53 | 10.7 | 15.8 | 0.75 | 1.1 | F 94%; stretches Hg–F |
| 421.1 | A1 | 1.41 | 1.06 | 70.9 | 56.8 | 0.05 | 4.1 | F 97%; stretches Hg–F |
| 430.3 | B2 | 0 | 0.276 | 1.93 | 1.84 | 0.75 | 0.1 | F 92%; stretches Hg–F |
| 439.0 | A1 | 0.171 | 0.153 | 8.77 | 8.87 | 0.06 | 0.6 | F 90%; stretches Hg–F |
| 478.9 | B2 | 0 | 1.06 | 7.44 | 103 | 0.75 | 6.2 | F 94%; stretches Xe–F and Hg–F |
| 479.4 | A1 | 10.2 | 23.5 | 622 | 544 | 0.13 | 32.6 | F 94%; stretches Xe–F and Hg–F |
| 488.4 | A1 | 22.5 | 101 | 1722 | 1714 | 0.21 | 100.0 | F 100%; stretches Xe–F |
| 488.7 | B2 | 0 | 0.0001 | 0.0008 | 0.0151 | 0.75 | 0.0 | F 100%; stretches Xe–F |
| 489.2 | A1 | 1.58 | 7.48 | 123 | 122 | 0.22 | 7.1 | F 100%; stretches Xe–F |
| 490.1 | B2 | 0 | 0.0021 | 0.0145 | 0.0204 | 0.75 | 0.0 | F 99%; stretches Xe–F |
| 491.4 | A1 | 0.466 | 2.40 | 37.7 | 35.9 | 0.24 | 2.1 | F 99%; stretches Xe–F |
| 493.1 | B2 | 0 | 0.0347 | 0.243 | 0.132 | 0.75 | 0.0 | F 98%; stretches Xe–F |
| 495.5 | A1 | 0.373 | 2.03 | 31.0 | 28.4 | 0.24 | 1.6 | F 97%; stretches Xe–F |
| 497.8 | B2 | 0 | 0.710 | 4.97 | 2.00 | 0.75 | 0.1 | F 95%; stretches Xe–F |
| 501.4 | B2 | 0 | 2.29 | 16.0 | 10.6 | 0.75 | 0.6 | F 90%; stretches Xe–F |
| 501.7 | A1 | 0.340 | 1.95 | 29.0 | 23.8 | 0.25 | 1.3 | F 95%; stretches Xe–F |
| 506.8 | B2 | 0 | 0.235 | 1.65 | 6.52 | 0.75 | 0.4 | F 97%; stretches Xe–F |
| 510.5 | A1 | 0.404 | 2.92 | 38.6 | 32.6 | 0.29 | 1.8 | F 91%; stretches Xe–F and Hg–F |
| 517.4 | B2 | 0 | 0.0240 | 0.168 | 5.39 | 0.75 | 0.3 | F 84%; stretches Xe–F |
| 527.7 | A1 | 0.0019 | 0.107 | 0.832 | 1.06 | 0.63 | 0.1 | F 77%, Xe 22%; stretches Xe–F |
| 535.3 | B2 | 0 | 0.332 | 2.33 | 3.03 | 0.75 | 0.2 | F 79%, Xe 20%; stretches Xe–F |
| 541.6 | A1 | 0 | 0.227 | 1.59 | 1.67 | 0.75 | 0.1 | F 79%, Xe 20%; stretches Xe–F |
| 550.7 | B2 | 0 | 0.615 | 4.31 | 3.77 | 0.75 | 0.2 | F 79%, Xe 20%; stretches Xe–F |
| 556.9 | A1 | 0.0001 | 0.229 | 1.61 | 1.58 | 0.75 | 0.1 | F 79%, Xe 20%; stretches Xe–F |
| 565.5 | B2 | 0 | 0.500 | 3.50 | 3.01 | 0.75 | 0.1 | F 79%, Xe 21%; stretches Xe–F |
| 571.4 | A1 | 0 | 0.139 | 0.975 | 0.964 | 0.75 | 0.0 | F 79%, Xe 21%; stretches Xe–F |
| 578.7 | B2 | 0 | 0.214 | 1.50 | 1.40 | 0.75 | 0.1 | F 78%, Xe 22%; stretches Xe–F |
| 583.5 | A1 | 0.0002 | 0.0636 | 0.456 | 0.455 | 0.72 | 0.0 | F 78%, Xe 22%; stretches Xe–F |
| 588.5 | B2 | 0 | 0.0589 | 0.412 | 0.403 | 0.75 | 0.0 | F 78%, Xe 22%; stretches Xe–F |
| 591.1 | A1 | 0.0002 | 0.0172 | 0.127 | 0.127 | 0.68 | 0.0 | F 78%, Xe 22%; stretches Xe–F |

The Raman tensors are static ones, which hold for a laser well below the crystal's electronic transitions. On its k-mesh, r²SCAN+rVV10 gives a gap of 1.69 eV and a smallest direct gap of 1.91 eV. The r²SCAN run for the field gives a gap of 1.74 eV on its own mesh. The laser's 2.33 eV is above every gap calculated here, so the crystal is likely to absorb the light and scatter it resonantly.

These gaps are only a guide to where absorption starts, since semilocal functionals tend to make gaps too small, a k-mesh can miss the band edges, and excitons are left out. The modes' frequencies and symmetries don't depend on the laser, but the strengths are those of scattering far from resonance, and a spectrum measured with this laser may have different ones.

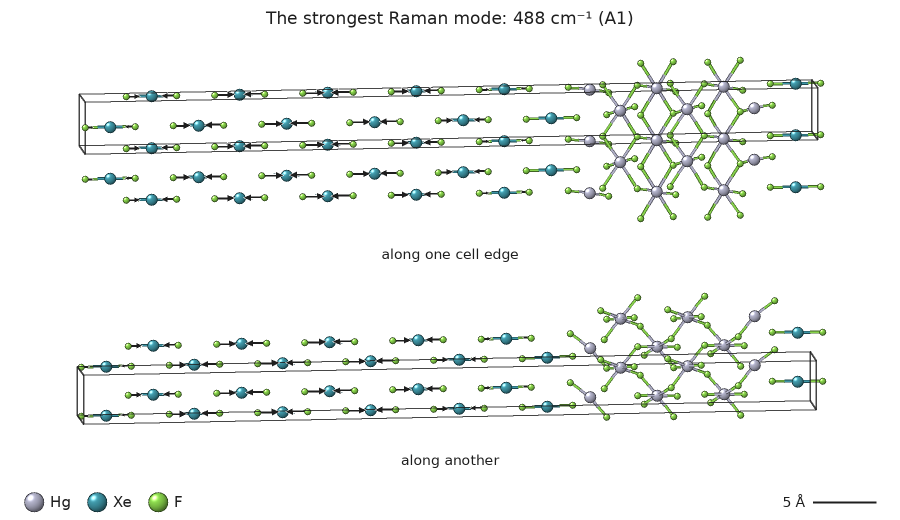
The strongest Raman mode of polymorph S1 of HgXe2F6, at 488 cm⁻¹ (A1). Its kinetic energy and motion: F 100%; stretches Xe–F. The arrows give the atoms' displacements, much enlarged and seen along two edges of the cell. Those under 15% of the largest are left out.

With each line a Lorentzian of 6 cm⁻¹, an assumed width, the spectrum's peaks are as follows, in % of the tallest.

| cm⁻¹ | Height |
| --- | --- |
| 10 | 7.7 |
| 18 | 5.7 |
| 35 | 1.9 |
| 46 | 1.5 |
| 58 | 2.0 |
| 64 | 2.0 |
| 75 | 2.9 |
| 92 | 1.4 |
| 128 | 32.0 |
| 135 | 41.1 |
| 140 | 30.2 |
| 146 | 45.1 |
| 166 | 25.2 |
| 212 | 6.6 |
| 226 | 15.8 |
| 254 | 25.2 |
| 290 | 4.4 |
| 339 | 1.7 |
| 407 | 1.1 |
| 421 | 4.4 |
| 439 | 1.3 |
| 480 | 44.2 |
| 488 | 100.0 |
| 534 | 0.8 |
| 550 | 0.5 |
| 565 | 0.4 |
| 578 | 0.2 |

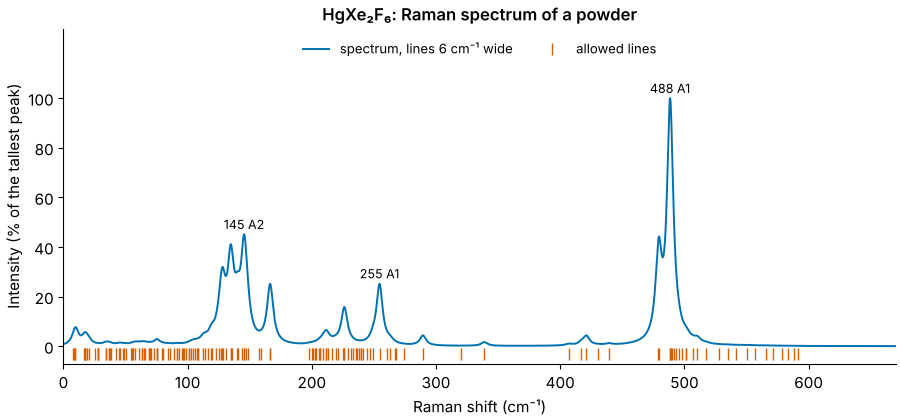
The Stokes Raman spectrum of a powder of polymorph S1 of HgXe2F6, for a laser at 532 nm and 300 K, with resonance left out, with an assumed width of 6 cm⁻¹. The ticks mark every real line that symmetry allows.

### Error bars

The program's estimate of 0.0358 Å² is 0% of the largest slope, 16.4 Å². An area goes as a slope's square, so the strongest lines' areas are within about 1%, and weak lines' less well.

The error bars are numerical, and rounded up. They leave out the functional's own error, which is usually the larger, and all effects of temperature.


```
Our DFT code, r²SCAN, the Raman tensors by third-order perturbation theory: 54 atoms (Pmn2_1 at rest), 6×6×1 k-points, 500 eV, 57 s on one NVIDIA H100 GPU
```

### Limits

The polarisability is the static one. Widths are assumed, and overtones and longitudinal lines are left out.

## The vibrations under pressure: polymorph S1 of HgXe2F6

The modes are from r²SCAN+rVV10, in our DFT code.

Pressure shortens bonds and usually raises their frequencies, and a mode that falls instead may point to a coming distortion. The elastic constants and the atoms' shifts under strain, from strained cells, gave the cell and the atoms for a small pressure of each sign. Each of those cells then had its force constants calculated as the relaxed one had, by displacements of 0.015 Å in r²SCAN+rVV10, in our DFT code.

### The squeezed cell

Its vectors, as rows in Å, are:

```
 3.9475   0.0000   0.0010
 0.0000   4.1492   0.0000
-0.0156   0.0000  58.7462
```

It returned this stress in GPa, positive in tension:

```
-0.2427   0.0000   0.0000
 0.0000  -0.2309   0.0000
 0.0000   0.0000  -0.2265
```

So its pressure is +0.2341 GPa from the relaxed cell's -0.0007, at a volume -1.20% from it. The largest force left on an atom is 6.9 meV/Å. Its displaced cells returned these forces in eV/Å, with the shifts in Å:

```
at rest
F1 0.00001 0.00000 0.00057
F2 0.00002 0.00000 -0.00059
F3 0.00003 0.00000 0.00057
F4 0.00003 0.00000 -0.00051
F5 0.00002 0.00000 0.00060
F6 0.00005 0.00000 -0.00050
F7 0.00003 0.00000 0.00051
F8 0.00003 0.00000 -0.00057
F9 0.00002 0.00000 0.00059
F10 0.00001 0.00000 -0.00057
F11 0.00002 0.00000 0.00059
F12 0.00002 0.00000 -0.00059
F13 0.00006 0.00000 0.00077
F14 -0.00017 0.00000 -0.00103
F15 0.00012 0.00000 0.00048
F16 0.00002 0.00000 -0.00037
F17 0.00005 0.00000 0.00050
F18 0.00003 0.00000 -0.00060
F19 0.00496 0.00000 -0.00314
F20 0.00564 0.00000 0.00392
F21 -0.00204 0.00000 0.00047
F22 -0.00268 0.00000 0.00263
F23 -0.00156 0.00000 0.00081
F24 -0.00110 0.00000 -0.00268
F25 -0.00268 0.00000 -0.00263
F26 -0.00204 0.00000 -0.00047
F27 0.00564 0.00000 -0.00392
F28 0.00496 0.00000 0.00314
F29 -0.00357 0.00000 -0.00202
F30 -0.00357 0.00000 0.00202
F31 0.00002 0.00000 0.00037
F32 0.00012 0.00000 -0.00048
F33 -0.00017 0.00000 0.00103
F34 0.00006 0.00000 -0.00077
F35 -0.00110 0.00000 0.00268
F36 -0.00156 0.00000 -0.00081
Xe1 -0.00002 0.00000 -0.00004
Xe2 -0.00007 0.00000 -0.00004
Xe3 0.00019 0.00000 -0.00013
Xe4 -0.00002 0.00000 0.00004
Xe5 -0.00003 0.00000 0.00000
Xe6 -0.00003 0.00000 0.00000
Xe7 -0.00013 0.00000 0.00004
Xe8 -0.00005 0.00000 0.00017
Xe9 -0.00007 0.00000 0.00004
Xe10 -0.00005 0.00000 -0.00017
Xe11 -0.00013 0.00000 -0.00004
Xe12 0.00019 0.00000 0.00013
Hg1 -0.00165 0.00000 0.00132
Hg2 0.00391 0.00000 0.00298
Hg3 -0.00165 0.00000 -0.00132
Hg4 -0.00204 0.00000 0.00117
Hg5 -0.00204 0.00000 -0.00117
Hg6 0.00391 0.00000 -0.00298

F1 moved by 0.01034 0.01087 0.00000
F1 -0.02022 -0.02285 0.00127
F2 0.00651 0.00771 -0.00055
F3 0.00098 0.00115 0.00058
F4 -0.01051 -0.01100 -0.00043
F5 0.00002 0.00000 0.00059
F6 0.00003 -0.00002 -0.00050
F7 0.00003 0.00000 0.00050
F8 0.00003 0.00000 -0.00059
F9 0.00001 0.00000 0.00058
F10 0.00001 0.00000 -0.00058
F11 0.00097 0.00115 0.00057
F12 0.00013 0.00011 -0.00060
F13 0.00006 0.00000 0.00076
F14 -0.00017 0.00000 -0.00105
F15 0.00012 0.00000 0.00046
F16 0.00002 0.00000 -0.00039
F17 0.00005 0.00000 0.00048
F18 0.00002 0.00000 -0.00061
F19 0.00496 0.00000 -0.00315
F20 0.00564 0.00000 0.00391
F21 -0.00204 0.00000 0.00046
F22 -0.00268 0.00000 0.00261
F23 -0.00156 0.00000 0.00079
F24 -0.00110 0.00000 -0.00269
F25 -0.00268 0.00000 -0.00263
F26 -0.00204 0.00000 -0.00047
F27 0.00564 0.00000 -0.00393
F28 0.00496 0.00000 0.00314
F29 -0.00357 0.00000 -0.00203
F30 -0.00357 0.00000 0.00201
F31 0.00002 0.00000 0.00036
F32 0.00012 0.00000 -0.00049
F33 -0.00017 0.00000 0.00103
F34 0.00006 0.00000 -0.00078
F35 -0.00110 0.00000 0.00268
F36 -0.00156 0.00000 -0.00081
Xe1 0.02111 0.02258 -0.00082
Xe2 -0.00015 -0.00010 -0.00003
Xe3 0.00020 0.00000 -0.00009
Xe4 -0.00002 0.00000 0.00007
Xe5 0.00000 0.00003 0.00003
Xe6 0.00119 0.00126 -0.00003
Xe7 -0.00013 0.00000 0.00007
Xe8 -0.00005 0.00000 0.00020
Xe9 -0.00007 0.00000 0.00006
Xe10 -0.00005 -0.00001 -0.00015
Xe11 -0.00013 0.00000 -0.00002
Xe12 0.00019 0.00000 0.00014
Hg1 -0.00166 0.00000 0.00134
Hg2 0.00391 0.00000 0.00301
Hg3 -0.00165 0.00000 -0.00131
Hg4 -0.00204 0.00000 0.00118
Hg5 -0.00204 0.00000 -0.00115
Hg6 0.00391 0.00000 -0.00298

F1 moved by -0.01034 -0.01087 0.00000
F1 0.02024 0.02285 0.00128
F2 -0.00648 -0.00771 -0.00055
F3 -0.00092 -0.00115 0.00058
F4 0.01058 0.01100 -0.00043
F5 0.00003 0.00000 0.00059
F6 0.00007 0.00002 -0.00050
F7 0.00003 0.00000 0.00050
F8 0.00003 0.00000 -0.00059
F9 0.00002 0.00000 0.00058
F10 0.00001 0.00000 -0.00058
F11 -0.00093 -0.00115 0.00057
F12 -0.00009 -0.00011 -0.00060
F13 0.00006 0.00000 0.00076
F14 -0.00017 0.00000 -0.00105
F15 0.00012 0.00000 0.00046
F16 0.00002 0.00000 -0.00039
F17 0.00005 0.00000 0.00048
F18 0.00002 0.00000 -0.00061
F19 0.00496 0.00000 -0.00315
F20 0.00564 0.00000 0.00391
F21 -0.00204 0.00000 0.00046
F22 -0.00268 0.00000 0.00262
F23 -0.00156 0.00000 0.00079
F24 -0.00110 0.00000 -0.00269
F25 -0.00268 0.00000 -0.00263
F26 -0.00204 0.00000 -0.00047
F27 0.00564 0.00000 -0.00393
F28 0.00496 0.00000 0.00314
F29 -0.00357 0.00000 -0.00203
F30 -0.00357 0.00000 0.00201
F31 0.00002 0.00000 0.00036
F32 0.00012 0.00000 -0.00049
F33 -0.00017 0.00000 0.00103
F34 0.00006 0.00000 -0.00078
F35 -0.00110 0.00000 0.00268
F36 -0.00156 0.00000 -0.00081
Xe1 -0.02114 -0.02258 -0.00084
Xe2 0.00001 0.00010 -0.00003
Xe3 0.00020 0.00000 -0.00009
Xe4 -0.00002 0.00000 0.00007
Xe5 -0.00006 -0.00003 0.00003
Xe6 -0.00124 -0.00126 -0.00003
Xe7 -0.00013 0.00000 0.00006
Xe8 -0.00005 0.00000 0.00020
Xe9 -0.00007 0.00000 0.00006
Xe10 -0.00004 0.00001 -0.00015
Xe11 -0.00013 0.00000 -0.00002
Xe12 0.00019 0.00000 0.00014
Hg1 -0.00165 0.00000 0.00134
Hg2 0.00391 0.00000 0.00301
Hg3 -0.00165 0.00000 -0.00131
Hg4 -0.00204 0.00000 0.00118
Hg5 -0.00204 0.00000 -0.00115
Hg6 0.00391 0.00000 -0.00298

F1 moved by 0.00000 0.00000 0.01500
F1 0.00008 0.00000 -0.26342
F2 0.00002 0.00000 -0.01751
F3 0.00003 0.00000 -0.00172
F4 0.00003 0.00000 0.00555
F5 0.00002 0.00000 0.00453
F6 0.00005 0.00000 0.00098
F7 0.00003 0.00000 0.00392
F8 0.00003 0.00000 0.00288
F9 0.00002 0.00000 0.00451
F10 0.00001 0.00000 0.00277
F11 0.00002 0.00000 -0.00168
F12 0.00002 0.00000 0.00430
F13 0.00006 0.00000 0.00412
F14 -0.00017 0.00000 0.00252
F15 0.00012 0.00000 0.00392
F16 0.00001 0.00000 0.00307
F17 0.00005 0.00000 0.00394
F18 0.00002 0.00000 0.00285
F19 0.00453 0.00000 -0.00087
F20 0.00604 0.00000 0.00620
F21 -0.00159 0.00000 0.00264
F22 -0.00307 0.00000 0.00491
F23 -0.00185 0.00000 0.00444
F24 -0.00054 0.00000 -0.00071
F25 -0.00229 0.00000 -0.00034
F26 -0.00249 0.00000 0.00171
F27 0.00524 0.00000 -0.00164
F28 0.00539 0.00000 0.00541
F29 -0.00323 0.00000 0.00025
F30 -0.00391 0.00000 0.00430
F31 0.00002 0.00000 0.00378
F32 0.00012 0.00000 0.00313
F33 -0.00017 0.00000 0.00459
F34 0.00007 0.00000 0.00256
F35 -0.00166 0.00000 0.00466
F36 -0.00128 0.00000 0.00284
Xe1 -0.00008 0.00000 0.25839
Xe2 -0.00007 0.00000 -0.00188
Xe3 0.00015 0.00000 -0.00709
Xe4 -0.00001 0.00000 -0.00677
Xe5 -0.00002 0.00000 -0.00792
Xe6 -0.00003 0.00000 0.02025
Xe7 -0.00011 0.00000 -0.00682
Xe8 -0.00005 0.00000 -0.00672
Xe9 -0.00007 0.00000 -0.00686
Xe10 -0.00005 0.00000 -0.00739
Xe11 -0.00014 0.00000 -0.00687
Xe12 0.00024 0.00000 -0.00685
Hg1 -0.00120 0.00000 -0.00325
Hg2 0.00343 0.00000 -0.00131
Hg3 -0.00211 0.00000 -0.00589
Hg4 -0.00160 0.00000 -0.00339
Hg5 -0.00248 0.00000 -0.00572
Hg6 0.00440 0.00000 -0.00730

F1 moved by 0.00000 0.00000 -0.01500
F1 -0.00005 0.00000 0.24703
F2 0.00001 0.00000 0.01637
F3 0.00003 0.00000 0.00281
F4 0.00003 0.00000 -0.00589
F5 0.00003 0.00000 -0.00326
F6 0.00005 0.00000 -0.00194
F7 0.00003 0.00000 -0.00283
F8 0.00003 0.00000 -0.00395
F9 0.00002 0.00000 -0.00328
F10 0.00001 0.00000 -0.00384
F11 0.00002 0.00000 0.00285
F12 0.00002 0.00000 -0.00544
F13 0.00007 0.00000 -0.00251
F14 -0.00017 0.00000 -0.00451
F15 0.00012 0.00000 -0.00290
F16 0.00002 0.00000 -0.00374
F17 0.00005 0.00000 -0.00288
F18 0.00003 0.00000 -0.00397
F19 0.00538 0.00000 -0.00537
F20 0.00524 0.00000 0.00169
F21 -0.00248 0.00000 -0.00167
F22 -0.00229 0.00000 0.00038
F23 -0.00128 0.00000 -0.00277
F24 -0.00165 0.00000 -0.00462
F25 -0.00306 0.00000 -0.00487
F26 -0.00160 0.00000 -0.00260
F27 0.00604 0.00000 -0.00616
F28 0.00454 0.00000 0.00091
F29 -0.00391 0.00000 -0.00425
F30 -0.00324 0.00000 -0.00021
F31 0.00001 0.00000 -0.00297
F32 0.00012 0.00000 -0.00401
F33 -0.00016 0.00000 -0.00245
F34 0.00006 0.00000 -0.00404
F35 -0.00055 0.00000 0.00075
F36 -0.00184 0.00000 -0.00437
Xe1 0.00005 0.00000 -0.24106
Xe2 -0.00007 0.00000 0.00177
Xe3 0.00024 0.00000 0.00671
Xe4 -0.00002 0.00000 0.00673
Xe5 -0.00003 0.00000 0.00778
Xe6 -0.00002 0.00000 -0.02073
Xe7 -0.00014 0.00000 0.00675
Xe8 -0.00005 0.00000 0.00692
Xe9 -0.00007 0.00000 0.00679
Xe10 -0.00005 0.00000 0.00691
Xe11 -0.00012 0.00000 0.00666
Xe12 0.00015 0.00000 0.00696
Hg1 -0.00210 0.00000 0.00580
Hg2 0.00438 0.00000 0.00721
Hg3 -0.00121 0.00000 0.00316
Hg4 -0.00248 0.00000 0.00563
Hg5 -0.00161 0.00000 0.00330
Hg6 0.00344 0.00000 0.00123

F2 moved by 0.01034 0.01087 0.00000
F1 0.00650 0.00771 0.00053
F2 -0.02021 -0.02285 -0.00130
F3 0.00014 0.00011 0.00058
F4 0.00099 0.00115 -0.00049
F5 0.00003 0.00000 0.00061
F6 0.00005 0.00000 -0.00048
F7 0.00004 0.00000 0.00052
F8 0.00003 0.00000 -0.00056
F9 0.00000 -0.00002 0.00059
F10 0.00001 0.00000 -0.00056
F11 -0.01052 -0.01100 0.00051
F12 0.00097 0.00115 -0.00059
F13 0.00006 0.00000 0.00078
F14 -0.00017 0.00000 -0.00103
F15 0.00012 0.00000 0.00049
F16 0.00002 0.00000 -0.00036
F17 0.00005 0.00000 0.00051
F18 0.00003 0.00000 -0.00059
F19 0.00496 0.00000 -0.00313
F20 0.00564 0.00000 0.00393
F21 -0.00204 0.00000 0.00047
F22 -0.00268 0.00000 0.00263
F23 -0.00156 0.00000 0.00081
F24 -0.00110 0.00000 -0.00268
F25 -0.00268 0.00000 -0.00262
F26 -0.00204 0.00000 -0.00046
F27 0.00564 0.00000 -0.00391
F28 0.00496 0.00000 0.00315
F29 -0.00357 0.00000 -0.00202
F30 -0.00357 0.00000 0.00203
F31 0.00002 0.00000 0.00039
F32 0.00012 0.00000 -0.00046
F33 -0.00017 0.00000 0.00105
F34 0.00006 0.00000 -0.00076
F35 -0.00110 0.00000 0.00269
F36 -0.00156 0.00000 -0.00079
Xe1 0.00120 0.00126 -0.00002
Xe2 -0.00004 0.00003 -0.00006
Xe3 0.00020 0.00000 -0.00014
Xe4 -0.00002 -0.00001 0.00002
Xe5 -0.00011 -0.00010 0.00000
Xe6 0.02110 0.02258 0.00078
Xe7 -0.00013 0.00000 0.00002
Xe8 -0.00005 0.00000 0.00015
Xe9 -0.00007 0.00000 0.00002
Xe10 -0.00005 0.00000 -0.00020
Xe11 -0.00013 0.00000 -0.00007
Xe12 0.00019 0.00000 0.00009
Hg1 -0.00165 0.00000 0.00131
Hg2 0.00391 0.00000 0.00298
Hg3 -0.00165 0.00000 -0.00134
Hg4 -0.00204 0.00000 0.00115
Hg5 -0.00204 0.00000 -0.00118
Hg6 0.00391 0.00000 -0.00301

F2 moved by -0.01034 -0.01087 0.00000
F1 -0.00648 -0.00771 0.00053
F2 0.02025 0.02285 -0.00129
F3 -0.00008 -0.00011 0.00058
F4 -0.00092 -0.00115 -0.00049
F5 0.00002 0.00000 0.00060
F6 0.00006 0.00000 -0.00049
F7 0.00003 0.00000 0.00052
F8 0.00003 0.00000 -0.00056
F9 0.00004 0.00002 0.00059
F10 0.00001 0.00000 -0.00055
F11 0.01056 0.01101 0.00051
F12 -0.00093 -0.00115 -0.00059
F13 0.00006 0.00000 0.00079
F14 -0.00017 0.00000 -0.00101
F15 0.00012 0.00000 0.00049
F16 0.00002 0.00000 -0.00035
F17 0.00005 0.00000 0.00051
F18 0.00003 0.00000 -0.00058
F19 0.00496 0.00000 -0.00313
F20 0.00564 0.00000 0.00393
F21 -0.00203 0.00000 0.00048
F22 -0.00268 0.00000 0.00264
F23 -0.00156 0.00000 0.00083
F24 -0.00110 0.00000 -0.00267
F25 -0.00268 0.00000 -0.00262
F26 -0.00204 0.00000 -0.00046
F27 0.00564 0.00000 -0.00391
F28 0.00496 0.00000 0.00315
F29 -0.00357 0.00000 -0.00202
F30 -0.00357 0.00000 0.00203
F31 0.00002 0.00000 0.00038
F32 0.00012 0.00000 -0.00047
F33 -0.00017 0.00000 0.00104
F34 0.00006 0.00000 -0.00077
F35 -0.00110 0.00000 0.00269
F36 -0.00156 0.00000 -0.00080
Xe1 -0.00123 -0.00126 -0.00002
Xe2 -0.00010 -0.00003 -0.00005
Xe3 0.00019 0.00000 -0.00016
Xe4 -0.00001 0.00001 0.00001
Xe5 0.00005 0.00010 0.00000
Xe6 -0.02115 -0.02258 0.00078
Xe7 -0.00013 0.00000 0.00000
Xe8 -0.00005 0.00000 0.00013
Xe9 -0.00007 0.00000 0.00000
Xe10 -0.00005 0.00000 -0.00018
Xe11 -0.00013 0.00000 -0.00004
Xe12 0.00019 0.00000 0.00012
Hg1 -0.00165 0.00000 0.00129
Hg2 0.00391 0.00000 0.00296
Hg3 -0.00165 0.00000 -0.00133
Hg4 -0.00204 0.00000 0.00115
Hg5 -0.00204 0.00000 -0.00119
Hg6 0.00391 0.00000 -0.00299

F2 moved by 0.00000 0.00000 0.01500
F1 0.00001 0.00000 -0.01639
F2 0.00008 0.00000 -0.24704
F3 0.00003 0.00000 0.00543
F4 0.00003 0.00000 -0.00277
F5 0.00002 0.00000 0.00386
F6 0.00005 0.00000 0.00337
F7 0.00003 0.00000 0.00404
F8 0.00003 0.00000 0.00277
F9 0.00002 0.00000 0.00203
F10 0.00001 0.00000 0.00329
F11 0.00002 0.00000 0.00597
F12 0.00002 0.00000 -0.00282
F13 0.00006 0.00000 0.00406
F14 -0.00017 0.00000 0.00245
F15 0.00012 0.00000 0.00386
F16 0.00001 0.00000 0.00301
F17 0.00005 0.00000 0.00386
F18 0.00002 0.00000 0.00278
F19 0.00454 0.00000 -0.00091
F20 0.00603 0.00000 0.00616
F21 -0.00160 0.00000 0.00260
F22 -0.00306 0.00000 0.00487
F23 -0.00184 0.00000 0.00438
F24 -0.00055 0.00000 -0.00074
F25 -0.00229 0.00000 -0.00038
F26 -0.00248 0.00000 0.00167
F27 0.00524 0.00000 -0.00169
F28 0.00538 0.00000 0.00537
F29 -0.00324 0.00000 0.00021
F30 -0.00391 0.00000 0.00425
F31 0.00002 0.00000 0.00375
F32 0.00012 0.00000 0.00287
F33 -0.00017 0.00000 0.00451
F34 0.00007 0.00000 0.00251
F35 -0.00165 0.00000 0.00462
F36 -0.00128 0.00000 0.00276
Xe1 -0.00002 0.00000 0.02068
Xe2 -0.00007 0.00000 -0.00781
Xe3 0.00015 0.00000 -0.00696
Xe4 -0.00001 0.00000 -0.00704
Xe5 -0.00003 0.00000 -0.00181
Xe6 -0.00009 0.00000 0.24101
Xe7 -0.00011 0.00000 -0.00669
Xe8 -0.00005 0.00000 -0.00659
Xe9 -0.00007 0.00000 -0.00669
Xe10 -0.00005 0.00000 -0.00685
Xe11 -0.00014 0.00000 -0.00676
Xe12 0.00024 0.00000 -0.00670
Hg1 -0.00120 0.00000 -0.00316
Hg2 0.00344 0.00000 -0.00123
Hg3 -0.00210 0.00000 -0.00580
Hg4 -0.00160 0.00000 -0.00330
Hg5 -0.00247 0.00000 -0.00563
Hg6 0.00439 0.00000 -0.00721

F2 moved by 0.00000 0.00000 -0.01500
F1 0.00001 0.00000 0.01749
F2 -0.00005 0.00000 0.26340
F3 0.00003 0.00000 -0.00432
F4 0.00003 0.00000 0.00176
F5 0.00003 0.00000 -0.00274
F6 0.00005 0.00000 -0.00442
F7 0.00003 0.00000 -0.00309
F8 0.00003 0.00000 -0.00398
F9 0.00002 0.00000 -0.00089
F10 0.00001 0.00000 -0.00450
F11 0.00002 0.00000 -0.00547
F12 0.00002 0.00000 0.00171
F13 0.00007 0.00000 -0.00257
F14 -0.00017 0.00000 -0.00458
F15 0.00012 0.00000 -0.00297
F16 0.00002 0.00000 -0.00381
F17 0.00005 0.00000 -0.00293
F18 0.00003 0.00000 -0.00404
F19 0.00539 0.00000 -0.00541
F20 0.00523 0.00000 0.00164
F21 -0.00249 0.00000 -0.00171
F22 -0.00229 0.00000 0.00034
F23 -0.00128 0.00000 -0.00284
F24 -0.00166 0.00000 -0.00466
F25 -0.00307 0.00000 -0.00491
F26 -0.00159 0.00000 -0.00264
F27 0.00604 0.00000 -0.00620
F28 0.00453 0.00000 0.00087
F29 -0.00391 0.00000 -0.00430
F30 -0.00323 0.00000 -0.00025
F31 0.00001 0.00000 -0.00308
F32 0.00012 0.00000 -0.00389
F33 -0.00016 0.00000 -0.00252
F34 0.00006 0.00000 -0.00412
F35 -0.00054 0.00000 0.00071
F36 -0.00185 0.00000 -0.00444
Xe1 -0.00001 0.00000 -0.02030
Xe2 -0.00007 0.00000 0.00789
Xe3 0.00024 0.00000 0.00684
Xe4 -0.00002 0.00000 0.00727
Xe5 -0.00003 0.00000 0.00185
Xe6 0.00004 0.00000 -0.25844
Xe7 -0.00014 0.00000 0.00689
Xe8 -0.00005 0.00000 0.00705
Xe9 -0.00007 0.00000 0.00690
Xe10 -0.00005 0.00000 0.00665
Xe11 -0.00012 0.00000 0.00682
Xe12 0.00015 0.00000 0.00709
Hg1 -0.00211 0.00000 0.00589
Hg2 0.00439 0.00000 0.00730
Hg3 -0.00120 0.00000 0.00325
Hg4 -0.00249 0.00000 0.00572
Hg5 -0.00160 0.00000 0.00339
Hg6 0.00343 0.00000 0.00132

F3 moved by 0.01034 0.01087 0.00000
F1 0.00096 0.00115 0.00056
F2 0.00013 0.00011 -0.00060
F3 -0.02020 -0.02285 0.00127
F4 0.00653 0.00771 -0.00047
F5 0.00098 0.00115 0.00061
F6 -0.01049 -0.01101 -0.00042
F7 0.00003 0.00000 0.00050
F8 0.00003 0.00000 -0.00059
F9 0.00002 0.00000 0.00058
F10 0.00001 0.00000 -0.00058
F11 0.00002 0.00000 0.00058
F12 0.00002 0.00000 -0.00060
F13 0.00006 0.00000 0.00076
F14 -0.00017 0.00000 -0.00105
F15 0.00012 0.00000 0.00046
F16 0.00002 0.00000 -0.00039
F17 0.00005 0.00000 0.00048
F18 0.00002 0.00000 -0.00061
F19 0.00496 0.00000 -0.00315
F20 0.00564 0.00000 0.00391
F21 -0.00204 0.00000 0.00046
F22 -0.00268 0.00000 0.00261
F23 -0.00156 0.00000 0.00079
F24 -0.00110 0.00000 -0.00269
F25 -0.00268 0.00000 -0.00263
F26 -0.00204 0.00000 -0.00047
F27 0.00564 0.00000 -0.00393
F28 0.00496 0.00000 0.00313
F29 -0.00357 0.00000 -0.00203
F30 -0.00357 0.00000 0.00201
F31 0.00001 0.00000 0.00036
F32 0.00010 -0.00002 -0.00048
F33 -0.00017 0.00000 0.00103
F34 0.00007 0.00000 -0.00078
F35 -0.00110 0.00000 0.00268
F36 -0.00156 0.00000 -0.00081
Xe1 0.00120 0.00126 -0.00007
Xe2 0.02106 0.02258 -0.00082
Xe3 0.00020 0.00000 -0.00009
Xe4 -0.00002 0.00000 0.00007
Xe5 -0.00003 0.00000 0.00003
Xe6 0.00000 0.00003 0.00002
Xe7 -0.00013 0.00000 0.00007
Xe8 -0.00005 0.00000 0.00020
Xe9 -0.00007 0.00000 0.00006
Xe10 -0.00013 -0.00010 -0.00017
Xe11 -0.00013 -0.00001 -0.00002
Xe12 0.00019 0.00000 0.00014
Hg1 -0.00165 0.00000 0.00134
Hg2 0.00391 0.00000 0.00301
Hg3 -0.00165 0.00000 -0.00131
Hg4 -0.00204 0.00000 0.00118
Hg5 -0.00204 0.00000 -0.00115
Hg6 0.00391 0.00000 -0.00298

F3 moved by -0.01034 -0.01087 0.00000
F1 -0.00094 -0.00115 0.00055
F2 -0.00009 -0.00011 -0.00060
F3 0.02026 0.02285 0.00129
F4 -0.00646 -0.00771 -0.00047
F5 -0.00093 -0.00115 0.00060
F6 0.01060 0.01101 -0.00041
F7 0.00003 0.00000 0.00050
F8 0.00003 0.00000 -0.00058
F9 0.00002 0.00000 0.00058
F10 0.00001 0.00000 -0.00058
F11 0.00002 0.00000 0.00057
F12 0.00002 0.00000 -0.00060
F13 0.00006 0.00000 0.00076
F14 -0.00017 0.00000 -0.00105
F15 0.00012 0.00000 0.00046
F16 0.00002 0.00000 -0.00039
F17 0.00005 0.00000 0.00048
F18 0.00002 0.00000 -0.00061
F19 0.00496 0.00000 -0.00315
F20 0.00564 0.00000 0.00391
F21 -0.00204 0.00000 0.00046
F22 -0.00268 0.00000 0.00262
F23 -0.00156 0.00000 0.00079
F24 -0.00110 0.00000 -0.00269
F25 -0.00268 0.00000 -0.00263
F26 -0.00204 0.00000 -0.00047
F27 0.00564 0.00000 -0.00393
F28 0.00496 0.00000 0.00314
F29 -0.00357 0.00000 -0.00203
F30 -0.00357 0.00000 0.00201
F31 0.00002 0.00000 0.00036
F32 0.00014 0.00002 -0.00048
F33 -0.00017 0.00000 0.00103
F34 0.00006 0.00000 -0.00078
F35 -0.00110 0.00000 0.00268
F36 -0.00156 0.00000 -0.00081
Xe1 -0.00123 -0.00126 -0.00007
Xe2 -0.02120 -0.02258 -0.00083
Xe3 0.00020 0.00000 -0.00009
Xe4 -0.00002 0.00000 0.00007
Xe5 -0.00003 0.00000 0.00003
Xe6 -0.00006 -0.00003 0.00002
Xe7 -0.00013 0.00000 0.00006
Xe8 -0.00005 0.00000 0.00019
Xe9 -0.00007 0.00000 0.00006
Xe10 0.00003 0.00010 -0.00017
Xe11 -0.00012 0.00001 -0.00002
Xe12 0.00019 0.00000 0.00014
Hg1 -0.00165 0.00000 0.00134
Hg2 0.00391 0.00000 0.00301
Hg3 -0.00165 0.00000 -0.00131
Hg4 -0.00204 0.00000 0.00118
Hg5 -0.00204 0.00000 -0.00115
Hg6 0.00391 0.00000 -0.00298

F3 moved by 0.00000 0.00000 0.01500
F1 0.00001 0.00000 -0.00170
F2 0.00002 0.00000 0.00430
F3 0.00009 0.00000 -0.26340
F4 0.00004 0.00000 -0.01744
F5 0.00003 0.00000 -0.00169
F6 0.00005 0.00000 0.00555
F7 0.00003 0.00000 0.00395
F8 0.00003 0.00000 0.00287
F9 0.00002 0.00000 0.00399
F10 0.00001 0.00000 0.00288
F11 0.00002 0.00000 0.00451
F12 0.00002 0.00000 0.00275
F13 0.00006 0.00000 0.00412
F14 -0.00017 0.00000 0.00252
F15 0.00012 0.00000 0.00392
F16 0.00001 0.00000 0.00307
F17 0.00005 0.00000 0.00394
F18 0.00002 0.00000 0.00285
F19 0.00453 0.00000 -0.00087
F20 0.00604 0.00000 0.00620
F21 -0.00159 0.00000 0.00264
F22 -0.00307 0.00000 0.00491
F23 -0.00185 0.00000 0.00444
F24 -0.00054 0.00000 -0.00071
F25 -0.00229 0.00000 -0.00034
F26 -0.00249 0.00000 0.00171
F27 0.00524 0.00000 -0.00164
F28 0.00539 0.00000 0.00541
F29 -0.00323 0.00000 0.00025
F30 -0.00391 0.00000 0.00430
F31 0.00002 0.00000 0.00431
F32 0.00012 0.00000 0.00100
F33 -0.00017 0.00000 0.00455
F34 0.00007 0.00000 0.00273
F35 -0.00166 0.00000 0.00467
F36 -0.00128 0.00000 0.00283
Xe1 -0.00002 0.00000 0.02021
Xe2 -0.00013 0.00000 0.25838
Xe3 0.00015 0.00000 -0.00709
Xe4 -0.00001 0.00000 -0.00685
Xe5 -0.00002 0.00000 -0.00681
Xe6 -0.00002 0.00000 -0.00793
Xe7 -0.00011 0.00000 -0.00682
Xe8 -0.00005 0.00000 -0.00672
Xe9 -0.00007 0.00000 -0.00685
Xe10 -0.00005 0.00000 -0.00202
Xe11 -0.00014 0.00000 -0.00723
Xe12 0.00024 0.00000 -0.00682
Hg1 -0.00120 0.00000 -0.00325
Hg2 0.00343 0.00000 -0.00131
Hg3 -0.00211 0.00000 -0.00589
Hg4 -0.00160 0.00000 -0.00339
Hg5 -0.00248 0.00000 -0.00572
Hg6 0.00440 0.00000 -0.00730

F3 moved by 0.00000 0.00000 -0.01500
F1 0.00001 0.00000 0.00283
F2 0.00002 0.00000 -0.00544
F3 -0.00003 0.00000 0.24701
F4 0.00003 0.00000 0.01646
F5 0.00002 0.00000 0.00283
F6 0.00005 0.00000 -0.00587
F7 0.00003 0.00000 -0.00287
F8 0.00003 0.00000 -0.00394
F9 0.00002 0.00000 -0.00275
F10 0.00001 0.00000 -0.00395
F11 0.00002 0.00000 -0.00328
F12 0.00002 0.00000 -0.00385
F13 0.00007 0.00000 -0.00251
F14 -0.00017 0.00000 -0.00451
F15 0.00012 0.00000 -0.00291
F16 0.00002 0.00000 -0.00374
F17 0.00005 0.00000 -0.00288
F18 0.00003 0.00000 -0.00397
F19 0.00538 0.00000 -0.00537
F20 0.00524 0.00000 0.00169
F21 -0.00248 0.00000 -0.00167
F22 -0.00229 0.00000 0.00038
F23 -0.00128 0.00000 -0.00277
F24 -0.00165 0.00000 -0.00462
F25 -0.00306 0.00000 -0.00487
F26 -0.00160 0.00000 -0.00260
F27 0.00604 0.00000 -0.00616
F28 0.00454 0.00000 0.00091
F29 -0.00391 0.00000 -0.00425
F30 -0.00324 0.00000 -0.00021
F31 0.00001 0.00000 -0.00349
F32 0.00012 0.00000 -0.00192
F33 -0.00016 0.00000 -0.00242
F34 0.00006 0.00000 -0.00420
F35 -0.00055 0.00000 0.00074
F36 -0.00184 0.00000 -0.00436
Xe1 -0.00001 0.00000 -0.02078
Xe2 -0.00001 0.00000 -0.24104
Xe3 0.00024 0.00000 0.00671
Xe4 -0.00002 0.00000 0.00680
Xe5 -0.00003 0.00000 0.00668
Xe6 -0.00003 0.00000 0.00777
Xe7 -0.00014 0.00000 0.00675
Xe8 -0.00005 0.00000 0.00692
Xe9 -0.00007 0.00000 0.00679
Xe10 -0.00005 0.00000 0.00164
Xe11 -0.00012 0.00000 0.00702
Xe12 0.00015 0.00000 0.00693
Hg1 -0.00210 0.00000 0.00580
Hg2 0.00438 0.00000 0.00721
Hg3 -0.00121 0.00000 0.00316
Hg4 -0.00248 0.00000 0.00563
Hg5 -0.00161 0.00000 0.00330
Hg6 0.00343 0.00000 0.00124

F4 moved by 0.01034 0.01087 0.00000
F1 -0.01053 -0.01100 0.00049
F2 0.00097 0.00115 -0.00059
F3 0.00652 0.00771 0.00053
F4 -0.02020 -0.02285 -0.00122
F5 0.00013 0.00011 0.00060
F6 0.00101 0.00115 -0.00048
F7 0.00003 0.00000 0.00052
F8 0.00003 0.00000 -0.00056
F9 0.00002 0.00000 0.00060
F10 0.00001 0.00000 -0.00056
F11 0.00000 -0.00002 0.00059
F12 0.00002 0.00000 -0.00057
F13 0.00006 0.00000 0.00079
F14 -0.00017 0.00000 -0.00101
F15 0.00012 0.00000 0.00049
F16 0.00002 0.00000 -0.00035
F17 0.00005 0.00000 0.00051
F18 0.00003 0.00000 -0.00058
F19 0.00496 0.00000 -0.00313
F20 0.00564 0.00000 0.00393
F21 -0.00203 0.00000 0.00048
F22 -0.00268 0.00000 0.00264
F23 -0.00156 0.00000 0.00083
F24 -0.00110 0.00000 -0.00267
F25 -0.00268 0.00000 -0.00262
F26 -0.00204 0.00000 -0.00046
F27 0.00564 0.00000 -0.00391
F28 0.00496 0.00000 0.00315
F29 -0.00357 0.00000 -0.00202
F30 -0.00357 0.00000 0.00203
F31 0.00002 0.00000 0.00038
F32 0.00011 0.00000 -0.00047
F33 -0.00017 0.00000 0.00104
F34 0.00006 0.00000 -0.00077
F35 -0.00110 0.00000 0.00269
F36 -0.00156 0.00000 -0.00080
Xe1 0.02111 0.02258 0.00075
Xe2 0.00115 0.00126 -0.00001
Xe3 0.00019 0.00000 -0.00016
Xe4 -0.00002 0.00000 0.00001
Xe5 -0.00003 -0.00001 -0.00002
Xe6 -0.00011 -0.00010 -0.00001
Xe7 -0.00013 0.00000 0.00000
Xe8 -0.00005 0.00000 0.00013
Xe9 -0.00007 0.00000 0.00000
Xe10 -0.00002 0.00003 -0.00018
Xe11 -0.00013 0.00000 -0.00004
Xe12 0.00019 0.00000 0.00012
Hg1 -0.00165 0.00000 0.00129
Hg2 0.00391 0.00000 0.00296
Hg3 -0.00165 0.00000 -0.00133
Hg4 -0.00204 0.00000 0.00115
Hg5 -0.00204 0.00000 -0.00119
Hg6 0.00391 0.00000 -0.00299

F4 moved by -0.01034 -0.01087 0.00000
F1 0.01055 0.01100 0.00050
F2 -0.00094 -0.00115 -0.00059
F3 -0.00646 -0.00771 0.00053
F4 0.02026 0.02285 -0.00120
F5 -0.00008 -0.00011 0.00061
F6 -0.00090 -0.00115 -0.00048
F7 0.00003 0.00000 0.00052
F8 0.00003 0.00000 -0.00056
F9 0.00001 0.00000 0.00060
F10 0.00001 0.00000 -0.00056
F11 0.00004 0.00002 0.00059
F12 0.00002 0.00000 -0.00057
F13 0.00006 0.00000 0.00078
F14 -0.00017 0.00000 -0.00102
F15 0.00012 0.00000 0.00049
F16 0.00002 0.00000 -0.00036
F17 0.00005 0.00000 0.00051
F18 0.00003 0.00000 -0.00059
F19 0.00496 0.00000 -0.00313
F20 0.00564 0.00000 0.00393
F21 -0.00204 0.00000 0.00047
F22 -0.00268 0.00000 0.00263
F23 -0.00156 0.00000 0.00081
F24 -0.00110 0.00000 -0.00268
F25 -0.00268 0.00000 -0.00262
F26 -0.00204 0.00000 -0.00046
F27 0.00564 0.00000 -0.00391
F28 0.00496 0.00000 0.00315
F29 -0.00357 0.00000 -0.00202
F30 -0.00357 0.00000 0.00203
F31 0.00002 0.00000 0.00038
F32 0.00012 0.00000 -0.00046
F33 -0.00017 0.00000 0.00105
F34 0.00006 0.00000 -0.00076
F35 -0.00110 0.00000 0.00269
F36 -0.00156 0.00000 -0.00079
Xe1 -0.02114 -0.02258 0.00073
Xe2 -0.00128 -0.00126 -0.00002
Xe3 0.00020 0.00000 -0.00014
Xe4 -0.00002 0.00000 0.00002
Xe5 -0.00002 0.00001 -0.00002
Xe6 0.00005 0.00010 -0.00001
Xe7 -0.00013 0.00000 0.00002
Xe8 -0.00005 0.00000 0.00015
Xe9 -0.00007 0.00000 0.00002
Xe10 -0.00008 -0.00003 -0.00019
Xe11 -0.00013 0.00000 -0.00006
Xe12 0.00019 0.00000 0.00010
Hg1 -0.00165 0.00000 0.00131
Hg2 0.00391 0.00000 0.00298
Hg3 -0.00165 0.00000 -0.00134
Hg4 -0.00204 0.00000 0.00115
Hg5 -0.00204 0.00000 -0.00118
Hg6 0.00391 0.00000 -0.00300

F4 moved by 0.00000 0.00000 0.01500
F1 0.00001 0.00000 0.00595
F2 0.00002 0.00000 -0.00282
F3 0.00004 0.00000 -0.01639
F4 0.00010 0.00000 -0.24696
F5 0.00002 0.00000 0.00545
F6 0.00005 0.00000 -0.00276
F7 0.00003 0.00000 0.00387
F8 0.00003 0.00000 0.00281
F9 0.00002 0.00000 0.00411
F10 0.00001 0.00000 0.00277
F11 0.00002 0.00000 0.00203
F12 0.00002 0.00000 0.00327
F13 0.00006 0.00000 0.00405
F14 -0.00017 0.00000 0.00245
F15 0.00012 0.00000 0.00386
F16 0.00001 0.00000 0.00300
F17 0.00005 0.00000 0.00387
F18 0.00002 0.00000 0.00278
F19 0.00454 0.00000 -0.00091
F20 0.00603 0.00000 0.00616
F21 -0.00160 0.00000 0.00260
F22 -0.00306 0.00000 0.00487
F23 -0.00184 0.00000 0.00437
F24 -0.00055 0.00000 -0.00074
F25 -0.00229 0.00000 -0.00038
F26 -0.00248 0.00000 0.00167
F27 0.00524 0.00000 -0.00168
F28 0.00538 0.00000 0.00537
F29 -0.00324 0.00000 0.00021
F30 -0.00391 0.00000 0.00425
F31 0.00002 0.00000 0.00364
F32 0.00012 0.00000 0.00339
F33 -0.00017 0.00000 0.00452
F34 0.00007 0.00000 0.00248
F35 -0.00165 0.00000 0.00462
F36 -0.00128 0.00000 0.00277
Xe1 -0.00008 0.00000 0.24096
Xe2 -0.00007 0.00000 0.02069
Xe3 0.00015 0.00000 -0.00696
Xe4 -0.00001 0.00000 -0.00668
Xe5 -0.00002 0.00000 -0.00708
Xe6 -0.00003 0.00000 -0.00182
Xe7 -0.00011 0.00000 -0.00669
Xe8 -0.00005 0.00000 -0.00658
Xe9 -0.00007 0.00000 -0.00672
Xe10 -0.00005 0.00000 -0.00795
Xe11 -0.00014 0.00000 -0.00669
Xe12 0.00024 0.00000 -0.00672
Hg1 -0.00120 0.00000 -0.00316
Hg2 0.00344 0.00000 -0.00123
Hg3 -0.00210 0.00000 -0.00580
Hg4 -0.00160 0.00000 -0.00330
Hg5 -0.00247 0.00000 -0.00563
Hg6 0.00439 0.00000 -0.00721

F4 moved by 0.00000 0.00000 -0.01500
F1 0.00001 0.00000 -0.00548
F2 0.00002 0.00000 0.00171
F3 0.00003 0.00000 0.01750
F4 -0.00004 0.00000 0.26348
F5 0.00003 0.00000 -0.00429
F6 0.00005 0.00000 0.00177
F7 0.00003 0.00000 -0.00292
F8 0.00003 0.00000 -0.00402
F9 0.00002 0.00000 -0.00301
F10 0.00001 0.00000 -0.00397
F11 0.00002 0.00000 -0.00089
F12 0.00002 0.00000 -0.00452
F13 0.00007 0.00000 -0.00257
F14 -0.00017 0.00000 -0.00458
F15 0.00012 0.00000 -0.00297
F16 0.00002 0.00000 -0.00381
F17 0.00005 0.00000 -0.00295
F18 0.00003 0.00000 -0.00404
F19 0.00539 0.00000 -0.00541
F20 0.00523 0.00000 0.00164
F21 -0.00249 0.00000 -0.00171
F22 -0.00229 0.00000 0.00034
F23 -0.00128 0.00000 -0.00284
F24 -0.00166 0.00000 -0.00466
F25 -0.00307 0.00000 -0.00492
F26 -0.00159 0.00000 -0.00265
F27 0.00605 0.00000 -0.00620
F28 0.00453 0.00000 0.00087
F29 -0.00391 0.00000 -0.00430
F30 -0.00323 0.00000 -0.00025
F31 0.00001 0.00000 -0.00296
F32 0.00012 0.00000 -0.00441
F33 -0.00016 0.00000 -0.00253
F34 0.00006 0.00000 -0.00408
F35 -0.00054 0.00000 0.00071
F36 -0.00185 0.00000 -0.00445
Xe1 0.00005 0.00000 -0.25847
Xe2 -0.00006 0.00000 -0.02029
Xe3 0.00024 0.00000 0.00685
Xe4 -0.00002 0.00000 0.00690
Xe5 -0.00003 0.00000 0.00723
Xe6 -0.00003 0.00000 0.00184
Xe7 -0.00014 0.00000 0.00689
Xe8 -0.00005 0.00000 0.00705
Xe9 -0.00007 0.00000 0.00692
Xe10 -0.00005 0.00000 0.00775
Xe11 -0.00012 0.00000 0.00675
Xe12 0.00015 0.00000 0.00710
Hg1 -0.00211 0.00000 0.00589
Hg2 0.00439 0.00000 0.00729
Hg3 -0.00120 0.00000 0.00325
Hg4 -0.00249 0.00000 0.00572
Hg5 -0.00160 0.00000 0.00339
Hg6 0.00343 0.00000 0.00133

F5 moved by 0.01034 0.01087 0.00000
F1 0.00001 0.00000 0.00056
F2 0.00002 0.00000 -0.00060
F3 0.00098 0.00115 0.00056
F4 0.00014 0.00011 -0.00052
F5 -0.02020 -0.02285 0.00128
F6 0.00655 0.00771 -0.00046
F7 0.00003 0.00000 0.00050
F8 0.00003 0.00000 -0.00058
F9 0.00002 0.00000 0.00058
F10 0.00001 0.00000 -0.00058
F11 0.00002 0.00000 0.00057
F12 0.00002 0.00000 -0.00060
F13 0.00006 0.00000 0.00076
F14 -0.00017 0.00000 -0.00105
F15 0.00012 0.00000 0.00046
F16 0.00002 0.00000 -0.00038
F17 0.00005 0.00000 0.00048
F18 0.00003 0.00000 -0.00061
F19 0.00496 0.00000 -0.00315
F20 0.00564 0.00000 0.00392
F21 -0.00204 0.00000 0.00046
F22 -0.00268 0.00000 0.00262
F23 -0.00156 0.00000 0.00079
F24 -0.00110 0.00000 -0.00269
F25 -0.00268 0.00000 -0.00263
F26 -0.00204 0.00000 -0.00047
F27 0.00564 0.00000 -0.00393
F28 0.00496 0.00000 0.00313
F29 -0.00357 0.00000 -0.00203
F30 -0.00357 0.00000 0.00201
F31 0.00098 0.00116 0.00038
F32 -0.01042 -0.01100 -0.00040
F33 -0.00017 0.00000 0.00102
F34 0.00004 -0.00002 -0.00077
F35 -0.00110 0.00000 0.00268
F36 -0.00156 0.00000 -0.00082
Xe1 0.00001 0.00003 -0.00002
Xe2 0.00115 0.00126 -0.00006
Xe3 0.00020 0.00000 -0.00010
Xe4 -0.00002 0.00000 0.00007
Xe5 -0.00003 0.00000 0.00003
Xe6 -0.00003 0.00000 0.00002
Xe7 -0.00013 0.00000 0.00006
Xe8 -0.00005 0.00000 0.00019
Xe9 -0.00007 0.00000 0.00006
Xe10 0.02106 0.02256 -0.00093
Xe11 -0.00021 -0.00010 -0.00003
Xe12 0.00019 -0.00001 0.00014
Hg1 -0.00165 0.00000 0.00134
Hg2 0.00391 0.00000 0.00301
Hg3 -0.00165 0.00000 -0.00131
Hg4 -0.00204 0.00000 0.00118
Hg5 -0.00204 0.00000 -0.00115
Hg6 0.00391 0.00000 -0.00298

F5 moved by -0.01034 -0.01087 0.00000
F1 0.00001 0.00000 0.00056
F2 0.00002 0.00000 -0.00060
F3 -0.00092 -0.00115 0.00056
F4 -0.00008 -0.00011 -0.00052
F5 0.02025 0.02285 0.00133
F6 -0.00644 -0.00771 -0.00046
F7 0.00003 0.00000 0.00050
F8 0.00003 0.00000 -0.00059
F9 0.00002 0.00000 0.00058
F10 0.00001 0.00000 -0.00058
F11 0.00002 0.00000 0.00057
F12 0.00002 0.00000 -0.00060
F13 0.00006 0.00000 0.00076
F14 -0.00017 0.00000 -0.00105
F15 0.00012 0.00000 0.00046
F16 0.00002 0.00000 -0.00039
F17 0.00005 0.00000 0.00048
F18 0.00003 0.00000 -0.00061
F19 0.00496 0.00000 -0.00315
F20 0.00564 0.00000 0.00391
F21 -0.00204 0.00000 0.00046
F22 -0.00268 0.00000 0.00261
F23 -0.00156 0.00000 0.00079
F24 -0.00110 0.00000 -0.00269
F25 -0.00268 0.00000 -0.00263
F26 -0.00204 0.00000 -0.00047
F27 0.00564 0.00000 -0.00393
F28 0.00496 0.00000 0.00313
F29 -0.00357 0.00000 -0.00203
F30 -0.00357 0.00000 0.00201
F31 -0.00095 -0.00116 0.00038
F32 0.01065 0.01100 -0.00039
F33 -0.00017 0.00000 0.00102
F34 0.00009 0.00002 -0.00077
F35 -0.00110 0.00000 0.00268
F36 -0.00157 0.00000 -0.00081
Xe1 -0.00004 -0.00003 -0.00002
Xe2 -0.00128 -0.00126 -0.00006
Xe3 0.00020 0.00000 -0.00009
Xe4 -0.00002 0.00000 0.00007
Xe5 -0.00003 0.00000 0.00003
Xe6 -0.00003 0.00000 0.00002
Xe7 -0.00013 0.00000 0.00007
Xe8 -0.00005 0.00000 0.00020
Xe9 -0.00007 0.00000 0.00006
Xe10 -0.02116 -0.02256 -0.00098
Xe11 -0.00004 0.00010 -0.00004
Xe12 0.00020 0.00001 0.00014
Hg1 -0.00165 0.00000 0.00134
Hg2 0.00391 0.00000 0.00301
Hg3 -0.00165 0.00000 -0.00131
Hg4 -0.00204 0.00000 0.00118
Hg5 -0.00204 0.00000 -0.00115
Hg6 0.00391 0.00000 -0.00298

F5 moved by 0.00000 0.00000 0.01500
F1 0.00001 0.00000 0.00449
F2 0.00002 0.00000 0.00275
F3 0.00003 0.00000 -0.00169
F4 0.00003 0.00000 0.00438
F5 0.00007 0.00000 -0.26350
F6 0.00006 0.00000 -0.01740
F7 0.00003 0.00000 0.00395
F8 0.00003 0.00000 0.00287
F9 0.00002 0.00000 0.00403
F10 0.00001 0.00000 0.00287
F11 0.00002 0.00000 0.00399
F12 0.00002 0.00000 0.00286
F13 0.00006 0.00000 0.00412
F14 -0.00017 0.00000 0.00252
F15 0.00012 0.00000 0.00392
F16 0.00001 0.00000 0.00307
F17 0.00005 0.00000 0.00394
F18 0.00002 0.00000 0.00285
F19 0.00453 0.00000 -0.00087
F20 0.00604 0.00000 0.00620
F21 -0.00159 0.00000 0.00264
F22 -0.00307 0.00000 0.00491
F23 -0.00185 0.00000 0.00444
F24 -0.00054 0.00000 -0.00071
F25 -0.00229 0.00000 -0.00034
F26 -0.00249 0.00000 0.00171
F27 0.00524 0.00000 -0.00164
F28 0.00539 0.00000 0.00541
F29 -0.00323 0.00000 0.00025
F30 -0.00391 0.00000 0.00429
F31 0.00002 0.00000 -0.00196
F32 0.00012 0.00000 0.00564
F33 -0.00017 0.00000 0.00505
F34 0.00006 0.00000 0.00063
F35 -0.00165 0.00000 0.00460
F36 -0.00127 0.00000 0.00299
Xe1 -0.00001 0.00000 -0.00796
Xe2 -0.00007 0.00000 0.02019
Xe3 0.00015 0.00000 -0.00709
Xe4 -0.00001 0.00000 -0.00684
Xe5 -0.00002 0.00000 -0.00689
Xe6 -0.00003 0.00000 -0.00682
Xe7 -0.00011 0.00000 -0.00682
Xe8 -0.00005 0.00000 -0.00672
Xe9 -0.00007 0.00000 -0.00685
Xe10 -0.00009 0.00000 0.25835
Xe11 -0.00013 0.00000 -0.00185
Xe12 0.00024 0.00000 -0.00717
Hg1 -0.00120 0.00000 -0.00325
Hg2 0.00343 0.00000 -0.00132
Hg3 -0.00211 0.00000 -0.00589
Hg4 -0.00160 0.00000 -0.00339
Hg5 -0.00248 0.00000 -0.00572
Hg6 0.00438 0.00000 -0.00727

F5 moved by 0.00000 0.00000 -0.01500
F1 0.00001 0.00000 -0.00329
F2 0.00002 0.00000 -0.00385
F3 0.00003 0.00000 0.00283
F4 0.00003 0.00000 -0.00536
F5 -0.00002 0.00000 0.24715
F6 0.00005 0.00000 0.01644
F7 0.00003 0.00000 -0.00287
F8 0.00003 0.00000 -0.00394
F9 0.00002 0.00000 -0.00279
F10 0.00001 0.00000 -0.00394
F11 0.00002 0.00000 -0.00275
F12 0.00002 0.00000 -0.00397
F13 0.00007 0.00000 -0.00251
F14 -0.00017 0.00000 -0.00451
F15 0.00012 0.00000 -0.00290
F16 0.00002 0.00000 -0.00374
F17 0.00005 0.00000 -0.00288
F18 0.00003 0.00000 -0.00397
F19 0.00538 0.00000 -0.00537
F20 0.00524 0.00000 0.00169
F21 -0.00248 0.00000 -0.00167
F22 -0.00229 0.00000 0.00038
F23 -0.00128 0.00000 -0.00276
F24 -0.00165 0.00000 -0.00462
F25 -0.00306 0.00000 -0.00487
F26 -0.00159 0.00000 -0.00260
F27 0.00604 0.00000 -0.00616
F28 0.00454 0.00000 0.00091
F29 -0.00391 0.00000 -0.00425
F30 -0.00324 0.00000 -0.00021
F31 0.00002 0.00000 0.00264
F32 0.00012 0.00000 -0.00592
F33 -0.00017 0.00000 -0.00291
F34 0.00006 0.00000 -0.00215
F35 -0.00056 0.00000 0.00080
F36 -0.00185 0.00000 -0.00453
Xe1 -0.00002 0.00000 0.00773
Xe2 -0.00006 0.00000 -0.02074
Xe3 0.00024 0.00000 0.00670
Xe4 -0.00002 0.00000 0.00679
Xe5 -0.00003 0.00000 0.00676
Xe6 -0.00003 0.00000 0.00668
Xe7 -0.00014 0.00000 0.00675
Xe8 -0.00005 0.00000 0.00691
Xe9 -0.00007 0.00000 0.00678
Xe10 0.00000 0.00000 -0.24125
Xe11 -0.00013 0.00000 0.00174
Xe12 0.00015 0.00000 0.00728
Hg1 -0.00210 0.00000 0.00580
Hg2 0.00438 0.00000 0.00721
Hg3 -0.00121 0.00000 0.00316
Hg4 -0.00248 0.00000 0.00563
Hg5 -0.00161 0.00000 0.00330
Hg6 0.00345 0.00000 0.00121

F6 moved by 0.01034 0.01087 0.00000
F1 -0.00001 -0.00002 0.00058
F2 0.00001 0.00000 -0.00057
F3 -0.01051 -0.01101 0.00049
F4 0.00099 0.00115 -0.00051
F5 0.00652 0.00771 0.00056
F6 -0.02017 -0.02285 -0.00120
F7 0.00003 0.00000 0.00052
F8 0.00003 0.00000 -0.00056
F9 0.00002 0.00000 0.00060
F10 0.00001 0.00000 -0.00056
F11 0.00002 0.00000 0.00060
F12 0.00002 0.00000 -0.00057
F13 0.00006 0.00000 0.00078
F14 -0.00017 0.00000 -0.00103
F15 0.00012 0.00000 0.00049
F16 0.00002 0.00000 -0.00036
F17 0.00005 0.00000 0.00051
F18 0.00003 0.00000 -0.00059
F19 0.00496 0.00000 -0.00313
F20 0.00564 0.00000 0.00393
F21 -0.00204 0.00000 0.00047
F22 -0.00268 0.00000 0.00263
F23 -0.00156 0.00000 0.00081
F24 -0.00110 0.00000 -0.00268
F25 -0.00268 0.00000 -0.00262
F26 -0.00204 0.00000 -0.00046
F27 0.00564 0.00000 -0.00391
F28 0.00496 0.00000 0.00315
F29 -0.00357 0.00000 -0.00202
F30 -0.00357 0.00000 0.00203
F31 0.00013 0.00011 0.00039
F32 0.00107 0.00115 -0.00046
F33 -0.00017 0.00000 0.00105
F34 0.00006 0.00000 -0.00076
F35 -0.00110 0.00000 0.00269
F36 -0.00156 0.00000 -0.00079
Xe1 -0.00010 -0.00010 -0.00005
Xe2 0.02106 0.02258 0.00075
Xe3 0.00020 0.00000 -0.00014
Xe4 -0.00002 0.00000 0.00002
Xe5 -0.00003 0.00000 -0.00002
Xe6 -0.00003 -0.00001 -0.00003
Xe7 -0.00013 0.00000 0.00002
Xe8 -0.00005 0.00000 0.00015
Xe9 -0.00007 0.00000 0.00002
Xe10 0.00116 0.00125 -0.00015
Xe11 -0.00010 0.00003 -0.00006
Xe12 0.00019 0.00000 0.00009
Hg1 -0.00165 0.00000 0.00131
Hg2 0.00391 0.00000 0.00298
Hg3 -0.00165 0.00000 -0.00134
Hg4 -0.00204 0.00000 0.00115
Hg5 -0.00204 0.00000 -0.00118
Hg6 0.00391 0.00000 -0.00301

F6 moved by -0.01034 -0.01087 0.00000
F1 0.00003 0.00002 0.00057
F2 0.00002 0.00000 -0.00057
F3 0.01057 0.01101 0.00049
F4 -0.00092 -0.00115 -0.00051
F5 -0.00647 -0.00771 0.00055
F6 0.02028 0.02285 -0.00120
F7 0.00003 0.00000 0.00052
F8 0.00003 0.00000 -0.00056
F9 0.00002 0.00000 0.00060
F10 0.00001 0.00000 -0.00056
F11 0.00002 0.00000 0.00060
F12 0.00002 0.00000 -0.00057
F13 0.00006 0.00000 0.00079
F14 -0.00017 0.00000 -0.00101
F15 0.00012 0.00000 0.00049
F16 0.00002 0.00000 -0.00035
F17 0.00005 0.00000 0.00051
F18 0.00003 0.00000 -0.00058
F19 0.00496 0.00000 -0.00313
F20 0.00564 0.00000 0.00393
F21 -0.00203 0.00000 0.00048
F22 -0.00268 0.00000 0.00264
F23 -0.00156 0.00000 0.00083
F24 -0.00110 0.00000 -0.00267
F25 -0.00268 0.00000 -0.00262
F26 -0.00204 0.00000 -0.00046
F27 0.00564 0.00000 -0.00391
F28 0.00496 0.00000 0.00315
F29 -0.00357 0.00000 -0.00202
F30 -0.00357 0.00000 0.00203
F31 -0.00009 -0.00011 0.00038
F32 -0.00083 -0.00115 -0.00047
F33 -0.00017 0.00000 0.00104
F34 0.00007 0.00000 -0.00077
F35 -0.00110 0.00000 0.00269
F36 -0.00156 0.00000 -0.00080
Xe1 0.00006 0.00010 -0.00005
Xe2 -0.02120 -0.02258 0.00075
Xe3 0.00019 0.00000 -0.00016
Xe4 -0.00002 0.00000 0.00001
Xe5 -0.00003 0.00000 -0.00002
Xe6 -0.00002 0.00001 -0.00003
Xe7 -0.00013 0.00000 0.00000
Xe8 -0.00005 0.00000 0.00013
Xe9 -0.00007 0.00000 0.00000
Xe10 -0.00126 -0.00126 -0.00013
Xe11 -0.00016 -0.00003 -0.00004
Xe12 0.00019 0.00000 0.00012
Hg1 -0.00165 0.00000 0.00129
Hg2 0.00391 0.00000 0.00296
Hg3 -0.00165 0.00000 -0.00133
Hg4 -0.00204 0.00000 0.00115
Hg5 -0.00204 0.00000 -0.00119
Hg6 0.00391 0.00000 -0.00299

F6 moved by 0.00000 0.00000 0.01500
F1 0.00001 0.00000 0.00201
F2 0.00002 0.00000 0.00327
F3 0.00003 0.00000 0.00594
F4 0.00003 0.00000 -0.00274
F5 0.00003 0.00000 -0.01634
F6 0.00012 0.00000 -0.24701
F7 0.00003 0.00000 0.00388
F8 0.00003 0.00000 0.00280
F9 0.00002 0.00000 0.00395
F10 0.00001 0.00000 0.00281
F11 0.00002 0.00000 0.00411
F12 0.00002 0.00000 0.00276
F13 0.00006 0.00000 0.00405
F14 -0.00017 0.00000 0.00245
F15 0.00012 0.00000 0.00385
F16 0.00001 0.00000 0.00300
F17 0.00005 0.00000 0.00387
F18 0.00002 0.00000 0.00278
F19 0.00454 0.00000 -0.00091
F20 0.00603 0.00000 0.00616
F21 -0.00160 0.00000 0.00260
F22 -0.00306 0.00000 0.00487
F23 -0.00184 0.00000 0.00437
F24 -0.00055 0.00000 -0.00075
F25 -0.00229 0.00000 -0.00038
F26 -0.00248 0.00000 0.00167
F27 0.00524 0.00000 -0.00169
F28 0.00538 0.00000 0.00537
F29 -0.00324 0.00000 0.00021
F30 -0.00391 0.00000 0.00425
F31 0.00002 0.00000 0.00525
F32 0.00012 0.00000 -0.00274
F33 -0.00017 0.00000 0.00441
F34 0.00007 0.00000 0.00300
F35 -0.00165 0.00000 0.00463
F36 -0.00129 0.00000 0.00273
Xe1 -0.00002 0.00000 -0.00186
Xe2 -0.00013 0.00000 0.24103
Xe3 0.00015 0.00000 -0.00695
Xe4 -0.00001 0.00000 -0.00671
Xe5 -0.00002 0.00000 -0.00672
Xe6 -0.00002 0.00000 -0.00709
Xe7 -0.00011 0.00000 -0.00668
Xe8 -0.00005 0.00000 -0.00658
Xe9 -0.00007 0.00000 -0.00671
Xe10 -0.00006 0.00000 0.02053
Xe11 -0.00014 0.00000 -0.00778
Xe12 0.00024 0.00000 -0.00664
Hg1 -0.00121 0.00000 -0.00316
Hg2 0.00344 0.00000 -0.00123
Hg3 -0.00210 0.00000 -0.00580
Hg4 -0.00160 0.00000 -0.00330
Hg5 -0.00247 0.00000 -0.00563
Hg6 0.00439 0.00000 -0.00722

F6 moved by 0.00000 0.00000 -0.01500
F1 0.00001 0.00000 -0.00091
F2 0.00002 0.00000 -0.00452
F3 0.00003 0.00000 -0.00547
F4 0.00003 0.00000 0.00179
F5 0.00002 0.00000 0.01750
F6 -0.00002 0.00000 0.26356
F7 0.00003 0.00000 -0.00293
F8 0.00003 0.00000 -0.00401
F9 0.00002 0.00000 -0.00284
F10 0.00001 0.00000 -0.00401
F11 0.00002 0.00000 -0.00301
F12 0.00002 0.00000 -0.00399
F13 0.00007 0.00000 -0.00257
F14 -0.00017 0.00000 -0.00458
F15 0.00012 0.00000 -0.00297
F16 0.00002 0.00000 -0.00381
F17 0.00005 0.00000 -0.00294
F18 0.00003 0.00000 -0.00403
F19 0.00539 0.00000 -0.00541
F20 0.00523 0.00000 0.00164
F21 -0.00249 0.00000 -0.00171
F22 -0.00229 0.00000 0.00034
F23 -0.00128 0.00000 -0.00284
F24 -0.00166 0.00000 -0.00466
F25 -0.00307 0.00000 -0.00491
F26 -0.00159 0.00000 -0.00264
F27 0.00604 0.00000 -0.00620
F28 0.00453 0.00000 0.00087
F29 -0.00391 0.00000 -0.00430
F30 -0.00323 0.00000 -0.00025
F31 0.00001 0.00000 -0.00454
F32 0.00012 0.00000 0.00179
F33 -0.00016 0.00000 -0.00242
F34 0.00006 0.00000 -0.00460
F35 -0.00054 0.00000 0.00069
F36 -0.00184 0.00000 -0.00441
Xe1 -0.00002 0.00000 0.00180
Xe2 0.00000 0.00000 -0.25853
Xe3 0.00024 0.00000 0.00684
Xe4 -0.00002 0.00000 0.00693
Xe5 -0.00003 0.00000 0.00686
Xe6 -0.00003 0.00000 0.00722
Xe7 -0.00014 0.00000 0.00688
Xe8 -0.00005 0.00000 0.00705
Xe9 -0.00007 0.00000 0.00692
Xe10 -0.00004 0.00000 -0.02039
Xe11 -0.00011 0.00000 0.00786
Xe12 0.00015 0.00000 0.00703
Hg1 -0.00211 0.00000 0.00589
Hg2 0.00439 0.00000 0.00729
Hg3 -0.00120 0.00000 0.00325
Hg4 -0.00249 0.00000 0.00572
Hg5 -0.00160 0.00000 0.00339
Hg6 0.00342 0.00000 0.00133

F11 moved by 0.01034 0.01087 0.00000
F1 0.00096 0.00115 0.00058
F2 -0.01053 -0.01100 -0.00051
F3 0.00003 0.00000 0.00056
F4 0.00001 -0.00002 -0.00051
F5 0.00002 0.00000 0.00059
F6 0.00005 0.00000 -0.00051
F7 0.00003 0.00000 0.00050
F8 0.00003 0.00000 -0.00059
F9 0.00097 0.00115 0.00057
F10 0.00012 0.00011 -0.00058
F11 -0.02021 -0.02285 0.00128
F12 0.00651 0.00771 -0.00055
F13 0.00006 0.00000 0.00076
F14 -0.00017 0.00000 -0.00105
F15 0.00012 0.00000 0.00046
F16 0.00002 0.00000 -0.00039
F17 0.00005 0.00000 0.00048
F18 0.00002 0.00000 -0.00061
F19 0.00496 0.00000 -0.00315
F20 0.00564 0.00000 0.00392
F21 -0.00204 0.00000 0.00046
F22 -0.00268 0.00000 0.00262
F23 -0.00156 0.00000 0.00079
F24 -0.00110 0.00000 -0.00269
F25 -0.00268 0.00000 -0.00263
F26 -0.00204 0.00000 -0.00047
F27 0.00564 0.00000 -0.00393
F28 0.00496 0.00000 0.00313
F29 -0.00357 0.00000 -0.00203
F30 -0.00357 0.00000 0.00201
F31 0.00002 0.00000 0.00036
F32 0.00012 0.00000 -0.00049
F33 -0.00017 0.00000 0.00103
F34 0.00006 0.00000 -0.00078
F35 -0.00110 0.00000 0.00268
F36 -0.00156 0.00000 -0.00081
Xe1 -0.00010 -0.00010 -0.00004
Xe2 -0.00007 -0.00001 -0.00001
Xe3 0.00020 0.00000 -0.00009
Xe4 0.00001 0.00003 0.00007
Xe5 0.00119 0.00126 -0.00002
Xe6 0.02110 0.02258 -0.00078
Xe7 -0.00013 0.00000 0.00007
Xe8 -0.00005 0.00000 0.00020
Xe9 -0.00007 0.00000 0.00006
Xe10 -0.00005 0.00000 -0.00015
Xe11 -0.00013 0.00000 -0.00002
Xe12 0.00019 0.00000 0.00014
Hg1 -0.00165 0.00000 0.00134
Hg2 0.00391 0.00000 0.00301
Hg3 -0.00165 0.00000 -0.00131
Hg4 -0.00204 0.00000 0.00118
Hg5 -0.00204 0.00000 -0.00115
Hg6 0.00391 0.00000 -0.00298

F11 moved by -0.01034 -0.01087 0.00000
F1 -0.00094 -0.00115 0.00057
F2 0.01056 0.01100 -0.00051
F3 0.00003 0.00000 0.00055
F4 0.00006 0.00002 -0.00051
F5 0.00002 0.00000 0.00058
F6 0.00005 0.00000 -0.00051
F7 0.00004 0.00000 0.00050
F8 0.00003 0.00000 -0.00058
F9 -0.00094 -0.00115 0.00057
F10 -0.00010 -0.00011 -0.00058
F11 0.02025 0.02285 0.00130
F12 -0.00647 -0.00771 -0.00055
F13 0.00006 0.00000 0.00077
F14 -0.00017 0.00000 -0.00104
F15 0.00012 0.00000 0.00047
F16 0.00002 0.00000 -0.00038
F17 0.00005 0.00000 0.00049
F18 0.00003 0.00000 -0.00060
F19 0.00496 0.00000 -0.00314
F20 0.00564 0.00000 0.00392
F21 -0.00204 0.00000 0.00046
F22 -0.00268 0.00000 0.00262
F23 -0.00156 0.00000 0.00080
F24 -0.00110 0.00000 -0.00269
F25 -0.00268 0.00000 -0.00264
F26 -0.00203 0.00000 -0.00048
F27 0.00564 0.00000 -0.00393
F28 0.00496 0.00000 0.00313
F29 -0.00357 0.00000 -0.00203
F30 -0.00357 0.00000 0.00201
F31 0.00002 0.00000 0.00035
F32 0.00012 0.00000 -0.00049
F33 -0.00017 0.00000 0.00101
F34 0.00006 0.00000 -0.00079
F35 -0.00110 0.00000 0.00267
F36 -0.00156 0.00000 -0.00083
Xe1 0.00006 0.00010 -0.00003
Xe2 -0.00006 0.00001 0.00000
Xe3 0.00019 0.00000 -0.00012
Xe4 -0.00005 -0.00003 0.00006
Xe5 -0.00124 -0.00126 -0.00002
Xe6 -0.02115 -0.02258 -0.00079
Xe7 -0.00013 0.00000 0.00004
Xe8 -0.00005 0.00000 0.00018
Xe9 -0.00007 0.00000 0.00005
Xe10 -0.00005 0.00000 -0.00013
Xe11 -0.00013 0.00000 0.00000
Xe12 0.00019 0.00000 0.00016
Hg1 -0.00165 0.00000 0.00133
Hg2 0.00391 0.00000 0.00299
Hg3 -0.00165 0.00000 -0.00130
Hg4 -0.00204 0.00000 0.00118
Hg5 -0.00204 0.00000 -0.00115
Hg6 0.00391 0.00000 -0.00296

F11 moved by 0.00000 0.00000 0.01500
F1 0.00001 0.00000 -0.00172
F2 0.00002 0.00000 0.00546
F3 0.00003 0.00000 0.00450
F4 0.00003 0.00000 0.00097
F5 0.00002 0.00000 0.00400
F6 0.00005 0.00000 0.00310
F7 0.00003 0.00000 0.00443
F8 0.00003 0.00000 0.00277
F9 0.00002 0.00000 -0.00168
F10 0.00001 0.00000 0.00432
F11 0.00009 0.00000 -0.26340
F12 0.00002 0.00000 -0.01751
F13 0.00006 0.00000 0.00412
F14 -0.00017 0.00000 0.00252
F15 0.00012 0.00000 0.00393
F16 0.00001 0.00000 0.00307
F17 0.00005 0.00000 0.00390
F18 0.00002 0.00000 0.00285
F19 0.00453 0.00000 -0.00087
F20 0.00604 0.00000 0.00620
F21 -0.00159 0.00000 0.00264
F22 -0.00307 0.00000 0.00491
F23 -0.00185 0.00000 0.00444
F24 -0.00054 0.00000 -0.00071
F25 -0.00229 0.00000 -0.00034
F26 -0.00249 0.00000 0.00171
F27 0.00524 0.00000 -0.00164
F28 0.00539 0.00000 0.00541
F29 -0.00323 0.00000 0.00025
F30 -0.00391 0.00000 0.00430
F31 0.00002 0.00000 0.00382
F32 0.00012 0.00000 0.00296
F33 -0.00017 0.00000 0.00458
F34 0.00007 0.00000 0.00258
F35 -0.00166 0.00000 0.00466
F36 -0.00128 0.00000 0.00284
Xe1 -0.00002 0.00000 -0.00189
Xe2 -0.00007 0.00000 -0.00726
Xe3 0.00015 0.00000 -0.00709
Xe4 -0.00001 0.00000 -0.00788
Xe5 -0.00003 0.00000 0.02026
Xe6 -0.00009 0.00000 0.25843
Xe7 -0.00011 0.00000 -0.00682
Xe8 -0.00005 0.00000 -0.00673
Xe9 -0.00007 0.00000 -0.00678
Xe10 -0.00005 0.00000 -0.00703
Xe11 -0.00014 0.00000 -0.00689
Xe12 0.00024 0.00000 -0.00685
Hg1 -0.00120 0.00000 -0.00325
Hg2 0.00343 0.00000 -0.00132
Hg3 -0.00211 0.00000 -0.00589
Hg4 -0.00160 0.00000 -0.00339
Hg5 -0.00248 0.00000 -0.00572
Hg6 0.00440 0.00000 -0.00729

F11 moved by 0.00000 0.00000 -0.01500
F1 0.00001 0.00000 0.00280
F2 0.00002 0.00000 -0.00597
F3 0.00003 0.00000 -0.00329
F4 0.00003 0.00000 -0.00195
F5 0.00003 0.00000 -0.00274
F6 0.00005 0.00000 -0.00402
F7 0.00003 0.00000 -0.00336
F8 0.00003 0.00000 -0.00384
F9 0.00002 0.00000 0.00285
F10 0.00001 0.00000 -0.00543
F11 -0.00004 0.00000 0.24704
F12 0.00002 0.00000 0.01637
F13 0.00007 0.00000 -0.00251
F14 -0.00017 0.00000 -0.00452
F15 0.00012 0.00000 -0.00291
F16 0.00002 0.00000 -0.00374
F17 0.00005 0.00000 -0.00284
F18 0.00003 0.00000 -0.00398
F19 0.00538 0.00000 -0.00537
F20 0.00524 0.00000 0.00169
F21 -0.00248 0.00000 -0.00167
F22 -0.00229 0.00000 0.00038
F23 -0.00128 0.00000 -0.00277
F24 -0.00165 0.00000 -0.00462
F25 -0.00306 0.00000 -0.00487
F26 -0.00160 0.00000 -0.00260
F27 0.00604 0.00000 -0.00615
F28 0.00454 0.00000 0.00091
F29 -0.00391 0.00000 -0.00425
F30 -0.00324 0.00000 -0.00021
F31 0.00001 0.00000 -0.00300
F32 0.00012 0.00000 -0.00384
F33 -0.00016 0.00000 -0.00245
F34 0.00006 0.00000 -0.00405
F35 -0.00055 0.00000 0.00075
F36 -0.00184 0.00000 -0.00437
Xe1 -0.00002 0.00000 0.00177
Xe2 -0.00007 0.00000 0.00705
Xe3 0.00024 0.00000 0.00671
Xe4 -0.00002 0.00000 0.00782
Xe5 -0.00002 0.00000 -0.02072
Xe6 0.00004 0.00000 -0.24101
Xe7 -0.00014 0.00000 0.00676
Xe8 -0.00005 0.00000 0.00693
Xe9 -0.00007 0.00000 0.00672
Xe10 -0.00005 0.00000 0.00655
Xe11 -0.00012 0.00000 0.00668
Xe12 0.00015 0.00000 0.00695
Hg1 -0.00210 0.00000 0.00580
Hg2 0.00438 0.00000 0.00721
Hg3 -0.00121 0.00000 0.00316
Hg4 -0.00248 0.00000 0.00563
Hg5 -0.00161 0.00000 0.00330
Hg6 0.00344 0.00000 0.00123

F13 moved by 0.01034 0.01087 0.00000
F1 0.00001 0.00000 0.00056
F2 0.00002 0.00000 -0.00060
F3 0.00003 0.00000 0.00056
F4 0.00003 0.00000 -0.00052
F5 0.00002 0.00000 0.00058
F6 0.00005 0.00000 -0.00051
F7 0.00003 0.00000 0.00049
F8 0.00003 0.00000 -0.00059
F9 0.00002 0.00000 0.00057
F10 0.00001 0.00000 -0.00058
F11 0.00002 0.00000 0.00057
F12 0.00002 0.00000 -0.00060
F13 -0.02002 -0.02269 0.00153
F14 0.00637 0.00777 -0.00094
F15 0.00108 0.00116 0.00049
F16 -0.01058 -0.01105 -0.00031
F17 0.00005 0.00000 0.00048
F18 0.00000 -0.00002 -0.00060
F19 0.00496 0.00000 -0.00315
F20 0.00564 0.00000 0.00391
F21 -0.00205 0.00001 0.00045
F22 -0.00267 0.00000 0.00261
F23 -0.00069 0.00107 0.00086
F24 -0.00099 0.00010 -0.00264
F25 -0.00268 0.00000 -0.00263
F26 -0.00204 0.00000 -0.00048
F27 0.00564 0.00000 -0.00393
F28 0.00496 0.00000 0.00313
F29 -0.00357 0.00000 -0.00203
F30 -0.00357 0.00000 0.00201
F31 0.00002 0.00000 0.00036
F32 0.00012 0.00000 -0.00049
F33 -0.00017 0.00000 0.00102
F34 0.00006 0.00000 -0.00078
F35 -0.00110 0.00000 0.00268
F36 -0.00156 0.00000 -0.00082
Xe1 -0.00002 0.00000 -0.00002
Xe2 -0.00007 0.00000 -0.00001
Xe3 0.00128 0.00112 0.00002
Xe4 -0.00002 0.00000 0.00007
Xe5 -0.00003 0.00000 0.00003
Xe6 -0.00003 0.00000 0.00003
Xe7 0.02108 0.02265 -0.00111
Xe8 -0.00013 -0.00010 0.00018
Xe9 -0.00007 -0.00001 0.00007
Xe10 -0.00005 0.00000 -0.00014
Xe11 -0.00013 0.00000 -0.00001
Xe12 0.00019 0.00000 0.00015
Hg1 -0.00166 0.00000 0.00134
Hg2 0.00392 0.00000 0.00300
Hg3 -0.00165 0.00000 -0.00130
Hg4 -0.00204 0.00000 0.00118
Hg5 -0.00204 0.00000 -0.00114
Hg6 0.00391 0.00000 -0.00297

F13 moved by -0.01034 -0.01087 0.00000
F1 0.00001 0.00000 0.00056
F2 0.00002 0.00000 -0.00060
F3 0.00003 0.00000 0.00056
F4 0.00003 0.00000 -0.00052
F5 0.00002 0.00000 0.00059
F6 0.00005 0.00000 -0.00050
F7 0.00003 0.00000 0.00050
F8 0.00003 0.00000 -0.00058
F9 0.00002 0.00000 0.00058
F10 0.00001 0.00000 -0.00058
F11 0.00002 0.00000 0.00058
F12 0.00002 0.00000 -0.00059
F13 0.02013 0.02267 0.00144
F14 -0.00669 -0.00775 -0.00106
F15 -0.00085 -0.00116 0.00047
F16 0.01061 0.01106 -0.00028
F17 0.00006 0.00000 0.00048
F18 0.00005 0.00002 -0.00060
F19 0.00496 0.00000 -0.00315
F20 0.00564 0.00000 0.00392
F21 -0.00203 -0.00001 0.00046
F22 -0.00268 0.00000 0.00262
F23 -0.00243 -0.00107 0.00071
F24 -0.00121 -0.00010 -0.00274
F25 -0.00268 0.00000 -0.00263
F26 -0.00204 0.00000 -0.00047
F27 0.00564 0.00000 -0.00392
F28 0.00496 0.00000 0.00314
F29 -0.00357 0.00000 -0.00203
F30 -0.00357 0.00000 0.00202
F31 0.00002 0.00000 0.00037
F32 0.00012 0.00000 -0.00048
F33 -0.00017 0.00000 0.00103
F34 0.00006 0.00000 -0.00078
F35 -0.00110 0.00000 0.00268
F36 -0.00156 0.00000 -0.00081
Xe1 -0.00002 0.00000 -0.00003
Xe2 -0.00007 0.00000 -0.00002
Xe3 -0.00089 -0.00112 -0.00028
Xe4 -0.00002 0.00000 0.00006
Xe5 -0.00003 0.00000 0.00002
Xe6 -0.00003 0.00000 0.00001
Xe7 -0.02133 -0.02264 -0.00040
Xe8 0.00003 0.00010 0.00018
Xe9 -0.00006 0.00001 0.00006
Xe10 -0.00005 0.00000 -0.00015
Xe11 -0.00013 0.00000 -0.00002
Xe12 0.00019 0.00000 0.00013
Hg1 -0.00165 0.00000 0.00134
Hg2 0.00390 0.00000 0.00301
Hg3 -0.00165 0.00000 -0.00132
Hg4 -0.00204 0.00000 0.00117
Hg5 -0.00204 0.00000 -0.00115
Hg6 0.00391 0.00000 -0.00298

F13 moved by 0.00000 0.00000 0.01500
F1 0.00001 0.00000 0.00392
F2 0.00002 0.00000 0.00276
F3 0.00003 0.00000 0.00392
F4 0.00003 0.00000 0.00284
F5 0.00002 0.00000 0.00394
F6 0.00005 0.00000 0.00286
F7 0.00003 0.00000 0.00382
F8 0.00003 0.00000 0.00293
F9 0.00002 0.00000 0.00394
F10 0.00001 0.00000 0.00277
F11 0.00002 0.00000 0.00394
F12 0.00002 0.00000 0.00277
F13 0.00023 0.00000 -0.26525
F14 -0.00013 0.00000 -0.01652
F15 0.00012 0.00000 -0.00187
F16 -0.00002 0.00000 0.00512
F17 0.00005 0.00000 0.00433
F18 0.00002 0.00000 0.00081
F19 0.00454 0.00000 -0.00093
F20 0.00603 0.00000 0.00614
F21 -0.00178 0.00000 0.00259
F22 -0.00301 0.00000 0.00485
F23 -0.00149 0.00000 -0.00095
F24 -0.00026 0.00000 0.00113
F25 -0.00230 0.00000 -0.00040
F26 -0.00247 0.00000 0.00165
F27 0.00525 0.00000 -0.00170
F28 0.00538 0.00000 0.00535
F29 -0.00324 0.00000 0.00019
F30 -0.00390 0.00000 0.00423
F31 0.00002 0.00000 0.00372
F32 0.00012 0.00000 0.00288
F33 -0.00017 0.00000 0.00449
F34 0.00007 0.00000 0.00248
F35 -0.00165 0.00000 0.00460
F36 -0.00129 0.00000 0.00274
Xe1 -0.00001 0.00000 -0.00674
Xe2 -0.00007 0.00000 -0.00674
Xe3 0.00039 0.00000 0.01813
Xe4 -0.00001 0.00000 -0.00663
Xe5 -0.00002 0.00000 -0.00670
Xe6 -0.00003 0.00000 -0.00671
Xe7 -0.00056 0.00000 0.26104
Xe8 -0.00005 0.00000 -0.00153
Xe9 -0.00007 0.00000 -0.00700
Xe10 -0.00005 0.00000 -0.00687
Xe11 -0.00014 0.00000 -0.00670
Xe12 0.00024 0.00000 -0.00665
Hg1 -0.00120 0.00000 -0.00312
Hg2 0.00295 0.00000 -0.00208
Hg3 -0.00209 0.00000 -0.00577
Hg4 -0.00161 0.00000 -0.00327
Hg5 -0.00247 0.00000 -0.00560
Hg6 0.00438 0.00000 -0.00718

F13 moved by 0.00000 0.00000 -0.01500
F1 0.00001 0.00000 -0.00271
F2 0.00002 0.00000 -0.00387
F3 0.00003 0.00000 -0.00271
F4 0.00003 0.00000 -0.00379
F5 0.00003 0.00000 -0.00268
F6 0.00005 0.00000 -0.00377
F7 0.00003 0.00000 -0.00274
F8 0.00003 0.00000 -0.00400
F9 0.00002 0.00000 -0.00270
F10 0.00001 0.00000 -0.00383
F11 0.00002 0.00000 -0.00269
F12 0.00002 0.00000 -0.00387
F13 -0.00005 0.00000 0.24904
F14 -0.00021 0.00000 0.01447
F15 0.00011 0.00000 0.00276
F16 0.00005 0.00000 -0.00516
F17 0.00005 0.00000 -0.00326
F18 0.00003 0.00000 -0.00197
F19 0.00537 0.00000 -0.00530
F20 0.00525 0.00000 0.00175
F21 -0.00229 0.00000 -0.00161
F22 -0.00235 0.00000 0.00045
F23 -0.00164 0.00000 0.00253
F24 -0.00192 0.00000 -0.00646
F25 -0.00305 0.00000 -0.00481
F26 -0.00161 0.00000 -0.00254
F27 0.00603 0.00000 -0.00609
F28 0.00455 0.00000 0.00098
F29 -0.00390 0.00000 -0.00419
F30 -0.00325 0.00000 -0.00014
F31 0.00001 0.00000 -0.00291
F32 0.00012 0.00000 -0.00376
F33 -0.00017 0.00000 -0.00235
F34 0.00006 0.00000 -0.00396
F35 -0.00057 0.00000 0.00080
F36 -0.00183 0.00000 -0.00427
Xe1 -0.00002 0.00000 0.00651
Xe2 -0.00007 0.00000 0.00652
Xe3 -0.00002 0.00000 -0.01880
Xe4 -0.00002 0.00000 0.00657
Xe5 -0.00003 0.00000 0.00657
Xe6 -0.00003 0.00000 0.00655
Xe7 0.00027 0.00000 -0.24339
Xe8 -0.00005 0.00000 0.00181
Xe9 -0.00007 0.00000 0.00692
Xe10 -0.00005 0.00000 0.00639
Xe11 -0.00012 0.00000 0.00649
Xe12 0.00015 0.00000 0.00676
Hg1 -0.00209 0.00000 0.00566
Hg2 0.00485 0.00000 0.00796
Hg3 -0.00122 0.00000 0.00303
Hg4 -0.00247 0.00000 0.00550
Hg5 -0.00162 0.00000 0.00317
Hg6 0.00345 0.00000 0.00111

F14 moved by 0.01034 0.01087 0.00000
F1 0.00001 0.00000 0.00058
F2 0.00002 0.00000 -0.00057
F3 0.00003 0.00000 0.00059
F4 0.00003 0.00000 -0.00049
F5 0.00002 0.00000 0.00061
F6 0.00005 0.00000 -0.00048
F7 0.00003 0.00000 0.00052
F8 0.00003 0.00000 -0.00056
F9 0.00002 0.00000 0.00060
F10 0.00001 0.00000 -0.00056
F11 0.00002 0.00000 0.00060
F12 0.00002 0.00000 -0.00057
F13 0.00659 0.00775 0.00077
F14 -0.02013 -0.02257 -0.00043
F15 0.00022 0.00011 0.00049
F16 0.00091 0.00107 -0.00036
F17 0.00005 0.00000 0.00051
F18 0.00002 0.00000 -0.00059
F19 0.00496 0.00000 -0.00313
F20 0.00564 0.00000 0.00393
F21 -0.00201 -0.00009 0.00047
F22 -0.00272 0.00003 0.00271
F23 -0.01144 -0.01062 -0.00060
F24 0.00002 0.00127 -0.00222
F25 -0.00268 0.00000 -0.00262
F26 -0.00204 0.00000 -0.00046
F27 0.00564 0.00000 -0.00391
F28 0.00496 0.00000 0.00315
F29 -0.00357 0.00000 -0.00201
F30 -0.00357 0.00000 0.00203
F31 0.00002 0.00000 0.00039
F32 0.00012 0.00000 -0.00046
F33 -0.00017 0.00000 0.00105
F34 0.00006 0.00000 -0.00076
F35 -0.00110 0.00000 0.00269
F36 -0.00156 0.00000 -0.00079
Xe1 -0.00002 0.00000 -0.00007
Xe2 -0.00007 0.00000 -0.00007
Xe3 0.02031 0.02168 -0.00016
Xe4 -0.00002 0.00000 0.00002
Xe5 -0.00003 0.00000 -0.00002
Xe6 -0.00003 0.00000 -0.00003
Xe7 0.00106 0.00124 0.00007
Xe8 -0.00002 0.00003 0.00015
Xe9 -0.00007 0.00000 0.00001
Xe10 -0.00005 0.00000 -0.00020
Xe11 -0.00013 0.00000 -0.00007
Xe12 0.00019 0.00000 0.00009
Hg1 -0.00164 0.00000 0.00136
Hg2 0.00379 0.00010 0.00318
Hg3 -0.00165 0.00000 -0.00134
Hg4 -0.00204 0.00000 0.00115
Hg5 -0.00204 0.00000 -0.00118
Hg6 0.00391 0.00000 -0.00301

F14 moved by -0.01034 -0.01087 0.00000
F1 0.00001 0.00000 0.00058
F2 0.00002 0.00000 -0.00058
F3 0.00003 0.00000 0.00058
F4 0.00003 0.00000 -0.00050
F5 0.00002 0.00000 0.00061
F6 0.00005 0.00000 -0.00048
F7 0.00003 0.00000 0.00052
F8 0.00003 0.00000 -0.00056
F9 0.00002 0.00000 0.00060
F10 0.00001 0.00000 -0.00056
F11 0.00002 0.00000 0.00060
F12 0.00002 0.00000 -0.00058
F13 -0.00648 -0.00777 0.00072
F14 0.01983 0.02260 -0.00310
F15 0.00001 -0.00010 0.00049
F16 -0.00087 -0.00107 -0.00036
F17 0.00005 0.00000 0.00051
F18 0.00003 0.00000 -0.00058
F19 0.00496 0.00000 -0.00313
F20 0.00564 0.00000 0.00393
F21 -0.00206 0.00009 0.00047
F22 -0.00264 -0.00003 0.00256
F23 0.00832 0.01062 0.00203
F24 -0.00222 -0.00126 -0.00318
F25 -0.00268 0.00000 -0.00262
F26 -0.00204 0.00000 -0.00046
F27 0.00564 0.00000 -0.00391
F28 0.00496 0.00000 0.00315
F29 -0.00357 0.00000 -0.00202
F30 -0.00357 0.00000 0.00203
F31 0.00002 0.00000 0.00038
F32 0.00012 0.00000 -0.00047
F33 -0.00017 0.00000 0.00104
F34 0.00006 0.00000 -0.00076
F35 -0.00110 0.00000 0.00269
F36 -0.00156 0.00000 -0.00080
Xe1 -0.00002 0.00000 -0.00006
Xe2 -0.00007 0.00000 -0.00006
Xe3 -0.01995 -0.02170 0.00155
Xe4 -0.00002 0.00000 0.00002
Xe5 -0.00003 0.00000 -0.00001
Xe6 -0.00003 0.00000 -0.00002
Xe7 -0.00132 -0.00124 0.00004
Xe8 -0.00008 -0.00003 0.00015
Xe9 -0.00007 0.00000 0.00001
Xe10 -0.00005 0.00000 -0.00019
Xe11 -0.00013 0.00000 -0.00006
Xe12 0.00019 0.00000 0.00010
Hg1 -0.00166 0.00000 0.00126
Hg2 0.00404 -0.00010 0.00281
Hg3 -0.00165 0.00000 -0.00133
Hg4 -0.00204 0.00000 0.00115
Hg5 -0.00204 0.00000 -0.00118
Hg6 0.00391 0.00000 -0.00300

F14 moved by 0.00000 0.00000 0.01500
F1 0.00001 0.00000 0.00405
F2 0.00002 0.00000 0.00290
F3 0.00003 0.00000 0.00405
F4 0.00003 0.00000 0.00298
F5 0.00002 0.00000 0.00408
F6 0.00005 0.00000 0.00299
F7 0.00003 0.00000 0.00400
F8 0.00003 0.00000 0.00288
F9 0.00002 0.00000 0.00407
F10 0.00001 0.00000 0.00292
F11 0.00002 0.00000 0.00407
F12 0.00002 0.00000 0.00290
F13 0.00015 0.00000 -0.01474
F14 0.00177 0.00000 -0.24981
F15 0.00011 0.00000 0.00534
F16 0.00001 0.00000 -0.00236
F17 0.00005 0.00000 0.00388
F18 0.00002 0.00000 0.00335
F19 0.00457 0.00000 -0.00085
F20 0.00605 0.00000 0.00625
F21 -0.00080 0.00000 0.00243
F22 -0.00330 0.00000 0.00490
F23 -0.00279 0.00000 0.00704
F24 -0.00197 0.00000 -0.00859
F25 -0.00228 0.00000 -0.00031
F26 -0.00249 0.00000 0.00173
F27 0.00523 0.00000 -0.00161
F28 0.00539 0.00000 0.00544
F29 -0.00323 0.00000 0.00028
F30 -0.00392 0.00000 0.00432
F31 0.00002 0.00000 0.00385
F32 0.00012 0.00000 0.00301
F33 -0.00017 0.00000 0.00463
F34 0.00007 0.00000 0.00262
F35 -0.00167 0.00000 0.00468
F36 -0.00127 0.00000 0.00288
Xe1 -0.00001 0.00000 -0.00701
Xe2 -0.00007 0.00000 -0.00700
Xe3 -0.00195 0.00000 0.24385
Xe4 -0.00001 0.00000 -0.00693
Xe5 -0.00002 0.00000 -0.00696
Xe6 -0.00003 0.00000 -0.00697
Xe7 -0.00023 0.00000 0.01919
Xe8 -0.00005 0.00000 -0.00780
Xe9 -0.00007 0.00000 -0.00687
Xe10 -0.00005 0.00000 -0.00713
Xe11 -0.00014 0.00000 -0.00697
Xe12 0.00024 0.00000 -0.00693
Hg1 -0.00122 0.00000 -0.00338
Hg2 0.00542 0.00000 0.00319
Hg3 -0.00211 0.00000 -0.00594
Hg4 -0.00159 0.00000 -0.00344
Hg5 -0.00249 0.00000 -0.00578
Hg6 0.00440 0.00000 -0.00734

F14 moved by 0.00000 0.00000 -0.01500
F1 0.00001 0.00000 -0.00298
F2 0.00002 0.00000 -0.00414
F3 0.00003 0.00000 -0.00298
F4 0.00003 0.00000 -0.00406
F5 0.00003 0.00000 -0.00295
F6 0.00005 0.00000 -0.00404
F7 0.00003 0.00000 -0.00305
F8 0.00003 0.00000 -0.00409
F9 0.00002 0.00000 -0.00296
F10 0.00001 0.00000 -0.00412
F11 0.00002 0.00000 -0.00296
F12 0.00002 0.00000 -0.00413
F13 -0.00002 0.00000 0.01624
F14 -0.00227 0.00000 0.26566
F15 0.00012 0.00000 -0.00442
F16 0.00002 0.00000 0.00162
F17 0.00005 0.00000 -0.00295
F18 0.00003 0.00000 -0.00460
F19 0.00537 0.00000 -0.00548
F20 0.00522 0.00000 0.00155
F21 -0.00331 0.00000 -0.00155
F22 -0.00205 0.00000 0.00030
F23 -0.00025 0.00000 -0.00619
F24 -0.00020 0.00000 0.00336
F25 -0.00308 0.00000 -0.00498
F26 -0.00157 0.00000 -0.00271
F27 0.00606 0.00000 -0.00627
F28 0.00452 0.00000 0.00080
F29 -0.00392 0.00000 -0.00437
F30 -0.00322 0.00000 -0.00033
F31 0.00001 0.00000 -0.00318
F32 0.00012 0.00000 -0.00403
F33 -0.00016 0.00000 -0.00263
F34 0.00006 0.00000 -0.00422
F35 -0.00052 0.00000 0.00065
F36 -0.00186 0.00000 -0.00456
Xe1 -0.00002 0.00000 0.00705
Xe2 -0.00007 0.00000 0.00706
Xe3 0.00248 0.00000 -0.26184
Xe4 -0.00002 0.00000 0.00715
Xe5 -0.00003 0.00000 0.00710
Xe6 -0.00003 0.00000 0.00709
Xe7 -0.00003 0.00000 -0.01865
Xe8 -0.00005 0.00000 0.00828
Xe9 -0.00007 0.00000 0.00707
Xe10 -0.00005 0.00000 0.00693
Xe11 -0.00012 0.00000 0.00703
Xe12 0.00015 0.00000 0.00731
Hg1 -0.00210 0.00000 0.00613
Hg2 0.00234 0.00000 0.00282
Hg3 -0.00118 0.00000 0.00339
Hg4 -0.00250 0.00000 0.00586
Hg5 -0.00158 0.00000 0.00354
Hg6 0.00341 0.00000 0.00145

F15 moved by 0.01034 0.01087 0.00000
F1 0.00001 0.00000 0.00056
F2 0.00002 0.00000 -0.00060
F3 0.00003 0.00000 0.00056
F4 0.00003 0.00000 -0.00052
F5 0.00002 0.00000 0.00059
F6 0.00005 0.00000 -0.00051
F7 0.00003 0.00000 0.00049
F8 0.00001 -0.00002 -0.00058
F9 0.00002 0.00000 0.00058
F10 0.00001 0.00000 -0.00058
F11 0.00002 0.00000 0.00057
F12 0.00002 0.00000 -0.00060
F13 0.00103 0.00116 0.00076
F14 -0.00006 0.00010 -0.00105
F15 -0.02013 -0.02288 0.00116
F16 0.00650 0.00770 -0.00033
F17 0.00100 0.00115 0.00050
F18 -0.01051 -0.01100 -0.00053
F19 0.00496 0.00000 -0.00315
F20 0.00564 0.00000 0.00392
F21 -0.00204 0.00000 0.00046
F22 -0.00268 0.00000 0.00262
F23 -0.00156 0.00000 0.00079
F24 -0.00110 0.00000 -0.00269
F25 -0.00268 0.00000 -0.00263
F26 -0.00204 0.00000 -0.00047
F27 0.00564 0.00000 -0.00393
F28 0.00496 0.00000 0.00314
F29 -0.00357 0.00000 -0.00203
F30 -0.00357 0.00000 0.00202
F31 0.00002 0.00000 0.00036
F32 0.00012 0.00000 -0.00049
F33 -0.00017 0.00000 0.00103
F34 0.00006 0.00000 -0.00078
F35 -0.00110 0.00000 0.00268
F36 -0.00156 0.00000 -0.00081
Xe1 -0.00002 0.00000 -0.00002
Xe2 -0.00007 0.00000 -0.00002
Xe3 0.00022 0.00003 -0.00009
Xe4 -0.00002 -0.00001 0.00007
Xe5 -0.00003 0.00000 0.00003
Xe6 -0.00003 0.00000 0.00002
Xe7 0.00112 0.00129 0.00006
Xe8 0.02107 0.02257 -0.00063
Xe9 -0.00015 -0.00010 0.00005
Xe10 -0.00005 0.00000 -0.00015
Xe11 -0.00013 0.00000 -0.00002
Xe12 0.00019 0.00000 0.00014
Hg1 -0.00165 0.00000 0.00134
Hg2 0.00391 0.00000 0.00301
Hg3 -0.00165 0.00000 -0.00131
Hg4 -0.00204 0.00000 0.00118
Hg5 -0.00204 0.00000 -0.00115
Hg6 0.00391 0.00000 -0.00298

F15 moved by -0.01034 -0.01087 0.00000
F1 0.00001 0.00000 0.00056
F2 0.00002 0.00000 -0.00060
F3 0.00003 0.00000 0.00056
F4 0.00003 0.00000 -0.00052
F5 0.00002 0.00000 0.00059
F6 0.00005 0.00000 -0.00051
F7 0.00004 0.00000 0.00049
F8 0.00005 0.00002 -0.00058
F9 0.00002 0.00000 0.00058
F10 0.00001 0.00000 -0.00058
F11 0.00002 0.00000 0.00057
F12 0.00002 0.00000 -0.00060
F13 -0.00090 -0.00116 0.00075
F14 -0.00027 -0.00010 -0.00105
F15 0.02037 0.02288 0.00119
F16 -0.00647 -0.00770 -0.00034
F17 -0.00090 -0.00115 0.00050
F18 0.01056 0.01100 -0.00052
F19 0.00496 0.00000 -0.00315
F20 0.00564 0.00000 0.00391
F21 -0.00204 0.00000 0.00046
F22 -0.00268 0.00000 0.00261
F23 -0.00156 0.00000 0.00079
F24 -0.00110 0.00000 -0.00269
F25 -0.00268 0.00000 -0.00263
F26 -0.00204 0.00000 -0.00047
F27 0.00564 0.00000 -0.00393
F28 0.00496 0.00000 0.00313
F29 -0.00357 0.00000 -0.00203
F30 -0.00357 0.00000 0.00201
F31 0.00002 0.00000 0.00036
F32 0.00012 0.00000 -0.00049
F33 -0.00017 0.00000 0.00103
F34 0.00006 0.00000 -0.00078
F35 -0.00110 0.00000 0.00268
F36 -0.00156 0.00000 -0.00081
Xe1 -0.00002 0.00000 -0.00002
Xe2 -0.00007 0.00000 -0.00002
Xe3 0.00017 -0.00003 -0.00009
Xe4 -0.00001 0.00001 0.00007
Xe5 -0.00003 0.00000 0.00003
Xe6 -0.00003 0.00000 0.00002
Xe7 -0.00137 -0.00129 -0.00002
Xe8 -0.02117 -0.02257 -0.00059
Xe9 0.00001 0.00010 0.00004
Xe10 -0.00005 0.00000 -0.00015
Xe11 -0.00013 0.00000 -0.00002
Xe12 0.00019 0.00000 0.00014
Hg1 -0.00165 0.00000 0.00134
Hg2 0.00391 0.00000 0.00301
Hg3 -0.00165 0.00000 -0.00131
Hg4 -0.00204 0.00000 0.00118
Hg5 -0.00204 0.00000 -0.00115
Hg6 0.00391 0.00000 -0.00298

F15 moved by 0.00000 0.00000 0.01500
F1 0.00001 0.00000 0.00402
F2 0.00002 0.00000 0.00286
F3 0.00003 0.00000 0.00402
F4 0.00003 0.00000 0.00294
F5 0.00002 0.00000 0.00404
F6 0.00005 0.00000 0.00295
F7 0.00003 0.00000 0.00445
F8 0.00003 0.00000 0.00091
F9 0.00002 0.00000 0.00400
F10 0.00001 0.00000 0.00304
F11 0.00002 0.00000 0.00404
F12 0.00002 0.00000 0.00285
F13 0.00007 0.00000 -0.00154
F14 -0.00017 0.00000 0.00387
F15 0.00017 0.00000 -0.26305
F16 0.00003 0.00000 -0.01746
F17 0.00005 0.00000 -0.00180
F18 0.00002 0.00000 0.00552
F19 0.00453 0.00000 -0.00086
F20 0.00604 0.00000 0.00621
F21 -0.00157 0.00000 0.00265
F22 -0.00308 0.00000 0.00492
F23 -0.00189 0.00000 0.00494
F24 -0.00056 0.00000 -0.00087
F25 -0.00229 0.00000 -0.00034
F26 -0.00249 0.00000 0.00171
F27 0.00523 0.00000 -0.00164
F28 0.00539 0.00000 0.00542
F29 -0.00323 0.00000 0.00025
F30 -0.00391 0.00000 0.00430
F31 0.00002 0.00000 0.00382
F32 0.00012 0.00000 0.00298
F33 -0.00017 0.00000 0.00459
F34 0.00007 0.00000 0.00258
F35 -0.00166 0.00000 0.00466
F36 -0.00128 0.00000 0.00284
Xe1 -0.00001 0.00000 -0.00694
Xe2 -0.00007 0.00000 -0.00693
Xe3 0.00016 0.00000 -0.00813
Xe4 -0.00001 0.00000 -0.00720
Xe5 -0.00002 0.00000 -0.00687
Xe6 -0.00003 0.00000 -0.00690
Xe7 -0.00011 0.00000 0.02049
Xe8 -0.00014 0.00000 0.25816
Xe9 -0.00007 0.00000 -0.00182
Xe10 -0.00005 0.00000 -0.00706
Xe11 -0.00014 0.00000 -0.00690
Xe12 0.00024 0.00000 -0.00685
Hg1 -0.00120 0.00000 -0.00326
Hg2 0.00347 0.00000 -0.00128
Hg3 -0.00211 0.00000 -0.00589
Hg4 -0.00159 0.00000 -0.00339
Hg5 -0.00248 0.00000 -0.00573
Hg6 0.00440 0.00000 -0.00730

F15 moved by 0.00000 0.00000 -0.01500
F1 0.00001 0.00000 -0.00281
F2 0.00002 0.00000 -0.00397
F3 0.00003 0.00000 -0.00281
F4 0.00003 0.00000 -0.00389
F5 0.00003 0.00000 -0.00278
F6 0.00005 0.00000 -0.00387
F7 0.00003 0.00000 -0.00336
F8 0.00003 0.00000 -0.00202
F9 0.00002 0.00000 -0.00276
F10 0.00001 0.00000 -0.00410
F11 0.00002 0.00000 -0.00280
F12 0.00002 0.00000 -0.00395
F13 0.00006 0.00000 0.00308
F14 -0.00017 0.00000 -0.00590
F15 0.00007 0.00000 0.24649
F16 0.00001 0.00000 0.01676
F17 0.00005 0.00000 0.00273
F18 0.00002 0.00000 -0.00604
F19 0.00538 0.00000 -0.00537
F20 0.00524 0.00000 0.00168
F21 -0.00250 0.00000 -0.00167
F22 -0.00229 0.00000 0.00038
F23 -0.00124 0.00000 -0.00327
F24 -0.00163 0.00000 -0.00446
F25 -0.00306 0.00000 -0.00487
F26 -0.00160 0.00000 -0.00260
F27 0.00604 0.00000 -0.00616
F28 0.00454 0.00000 0.00091
F29 -0.00391 0.00000 -0.00426
F30 -0.00324 0.00000 -0.00021
F31 0.00001 0.00000 -0.00301
F32 0.00012 0.00000 -0.00386
F33 -0.00016 0.00000 -0.00245
F34 0.00006 0.00000 -0.00406
F35 -0.00055 0.00000 0.00074
F36 -0.00184 0.00000 -0.00438
Xe1 -0.00002 0.00000 0.00672
Xe2 -0.00007 0.00000 0.00672
Xe3 0.00023 0.00000 0.00774
Xe4 -0.00002 0.00000 0.00714
Xe5 -0.00003 0.00000 0.00674
Xe6 -0.00003 0.00000 0.00676
Xe7 -0.00014 0.00000 -0.02090
Xe8 0.00004 0.00000 -0.24043
Xe9 -0.00007 0.00000 0.00186
Xe10 -0.00005 0.00000 0.00659
Xe11 -0.00012 0.00000 0.00669
Xe12 0.00015 0.00000 0.00696
Hg1 -0.00210 0.00000 0.00581
Hg2 0.00434 0.00000 0.00717
Hg3 -0.00120 0.00000 0.00317
Hg4 -0.00248 0.00000 0.00564
Hg5 -0.00161 0.00000 0.00331
Hg6 0.00344 0.00000 0.00124

F16 moved by 0.01034 0.01087 0.00000
F1 0.00001 0.00000 0.00058
F2 0.00002 0.00000 -0.00058
F3 0.00003 0.00000 0.00058
F4 0.00003 0.00000 -0.00050
F5 0.00002 0.00000 0.00061
F6 0.00005 0.00000 -0.00048
F7 0.00003 0.00000 0.00052
F8 0.00003 0.00000 -0.00056
F9 0.00002 0.00000 0.00060
F10 0.00001 0.00000 -0.00056
F11 0.00002 0.00000 0.00060
F12 0.00002 0.00000 -0.00058
F13 -0.01053 -0.01106 0.00067
F14 0.00072 0.00107 -0.00104
F15 0.00660 0.00770 0.00044
F16 -0.02021 -0.02285 -0.00083
F17 0.00016 0.00011 0.00050
F18 0.00099 0.00116 -0.00058
F19 0.00496 0.00000 -0.00313
F20 0.00564 0.00000 0.00393
F21 -0.00204 0.00000 0.00047
F22 -0.00268 0.00000 0.00263
F23 -0.00158 -0.00002 0.00080
F24 -0.00110 -0.00001 -0.00267
F25 -0.00268 0.00000 -0.00262
F26 -0.00204 0.00000 -0.00046
F27 0.00564 0.00000 -0.00391
F28 0.00496 0.00000 0.00315
F29 -0.00357 0.00000 -0.00202
F30 -0.00357 0.00000 0.00203
F31 0.00002 0.00000 0.00038
F32 0.00012 0.00000 -0.00047
F33 -0.00017 0.00000 0.00104
F34 0.00006 0.00000 -0.00076
F35 -0.00110 0.00000 0.00269
F36 -0.00156 0.00000 -0.00080
Xe1 -0.00002 0.00000 -0.00006
Xe2 -0.00007 0.00000 -0.00006
Xe3 0.00014 -0.00008 -0.00013
Xe4 -0.00002 0.00000 0.00003
Xe5 -0.00003 0.00000 -0.00001
Xe6 -0.00003 0.00000 -0.00002
Xe7 0.02108 0.02267 0.00060
Xe8 0.00118 0.00127 0.00020
Xe9 -0.00004 0.00003 0.00002
Xe10 -0.00005 0.00000 -0.00019
Xe11 -0.00013 0.00000 -0.00006
Xe12 0.00019 0.00000 0.00010
Hg1 -0.00165 0.00000 0.00131
Hg2 0.00391 0.00000 0.00298
Hg3 -0.00165 0.00000 -0.00133
Hg4 -0.00204 0.00000 0.00115
Hg5 -0.00204 0.00000 -0.00118
Hg6 0.00391 0.00000 -0.00300

F16 moved by -0.01034 -0.01087 0.00000
F1 0.00001 0.00000 0.00058
F2 0.00002 0.00000 -0.00057
F3 0.00003 0.00000 0.00058
F4 0.00003 0.00000 -0.00050
F5 0.00002 0.00000 0.00061
F6 0.00005 0.00000 -0.00048
F7 0.00003 0.00000 0.00053
F8 0.00003 0.00000 -0.00055
F9 0.00002 0.00000 0.00060
F10 0.00001 0.00000 -0.00055
F11 0.00002 0.00000 0.00060
F12 0.00002 0.00000 -0.00057
F13 0.01066 0.01105 0.00073
F14 -0.00106 -0.00107 -0.00103
F15 -0.00637 -0.00770 0.00044
F16 0.02025 0.02286 -0.00130
F17 -0.00006 -0.00011 0.00051
F18 -0.00094 -0.00116 -0.00057
F19 0.00496 0.00000 -0.00313
F20 0.00564 0.00000 0.00393
F21 -0.00203 0.00000 0.00048
F22 -0.00268 0.00000 0.00264
F23 -0.00154 0.00002 0.00083
F24 -0.00109 0.00001 -0.00267
F25 -0.00268 0.00000 -0.00262
F26 -0.00204 0.00000 -0.00046
F27 0.00564 0.00000 -0.00391
F28 0.00496 0.00000 0.00315
F29 -0.00357 0.00000 -0.00201
F30 -0.00357 0.00000 0.00203
F31 0.00002 0.00000 0.00038
F32 0.00012 0.00000 -0.00047
F33 -0.00017 0.00000 0.00104
F34 0.00006 0.00000 -0.00076
F35 -0.00110 0.00000 0.00269
F36 -0.00156 0.00000 -0.00080
Xe1 -0.00002 0.00000 -0.00007
Xe2 -0.00007 0.00000 -0.00006
Xe3 0.00025 0.00008 -0.00014
Xe4 -0.00002 0.00000 0.00001
Xe5 -0.00003 0.00000 -0.00003
Xe6 -0.00003 0.00000 -0.00003
Xe7 -0.02134 -0.02268 0.00101
Xe8 -0.00127 -0.00127 0.00017
Xe9 -0.00010 -0.00003 0.00000
Xe10 -0.00005 0.00000 -0.00019
Xe11 -0.00013 0.00000 -0.00005
Xe12 0.00019 0.00000 0.00011
Hg1 -0.00165 0.00000 0.00129
Hg2 0.00391 0.00000 0.00296
Hg3 -0.00165 0.00000 -0.00133
Hg4 -0.00204 0.00000 0.00115
Hg5 -0.00204 0.00000 -0.00119
Hg6 0.00391 0.00000 -0.00299

F16 moved by 0.00000 0.00000 0.01500
F1 0.00001 0.00000 0.00394
F2 0.00002 0.00000 0.00279
F3 0.00003 0.00000 0.00394
F4 0.00003 0.00000 0.00287
F5 0.00002 0.00000 0.00397
F6 0.00005 0.00000 0.00288
F7 0.00003 0.00000 0.00377
F8 0.00003 0.00000 0.00330
F9 0.00002 0.00000 0.00397
F10 0.00001 0.00000 0.00277
F11 0.00002 0.00000 0.00396
F12 0.00002 0.00000 0.00279
F13 0.00004 0.00000 0.00558
F14 -0.00016 0.00000 -0.00300
F15 0.00013 0.00000 -0.01665
F16 0.00042 0.00000 -0.24610
F17 0.00005 0.00000 0.00537
F18 0.00003 0.00000 -0.00289
F19 0.00454 0.00000 -0.00091
F20 0.00603 0.00000 0.00616
F21 -0.00168 0.00000 0.00260
F22 -0.00304 0.00000 0.00487
F23 -0.00169 0.00000 0.00238
F24 -0.00045 0.00000 0.00001
F25 -0.00229 0.00000 -0.00038
F26 -0.00248 0.00000 0.00167
F27 0.00524 0.00000 -0.00169
F28 0.00538 0.00000 0.00537
F29 -0.00324 0.00000 0.00021
F30 -0.00391 0.00000 0.00425
F31 0.00002 0.00000 0.00374
F32 0.00012 0.00000 0.00291
F33 -0.00017 0.00000 0.00451
F34 0.00007 0.00000 0.00251
F35 -0.00165 0.00000 0.00462
F36 -0.00128 0.00000 0.00277
Xe1 -0.00001 0.00000 -0.00679
Xe2 -0.00007 0.00000 -0.00678
Xe3 0.00015 0.00000 -0.00208
Xe4 -0.00001 0.00000 -0.00664
Xe5 -0.00002 0.00000 -0.00675
Xe6 -0.00003 0.00000 -0.00675
Xe7 -0.00049 0.00000 0.24054
Xe8 -0.00006 0.00000 0.02109
Xe9 -0.00007 0.00000 -0.00774
Xe10 -0.00005 0.00000 -0.00692
Xe11 -0.00014 0.00000 -0.00676
Xe12 0.00024 0.00000 -0.00671
Hg1 -0.00120 0.00000 -0.00315
Hg2 0.00323 0.00000 -0.00148
Hg3 -0.00210 0.00000 -0.00580
Hg4 -0.00160 0.00000 -0.00330
Hg5 -0.00247 0.00000 -0.00563
Hg6 0.00439 0.00000 -0.00721

F16 moved by 0.00000 0.00000 -0.01500
F1 0.00001 0.00000 -0.00287
F2 0.00002 0.00000 -0.00403
F3 0.00003 0.00000 -0.00287
F4 0.00003 0.00000 -0.00395
F5 0.00003 0.00000 -0.00284
F6 0.00005 0.00000 -0.00393
F7 0.00003 0.00000 -0.00283
F8 0.00003 0.00000 -0.00450
F9 0.00002 0.00000 -0.00286
F10 0.00001 0.00000 -0.00397
F11 0.00002 0.00000 -0.00286
F12 0.00002 0.00000 -0.00403
F13 0.00009 0.00000 -0.00470
F14 -0.00017 0.00000 0.00098
F15 0.00011 0.00000 0.01757
F16 -0.00042 0.00000 0.26281
F17 0.00005 0.00000 -0.00441
F18 0.00002 0.00000 0.00170
F19 0.00539 0.00000 -0.00541
F20 0.00523 0.00000 0.00164
F21 -0.00240 0.00000 -0.00171
F22 -0.00231 0.00000 0.00033
F23 -0.00143 0.00000 -0.00081
F24 -0.00176 0.00000 -0.00542
F25 -0.00307 0.00000 -0.00491
F26 -0.00159 0.00000 -0.00264
F27 0.00604 0.00000 -0.00620
F28 0.00453 0.00000 0.00087
F29 -0.00391 0.00000 -0.00430
F30 -0.00323 0.00000 -0.00025
F31 0.00001 0.00000 -0.00307
F32 0.00012 0.00000 -0.00392
F33 -0.00016 0.00000 -0.00252
F34 0.00006 0.00000 -0.00412
F35 -0.00054 0.00000 0.00071
F36 -0.00185 0.00000 -0.00444
Xe1 -0.00002 0.00000 0.00684
Xe2 -0.00007 0.00000 0.00684
Xe3 0.00024 0.00000 0.00189
Xe4 -0.00002 0.00000 0.00686
Xe5 -0.00003 0.00000 0.00689
Xe6 -0.00003 0.00000 0.00688
Xe7 0.00027 0.00000 -0.25782
Xe8 -0.00003 0.00000 -0.02028
Xe9 -0.00007 0.00000 0.00796
Xe10 -0.00005 0.00000 0.00671
Xe11 -0.00012 0.00000 0.00681
Xe12 0.00015 0.00000 0.00709
Hg1 -0.00211 0.00000 0.00588
Hg2 0.00461 0.00000 0.00754
Hg3 -0.00120 0.00000 0.00325
Hg4 -0.00249 0.00000 0.00572
Hg5 -0.00160 0.00000 0.00339
Hg6 0.00343 0.00000 0.00131

F19 moved by 0.01034 0.01087 0.00000
F1 0.00001 0.00000 0.00028
F2 0.00002 0.00000 -0.00088
F3 0.00003 0.00000 0.00028
F4 0.00003 0.00000 -0.00080
F5 0.00002 0.00000 0.00031
F6 0.00005 0.00000 -0.00079
F7 0.00003 0.00000 0.00021
F8 0.00003 0.00000 -0.00087
F9 0.00002 0.00000 0.00029
F10 0.00001 0.00000 -0.00086
F11 0.00002 0.00000 0.00029
F12 0.00002 0.00000 -0.00088
F13 0.00006 0.00000 0.00048
F14 -0.00017 0.00000 -0.00131
F15 0.00012 0.00000 0.00018
F16 0.00002 0.00000 -0.00067
F17 0.00005 0.00000 0.00020
F18 0.00003 0.00000 -0.00089
F19 -0.03792 -0.03311 0.02301
F20 0.02510 0.01803 0.01456
F21 -0.00283 0.00164 -0.00377
F22 -0.01791 -0.00285 0.01233
F23 -0.00157 0.00001 0.00060
F24 -0.00112 -0.00005 -0.00273
F25 -0.00271 0.00000 -0.00282
F26 -0.00200 0.00000 -0.00065
F27 0.00562 0.00005 -0.00416
F28 0.00494 -0.00005 0.00296
F29 -0.00420 0.00213 -0.00222
F30 -0.00397 -0.00463 -0.00102
F31 0.00002 0.00000 0.00008
F32 0.00012 0.00000 -0.00077
F33 -0.00017 0.00000 0.00074
F34 0.00006 0.00000 -0.00105
F35 -0.00105 0.00000 0.00252
F36 -0.00159 0.00000 -0.00111
Xe1 -0.00002 0.00000 0.00054
Xe2 -0.00007 0.00000 0.00055
Xe3 0.00019 0.00000 0.00044
Xe4 -0.00002 0.00000 0.00063
Xe5 -0.00003 0.00000 0.00059
Xe6 -0.00003 0.00000 0.00058
Xe7 -0.00013 0.00000 0.00063
Xe8 -0.00005 0.00000 0.00076
Xe9 -0.00007 0.00000 0.00063
Xe10 -0.00005 0.00000 0.00041
Xe11 -0.00013 0.00000 0.00054
Xe12 0.00019 0.00000 0.00071
Hg1 0.04016 0.00235 -0.03402
Hg2 0.00496 0.00012 0.00303
Hg3 -0.00162 0.00000 -0.00093
Hg4 -0.00227 -0.00023 0.00128
Hg5 -0.00414 0.01659 -0.00481
Hg6 0.00387 0.00000 -0.00263

F19 moved by -0.01034 -0.01087 0.00000
F1 0.00001 0.00000 0.00086
F2 0.00002 0.00000 -0.00030
F3 0.00003 0.00000 0.00086
F4 0.00003 0.00000 -0.00022
F5 0.00002 0.00000 0.00089
F6 0.00005 0.00000 -0.00020
F7 0.00003 0.00000 0.00080
F8 0.00003 0.00000 -0.00028
F9 0.00002 0.00000 0.00088
F10 0.00001 0.00000 -0.00028
F11 0.00002 0.00000 0.00088
F12 0.00002 0.00000 -0.00030
F13 0.00006 0.00000 0.00106
F14 -0.00017 0.00000 -0.00076
F15 0.00012 0.00000 0.00077
F16 0.00002 0.00000 -0.00008
F17 0.00005 0.00000 0.00078
F18 0.00002 0.00000 -0.00031
F19 0.04908 0.03267 -0.02993
F20 -0.01367 -0.01796 -0.00659
F21 -0.00125 -0.00170 0.00472
F22 0.01240 0.00288 -0.00713
F23 -0.00156 -0.00001 0.00100
F24 -0.00109 0.00005 -0.00264
F25 -0.00264 0.00000 -0.00243
F26 -0.00208 0.00000 -0.00028
F27 0.00566 -0.00005 -0.00368
F28 0.00498 0.00005 0.00332
F29 -0.00300 -0.00209 -0.00195
F30 -0.00325 0.00454 0.00518
F31 0.00002 0.00000 0.00066
F32 0.00012 0.00000 -0.00018
F33 -0.00017 0.00000 0.00134
F34 0.00006 0.00000 -0.00049
F35 -0.00115 0.00000 0.00285
F36 -0.00154 0.00000 -0.00050
Xe1 -0.00002 0.00000 -0.00063
Xe2 -0.00007 0.00000 -0.00062
Xe3 0.00020 0.00000 -0.00067
Xe4 -0.00002 0.00000 -0.00053
Xe5 -0.00003 0.00000 -0.00057
Xe6 -0.00003 0.00000 -0.00059
Xe7 -0.00013 0.00000 -0.00054
Xe8 -0.00005 0.00000 -0.00041
Xe9 -0.00007 0.00000 -0.00054
Xe10 -0.00005 0.00000 -0.00076
Xe11 -0.00013 0.00000 -0.00062
Xe12 0.00020 0.00000 -0.00047
Hg1 -0.04473 -0.00201 0.03808
Hg2 0.00286 -0.00012 0.00296
Hg3 -0.00169 0.00000 -0.00172
Hg4 -0.00180 0.00022 0.00105
Hg5 0.00022 -0.01647 0.00160
Hg6 0.00395 0.00000 -0.00336

F19 moved by 0.00000 0.00000 0.01500
F1 0.00001 0.00000 0.00282
F2 0.00002 0.00000 0.00166
F3 0.00003 0.00000 0.00282
F4 0.00003 0.00000 0.00174
F5 0.00002 0.00000 0.00285
F6 0.00005 0.00000 0.00176
F7 0.00003 0.00000 0.00276
F8 0.00003 0.00000 0.00168
F9 0.00002 0.00000 0.00284
F10 0.00001 0.00000 0.00168
F11 0.00002 0.00000 0.00284
F12 0.00002 0.00000 0.00166
F13 0.00006 0.00000 0.00296
F14 -0.00017 0.00000 0.00128
F15 0.00012 0.00000 0.00273
F16 0.00001 0.00000 0.00188
F17 0.00005 0.00000 0.00274
F18 0.00002 0.00000 0.00165
F19 0.04426 0.00000 -0.09306
F20 -0.00906 0.00000 -0.03286
F21 -0.00171 0.00000 0.00315
F22 0.01457 0.00000 0.01115
F23 -0.00174 0.00000 0.00314
F24 -0.00069 0.00000 -0.00136
F25 -0.00244 0.00000 -0.00113
F26 -0.00233 0.00000 0.00097
F27 0.00575 0.00000 -0.00242
F28 0.00522 0.00000 0.00477
F29 0.00373 0.00000 0.00047
F30 -0.00789 0.00000 0.01513
F31 0.00002 0.00000 0.00262
F32 0.00012 0.00000 0.00178
F33 -0.00017 0.00000 0.00336
F34 0.00007 0.00000 0.00142
F35 -0.00147 0.00000 0.00397
F36 -0.00138 0.00000 0.00158
Xe1 -0.00002 0.00000 -0.00455
Xe2 -0.00007 0.00000 -0.00454
Xe3 0.00016 0.00000 -0.00468
Xe4 -0.00002 0.00000 -0.00446
Xe5 -0.00003 0.00000 -0.00450
Xe6 -0.00003 0.00000 -0.00450
Xe7 -0.00012 0.00000 -0.00444
Xe8 -0.00005 0.00000 -0.00433
Xe9 -0.00007 0.00000 -0.00446
Xe10 -0.00005 0.00000 -0.00467
Xe11 -0.00013 0.00000 -0.00452
Xe12 0.00023 0.00000 -0.00444
Hg1 -0.05087 0.00000 0.06934
Hg2 0.00359 0.00000 0.00071
Hg3 -0.00196 0.00000 -0.00437
Hg4 -0.00122 0.00000 -0.00171
Hg5 0.00113 0.00000 0.03291
Hg6 0.00423 0.00000 -0.00582

F19 moved by 0.00000 0.00000 -0.01500
F1 0.00001 0.00000 -0.00168
F2 0.00002 0.00000 -0.00284
F3 0.00003 0.00000 -0.00168
F4 0.00003 0.00000 -0.00276
F5 0.00003 0.00000 -0.00165
F6 0.00005 0.00000 -0.00274
F7 0.00003 0.00000 -0.00174
F8 0.00003 0.00000 -0.00282
F9 0.00002 0.00000 -0.00166
F10 0.00001 0.00000 -0.00282
F11 0.00002 0.00000 -0.00166
F12 0.00002 0.00000 -0.00284
F13 0.00007 0.00000 -0.00142
F14 -0.00017 0.00000 -0.00335
F15 0.00012 0.00000 -0.00178
F16 0.00002 0.00000 -0.00262
F17 0.00005 0.00000 -0.00175
F18 0.00003 0.00000 -0.00285
F19 -0.03263 0.00000 0.08570
F20 0.02040 0.00000 0.04079
F21 -0.00235 0.00000 -0.00217
F22 -0.01960 0.00000 -0.00538
F23 -0.00139 0.00000 -0.00154
F24 -0.00151 0.00000 -0.00400
F25 -0.00292 0.00000 -0.00413
F26 -0.00174 0.00000 -0.00190
F27 0.00552 0.00000 -0.00542
F28 0.00470 0.00000 0.00151
F29 -0.01097 0.00000 -0.00454
F30 0.00093 0.00000 -0.01171
F31 0.00002 0.00000 -0.00188
F32 0.00012 0.00000 -0.00273
F33 -0.00017 0.00000 -0.00129
F34 0.00006 0.00000 -0.00296
F35 -0.00074 0.00000 0.00139
F36 -0.00175 0.00000 -0.00319
Xe1 -0.00002 0.00000 0.00446
Xe2 -0.00007 0.00000 0.00446
Xe3 0.00023 0.00000 0.00445
Xe4 -0.00002 0.00000 0.00454
Xe5 -0.00003 0.00000 0.00450
Xe6 -0.00003 0.00000 0.00450
Xe7 -0.00014 0.00000 0.00452
Xe8 -0.00005 0.00000 0.00467
Xe9 -0.00007 0.00000 0.00454
Xe10 -0.00005 0.00000 0.00433
Xe11 -0.00012 0.00000 0.00445
Xe12 0.00016 0.00000 0.00469
Hg1 0.04523 0.00000 -0.06508
Hg2 0.00424 0.00000 0.00529
Hg3 -0.00134 0.00000 0.00173
Hg4 -0.00288 0.00000 0.00402
Hg5 -0.00506 0.00000 -0.03578
Hg6 0.00359 0.00000 -0.00016

F20 moved by 0.01034 0.01087 0.00000
F1 0.00001 0.00000 0.00085
F2 0.00002 0.00000 -0.00031
F3 0.00003 0.00000 0.00085
F4 0.00003 0.00000 -0.00023
F5 0.00002 0.00000 0.00087
F6 0.00005 0.00000 -0.00022
F7 0.00003 0.00000 0.00079
F8 0.00003 0.00000 -0.00029
F9 0.00002 0.00000 0.00087
F10 0.00001 0.00000 -0.00029
F11 0.00002 0.00000 0.00086
F12 0.00002 0.00000 -0.00031
F13 0.00006 0.00000 0.00105
F14 -0.00017 0.00000 -0.00074
F15 0.00012 0.00000 0.00076
F16 0.00002 0.00000 -0.00009
F17 0.00005 0.00000 0.00078
F18 0.00003 0.00000 -0.00031
F19 0.02443 0.01805 -0.01335
F20 -0.03538 -0.03412 -0.02088
F21 -0.00210 -0.00362 0.00335
F22 -0.00335 0.00232 0.00287
F23 -0.00158 -0.00001 0.00112
F24 -0.00106 0.00005 -0.00254
F25 -0.00262 0.00000 -0.00245
F26 -0.00207 0.00000 -0.00031
F27 0.00581 -0.00003 -0.00369
F28 0.00494 0.00005 0.00306
F29 -0.01819 -0.00265 -0.01119
F30 -0.00388 0.00185 0.00631
F31 0.00002 0.00000 0.00064
F32 0.00012 0.00000 -0.00020
F33 -0.00017 0.00000 0.00131
F34 0.00006 0.00000 -0.00051
F35 -0.00115 0.00000 0.00284
F36 -0.00154 0.00000 -0.00052
Xe1 -0.00002 0.00000 -0.00059
Xe2 -0.00007 0.00000 -0.00058
Xe3 0.00019 0.00000 -0.00071
Xe4 -0.00002 0.00000 -0.00052
Xe5 -0.00003 0.00000 -0.00055
Xe6 -0.00003 0.00000 -0.00056
Xe7 -0.00013 0.00000 -0.00053
Xe8 -0.00005 0.00000 -0.00040
Xe9 -0.00007 0.00000 -0.00053
Xe10 -0.00005 0.00000 -0.00071
Xe11 -0.00013 0.00000 -0.00057
Xe12 0.00020 0.00000 -0.00042
Hg1 -0.00380 0.01649 0.00497
Hg2 0.00353 -0.00030 0.00288
Hg3 -0.00166 0.00000 -0.00165
Hg4 -0.00146 0.00009 0.00100
Hg5 0.03693 0.00183 0.03206
Hg6 0.00395 0.00000 -0.00331

F20 moved by -0.01034 -0.01087 0.00000
F1 0.00001 0.00000 0.00030
F2 0.00002 0.00000 -0.00086
F3 0.00003 0.00000 0.00030
F4 0.00003 0.00000 -0.00078
F5 0.00002 0.00000 0.00033
F6 0.00005 0.00000 -0.00077
F7 0.00003 0.00000 0.00023
F8 0.00003 0.00000 -0.00085
F9 0.00002 0.00000 0.00031
F10 0.00001 0.00000 -0.00084
F11 0.00002 0.00000 0.00031
F12 0.00002 0.00000 -0.00086
F13 0.00006 0.00000 0.00050
F14 -0.00017 0.00000 -0.00132
F15 0.00012 0.00000 0.00020
F16 0.00002 0.00000 -0.00065
F17 0.00005 0.00000 0.00022
F18 0.00003 0.00000 -0.00087
F19 -0.01435 -0.01794 0.00696
F20 0.04778 0.03364 0.02927
F21 -0.00204 0.00354 -0.00251
F22 -0.00207 -0.00227 0.00250
F23 -0.00154 0.00001 0.00049
F24 -0.00114 -0.00005 -0.00282
F25 -0.00273 0.00000 -0.00280
F26 -0.00200 0.00000 -0.00063
F27 0.00547 0.00003 -0.00415
F28 0.00498 -0.00005 0.00322
F29 0.01091 0.00268 0.00721
F30 -0.00326 -0.00193 -0.00230
F31 0.00002 0.00000 0.00010
F32 0.00012 0.00000 -0.00075
F33 -0.00017 0.00000 0.00076
F34 0.00006 0.00000 -0.00104
F35 -0.00106 0.00000 0.00253
F36 -0.00159 0.00000 -0.00109
Xe1 -0.00002 0.00000 0.00050
Xe2 -0.00007 0.00000 0.00051
Xe3 0.00020 0.00000 0.00045
Xe4 -0.00002 0.00000 0.00059
Xe5 -0.00003 0.00000 0.00055
Xe6 -0.00003 0.00000 0.00054
Xe7 -0.00013 0.00000 0.00059
Xe8 -0.00005 0.00000 0.00072
Xe9 -0.00007 0.00000 0.00059
Xe10 -0.00005 0.00000 0.00037
Xe11 -0.00013 0.00000 0.00050
Xe12 0.00019 0.00000 0.00067
Hg1 0.00066 -0.01637 -0.00144
Hg2 0.00431 0.00030 0.00308
Hg3 -0.00164 0.00000 -0.00099
Hg4 -0.00263 -0.00009 0.00133
Hg5 -0.04221 -0.00150 -0.03576
Hg6 0.00388 0.00000 -0.00266

F20 moved by 0.00000 0.00000 0.01500
F1 0.00001 0.00000 0.00283
F2 0.00002 0.00000 0.00167
F3 0.00003 0.00000 0.00283
F4 0.00003 0.00000 0.00175
F5 0.00002 0.00000 0.00285
F6 0.00005 0.00000 0.00176
F7 0.00003 0.00000 0.00277
F8 0.00003 0.00000 0.00169
F9 0.00002 0.00000 0.00284
F10 0.00001 0.00000 0.00169
F11 0.00002 0.00000 0.00284
F12 0.00002 0.00000 0.00167
F13 0.00006 0.00000 0.00296
F14 -0.00017 0.00000 0.00131
F15 0.00012 0.00000 0.00274
F16 0.00001 0.00000 0.00189
F17 0.00005 0.00000 0.00275
F18 0.00002 0.00000 0.00166
F19 0.02034 0.00000 -0.04000
F20 -0.02992 0.00000 -0.08128
F21 0.00225 0.00000 0.01226
F22 -0.01081 0.00000 0.00566
F23 -0.00179 0.00000 0.00334
F24 -0.00087 0.00000 -0.00162
F25 -0.00243 0.00000 -0.00113
F26 -0.00233 0.00000 0.00096
F27 0.00531 0.00000 -0.00244
F28 0.00531 0.00000 0.00464
F29 -0.01894 0.00000 0.00648
F30 -0.00354 0.00000 0.00445
F31 0.00002 0.00000 0.00263
F32 0.00012 0.00000 0.00178
F33 -0.00017 0.00000 0.00336
F34 0.00007 0.00000 0.00142
F35 -0.00147 0.00000 0.00398
F36 -0.00138 0.00000 0.00158
Xe1 -0.00002 0.00000 -0.00456
Xe2 -0.00007 0.00000 -0.00455
Xe3 0.00017 0.00000 -0.00476
Xe4 -0.00002 0.00000 -0.00447
Xe5 -0.00003 0.00000 -0.00451
Xe6 -0.00003 0.00000 -0.00452
Xe7 -0.00012 0.00000 -0.00446
Xe8 -0.00005 0.00000 -0.00435
Xe9 -0.00007 0.00000 -0.00448
Xe10 -0.00005 0.00000 -0.00468
Xe11 -0.00013 0.00000 -0.00453
Xe12 0.00023 0.00000 -0.00445
Hg1 -0.00459 0.00000 0.03606
Hg2 0.00288 0.00000 0.00037
Hg3 -0.00194 0.00000 -0.00435
Hg4 -0.00186 0.00000 -0.00131
Hg5 0.04126 0.00000 0.06276
Hg6 0.00423 0.00000 -0.00581

F20 moved by 0.00000 0.00000 -0.01500
F1 0.00001 0.00000 -0.00169
F2 0.00002 0.00000 -0.00284
F3 0.00003 0.00000 -0.00169
F4 0.00003 0.00000 -0.00277
F5 0.00003 0.00000 -0.00166
F6 0.00005 0.00000 -0.00275
F7 0.00003 0.00000 -0.00175
F8 0.00003 0.00000 -0.00283
F9 0.00002 0.00000 -0.00167
F10 0.00001 0.00000 -0.00283
F11 0.00002 0.00000 -0.00167
F12 0.00002 0.00000 -0.00284
F13 0.00007 0.00000 -0.00142
F14 -0.00017 0.00000 -0.00338
F15 0.00012 0.00000 -0.00178
F16 0.00002 0.00000 -0.00263
F17 0.00005 0.00000 -0.00176
F18 0.00003 0.00000 -0.00285
F19 -0.01035 0.00000 0.03364
F20 0.04278 0.00000 0.09021
F21 -0.00615 0.00000 -0.01079
F22 0.00534 0.00000 -0.00037
F23 -0.00134 0.00000 -0.00173
F24 -0.00133 0.00000 -0.00375
F25 -0.00293 0.00000 -0.00413
F26 -0.00174 0.00000 -0.00190
F27 0.00597 0.00000 -0.00541
F28 0.00460 0.00000 0.00164
F29 0.01210 0.00000 -0.01105
F30 -0.00359 0.00000 -0.00044
F31 0.00002 0.00000 -0.00189
F32 0.00012 0.00000 -0.00274
F33 -0.00017 0.00000 -0.00130
F34 0.00006 0.00000 -0.00297
F35 -0.00073 0.00000 0.00139
F36 -0.00175 0.00000 -0.00320
Xe1 -0.00002 0.00000 0.00447
Xe2 -0.00007 0.00000 0.00448
Xe3 0.00022 0.00000 0.00451
Xe4 -0.00002 0.00000 0.00456
Xe5 -0.00003 0.00000 0.00452
Xe6 -0.00003 0.00000 0.00451
Xe7 -0.00014 0.00000 0.00453
Xe8 -0.00005 0.00000 0.00468
Xe9 -0.00007 0.00000 0.00455
Xe10 -0.00005 0.00000 0.00435
Xe11 -0.00012 0.00000 0.00446
Xe12 0.00016 0.00000 0.00470
Hg1 0.00145 0.00000 -0.03290
Hg2 0.00491 0.00000 0.00562
Hg3 -0.00136 0.00000 0.00171
Hg4 -0.00222 0.00000 0.00361
Hg5 -0.04752 0.00000 -0.06662
Hg6 0.00359 0.00000 -0.00016

F21 moved by 0.01034 0.01087 0.00000
F1 0.00001 0.00000 0.00088
F2 0.00002 0.00000 -0.00028
F3 0.00003 0.00000 0.00088
F4 0.00003 0.00000 -0.00020
F5 0.00002 0.00000 0.00091
F6 0.00005 0.00000 -0.00019
F7 0.00003 0.00000 0.00081
F8 0.00003 0.00000 -0.00027
F9 0.00002 0.00000 0.00089
F10 0.00001 0.00000 -0.00027
F11 0.00002 0.00000 0.00089
F12 0.00002 0.00000 -0.00028
F13 0.00006 0.00001 0.00095
F14 -0.00014 -0.00009 -0.00017
F15 0.00012 0.00000 0.00079
F16 0.00002 0.00000 -0.00012
F17 0.00005 0.00000 0.00080
F18 0.00002 0.00000 -0.00029
F19 0.00419 0.00165 -0.00296
F20 0.00564 -0.00354 0.00686
F21 -0.06297 -0.03237 -0.04097
F22 0.01646 0.01668 -0.00866
F23 -0.00354 0.00114 0.00573
F24 -0.00967 -0.00344 -0.01943
F25 -0.00264 0.00000 -0.00242
F26 -0.00208 0.00000 -0.00027
F27 0.00560 0.00000 -0.00372
F28 0.00500 0.00000 0.00335
F29 -0.00362 0.00004 -0.00178
F30 -0.00359 -0.00004 0.00222
F31 0.00002 0.00000 0.00068
F32 0.00012 0.00000 -0.00017
F33 -0.00017 0.00000 0.00135
F34 0.00006 0.00000 -0.00047
F35 -0.00115 0.00000 0.00286
F36 -0.00154 0.00000 -0.00048
Xe1 -0.00002 0.00000 -0.00066
Xe2 -0.00007 0.00000 -0.00065
Xe3 0.00018 0.00021 -0.00221
Xe4 -0.00002 0.00000 -0.00056
Xe5 -0.00003 0.00000 -0.00061
Xe6 -0.00003 0.00000 -0.00062
Xe7 -0.00012 0.00000 -0.00047
Xe8 -0.00005 0.00000 -0.00045
Xe9 -0.00007 0.00000 -0.00057
Xe10 -0.00005 0.00000 -0.00079
Xe11 -0.00013 0.00000 -0.00065
Xe12 0.00020 0.00000 -0.00050
Hg1 -0.00435 0.01376 0.00346
Hg2 0.06000 0.00617 0.06351
Hg3 -0.00169 0.00000 -0.00173
Hg4 -0.00200 0.00000 0.00075
Hg5 -0.00228 -0.00019 -0.00134
Hg6 0.00396 0.00000 -0.00338

F21 moved by -0.01034 -0.01087 0.00000
F1 0.00001 0.00000 0.00026
F2 0.00002 0.00000 -0.00090
F3 0.00003 0.00000 0.00027
F4 0.00003 0.00000 -0.00081
F5 0.00002 0.00000 0.00029
F6 0.00005 0.00000 -0.00080
F7 0.00003 0.00000 0.00020
F8 0.00003 0.00000 -0.00088
F9 0.00002 0.00000 0.00028
F10 0.00001 0.00000 -0.00088
F11 0.00002 0.00000 0.00028
F12 0.00002 0.00000 -0.00089
F13 0.00007 -0.00001 0.00059
F14 -0.00019 0.00009 -0.00191
F15 0.00012 0.00000 0.00015
F16 0.00002 0.00000 -0.00063
F17 0.00005 0.00000 0.00019
F18 0.00003 0.00000 -0.00091
F19 0.00578 -0.00169 -0.00341
F20 0.00570 0.00363 0.00107
F21 0.05713 0.03282 0.04050
F22 -0.02193 -0.01670 0.01398
F23 0.00042 -0.00110 -0.00415
F24 0.00748 0.00330 0.01418
F25 -0.00271 0.00000 -0.00283
F26 -0.00200 0.00000 -0.00066
F27 0.00568 0.00000 -0.00412
F28 0.00492 0.00000 0.00294
F29 -0.00353 -0.00004 -0.00227
F30 -0.00355 0.00004 0.00182
F31 0.00002 0.00000 0.00007
F32 0.00012 0.00000 -0.00078
F33 -0.00017 0.00000 0.00072
F34 0.00006 0.00000 -0.00107
F35 -0.00105 0.00000 0.00251
F36 -0.00159 0.00000 -0.00113
Xe1 -0.00002 0.00000 0.00057
Xe2 -0.00007 0.00000 0.00058
Xe3 0.00021 -0.00021 0.00201
Xe4 -0.00002 0.00000 0.00066
Xe5 -0.00003 0.00000 0.00062
Xe6 -0.00003 0.00000 0.00061
Xe7 -0.00013 0.00000 0.00055
Xe8 -0.00005 0.00000 0.00080
Xe9 -0.00007 0.00000 0.00065
Xe10 -0.00005 0.00000 0.00044
Xe11 -0.00013 0.00000 0.00057
Xe12 0.00019 0.00000 0.00074
Hg1 0.00091 -0.01381 -0.00156
Hg2 -0.05029 -0.00651 -0.05558
Hg3 -0.00161 0.00000 -0.00091
Hg4 -0.00208 0.00000 0.00158
Hg5 -0.00181 0.00020 -0.00099
Hg6 0.00387 0.00000 -0.00261

F21 moved by 0.00000 0.00000 0.01500
F1 0.00001 0.00000 0.00272
F2 0.00002 0.00000 0.00156
F3 0.00003 0.00000 0.00272
F4 0.00003 0.00000 0.00165
F5 0.00002 0.00000 0.00275
F6 0.00005 0.00000 0.00166
F7 0.00003 0.00000 0.00266
F8 0.00003 0.00000 0.00158
F9 0.00002 0.00000 0.00274
F10 0.00001 0.00000 0.00158
F11 0.00002 0.00000 0.00274
F12 0.00002 0.00000 0.00157
F13 0.00006 0.00000 0.00287
F14 -0.00017 0.00000 0.00095
F15 0.00012 0.00000 0.00263
F16 0.00001 0.00000 0.00178
F17 0.00005 0.00000 0.00265
F18 0.00002 0.00000 0.00156
F19 -0.00115 0.00000 -0.00049
F20 0.00980 0.00000 0.01518
F21 -0.06265 0.00000 -0.09650
F22 0.01096 0.00000 -0.03162
F23 -0.00310 0.00000 0.00621
F24 -0.00359 0.00000 -0.01113
F25 -0.00244 0.00000 -0.00120
F26 -0.00232 0.00000 0.00089
F27 0.00540 0.00000 -0.00249
F28 0.00523 0.00000 0.00457
F29 -0.00374 0.00000 -0.00059
F30 -0.00378 0.00000 0.00359
F31 0.00002 0.00000 0.00252
F32 0.00012 0.00000 0.00168
F33 -0.00017 0.00000 0.00325
F34 0.00007 0.00000 0.00132
F35 -0.00145 0.00000 0.00392
F36 -0.00139 0.00000 0.00147
Xe1 -0.00002 0.00000 -0.00435
Xe2 -0.00007 0.00000 -0.00434
Xe3 0.00017 0.00000 -0.00519
Xe4 -0.00002 0.00000 -0.00426
Xe5 -0.00003 0.00000 -0.00430
Xe6 -0.00003 0.00000 -0.00431
Xe7 -0.00012 0.00000 -0.00426
Xe8 -0.00005 0.00000 -0.00414
Xe9 -0.00007 0.00000 -0.00427
Xe10 -0.00005 0.00000 -0.00447
Xe11 -0.00013 0.00000 -0.00432
Xe12 0.00022 0.00000 -0.00423
Hg1 -0.00550 0.00000 0.03155
Hg2 0.06168 0.00000 0.09755
Hg3 -0.00194 0.00000 -0.00419
Hg4 -0.00175 0.00000 -0.00174
Hg5 -0.00277 0.00000 -0.00401
Hg6 0.00422 0.00000 -0.00568

F21 moved by 0.00000 0.00000 -0.01500
F1 0.00001 0.00000 -0.00159
F2 0.00002 0.00000 -0.00274
F3 0.00003 0.00000 -0.00159
F4 0.00003 0.00000 -0.00266
F5 0.00003 0.00000 -0.00156
F6 0.00005 0.00000 -0.00265
F7 0.00003 0.00000 -0.00165
F8 0.00003 0.00000 -0.00273
F9 0.00002 0.00000 -0.00157
F10 0.00001 0.00000 -0.00273
F11 0.00002 0.00000 -0.00157
F12 0.00002 0.00000 -0.00274
F13 0.00007 0.00000 -0.00133
F14 -0.00017 0.00000 -0.00303
F15 0.00012 0.00000 -0.00169
F16 0.00002 0.00000 -0.00253
F17 0.00005 0.00000 -0.00166
F18 0.00003 0.00000 -0.00275
F19 0.01118 0.00000 -0.00581
F20 0.00130 0.00000 -0.00787
F21 0.05547 0.00000 0.09613
F22 -0.01646 0.00000 0.03713
F23 -0.00003 0.00000 -0.00459
F24 0.00158 0.00000 0.00590
F25 -0.00292 0.00000 -0.00406
F26 -0.00175 0.00000 -0.00183
F27 0.00588 0.00000 -0.00535
F28 0.00469 0.00000 0.00170
F29 -0.00340 0.00000 -0.00346
F30 -0.00337 0.00000 0.00045
F31 0.00002 0.00000 -0.00179
F32 0.00012 0.00000 -0.00264
F33 -0.00017 0.00000 -0.00119
F34 0.00006 0.00000 -0.00287
F35 -0.00075 0.00000 0.00144
F36 -0.00174 0.00000 -0.00309
Xe1 -0.00002 0.00000 0.00427
Xe2 -0.00007 0.00000 0.00428
Xe3 0.00021 0.00000 0.00498
Xe4 -0.00002 0.00000 0.00436
Xe5 -0.00003 0.00000 0.00432
Xe6 -0.00003 0.00000 0.00431
Xe7 -0.00014 0.00000 0.00434
Xe8 -0.00005 0.00000 0.00449
Xe9 -0.00007 0.00000 0.00436
Xe10 -0.00005 0.00000 0.00415
Xe11 -0.00012 0.00000 0.00426
Xe12 0.00017 0.00000 0.00449
Hg1 0.00207 0.00000 -0.02951
Hg2 -0.05061 0.00000 -0.08952
Hg3 -0.00137 0.00000 0.00156
Hg4 -0.00233 0.00000 0.00408
Hg5 -0.00130 0.00000 0.00167
Hg6 0.00361 0.00000 -0.00028

F22 moved by 0.01034 0.01087 0.00000
F1 0.00001 0.00000 0.00030
F2 0.00002 0.00000 -0.00085
F3 0.00003 0.00000 0.00031
F4 0.00003 0.00000 -0.00077
F5 0.00002 0.00000 0.00033
F6 0.00005 0.00000 -0.00076
F7 0.00003 0.00000 0.00024
F8 0.00003 0.00000 -0.00084
F9 0.00002 0.00000 0.00032
F10 0.00001 0.00000 -0.00084
F11 0.00002 0.00000 0.00032
F12 0.00002 0.00000 -0.00085
F13 0.00007 0.00000 0.00054
F14 -0.00021 0.00003 -0.00147
F15 0.00012 0.00000 0.00020
F16 0.00002 0.00000 -0.00063
F17 0.00005 0.00000 0.00023
F18 0.00003 0.00000 -0.00087
F19 -0.01013 -0.00288 0.00866
F20 0.00499 0.00233 -0.00166
F21 0.01706 0.01660 0.00991
F22 -0.05093 -0.03195 0.02998
F23 -0.00086 -0.00024 -0.00149
F24 -0.00138 0.00312 -0.00322
F25 -0.00271 0.00000 -0.00280
F26 -0.00200 0.00000 -0.00063
F27 0.00569 0.00000 -0.00409
F28 0.00493 0.00000 0.00298
F29 -0.00325 -0.00004 -0.00224
F30 -0.00362 0.00006 0.00214
F31 0.00002 0.00000 0.00011
F32 0.00012 0.00000 -0.00074
F33 -0.00017 0.00000 0.00077
F34 0.00006 0.00000 -0.00103
F35 -0.00106 0.00000 0.00253
F36 -0.00158 0.00000 -0.00108
Xe1 -0.00002 0.00000 0.00049
Xe2 -0.00007 0.00000 0.00049
Xe3 0.00036 -0.00009 0.00059
Xe4 -0.00002 0.00000 0.00058
Xe5 -0.00003 0.00000 0.00054
Xe6 -0.00003 0.00000 0.00053
Xe7 -0.00013 0.00000 0.00055
Xe8 -0.00005 0.00000 0.00071
Xe9 -0.00007 0.00000 0.00057
Xe10 -0.00005 0.00000 0.00036
Xe11 -0.00013 0.00000 0.00048
Xe12 0.00019 0.00000 0.00065
Hg1 0.04509 0.00151 -0.03735
Hg2 0.00037 0.01145 0.00086
Hg3 -0.00162 0.00000 -0.00098
Hg4 -0.00205 0.00000 0.00148
Hg5 -0.00122 0.00009 -0.00088
Hg6 0.00388 0.00000 -0.00266

F22 moved by -0.01034 -0.01087 0.00000
F1 0.00001 0.00000 0.00084
F2 0.00002 0.00000 -0.00032
F3 0.00003 0.00000 0.00084
F4 0.00003 0.00000 -0.00024
F5 0.00002 0.00000 0.00086
F6 0.00005 0.00000 -0.00023
F7 0.00003 0.00000 0.00078
F8 0.00003 0.00000 -0.00030
F9 0.00002 0.00000 0.00086
F10 0.00001 0.00000 -0.00030
F11 0.00002 0.00000 0.00085
F12 0.00002 0.00000 -0.00032
F13 0.00006 0.00000 0.00101
F14 -0.00013 -0.00003 -0.00059
F15 0.00012 0.00000 0.00075
F16 0.00002 0.00000 -0.00011
F17 0.00005 0.00000 0.00077
F18 0.00002 0.00000 -0.00032
F19 0.02018 0.00284 -0.01487
F20 0.00627 -0.00226 0.00947
F21 -0.02132 -0.01679 -0.00898
F22 0.04428 0.03251 -0.02400
F23 -0.00224 0.00028 0.00310
F24 -0.00082 -0.00319 -0.00206
F25 -0.00265 0.00000 -0.00245
F26 -0.00207 0.00000 -0.00030
F27 0.00559 0.00000 -0.00375
F28 0.00499 0.00000 0.00331
F29 -0.00389 0.00004 -0.00180
F30 -0.00353 -0.00006 0.00190
F31 0.00002 0.00000 0.00063
F32 0.00012 0.00000 -0.00021
F33 -0.00017 0.00000 0.00130
F34 0.00006 0.00000 -0.00052
F35 -0.00114 0.00000 0.00283
F36 -0.00154 0.00000 -0.00053
Xe1 -0.00002 0.00000 -0.00058
Xe2 -0.00007 0.00000 -0.00057
Xe3 0.00003 0.00009 -0.00083
Xe4 -0.00002 0.00000 -0.00050
Xe5 -0.00003 0.00000 -0.00053
Xe6 -0.00003 0.00000 -0.00054
Xe7 -0.00013 0.00000 -0.00049
Xe8 -0.00005 0.00000 -0.00038
Xe9 -0.00007 0.00000 -0.00051
Xe10 -0.00005 0.00000 -0.00069
Xe11 -0.00013 0.00000 -0.00056
Xe12 0.00020 0.00000 -0.00040
Hg1 -0.04698 -0.00189 0.03838
Hg2 0.00736 -0.01146 0.00589
Hg3 -0.00169 0.00000 -0.00166
Hg4 -0.00203 0.00000 0.00085
Hg5 -0.00286 -0.00009 -0.00146
Hg6 0.00395 0.00000 -0.00331

F22 moved by 0.00000 0.00000 0.01500
F1 0.00001 0.00000 0.00283
F2 0.00002 0.00000 0.00168
F3 0.00003 0.00000 0.00284
F4 0.00003 0.00000 0.00176
F5 0.00002 0.00000 0.00286
F6 0.00005 0.00000 0.00177
F7 0.00003 0.00000 0.00277
F8 0.00003 0.00000 0.00169
F9 0.00002 0.00000 0.00285
F10 0.00001 0.00000 0.00169
F11 0.00002 0.00000 0.00285
F12 0.00002 0.00000 0.00168
F13 0.00005 0.00000 0.00297
F14 -0.00006 0.00000 0.00127
F15 0.00012 0.00000 0.00274
F16 0.00001 0.00000 0.00190
F17 0.00005 0.00000 0.00276
F18 0.00002 0.00000 0.00167
F19 0.01898 0.00000 0.00485
F20 0.00589 0.00000 0.00693
F21 -0.01851 0.00000 -0.03400
F22 0.03565 0.00000 -0.08259
F23 -0.00390 0.00000 0.00706
F24 0.00340 0.00000 0.00488
F25 -0.00242 0.00000 -0.00112
F26 -0.00233 0.00000 0.00096
F27 0.00538 0.00000 -0.00242
F28 0.00524 0.00000 0.00464
F29 -0.00331 0.00000 -0.00054
F30 -0.00387 0.00000 0.00354
F31 0.00002 0.00000 0.00264
F32 0.00012 0.00000 0.00179
F33 -0.00017 0.00000 0.00337
F34 0.00007 0.00000 0.00143
F35 -0.00147 0.00000 0.00398
F36 -0.00138 0.00000 0.00159
Xe1 -0.00002 0.00000 -0.00457
Xe2 -0.00007 0.00000 -0.00457
Xe3 -0.00034 0.00000 -0.00452
Xe4 -0.00002 0.00000 -0.00448
Xe5 -0.00003 0.00000 -0.00452
Xe6 -0.00003 0.00000 -0.00453
Xe7 -0.00012 0.00000 -0.00448
Xe8 -0.00005 0.00000 -0.00436
Xe9 -0.00007 0.00000 -0.00449
Xe10 -0.00005 0.00000 -0.00470
Xe11 -0.00013 0.00000 -0.00455
Xe12 0.00023 0.00000 -0.00446
Hg1 -0.04749 0.00000 0.06947
Hg2 0.01203 0.00000 0.03291
Hg3 -0.00195 0.00000 -0.00433
Hg4 -0.00175 0.00000 -0.00187
Hg5 -0.00227 0.00000 -0.00370
Hg6 0.00423 0.00000 -0.00582

F22 moved by 0.00000 0.00000 -0.01500
F1 0.00001 0.00000 -0.00170
F2 0.00002 0.00000 -0.00285
F3 0.00003 0.00000 -0.00169
F4 0.00003 0.00000 -0.00277
F5 0.00003 0.00000 -0.00167
F6 0.00005 0.00000 -0.00276
F7 0.00003 0.00000 -0.00176
F8 0.00003 0.00000 -0.00284
F9 0.00002 0.00000 -0.00168
F10 0.00001 0.00000 -0.00284
F11 0.00002 0.00000 -0.00168
F12 0.00002 0.00000 -0.00285
F13 0.00008 0.00000 -0.00143
F14 -0.00028 0.00000 -0.00334
F15 0.00012 0.00000 -0.00179
F16 0.00002 0.00000 -0.00264
F17 0.00005 0.00000 -0.00177
F18 0.00003 0.00000 -0.00286
F19 -0.00928 0.00000 -0.01168
F20 0.00537 0.00000 0.00089
F21 0.01433 0.00000 0.03476
F22 -0.04276 0.00000 0.08914
F23 0.00067 0.00000 -0.00524
F24 -0.00547 0.00000 -0.01009
F25 -0.00293 0.00000 -0.00413
F26 -0.00174 0.00000 -0.00190
F27 0.00590 0.00000 -0.00542
F28 0.00468 0.00000 0.00164
F29 -0.00384 0.00000 -0.00350
F30 -0.00327 0.00000 0.00050
F31 0.00002 0.00000 -0.00189
F32 0.00012 0.00000 -0.00275
F33 -0.00017 0.00000 -0.00130
F34 0.00006 0.00000 -0.00297
F35 -0.00073 0.00000 0.00138
F36 -0.00175 0.00000 -0.00320
Xe1 -0.00002 0.00000 0.00449
Xe2 -0.00007 0.00000 0.00449
Xe3 0.00072 0.00000 0.00429
Xe4 -0.00002 0.00000 0.00458
Xe5 -0.00003 0.00000 0.00454
Xe6 -0.00003 0.00000 0.00453
Xe7 -0.00014 0.00000 0.00456
Xe8 -0.00005 0.00000 0.00470
Xe9 -0.00007 0.00000 0.00457
Xe10 -0.00005 0.00000 0.00436
Xe11 -0.00012 0.00000 0.00447
Xe12 0.00016 0.00000 0.00471
Hg1 0.04644 0.00000 -0.06823
Hg2 -0.00436 0.00000 -0.02645
Hg3 -0.00135 0.00000 0.00169
Hg4 -0.00233 0.00000 0.00421
Hg5 -0.00182 0.00000 0.00134
Hg6 0.00359 0.00000 -0.00015

F23 moved by 0.01034 0.01087 0.00000
F1 0.00001 0.00000 0.00037
F2 0.00002 0.00000 -0.00079
F3 0.00003 0.00000 0.00037
F4 0.00003 0.00000 -0.00071
F5 0.00002 0.00000 0.00039
F6 0.00005 0.00000 -0.00070
F7 0.00003 0.00000 0.00030
F8 0.00003 0.00000 -0.00078
F9 0.00002 0.00000 0.00038
F10 0.00001 0.00000 -0.00077
F11 0.00002 0.00000 0.00038
F12 0.00002 0.00000 -0.00079
F13 0.00093 0.00107 0.00083
F14 -0.01004 -0.01062 -0.00183
F15 0.00012 0.00000 0.00024
F16 0.00000 -0.00002 -0.00046
F17 0.00005 0.00000 0.00029
F18 0.00003 0.00000 -0.00081
F19 0.00496 0.00001 -0.00327
F20 0.00562 -0.00001 0.00376
F21 -0.00406 0.00113 -0.00065
F22 -0.00199 -0.00028 0.00105
F23 -0.02372 -0.04110 0.00857
F24 0.01057 0.01210 0.00058
F25 -0.00270 0.00000 -0.00276
F26 -0.00201 0.00000 -0.00060
F27 0.00566 0.00000 -0.00405
F28 0.00493 0.00000 0.00301
F29 -0.00359 0.00000 -0.00216
F30 -0.00355 0.00000 0.00189
F31 0.00002 0.00000 0.00017
F32 0.00012 0.00000 -0.00068
F33 -0.00017 0.00000 0.00083
F34 0.00006 0.00000 -0.00097
F35 -0.00107 0.00000 0.00257
F36 -0.00158 0.00000 -0.00102
Xe1 -0.00002 0.00000 0.00036
Xe2 -0.00007 0.00000 0.00037
Xe3 0.01940 0.02145 0.00175
Xe4 -0.00002 0.00000 0.00045
Xe5 -0.00003 0.00000 0.00041
Xe6 -0.00003 0.00000 0.00041
Xe7 -0.00019 -0.00010 0.00021
Xe8 -0.00005 -0.00001 0.00060
Xe9 -0.00007 0.00000 0.00045
Xe10 -0.00005 0.00000 0.00024
Xe11 -0.00013 0.00000 0.00037
Xe12 0.00019 0.00000 0.00053
Hg1 -0.00177 -0.00011 0.00130
Hg2 0.00574 0.01648 -0.00638
Hg3 -0.00162 0.00000 -0.00105
Hg4 -0.00207 0.00000 0.00144
Hg5 -0.00201 0.00000 -0.00089
Hg6 0.00388 0.00000 -0.00274

F23 moved by -0.01034 -0.01087 0.00000
F1 0.00001 0.00000 0.00076
F2 0.00002 0.00000 -0.00040
F3 0.00003 0.00000 0.00076
F4 0.00003 0.00000 -0.00032
F5 0.00002 0.00000 0.00079
F6 0.00005 0.00000 -0.00031
F7 0.00003 0.00000 0.00069
F8 0.00003 0.00000 -0.00039
F9 0.00002 0.00000 0.00077
F10 0.00001 0.00000 -0.00039
F11 0.00002 0.00000 0.00077
F12 0.00002 0.00000 -0.00040
F13 -0.00081 -0.00107 0.00073
F14 0.00972 0.01063 -0.00008
F15 0.00012 0.00000 0.00068
F16 0.00004 0.00002 -0.00029
F17 0.00005 0.00000 0.00068
F18 0.00002 0.00000 -0.00041
F19 0.00497 -0.00001 -0.00303
F20 0.00566 0.00001 0.00407
F21 -0.00011 -0.00111 0.00147
F22 -0.00337 0.00024 0.00420
F23 0.02045 0.04064 -0.00548
F24 -0.01288 -0.01240 -0.00565
F25 -0.00266 0.00000 -0.00250
F26 -0.00206 0.00000 -0.00035
F27 0.00562 0.00000 -0.00380
F28 0.00498 0.00000 0.00326
F29 -0.00355 0.00000 -0.00190
F30 -0.00359 0.00000 0.00214
F31 0.00002 0.00000 0.00056
F32 0.00012 0.00000 -0.00029
F33 -0.00017 0.00000 0.00123
F34 0.00006 0.00000 -0.00059
F35 -0.00113 0.00000 0.00279
F36 -0.00155 0.00000 -0.00061
Xe1 -0.00002 0.00000 -0.00042
Xe2 -0.00007 0.00000 -0.00041
Xe3 -0.01904 -0.02148 -0.00323
Xe4 -0.00002 0.00000 -0.00032
Xe5 -0.00003 0.00000 -0.00036
Xe6 -0.00003 0.00000 -0.00037
Xe7 -0.00006 0.00010 -0.00012
Xe8 -0.00004 0.00001 -0.00021
Xe9 -0.00007 0.00000 -0.00033
Xe10 -0.00005 0.00000 -0.00054
Xe11 -0.00013 0.00000 -0.00041
Xe12 0.00020 0.00000 -0.00026
Hg1 -0.00153 0.00011 0.00136
Hg2 0.00243 -0.01567 0.01175
Hg3 -0.00168 0.00000 -0.00157
Hg4 -0.00202 0.00000 0.00092
Hg5 -0.00207 0.00000 -0.00142
Hg6 0.00394 0.00000 -0.00322

F23 moved by 0.00000 0.00000 0.01500
F1 0.00001 0.00000 0.00421
F2 0.00002 0.00000 0.00306
F3 0.00003 0.00000 0.00422
F4 0.00003 0.00000 0.00314
F5 0.00002 0.00000 0.00424
F6 0.00005 0.00000 0.00315
F7 0.00003 0.00000 0.00416
F8 0.00003 0.00000 0.00306
F9 0.00002 0.00000 0.00423
F10 0.00001 0.00000 0.00308
F11 0.00002 0.00000 0.00423
F12 0.00002 0.00000 0.00306
F13 0.00017 0.00000 -0.00100
F14 -0.00207 0.00000 0.00595
F15 0.00012 0.00000 0.00462
F16 0.00001 0.00000 0.00125
F17 0.00005 0.00000 0.00410
F18 0.00002 0.00000 0.00320
F19 0.00466 0.00000 -0.00077
F20 0.00609 0.00000 0.00648
F21 0.00510 0.00000 0.00583
F22 -0.00593 0.00000 0.00867
F23 0.00882 0.00000 -0.23507
F24 -0.01227 0.00000 -0.03187
F25 -0.00226 0.00000 -0.00020
F26 -0.00251 0.00000 0.00184
F27 0.00521 0.00000 -0.00151
F28 0.00541 0.00000 0.00555
F29 -0.00322 0.00000 0.00039
F30 -0.00394 0.00000 0.00444
F31 0.00002 0.00000 0.00402
F32 0.00012 0.00000 0.00318
F33 -0.00017 0.00000 0.00479
F34 0.00007 0.00000 0.00277
F35 -0.00169 0.00000 0.00478
F36 -0.00126 0.00000 0.00305
Xe1 -0.00001 0.00000 -0.00734
Xe2 -0.00007 0.00000 -0.00733
Xe3 -0.00109 0.00000 0.23038
Xe4 -0.00001 0.00000 -0.00725
Xe5 -0.00002 0.00000 -0.00729
Xe6 -0.00002 0.00000 -0.00730
Xe7 -0.00012 0.00000 -0.00239
Xe8 -0.00005 0.00000 -0.00746
Xe9 -0.00007 0.00000 -0.00723
Xe10 -0.00005 0.00000 -0.00746
Xe11 -0.00014 0.00000 -0.00730
Xe12 0.00024 0.00000 -0.00726
Hg1 -0.00104 0.00000 -0.00427
Hg2 0.00342 0.00000 0.02459
Hg3 -0.00213 0.00000 -0.00616
Hg4 -0.00157 0.00000 -0.00367
Hg5 -0.00252 0.00000 -0.00604
Hg6 0.00443 0.00000 -0.00755

F23 moved by 0.00000 0.00000 -0.01500
F1 0.00001 0.00000 -0.00300
F2 0.00002 0.00000 -0.00415
F3 0.00003 0.00000 -0.00299
F4 0.00003 0.00000 -0.00407
F5 0.00003 0.00000 -0.00297
F6 0.00005 0.00000 -0.00406
F7 0.00003 0.00000 -0.00306
F8 0.00003 0.00000 -0.00412
F9 0.00002 0.00000 -0.00298
F10 0.00001 0.00000 -0.00414
F11 0.00002 0.00000 -0.00298
F12 0.00002 0.00000 -0.00415
F13 -0.00004 0.00000 0.00248
F14 0.00174 0.00000 -0.00728
F15 0.00012 0.00000 -0.00358
F16 0.00003 0.00000 -0.00195
F17 0.00005 0.00000 -0.00304
F18 0.00003 0.00000 -0.00431
F19 0.00525 0.00000 -0.00546
F20 0.00519 0.00000 0.00142
F21 -0.00924 0.00000 -0.00496
F22 0.00072 0.00000 -0.00362
F23 -0.01170 0.00000 0.22082
F24 0.01018 0.00000 0.02632
F25 -0.00308 0.00000 -0.00500
F26 -0.00157 0.00000 -0.00272
F27 0.00606 0.00000 -0.00628
F28 0.00452 0.00000 0.00079
F29 -0.00391 0.00000 -0.00438
F30 -0.00322 0.00000 -0.00034
F31 0.00001 0.00000 -0.00319
F32 0.00012 0.00000 -0.00405
F33 -0.00016 0.00000 -0.00264
F34 0.00006 0.00000 -0.00424
F35 -0.00052 0.00000 0.00064
F36 -0.00186 0.00000 -0.00457
Xe1 -0.00002 0.00000 0.00709
Xe2 -0.00007 0.00000 0.00709
Xe3 0.00090 0.00000 -0.21478
Xe4 -0.00002 0.00000 0.00718
Xe5 -0.00003 0.00000 0.00714
Xe6 -0.00003 0.00000 0.00713
Xe7 -0.00013 0.00000 0.00242
Xe8 -0.00005 0.00000 0.00763
Xe9 -0.00007 0.00000 0.00714
Xe10 -0.00005 0.00000 0.00696
Xe11 -0.00012 0.00000 0.00706
Xe12 0.00015 0.00000 0.00734
Hg1 -0.00227 0.00000 0.00684
Hg2 0.00456 0.00000 -0.01879
Hg3 -0.00118 0.00000 0.00341
Hg4 -0.00250 0.00000 0.00590
Hg5 -0.00157 0.00000 0.00361
Hg6 0.00341 0.00000 0.00147

F24 moved by 0.01034 0.01087 0.00000
F1 0.00001 0.00000 0.00096
F2 0.00002 0.00000 -0.00020
F3 0.00003 0.00000 0.00096
F4 0.00003 0.00000 -0.00012
F5 0.00002 0.00000 0.00098
F6 0.00005 0.00000 -0.00011
F7 0.00003 0.00000 0.00089
F8 0.00003 0.00000 -0.00019
F9 0.00002 0.00000 0.00097
F10 0.00001 0.00000 -0.00019
F11 0.00002 0.00000 0.00097
F12 0.00002 0.00000 -0.00020
F13 0.00017 0.00010 0.00134
F14 0.00096 0.00128 -0.00164
F15 0.00012 0.00000 0.00084
F16 0.00001 -0.00001 0.00008
F17 0.00005 0.00000 0.00088
F18 0.00002 0.00000 -0.00022
F19 0.00495 -0.00005 -0.00285
F20 0.00567 0.00005 0.00408
F21 -0.01076 -0.00333 -0.00145
F22 -0.00297 0.00311 0.00572
F23 0.01030 0.01244 -0.00703
F24 -0.06091 -0.01660 -0.06948
F25 -0.00263 0.00000 -0.00237
F26 -0.00209 0.00000 -0.00022
F27 0.00559 0.00000 -0.00366
F28 0.00501 0.00000 0.00340
F29 -0.00352 0.00000 -0.00177
F30 -0.00361 0.00000 0.00227
F31 0.00002 0.00000 0.00076
F32 0.00012 0.00000 -0.00009
F33 -0.00017 0.00000 0.00144
F34 0.00006 0.00000 -0.00039
F35 -0.00116 0.00000 0.00291
F36 -0.00153 0.00000 -0.00039
Xe1 -0.00002 0.00000 -0.00082
Xe2 -0.00007 0.00000 -0.00081
Xe3 0.00004 0.00038 0.00373
Xe4 -0.00002 0.00000 -0.00072
Xe5 -0.00003 0.00000 -0.00076
Xe6 -0.00003 0.00000 -0.00077
Xe7 -0.00010 0.00003 -0.00091
Xe8 -0.00005 0.00000 -0.00058
Xe9 -0.00007 0.00000 -0.00073
Xe10 -0.00005 0.00000 -0.00094
Xe11 -0.00013 0.00000 -0.00081
Xe12 0.00020 0.00000 -0.00067
Hg1 -0.00135 0.00015 0.00138
Hg2 0.05945 0.00243 0.07281
Hg3 -0.00170 0.00000 -0.00184
Hg4 -0.00199 0.00000 0.00066
Hg5 -0.00208 0.00000 -0.00162
Hg6 0.00397 0.00000 -0.00348

F24 moved by -0.01034 -0.01087 0.00000
F1 0.00001 0.00000 0.00019
F2 0.00002 0.00000 -0.00097
F3 0.00003 0.00000 0.00019
F4 0.00003 0.00000 -0.00089
F5 0.00002 0.00000 0.00022
F6 0.00005 0.00000 -0.00087
F7 0.00003 0.00000 0.00013
F8 0.00003 0.00000 -0.00095
F9 0.00002 0.00000 0.00021
F10 0.00001 0.00000 -0.00095
F11 0.00002 0.00000 0.00021
F12 0.00002 0.00000 -0.00096
F13 -0.00005 -0.00010 0.00020
F14 -0.00128 -0.00125 -0.00041
F15 0.00012 0.00000 0.00011
F16 0.00002 0.00001 -0.00083
F17 0.00005 0.00000 0.00012
F18 0.00003 0.00000 -0.00097
F19 0.00498 0.00005 -0.00342
F20 0.00560 -0.00005 0.00376
F21 0.00640 0.00341 0.00212
F22 -0.00241 -0.00320 -0.00039
F23 -0.01316 -0.01206 0.00846
F24 0.05921 0.01535 0.06593
F25 -0.00272 0.00000 -0.00288
F26 -0.00199 0.00000 -0.00071
F27 0.00569 0.00000 -0.00417
F28 0.00491 0.00000 0.00289
F29 -0.00362 0.00000 -0.00227
F30 -0.00353 0.00000 0.00178
F31 0.00002 0.00000 -0.00001
F32 0.00012 0.00000 -0.00086
F33 -0.00017 0.00000 0.00064
F34 0.00006 0.00000 -0.00114
F35 -0.00104 0.00000 0.00247
F36 -0.00159 0.00000 -0.00121
Xe1 -0.00002 0.00000 0.00071
Xe2 -0.00007 0.00000 0.00072
Xe3 0.00039 -0.00032 -0.00383
Xe4 -0.00002 0.00000 0.00080
Xe5 -0.00003 0.00000 0.00076
Xe6 -0.00003 0.00000 0.00075
Xe7 -0.00015 -0.00003 0.00098
Xe8 -0.00005 0.00000 0.00092
Xe9 -0.00007 0.00000 0.00080
Xe10 -0.00005 0.00000 0.00059
Xe11 -0.00013 0.00000 0.00071
Xe12 0.00019 0.00000 0.00089
Hg1 -0.00194 -0.00016 0.00126
Hg2 -0.05216 -0.00163 -0.06844
Hg3 -0.00160 0.00000 -0.00082
Hg4 -0.00209 0.00000 0.00166
Hg5 -0.00200 0.00000 -0.00072
Hg6 0.00386 0.00000 -0.00252

F24 moved by 0.00000 0.00000 0.01500
F1 0.00001 0.00000 0.00253
F2 0.00002 0.00000 0.00137
F3 0.00003 0.00000 0.00253
F4 0.00003 0.00000 0.00145
F5 0.00002 0.00000 0.00255
F6 0.00005 0.00000 0.00146
F7 0.00003 0.00000 0.00246
F8 0.00003 0.00000 0.00139
F9 0.00002 0.00000 0.00254
F10 0.00001 0.00000 0.00139
F11 0.00002 0.00000 0.00254
F12 0.00002 0.00000 0.00137
F13 0.00013 0.00000 0.00459
F14 0.00054 0.00000 -0.00699
F15 0.00012 0.00000 0.00227
F16 0.00002 0.00000 0.00235
F17 0.00005 0.00000 0.00246
F18 0.00002 0.00000 0.00130
F19 0.00490 0.00000 -0.00182
F20 0.00583 0.00000 0.00499
F21 -0.02624 0.00000 -0.00797
F22 -0.00350 0.00000 0.01004
F23 0.00291 0.00000 -0.02838
F24 -0.09575 0.00000 -0.14906
F25 -0.00245 0.00000 -0.00132
F26 -0.00229 0.00000 0.00077
F27 0.00541 0.00000 -0.00262
F28 0.00520 0.00000 0.00443
F29 -0.00335 0.00000 -0.00073
F30 -0.00377 0.00000 0.00331
F31 0.00002 0.00000 0.00233
F32 0.00012 0.00000 0.00148
F33 -0.00017 0.00000 0.00305
F34 0.00007 0.00000 0.00113
F35 -0.00142 0.00000 0.00381
F36 -0.00140 0.00000 0.00127
Xe1 -0.00002 0.00000 -0.00396
Xe2 -0.00007 0.00000 -0.00395
Xe3 0.00202 0.00000 0.03149
Xe4 -0.00002 0.00000 -0.00387
Xe5 -0.00003 0.00000 -0.00391
Xe6 -0.00003 0.00000 -0.00392
Xe7 -0.00013 0.00000 -0.00518
Xe8 -0.00005 0.00000 -0.00363
Xe9 -0.00007 0.00000 -0.00389
Xe10 -0.00005 0.00000 -0.00408
Xe11 -0.00013 0.00000 -0.00393
Xe12 0.00022 0.00000 -0.00384
Hg1 -0.00066 0.00000 -0.00042
Hg2 0.11549 0.00000 0.15332
Hg3 -0.00191 0.00000 -0.00392
Hg4 -0.00179 0.00000 -0.00142
Hg5 -0.00227 0.00000 -0.00371
Hg6 0.00419 0.00000 -0.00544

F24 moved by 0.00000 0.00000 -0.01500
F1 0.00001 0.00000 -0.00139
F2 0.00002 0.00000 -0.00254
F3 0.00003 0.00000 -0.00138
F4 0.00003 0.00000 -0.00246
F5 0.00003 0.00000 -0.00136
F6 0.00005 0.00000 -0.00245
F7 0.00003 0.00000 -0.00145
F8 0.00003 0.00000 -0.00253
F9 0.00002 0.00000 -0.00137
F10 0.00001 0.00000 -0.00253
F11 0.00002 0.00000 -0.00137
F12 0.00002 0.00000 -0.00254
F13 -0.00001 0.00000 -0.00300
F14 -0.00086 0.00000 0.00495
F15 0.00012 0.00000 -0.00132
F16 0.00002 0.00000 -0.00308
F17 0.00005 0.00000 -0.00147
F18 0.00003 0.00000 -0.00250
F19 0.00503 0.00000 -0.00446
F20 0.00545 0.00000 0.00286
F21 0.02252 0.00000 0.00908
F22 -0.00182 0.00000 -0.00493
F23 -0.00613 0.00000 0.02981
F24 0.10072 0.00000 0.15080
F25 -0.00290 0.00000 -0.00393
F26 -0.00178 0.00000 -0.00170
F27 0.00587 0.00000 -0.00522
F28 0.00472 0.00000 0.00185
F29 -0.00379 0.00000 -0.00331
F30 -0.00338 0.00000 0.00074
F31 0.00002 0.00000 -0.00158
F32 0.00012 0.00000 -0.00244
F33 -0.00017 0.00000 -0.00098
F34 0.00006 0.00000 -0.00267
F35 -0.00078 0.00000 0.00156
F36 -0.00172 0.00000 -0.00287
Xe1 -0.00002 0.00000 0.00387
Xe2 -0.00007 0.00000 0.00387
Xe3 -0.00156 0.00000 -0.03112
Xe4 -0.00002 0.00000 0.00396
Xe5 -0.00003 0.00000 0.00392
Xe6 -0.00003 0.00000 0.00391
Xe7 -0.00013 0.00000 0.00526
Xe8 -0.00005 0.00000 0.00396
Xe9 -0.00007 0.00000 0.00396
Xe10 -0.00005 0.00000 0.00374
Xe11 -0.00012 0.00000 0.00386
Xe12 0.00017 0.00000 0.00408
Hg1 -0.00266 0.00000 0.00304
Hg2 -0.11521 0.00000 -0.15498
Hg3 -0.00139 0.00000 0.00127
Hg4 -0.00229 0.00000 0.00375
Hg5 -0.00181 0.00000 0.00138
Hg6 0.00364 0.00000 -0.00054

F29 moved by 0.01034 0.01087 0.00000
F1 0.00001 0.00000 0.00080
F2 0.00002 0.00000 -0.00035
F3 0.00003 0.00000 0.00081
F4 0.00003 0.00000 -0.00028
F5 0.00002 0.00000 0.00083
F6 0.00005 0.00000 -0.00026
F7 0.00003 0.00000 0.00074
F8 0.00003 0.00000 -0.00034
F9 0.00002 0.00000 0.00082
F10 0.00001 0.00000 -0.00034
F11 0.00002 0.00000 0.00082
F12 0.00002 0.00000 -0.00035
F13 0.00006 0.00000 0.00100
F14 -0.00017 0.00000 -0.00080
F15 0.00012 0.00000 0.00071
F16 0.00002 0.00000 -0.00014
F17 0.00005 0.00000 0.00073
F18 0.00002 0.00000 -0.00036
F19 0.00435 0.00214 0.00194
F20 -0.00885 -0.00268 -0.00682
F21 -0.00209 0.00004 0.00035
F22 -0.00236 -0.00004 0.00280
F23 -0.00158 0.00000 0.00104
F24 -0.00105 0.00000 -0.00254
F25 -0.00273 0.00006 -0.00242
F26 -0.00206 -0.00004 -0.00033
F27 0.00535 0.00187 -0.00399
F28 0.00464 -0.00454 0.00623
F29 -0.04837 -0.02962 -0.02646
F30 0.01513 0.01784 -0.00699
F31 0.00002 0.00000 0.00061
F32 0.00012 0.00000 -0.00024
F33 -0.00017 0.00000 0.00128
F34 0.00006 0.00000 -0.00054
F35 -0.00114 0.00000 0.00282
F36 -0.00154 0.00000 -0.00056
Xe1 -0.00002 0.00000 -0.00051
Xe2 -0.00007 0.00000 -0.00050
Xe3 0.00019 0.00000 -0.00058
Xe4 -0.00002 0.00000 -0.00042
Xe5 -0.00003 0.00000 -0.00046
Xe6 -0.00003 0.00000 -0.00047
Xe7 -0.00013 0.00000 -0.00042
Xe8 -0.00005 0.00000 -0.00029
Xe9 -0.00007 0.00000 -0.00043
Xe10 -0.00005 0.00000 -0.00064
Xe11 -0.00013 0.00000 -0.00050
Xe12 0.00020 0.00000 -0.00035
Hg1 -0.00086 0.00009 0.00109
Hg2 0.00392 0.00001 0.00274
Hg3 -0.00190 -0.00023 -0.00141
Hg4 -0.00369 0.01369 0.00299
Hg5 0.04061 0.00143 0.03328
Hg6 0.00394 0.00000 -0.00329

F29 moved by -0.01034 -0.01087 0.00000
F1 0.00001 0.00000 0.00033
F2 0.00002 0.00000 -0.00082
F3 0.00003 0.00000 0.00033
F4 0.00003 0.00000 -0.00074
F5 0.00002 0.00000 0.00036
F6 0.00005 0.00000 -0.00073
F7 0.00003 0.00000 0.00028
F8 0.00003 0.00000 -0.00080
F9 0.00002 0.00000 0.00035
F10 0.00001 0.00000 -0.00080
F11 0.00002 0.00000 0.00035
F12 0.00002 0.00000 -0.00082
F13 0.00006 0.00000 0.00055
F14 -0.00017 0.00000 -0.00127
F15 0.00012 0.00000 0.00025
F16 0.00002 0.00000 -0.00060
F17 0.00005 0.00000 0.00027
F18 0.00003 0.00000 -0.00083
F19 0.00556 -0.00207 -0.00818
F20 0.02025 0.00265 0.01458
F21 -0.00199 -0.00004 0.00059
F22 -0.00300 0.00004 0.00245
F23 -0.00155 0.00000 0.00057
F24 -0.00115 0.00000 -0.00283
F25 -0.00264 -0.00006 -0.00284
F26 -0.00201 0.00004 -0.00061
F27 0.00598 -0.00191 -0.00395
F28 0.00536 0.00463 0.00016
F29 0.04001 0.02999 0.02172
F30 -0.02241 -0.01793 0.01108
F31 0.00002 0.00000 0.00013
F32 0.00012 0.00000 -0.00072
F33 -0.00017 0.00000 0.00078
F34 0.00006 0.00000 -0.00101
F35 -0.00106 0.00000 0.00254
F36 -0.00158 0.00000 -0.00106
Xe1 -0.00002 0.00000 0.00043
Xe2 -0.00007 0.00000 0.00044
Xe3 0.00020 0.00000 0.00033
Xe4 -0.00002 0.00000 0.00051
Xe5 -0.00003 0.00000 0.00047
Xe6 -0.00003 0.00000 0.00047
Xe7 -0.00013 0.00000 0.00049
Xe8 -0.00005 0.00000 0.00063
Xe9 -0.00007 0.00000 0.00050
Xe10 -0.00005 0.00000 0.00031
Xe11 -0.00013 0.00000 0.00045
Xe12 0.00019 0.00000 0.00061
Hg1 -0.00244 -0.00008 0.00156
Hg2 0.00390 -0.00001 0.00324
Hg3 -0.00141 0.00024 -0.00122
Hg4 -0.00052 -0.01373 -0.00145
Hg5 -0.04343 -0.00176 -0.03414
Hg6 0.00388 0.00000 -0.00267

F29 moved by 0.00000 0.00000 0.01500
F1 0.00001 0.00000 0.00282
F2 0.00002 0.00000 0.00166
F3 0.00003 0.00000 0.00282
F4 0.00003 0.00000 0.00175
F5 0.00002 0.00000 0.00285
F6 0.00005 0.00000 0.00176
F7 0.00003 0.00000 0.00276
F8 0.00003 0.00000 0.00168
F9 0.00002 0.00000 0.00284
F10 0.00001 0.00000 0.00168
F11 0.00002 0.00000 0.00284
F12 0.00002 0.00000 0.00167
F13 0.00006 0.00000 0.00296
F14 -0.00017 0.00000 0.00129
F15 0.00012 0.00000 0.00273
F16 0.00001 0.00000 0.00188
F17 0.00005 0.00000 0.00275
F18 0.00002 0.00000 0.00166
F19 0.00476 0.00000 -0.00061
F20 -0.00783 0.00000 0.01296
F21 -0.00169 0.00000 0.00190
F22 -0.00300 0.00000 0.00410
F23 -0.00175 0.00000 0.00319
F24 -0.00074 0.00000 -0.00139
F25 -0.00285 0.00000 -0.00111
F26 -0.00233 0.00000 0.00111
F27 -0.00056 0.00000 -0.00149
F28 0.00936 0.00000 0.01624
F29 -0.03921 0.00000 -0.08888
F30 0.00952 0.00000 -0.03323
F31 0.00002 0.00000 0.00262
F32 0.00012 0.00000 0.00178
F33 -0.00017 0.00000 0.00336
F34 0.00007 0.00000 0.00142
F35 -0.00146 0.00000 0.00397
F36 -0.00138 0.00000 0.00159
Xe1 -0.00002 0.00000 -0.00455
Xe2 -0.00007 0.00000 -0.00454
Xe3 0.00017 0.00000 -0.00468
Xe4 -0.00002 0.00000 -0.00446
Xe5 -0.00003 0.00000 -0.00450
Xe6 -0.00003 0.00000 -0.00451
Xe7 -0.00012 0.00000 -0.00445
Xe8 -0.00005 0.00000 -0.00434
Xe9 -0.00007 0.00000 -0.00447
Xe10 -0.00005 0.00000 -0.00467
Xe11 -0.00013 0.00000 -0.00452
Xe12 0.00022 0.00000 -0.00445
Hg1 -0.00146 0.00000 -0.00118
Hg2 0.00360 0.00000 0.00014
Hg3 -0.00247 0.00000 -0.00420
Hg4 -0.00593 0.00000 0.03340
Hg5 0.04090 0.00000 0.06392
Hg6 0.00425 0.00000 -0.00586

F29 moved by 0.00000 0.00000 -0.01500
F1 0.00001 0.00000 -0.00168
F2 0.00002 0.00000 -0.00284
F3 0.00003 0.00000 -0.00168
F4 0.00003 0.00000 -0.00276
F5 0.00003 0.00000 -0.00165
F6 0.00005 0.00000 -0.00275
F7 0.00003 0.00000 -0.00174
F8 0.00003 0.00000 -0.00282
F9 0.00002 0.00000 -0.00166
F10 0.00001 0.00000 -0.00282
F11 0.00002 0.00000 -0.00167
F12 0.00002 0.00000 -0.00284
F13 0.00007 0.00000 -0.00142
F14 -0.00017 0.00000 -0.00336
F15 0.00012 0.00000 -0.00178
F16 0.00002 0.00000 -0.00262
F17 0.00005 0.00000 -0.00176
F18 0.00003 0.00000 -0.00285
F19 0.00515 0.00000 -0.00563
F20 0.01886 0.00000 -0.00457
F21 -0.00239 0.00000 -0.00097
F22 -0.00236 0.00000 0.00114
F23 -0.00137 0.00000 -0.00158
F24 -0.00146 0.00000 -0.00397
F25 -0.00250 0.00000 -0.00414
F26 -0.00174 0.00000 -0.00204
F27 0.01193 0.00000 -0.00637
F28 0.00037 0.00000 -0.01059
F29 0.03061 0.00000 0.08402
F30 -0.01674 0.00000 0.03742
F31 0.00002 0.00000 -0.00188
F32 0.00012 0.00000 -0.00273
F33 -0.00017 0.00000 -0.00129
F34 0.00006 0.00000 -0.00296
F35 -0.00074 0.00000 0.00140
F36 -0.00175 0.00000 -0.00319
Xe1 -0.00002 0.00000 0.00446
Xe2 -0.00007 0.00000 0.00447
Xe3 0.00022 0.00000 0.00444
Xe4 -0.00002 0.00000 0.00455
Xe5 -0.00003 0.00000 0.00451
Xe6 -0.00003 0.00000 0.00450
Xe7 -0.00014 0.00000 0.00452
Xe8 -0.00005 0.00000 0.00467
Xe9 -0.00007 0.00000 0.00454
Xe10 -0.00005 0.00000 0.00433
Xe11 -0.00012 0.00000 0.00444
Xe12 0.00016 0.00000 0.00469
Hg1 -0.00185 0.00000 0.00385
Hg2 0.00422 0.00000 0.00584
Hg3 -0.00081 0.00000 0.00154
Hg4 0.00172 0.00000 -0.03164
Hg5 -0.04299 0.00000 -0.06495
Hg6 0.00357 0.00000 -0.00012

Xe1 moved by 0.01034 0.01087 0.00000
F1 0.02113 0.02257 0.00084
F2 0.00123 0.00126 -0.00064
F3 0.00125 0.00126 0.00062
F4 0.02116 0.02257 -0.00076
F5 0.00005 0.00003 0.00060
F6 -0.00003 -0.00010 -0.00051
F7 0.00003 0.00000 0.00051
F8 0.00003 0.00000 -0.00057
F9 0.00001 -0.00001 0.00058
F10 0.00001 0.00000 -0.00057
F11 -0.00006 -0.00010 0.00060
F12 0.00005 0.00003 -0.00059
F13 0.00006 0.00000 0.00077
F14 -0.00017 0.00000 -0.00104
F15 0.00012 0.00000 0.00047
F16 0.00002 0.00000 -0.00037
F17 0.00005 0.00000 0.00049
F18 0.00003 0.00000 -0.00060
F19 0.00496 0.00000 -0.00314
F20 0.00564 0.00000 0.00392
F21 -0.00204 0.00000 0.00046
F22 -0.00268 0.00000 0.00262
F23 -0.00156 0.00000 0.00080
F24 -0.00110 0.00000 -0.00268
F25 -0.00268 0.00000 -0.00262
F26 -0.00204 0.00000 -0.00046
F27 0.00564 0.00000 -0.00392
F28 0.00496 0.00000 0.00314
F29 -0.00357 0.00000 -0.00202
F30 -0.00357 0.00000 0.00202
F31 0.00002 0.00000 0.00037
F32 0.00011 -0.00001 -0.00047
F33 -0.00017 0.00000 0.00104
F34 0.00006 0.00000 -0.00077
F35 -0.00110 0.00000 0.00269
F36 -0.00156 0.00000 -0.00080
Xe1 -0.04784 -0.05143 -0.00006
Xe2 0.00155 0.00194 0.00004
Xe3 0.00020 0.00000 -0.00011
Xe4 -0.00002 0.00000 0.00005
Xe5 -0.00001 0.00002 0.00001
Xe6 0.00159 0.00194 -0.00008
Xe7 -0.00013 0.00000 0.00004
Xe8 -0.00005 0.00000 0.00017
Xe9 -0.00007 0.00000 0.00004
Xe10 -0.00004 0.00002 -0.00018
Xe11 -0.00013 0.00000 -0.00004
Xe12 0.00019 0.00000 0.00011
Hg1 -0.00165 0.00000 0.00133
Hg2 0.00391 0.00000 0.00300
Hg3 -0.00165 0.00000 -0.00133
Hg4 -0.00204 0.00000 0.00116
Hg5 -0.00204 0.00000 -0.00116
Hg6 0.00391 0.00000 -0.00300

Xe1 moved by -0.01034 -0.01087 0.00000
F1 -0.02111 -0.02257 0.00083
F2 -0.00120 -0.00126 -0.00064
F3 -0.00119 -0.00126 0.00062
F4 -0.02109 -0.02257 -0.00078
F5 0.00000 -0.00003 0.00060
F6 0.00013 0.00010 -0.00051
F7 0.00003 0.00000 0.00051
F8 0.00003 0.00000 -0.00057
F9 0.00002 0.00001 0.00059
F10 0.00001 0.00000 -0.00057
F11 0.00010 0.00010 0.00061
F12 -0.00001 -0.00003 -0.00059
F13 0.00006 0.00000 0.00077
F14 -0.00017 0.00000 -0.00104
F15 0.00012 0.00000 0.00048
F16 0.00002 0.00000 -0.00037
F17 0.00005 0.00000 0.00050
F18 0.00003 0.00000 -0.00060
F19 0.00496 0.00000 -0.00314
F20 0.00564 0.00000 0.00392
F21 -0.00204 0.00000 0.00046
F22 -0.00268 0.00000 0.00262
F23 -0.00156 0.00000 0.00080
F24 -0.00110 0.00000 -0.00268
F25 -0.00268 0.00000 -0.00262
F26 -0.00204 0.00000 -0.00047
F27 0.00564 0.00000 -0.00392
F28 0.00496 0.00000 0.00314
F29 -0.00357 0.00000 -0.00202
F30 -0.00357 0.00000 0.00202
F31 0.00002 0.00000 0.00037
F32 0.00012 0.00001 -0.00047
F33 -0.00017 0.00000 0.00104
F34 0.00006 0.00000 -0.00077
F35 -0.00110 0.00000 0.00268
F36 -0.00156 0.00000 -0.00080
Xe1 0.04781 0.05143 -0.00003
Xe2 -0.00168 -0.00194 0.00004
Xe3 0.00020 0.00000 -0.00012
Xe4 -0.00002 0.00000 0.00004
Xe5 -0.00004 -0.00002 0.00001
Xe6 -0.00164 -0.00194 -0.00008
Xe7 -0.00013 0.00000 0.00004
Xe8 -0.00005 0.00000 0.00017
Xe9 -0.00007 0.00000 0.00004
Xe10 -0.00006 -0.00002 -0.00017
Xe11 -0.00013 0.00000 -0.00004
Xe12 0.00019 0.00000 0.00012
Hg1 -0.00165 0.00000 0.00132
Hg2 0.00391 0.00000 0.00299
Hg3 -0.00165 0.00000 -0.00133
Hg4 -0.00204 0.00000 0.00116
Hg5 -0.00204 0.00000 -0.00116
Hg6 0.00391 0.00000 -0.00299

Xe1 moved by 0.00000 0.00000 0.01500
F1 -0.00005 0.00000 0.24146
F2 0.00001 0.00000 0.01984
F3 0.00003 0.00000 0.02114
F4 -0.00003 0.00000 0.25805
F5 0.00003 0.00000 -0.00726
F6 0.00005 0.00000 -0.00227
F7 0.00003 0.00000 -0.00629
F8 0.00003 0.00000 -0.00739
F9 0.00002 0.00000 -0.00657
F10 0.00001 0.00000 -0.00731
F11 0.00002 0.00000 -0.00129
F12 0.00002 0.00000 -0.00842
F13 0.00007 0.00000 -0.00586
F14 -0.00017 0.00000 -0.00806
F15 0.00012 0.00000 -0.00636
F16 0.00003 0.00000 -0.00718
F17 0.00005 0.00000 -0.00633
F18 0.00003 0.00000 -0.00741
F19 0.00581 0.00000 -0.00764
F20 0.00484 0.00000 -0.00059
F21 -0.00293 0.00000 -0.00385
F22 -0.00190 0.00000 -0.00190
F23 -0.00099 0.00000 -0.00641
F24 -0.00221 0.00000 -0.00660
F25 -0.00345 0.00000 -0.00716
F26 -0.00115 0.00000 -0.00478
F27 0.00644 0.00000 -0.00844
F28 0.00411 0.00000 -0.00136
F29 -0.00425 0.00000 -0.00653
F30 -0.00289 0.00000 -0.00248
F31 0.00001 0.00000 -0.00638
F32 0.00012 0.00000 -0.00764
F33 -0.00016 0.00000 -0.00601
F34 0.00006 0.00000 -0.00737
F35 0.00001 0.00000 -0.00123
F36 -0.00213 0.00000 -0.00801
Xe1 0.00013 0.00000 -0.55099
Xe2 -0.00007 0.00000 0.00752
Xe3 0.00028 0.00000 0.01368
Xe4 -0.00002 0.00000 0.01362
Xe5 -0.00003 0.00000 0.01448
Xe6 -0.00003 0.00000 0.00756
Xe7 -0.00015 0.00000 0.01361
Xe8 -0.00005 0.00000 0.01380
Xe9 -0.00007 0.00000 0.01368
Xe10 -0.00005 0.00000 0.01432
Xe11 -0.00011 0.00000 0.01348
Xe12 0.00010 0.00000 0.01393
Hg1 -0.00256 0.00000 0.01037
Hg2 0.00487 0.00000 0.01152
Hg3 -0.00075 0.00000 0.00774
Hg4 -0.00292 0.00000 0.01019
Hg5 -0.00116 0.00000 0.00786
Hg6 0.00295 0.00000 0.00555

Xe1 moved by 0.00000 0.00000 -0.01500
F1 0.00008 0.00000 -0.25799
F2 0.00002 0.00000 -0.02115
F3 0.00004 0.00000 -0.01985
F4 0.00010 0.00000 -0.24138
F5 0.00002 0.00000 0.00843
F6 0.00005 0.00000 0.00138
F7 0.00003 0.00000 0.00730
F8 0.00003 0.00000 0.00626
F9 0.00001 0.00000 0.00774
F10 0.00001 0.00000 0.00618
F11 0.00002 0.00000 0.00237
F12 0.00002 0.00000 0.00728
F13 0.00005 0.00000 0.00740
F14 -0.00016 0.00000 0.00600
F15 0.00012 0.00000 0.00730
F16 0.00001 0.00000 0.00645
F17 0.00005 0.00000 0.00731
F18 0.00002 0.00000 0.00623
F19 0.00411 0.00000 0.00136
F20 0.00644 0.00000 0.00844
F21 -0.00115 0.00000 0.00478
F22 -0.00346 0.00000 0.00716
F23 -0.00213 0.00000 0.00801
F24 0.00001 0.00000 0.00123
F25 -0.00190 0.00000 0.00190
F26 -0.00293 0.00000 0.00384
F27 0.00484 0.00000 0.00059
F28 0.00581 0.00000 0.00764
F29 -0.00290 0.00000 0.00248
F30 -0.00425 0.00000 0.00653
F31 0.00003 0.00000 0.00711
F32 0.00012 0.00000 0.00669
F33 -0.00018 0.00000 0.00807
F34 0.00007 0.00000 0.00583
F35 -0.00221 0.00000 0.00660
F36 -0.00100 0.00000 0.00641
Xe1 -0.00016 0.00000 0.55089
Xe2 -0.00006 0.00000 -0.00761
Xe3 0.00011 0.00000 -0.01392
Xe4 -0.00001 0.00000 -0.01354
Xe5 -0.00002 0.00000 -0.01449
Xe6 -0.00002 0.00000 -0.00757
Xe7 -0.00010 0.00000 -0.01354
Xe8 -0.00004 0.00000 -0.01347
Xe9 -0.00006 0.00000 -0.01361
Xe10 -0.00005 0.00000 -0.01464
Xe11 -0.00015 0.00000 -0.01356
Xe12 0.00029 0.00000 -0.01368
Hg1 -0.00075 0.00000 -0.00773
Hg2 0.00295 0.00000 -0.00554
Hg3 -0.00255 0.00000 -0.01037
Hg4 -0.00116 0.00000 -0.00785
Hg5 -0.00292 0.00000 -0.01019
Hg6 0.00487 0.00000 -0.01152

Xe2 moved by 0.01034 0.01087 0.00000
F1 -0.00007 -0.00010 0.00059
F2 0.00005 0.00003 -0.00059
F3 0.02116 0.02258 0.00085
F4 0.00125 0.00126 -0.00056
F5 0.00124 0.00126 0.00065
F6 0.02118 0.02258 -0.00075
F7 0.00003 0.00000 0.00051
F8 0.00003 0.00000 -0.00057
F9 0.00002 0.00000 0.00059
F10 0.00001 0.00000 -0.00057
F11 0.00001 -0.00001 0.00058
F12 0.00002 0.00000 -0.00059
F13 0.00006 0.00000 0.00077
F14 -0.00017 0.00000 -0.00104
F15 0.00012 0.00000 0.00047
F16 0.00002 0.00000 -0.00038
F17 0.00005 0.00000 0.00049
F18 0.00003 0.00000 -0.00060
F19 0.00496 0.00000 -0.00314
F20 0.00564 0.00000 0.00392
F21 -0.00204 0.00000 0.00046
F22 -0.00268 0.00000 0.00262
F23 -0.00156 0.00000 0.00080
F24 -0.00110 0.00000 -0.00269
F25 -0.00268 0.00000 -0.00262
F26 -0.00204 0.00000 -0.00046
F27 0.00564 0.00000 -0.00392
F28 0.00496 0.00000 0.00314
F29 -0.00357 0.00000 -0.00202
F30 -0.00357 0.00000 0.00202
F31 0.00005 0.00003 0.00038
F32 0.00004 -0.00010 -0.00049
F33 -0.00017 0.00000 0.00104
F34 0.00006 -0.00001 -0.00077
F35 -0.00110 0.00000 0.00269
F36 -0.00156 0.00000 -0.00080
Xe1 0.00160 0.00194 -0.00013
Xe2 -0.04789 -0.05143 -0.00006
Xe3 0.00020 0.00000 -0.00011
Xe4 -0.00002 0.00000 0.00005
Xe5 -0.00003 0.00000 0.00001
Xe6 -0.00001 0.00002 0.00000
Xe7 -0.00013 0.00000 0.00005
Xe8 -0.00005 0.00000 0.00017
Xe9 -0.00007 0.00000 0.00004
Xe10 0.00157 0.00194 -0.00010
Xe11 -0.00011 0.00002 -0.00005
Xe12 0.00019 0.00000 0.00011
Hg1 -0.00165 0.00000 0.00133
Hg2 0.00391 0.00000 0.00300
Hg3 -0.00165 0.00000 -0.00133
Hg4 -0.00204 0.00000 0.00116
Hg5 -0.00204 0.00000 -0.00117
Hg6 0.00391 0.00000 -0.00300

Xe2 moved by -0.01034 -0.01087 0.00000
F1 0.00009 0.00010 0.00059
F2 -0.00001 -0.00003 -0.00059
F3 -0.02109 -0.02258 0.00083
F4 -0.00118 -0.00126 -0.00056
F5 -0.00119 -0.00126 0.00065
F6 -0.02107 -0.02257 -0.00077
F7 0.00003 0.00000 0.00051
F8 0.00003 0.00000 -0.00057
F9 0.00002 0.00000 0.00059
F10 0.00001 0.00000 -0.00057
F11 0.00002 0.00001 0.00058
F12 0.00002 0.00000 -0.00059
F13 0.00006 0.00000 0.00077
F14 -0.00017 0.00000 -0.00104
F15 0.00012 0.00000 0.00048
F16 0.00002 0.00000 -0.00037
F17 0.00005 0.00000 0.00050
F18 0.00003 0.00000 -0.00060
F19 0.00496 0.00000 -0.00314
F20 0.00564 0.00000 0.00392
F21 -0.00204 0.00000 0.00046
F22 -0.00268 0.00000 0.00262
F23 -0.00156 0.00000 0.00080
F24 -0.00110 0.00000 -0.00268
F25 -0.00268 0.00000 -0.00262
F26 -0.00204 0.00000 -0.00047
F27 0.00564 0.00000 -0.00392
F28 0.00496 0.00000 0.00314
F29 -0.00357 0.00000 -0.00202
F30 -0.00357 0.00000 0.00202
F31 -0.00001 -0.00003 0.00038
F32 0.00020 0.00010 -0.00049
F33 -0.00017 0.00000 0.00104
F34 0.00007 0.00001 -0.00077
F35 -0.00110 0.00000 0.00268
F36 -0.00156 0.00000 -0.00080
Xe1 -0.00163 -0.00194 -0.00013
Xe2 0.04776 0.05143 -0.00002
Xe3 0.00020 0.00000 -0.00012
Xe4 -0.00002 0.00000 0.00004
Xe5 -0.00003 0.00000 0.00000
Xe6 -0.00004 -0.00002 0.00000
Xe7 -0.00013 0.00000 0.00004
Xe8 -0.00005 0.00000 0.00017
Xe9 -0.00007 0.00000 0.00004
Xe10 -0.00166 -0.00194 -0.00009
Xe11 -0.00014 -0.00002 -0.00004
Xe12 0.00019 0.00000 0.00012
Hg1 -0.00165 0.00000 0.00133
Hg2 0.00391 0.00000 0.00299
Hg3 -0.00165 0.00000 -0.00132
Hg4 -0.00204 0.00000 0.00117
Hg5 -0.00204 0.00000 -0.00116
Hg6 0.00391 0.00000 -0.00299

Xe2 moved by 0.00000 0.00000 0.01500
F1 0.00001 0.00000 -0.00130
F2 0.00002 0.00000 -0.00842
F3 -0.00003 0.00000 0.24144
F4 0.00003 0.00000 0.01992
F5 0.00002 0.00000 0.02113
F6 -0.00001 0.00000 0.25813
F7 0.00003 0.00000 -0.00632
F8 0.00003 0.00000 -0.00739
F9 0.00002 0.00000 -0.00621
F10 0.00001 0.00000 -0.00739
F11 0.00002 0.00000 -0.00657
F12 0.00002 0.00000 -0.00733
F13 0.00007 0.00000 -0.00586
F14 -0.00017 0.00000 -0.00806
F15 0.00012 0.00000 -0.00636
F16 0.00003 0.00000 -0.00718
F17 0.00005 0.00000 -0.00632
F18 0.00003 0.00000 -0.00741
F19 0.00581 0.00000 -0.00764
F20 0.00484 0.00000 -0.00059
F21 -0.00293 0.00000 -0.00385
F22 -0.00190 0.00000 -0.00190
F23 -0.00100 0.00000 -0.00641
F24 -0.00221 0.00000 -0.00659
F25 -0.00345 0.00000 -0.00716
F26 -0.00115 0.00000 -0.00478
F27 0.00644 0.00000 -0.00844
F28 0.00411 0.00000 -0.00136
F29 -0.00425 0.00000 -0.00653
F30 -0.00289 0.00000 -0.00248
F31 0.00001 0.00000 -0.00750
F32 0.00012 0.00000 -0.00227
F33 -0.00016 0.00000 -0.00594
F34 0.00006 0.00000 -0.00773
F35 0.00001 0.00000 -0.00124
F36 -0.00212 0.00000 -0.00799
Xe1 -0.00002 0.00000 0.00752
Xe2 0.00007 0.00000 -0.55101
Xe3 0.00028 0.00000 0.01368
Xe4 -0.00002 0.00000 0.01368
Xe5 -0.00003 0.00000 0.01359
Xe6 -0.00003 0.00000 0.01447
Xe7 -0.00015 0.00000 0.01361
Xe8 -0.00005 0.00000 0.01380
Xe9 -0.00007 0.00000 0.01367
Xe10 -0.00005 0.00000 0.00740
Xe11 -0.00011 0.00000 0.01440
Xe12 0.00010 0.00000 0.01388
Hg1 -0.00256 0.00000 0.01037
Hg2 0.00487 0.00000 0.01152
Hg3 -0.00075 0.00000 0.00773
Hg4 -0.00292 0.00000 0.01019
Hg5 -0.00116 0.00000 0.00785
Hg6 0.00295 0.00000 0.00555

Xe2 moved by 0.00000 0.00000 -0.01500
F1 0.00001 0.00000 0.00235
F2 0.00001 0.00000 0.00728
F3 0.00009 0.00000 -0.25797
F4 0.00004 0.00000 -0.02107
F5 0.00003 0.00000 -0.01980
F6 0.00011 0.00000 -0.24144
F7 0.00003 0.00000 0.00733
F8 0.00003 0.00000 0.00625
F9 0.00001 0.00000 0.00738
F10 0.00001 0.00000 0.00626
F11 0.00002 0.00000 0.00774
F12 0.00002 0.00000 0.00617
F13 0.00005 0.00000 0.00740
F14 -0.00016 0.00000 0.00600
F15 0.00012 0.00000 0.00730
F16 0.00001 0.00000 0.00645
F17 0.00005 0.00000 0.00731
F18 0.00002 0.00000 0.00622
F19 0.00411 0.00000 0.00136
F20 0.00644 0.00000 0.00844
F21 -0.00115 0.00000 0.00478
F22 -0.00346 0.00000 0.00716
F23 -0.00213 0.00000 0.00801
F24 0.00001 0.00000 0.00123
F25 -0.00190 0.00000 0.00190
F26 -0.00293 0.00000 0.00384
F27 0.00484 0.00000 0.00059
F28 0.00581 0.00000 0.00764
F29 -0.00290 0.00000 0.00248
F30 -0.00425 0.00000 0.00653
F31 0.00003 0.00000 0.00821
F32 0.00012 0.00000 0.00141
F33 -0.00018 0.00000 0.00800
F34 0.00007 0.00000 0.00619
F35 -0.00221 0.00000 0.00661
F36 -0.00100 0.00000 0.00639
Xe1 -0.00001 0.00000 -0.00760
Xe2 -0.00021 0.00000 0.55093
Xe3 0.00011 0.00000 -0.01392
Xe4 -0.00001 0.00000 -0.01360
Xe5 -0.00002 0.00000 -0.01358
Xe6 -0.00002 0.00000 -0.01450
Xe7 -0.00010 0.00000 -0.01354
Xe8 -0.00004 0.00000 -0.01347
Xe9 -0.00006 0.00000 -0.01360
Xe10 -0.00005 0.00000 -0.00775
Xe11 -0.00015 0.00000 -0.01445
Xe12 0.00029 0.00000 -0.01363
Hg1 -0.00075 0.00000 -0.00773
Hg2 0.00295 0.00000 -0.00554
Hg3 -0.00255 0.00000 -0.01037
Hg4 -0.00116 0.00000 -0.00786
Hg5 -0.00292 0.00000 -0.01019
Hg6 0.00488 0.00000 -0.01152

Xe3 moved by 0.01034 0.01087 0.00000
F1 0.00001 0.00000 0.00054
F2 0.00002 0.00000 -0.00062
F3 0.00003 0.00000 0.00054
F4 0.00003 0.00000 -0.00054
F5 0.00002 0.00000 0.00057
F6 0.00005 0.00000 -0.00052
F7 0.00003 0.00000 0.00048
F8 0.00003 0.00000 -0.00060
F9 0.00002 0.00000 0.00056
F10 0.00001 0.00000 -0.00060
F11 0.00002 0.00000 0.00056
F12 0.00002 0.00000 -0.00062
F13 0.00115 0.00112 0.00097
F14 0.01998 0.02172 -0.00282
F15 0.00014 0.00003 0.00045
F16 -0.00004 -0.00008 -0.00042
F17 0.00005 0.00000 0.00046
F18 0.00002 -0.00001 -0.00063
F19 0.00495 0.00000 -0.00316
F20 0.00564 0.00000 0.00390
F21 -0.00207 0.00021 0.00045
F22 -0.00251 -0.00009 0.00225
F23 0.01769 0.02146 0.00027
F24 -0.00126 0.00032 -0.00146
F25 -0.00268 0.00000 -0.00264
F26 -0.00203 0.00000 -0.00048
F27 0.00564 0.00000 -0.00394
F28 0.00496 0.00000 0.00312
F29 -0.00357 0.00000 -0.00204
F30 -0.00357 0.00000 0.00200
F31 0.00002 0.00000 0.00034
F32 0.00012 0.00000 -0.00050
F33 -0.00017 0.00000 0.00101
F34 0.00006 0.00000 -0.00080
F35 -0.00110 0.00000 0.00267
F36 -0.00157 0.00000 -0.00083
Xe1 -0.00002 0.00000 0.00001
Xe2 -0.00007 0.00000 0.00002
Xe3 -0.04251 -0.04828 0.00248
Xe4 -0.00002 0.00000 0.00011
Xe5 -0.00003 0.00000 0.00006
Xe6 -0.00003 0.00000 0.00005
Xe7 0.00139 0.00184 0.00024
Xe8 -0.00004 0.00002 0.00023
Xe9 -0.00007 0.00000 0.00010
Xe10 -0.00005 0.00000 -0.00011
Xe11 -0.00013 0.00000 0.00002
Xe12 0.00019 0.00000 0.00018
Hg1 -0.00171 0.00000 0.00121
Hg2 0.00472 0.00174 0.00167
Hg3 -0.00165 0.00000 -0.00129
Hg4 -0.00204 0.00000 0.00120
Hg5 -0.00204 0.00000 -0.00113
Hg6 0.00391 0.00000 -0.00296

Xe3 moved by -0.01034 -0.01087 0.00000
F1 0.00001 0.00000 0.00060
F2 0.00002 0.00000 -0.00056
F3 0.00003 0.00000 0.00061
F4 0.00003 0.00000 -0.00047
F5 0.00002 0.00000 0.00063
F6 0.00005 0.00000 -0.00046
F7 0.00003 0.00000 0.00054
F8 0.00003 0.00000 -0.00054
F9 0.00002 0.00000 0.00062
F10 0.00001 0.00000 -0.00054
F11 0.00002 0.00000 0.00062
F12 0.00002 0.00000 -0.00055
F13 -0.00103 -0.00112 0.00068
F14 -0.02026 -0.02165 0.00012
F15 0.00009 -0.00003 0.00051
F16 0.00008 0.00008 -0.00036
F17 0.00005 0.00000 0.00053
F18 0.00003 0.00001 -0.00056
F19 0.00497 0.00000 -0.00312
F20 0.00564 0.00000 0.00394
F21 -0.00204 -0.00021 0.00048
F22 -0.00284 0.00009 0.00299
F23 -0.02074 -0.02147 0.00154
F24 -0.00092 -0.00037 -0.00394
F25 -0.00267 0.00000 -0.00260
F26 -0.00204 0.00000 -0.00045
F27 0.00564 0.00000 -0.00390
F28 0.00496 0.00000 0.00316
F29 -0.00357 0.00000 -0.00200
F30 -0.00358 0.00000 0.00204
F31 0.00002 0.00000 0.00041
F32 0.00012 0.00000 -0.00044
F33 -0.00017 0.00000 0.00107
F34 0.00006 0.00000 -0.00074
F35 -0.00111 0.00000 0.00270
F36 -0.00156 0.00000 -0.00077
Xe1 -0.00002 0.00000 -0.00011
Xe2 -0.00007 0.00000 -0.00010
Xe3 0.04290 0.04824 -0.00236
Xe4 -0.00002 0.00000 -0.00002
Xe5 -0.00003 0.00000 -0.00006
Xe6 -0.00003 0.00000 -0.00007
Xe7 -0.00164 -0.00184 -0.00001
Xe8 -0.00006 -0.00002 0.00010
Xe9 -0.00007 0.00000 -0.00003
Xe10 -0.00005 0.00000 -0.00024
Xe11 -0.00013 0.00000 -0.00010
Xe12 0.00020 0.00000 0.00005
Hg1 -0.00160 0.00000 0.00144
Hg2 0.00298 -0.00170 0.00422
Hg3 -0.00166 0.00000 -0.00136
Hg4 -0.00204 0.00000 0.00112
Hg5 -0.00204 0.00000 -0.00120
Hg6 0.00392 0.00000 -0.00303

Xe3 moved by 0.00000 0.00000 0.01500
F1 0.00001 0.00000 -0.00633
F2 0.00002 0.00000 -0.00748
F3 0.00003 0.00000 -0.00633
F4 0.00004 0.00000 -0.00740
F5 0.00003 0.00000 -0.00630
F6 0.00005 0.00000 -0.00739
F7 0.00003 0.00000 -0.00640
F8 0.00003 0.00000 -0.00744
F9 0.00002 0.00000 -0.00632
F10 0.00001 0.00000 -0.00747
F11 0.00002 0.00000 -0.00632
F12 0.00002 0.00000 -0.00748
F13 0.00029 0.00000 0.01929
F14 -0.00157 0.00000 0.26082
F15 0.00012 0.00000 -0.00746
F16 0.00001 0.00000 -0.00230
F17 0.00005 0.00000 -0.00634
F18 0.00003 0.00000 -0.00782
F19 0.00577 0.00000 -0.00771
F20 0.00482 0.00000 -0.00071
F21 -0.00511 0.00000 -0.00463
F22 -0.00167 0.00000 -0.00178
F23 0.00217 0.00000 0.21529
F24 0.00434 0.00000 0.02851
F25 -0.00346 0.00000 -0.00721
F26 -0.00114 0.00000 -0.00483
F27 0.00645 0.00000 -0.00849
F28 0.00410 0.00000 -0.00142
F29 -0.00425 0.00000 -0.00659
F30 -0.00289 0.00000 -0.00255
F31 0.00001 0.00000 -0.00653
F32 0.00012 0.00000 -0.00738
F33 -0.00016 0.00000 -0.00609
F34 0.00006 0.00000 -0.00748
F35 0.00002 0.00000 -0.00128
F36 -0.00213 0.00000 -0.00810
Xe1 -0.00002 0.00000 0.01375
Xe2 -0.00007 0.00000 0.01376
Xe3 0.00374 0.00000 -0.53591
Xe4 -0.00002 0.00000 0.01385
Xe5 -0.00003 0.00000 0.01381
Xe6 -0.00003 0.00000 0.01380
Xe7 -0.00014 0.00000 0.00868
Xe8 -0.00005 0.00000 0.01481
Xe9 -0.00007 0.00000 0.01379
Xe10 -0.00005 0.00000 0.01363
Xe11 -0.00011 0.00000 0.01370
Xe12 0.00010 0.00000 0.01409
Hg1 -0.00254 0.00000 0.01115
Hg2 -0.00515 0.00000 0.01077
Hg3 -0.00074 0.00000 0.00784
Hg4 -0.00293 0.00000 0.01030
Hg5 -0.00115 0.00000 0.00801
Hg6 0.00294 0.00000 0.00564

Xe3 moved by 0.00000 0.00000 -0.01500
F1 0.00001 0.00000 0.00747
F2 0.00002 0.00000 0.00632
F3 0.00003 0.00000 0.00747
F4 0.00003 0.00000 0.00640
F5 0.00002 0.00000 0.00749
F6 0.00005 0.00000 0.00641
F7 0.00003 0.00000 0.00741
F8 0.00003 0.00000 0.00631
F9 0.00001 0.00000 0.00748
F10 0.00001 0.00000 0.00634
F11 0.00002 0.00000 0.00748
F12 0.00002 0.00000 0.00632
F13 -0.00015 0.00000 -0.01764
F14 0.00108 0.00000 -0.24487
F15 0.00012 0.00000 0.00839
F16 0.00002 0.00000 0.00166
F17 0.00005 0.00000 0.00733
F18 0.00002 0.00000 0.00663
F19 0.00415 0.00000 0.00143
F20 0.00646 0.00000 0.00856
F21 0.00102 0.00000 0.00554
F22 -0.00368 0.00000 0.00702
F23 -0.00491 0.00000 -0.22986
F24 -0.00660 0.00000 -0.03410
F25 -0.00189 0.00000 0.00196
F26 -0.00294 0.00000 0.00390
F27 0.00483 0.00000 0.00065
F28 0.00582 0.00000 0.00770
F29 -0.00290 0.00000 0.00254
F30 -0.00426 0.00000 0.00659
F31 0.00003 0.00000 0.00727
F32 0.00012 0.00000 0.00644
F33 -0.00018 0.00000 0.00815
F34 0.00007 0.00000 0.00594
F35 -0.00222 0.00000 0.00664
F36 -0.00099 0.00000 0.00650
Xe1 -0.00001 0.00000 -0.01385
Xe2 -0.00006 0.00000 -0.01384
Xe3 -0.00362 0.00000 0.53393
Xe4 -0.00001 0.00000 -0.01377
Xe5 -0.00002 0.00000 -0.01380
Xe6 -0.00002 0.00000 -0.01381
Xe7 -0.00012 0.00000 -0.00860
Xe8 -0.00004 0.00000 -0.01446
Xe9 -0.00006 0.00000 -0.01372
Xe10 -0.00005 0.00000 -0.01397
Xe11 -0.00015 0.00000 -0.01378
Xe12 0.00029 0.00000 -0.01385
Hg1 -0.00076 0.00000 -0.00852
Hg2 0.01306 0.00000 -0.00484
Hg3 -0.00256 0.00000 -0.01048
Hg4 -0.00115 0.00000 -0.00797
Hg5 -0.00293 0.00000 -0.01034
Hg6 0.00488 0.00000 -0.01162

Xe5 moved by 0.01034 0.01087 0.00000
F1 0.00004 0.00003 0.00057
F2 -0.00006 -0.00010 -0.00061
F3 0.00003 0.00000 0.00057
F4 0.00003 -0.00001 -0.00051
F5 0.00002 0.00000 0.00060
F6 0.00005 0.00000 -0.00049
F7 -0.00005 -0.00010 0.00053
F8 0.00006 0.00003 -0.00058
F9 0.02114 0.02257 0.00086
F10 0.00123 0.00126 -0.00062
F11 0.00124 0.00126 0.00064
F12 0.02114 0.02257 -0.00085
F13 0.00006 0.00000 0.00077
F14 -0.00017 0.00000 -0.00104
F15 0.00012 0.00000 0.00048
F16 0.00002 0.00000 -0.00037
F17 0.00005 -0.00001 0.00049
F18 0.00003 0.00000 -0.00060
F19 0.00496 0.00000 -0.00314
F20 0.00564 0.00000 0.00392
F21 -0.00204 0.00000 0.00047
F22 -0.00268 0.00000 0.00262
F23 -0.00156 0.00000 0.00080
F24 -0.00110 0.00000 -0.00268
F25 -0.00268 0.00000 -0.00262
F26 -0.00204 0.00000 -0.00047
F27 0.00564 0.00000 -0.00392
F28 0.00496 0.00000 0.00314
F29 -0.00357 0.00000 -0.00202
F30 -0.00357 0.00000 0.00202
F31 0.00002 0.00000 0.00037
F32 0.00012 0.00000 -0.00048
F33 -0.00017 0.00000 0.00104
F34 0.00006 0.00000 -0.00077
F35 -0.00110 0.00000 0.00268
F36 -0.00156 0.00000 -0.00080
Xe1 0.00000 0.00002 -0.00005
Xe2 -0.00007 0.00000 -0.00004
Xe3 0.00020 0.00000 -0.00012
Xe4 0.00160 0.00194 -0.00003
Xe5 -0.04785 -0.05143 -0.00001
Xe6 0.00159 0.00194 0.00008
Xe7 -0.00013 0.00000 0.00004
Xe8 -0.00005 0.00000 0.00017
Xe9 -0.00005 0.00002 0.00004
Xe10 -0.00005 0.00000 -0.00017
Xe11 -0.00013 0.00000 -0.00004
Xe12 0.00019 0.00000 0.00012
Hg1 -0.00165 0.00000 0.00132
Hg2 0.00391 0.00000 0.00299
Hg3 -0.00165 0.00000 -0.00132
Hg4 -0.00204 0.00000 0.00116
Hg5 -0.00204 0.00000 -0.00117
Hg6 0.00391 0.00000 -0.00299

Xe5 moved by -0.01034 -0.01087 0.00000
F1 -0.00002 -0.00003 0.00057
F2 0.00010 0.00010 -0.00061
F3 0.00003 0.00000 0.00057
F4 0.00004 0.00001 -0.00051
F5 0.00002 0.00000 0.00060
F6 0.00005 0.00000 -0.00049
F7 0.00011 0.00010 0.00053
F8 0.00000 -0.00003 -0.00058
F9 -0.02111 -0.02257 0.00085
F10 -0.00121 -0.00126 -0.00062
F11 -0.00120 -0.00126 0.00063
F12 -0.02110 -0.02257 -0.00086
F13 0.00006 0.00000 0.00077
F14 -0.00017 0.00000 -0.00104
F15 0.00012 0.00000 0.00048
F16 0.00002 0.00000 -0.00037
F17 0.00006 0.00001 0.00049
F18 0.00002 0.00000 -0.00060
F19 0.00496 0.00000 -0.00314
F20 0.00564 0.00000 0.00392
F21 -0.00204 0.00000 0.00046
F22 -0.00268 0.00000 0.00262
F23 -0.00156 0.00000 0.00080
F24 -0.00110 0.00000 -0.00268
F25 -0.00268 0.00000 -0.00262
F26 -0.00204 0.00000 -0.00047
F27 0.00564 0.00000 -0.00392
F28 0.00496 0.00000 0.00314
F29 -0.00357 0.00000 -0.00202
F30 -0.00357 0.00000 0.00202
F31 0.00002 0.00000 0.00037
F32 0.00012 0.00000 -0.00048
F33 -0.00017 0.00000 0.00104
F34 0.00006 0.00000 -0.00077
F35 -0.00110 0.00000 0.00269
F36 -0.00156 0.00000 -0.00080
Xe1 -0.00003 -0.00002 -0.00005
Xe2 -0.00007 0.00000 -0.00004
Xe3 0.00020 0.00000 -0.00012
Xe4 -0.00163 -0.00194 -0.00003
Xe5 0.04780 0.05143 0.00002
Xe6 -0.00164 -0.00194 0.00008
Xe7 -0.00013 0.00000 0.00004
Xe8 -0.00005 0.00000 0.00017
Xe9 -0.00008 -0.00002 0.00004
Xe10 -0.00005 0.00000 -0.00017
Xe11 -0.00013 0.00000 -0.00004
Xe12 0.00019 0.00000 0.00012
Hg1 -0.00165 0.00000 0.00133
Hg2 0.00391 0.00000 0.00299
Hg3 -0.00165 0.00000 -0.00133
Hg4 -0.00204 0.00000 0.00116
Hg5 -0.00204 0.00000 -0.00116
Hg6 0.00391 0.00000 -0.00299

Xe5 moved by 0.00000 0.00000 0.01500
F1 0.00001 0.00000 -0.00729
F2 0.00002 0.00000 -0.00237
F3 0.00003 0.00000 -0.00618
F4 0.00004 0.00000 -0.00766
F5 0.00003 0.00000 -0.00623
F6 0.00005 0.00000 -0.00728
F7 0.00003 0.00000 -0.00137
F8 0.00003 0.00000 -0.00841
F9 -0.00005 0.00000 0.24147
F10 0.00001 0.00000 0.01985
F11 0.00001 0.00000 0.02115
F12 -0.00005 0.00000 0.25797
F13 0.00007 0.00000 -0.00586
F14 -0.00017 0.00000 -0.00806
F15 0.00012 0.00000 -0.00633
F16 0.00003 0.00000 -0.00719
F17 0.00005 0.00000 -0.00666
F18 0.00003 0.00000 -0.00734
F19 0.00581 0.00000 -0.00764
F20 0.00484 0.00000 -0.00059
F21 -0.00293 0.00000 -0.00385
F22 -0.00190 0.00000 -0.00190
F23 -0.00100 0.00000 -0.00641
F24 -0.00221 0.00000 -0.00660
F25 -0.00345 0.00000 -0.00716
F26 -0.00115 0.00000 -0.00478
F27 0.00644 0.00000 -0.00844
F28 0.00411 0.00000 -0.00136
F29 -0.00425 0.00000 -0.00653
F30 -0.00289 0.00000 -0.00248
F31 0.00001 0.00000 -0.00645
F32 0.00012 0.00000 -0.00730
F33 -0.00016 0.00000 -0.00600
F34 0.00006 0.00000 -0.00740
F35 0.00001 0.00000 -0.00123
F36 -0.00213 0.00000 -0.00801
Xe1 -0.00002 0.00000 0.01445
Xe2 -0.00007 0.00000 0.01355
Xe3 0.00028 0.00000 0.01368
Xe4 -0.00002 0.00000 0.00761
Xe5 0.00012 0.00000 -0.55093
Xe6 -0.00003 0.00000 0.00755
Xe7 -0.00015 0.00000 0.01361
Xe8 -0.00005 0.00000 0.01375
Xe9 -0.00007 0.00000 0.01451
Xe10 -0.00005 0.00000 0.01347
Xe11 -0.00011 0.00000 0.01354
Xe12 0.00010 0.00000 0.01393
Hg1 -0.00256 0.00000 0.01037
Hg2 0.00487 0.00000 0.01152
Hg3 -0.00075 0.00000 0.00773
Hg4 -0.00292 0.00000 0.01019
Hg5 -0.00116 0.00000 0.00786
Hg6 0.00295 0.00000 0.00554

Xe5 moved by 0.00000 0.00000 -0.01500
F1 0.00001 0.00000 0.00841
F2 0.00002 0.00000 0.00129
F3 0.00003 0.00000 0.00732
F4 0.00003 0.00000 0.00665
F5 0.00002 0.00000 0.00742
F6 0.00005 0.00000 0.00630
F7 0.00003 0.00000 0.00229
F8 0.00003 0.00000 0.00729
F9 0.00009 0.00000 -0.25797
F10 0.00002 0.00000 -0.02113
F11 0.00002 0.00000 -0.01984
F12 0.00009 0.00000 -0.24147
F13 0.00005 0.00000 0.00740
F14 -0.00016 0.00000 0.00600
F15 0.00012 0.00000 0.00728
F16 0.00001 0.00000 0.00646
F17 0.00005 0.00000 0.00764
F18 0.00002 0.00000 0.00615
F19 0.00411 0.00000 0.00136
F20 0.00644 0.00000 0.00844
F21 -0.00115 0.00000 0.00478
F22 -0.00346 0.00000 0.00716
F23 -0.00213 0.00000 0.00801
F24 0.00001 0.00000 0.00123
F25 -0.00190 0.00000 0.00190
F26 -0.00293 0.00000 0.00384
F27 0.00484 0.00000 0.00059
F28 0.00581 0.00000 0.00764
F29 -0.00290 0.00000 0.00248
F30 -0.00425 0.00000 0.00653
F31 0.00003 0.00000 0.00718
F32 0.00012 0.00000 0.00636
F33 -0.00018 0.00000 0.00806
F34 0.00007 0.00000 0.00586
F35 -0.00221 0.00000 0.00660
F36 -0.00100 0.00000 0.00641
Xe1 -0.00001 0.00000 -0.01452
Xe2 -0.00006 0.00000 -0.01362
Xe3 0.00011 0.00000 -0.01392
Xe4 -0.00001 0.00000 -0.00752
Xe5 -0.00017 0.00000 0.55094
Xe6 -0.00002 0.00000 -0.00757
Xe7 -0.00010 0.00000 -0.01354
Xe8 -0.00004 0.00000 -0.01341
Xe9 -0.00006 0.00000 -0.01445
Xe10 -0.00005 0.00000 -0.01381
Xe11 -0.00015 0.00000 -0.01361
Xe12 0.00029 0.00000 -0.01368
Hg1 -0.00075 0.00000 -0.00773
Hg2 0.00295 0.00000 -0.00554
Hg3 -0.00255 0.00000 -0.01037
Hg4 -0.00116 0.00000 -0.00786
Hg5 -0.00292 0.00000 -0.01019
Hg6 0.00487 0.00000 -0.01152

Xe7 moved by 0.01034 0.01087 0.00000
F1 0.00001 0.00000 0.00058
F2 0.00002 0.00000 -0.00058
F3 0.00003 0.00000 0.00058
F4 0.00003 0.00000 -0.00050
F5 0.00002 0.00000 0.00061
F6 0.00005 0.00000 -0.00049
F7 0.00003 0.00000 0.00052
F8 0.00003 -0.00001 -0.00056
F9 0.00002 0.00000 0.00060
F10 0.00001 0.00000 -0.00056
F11 0.00002 0.00000 0.00059
F12 0.00002 0.00000 -0.00058
F13 0.02126 0.02264 0.00082
F14 0.00102 0.00124 -0.00115
F15 0.00136 0.00129 0.00054
F16 0.02123 0.02267 -0.00084
F17 0.00008 0.00003 0.00051
F18 -0.00006 -0.00010 -0.00062
F19 0.00496 0.00000 -0.00314
F20 0.00564 0.00000 0.00393
F21 -0.00203 0.00000 0.00047
F22 -0.00268 0.00000 0.00263
F23 -0.00163 -0.00010 0.00082
F24 -0.00108 0.00003 -0.00270
F25 -0.00268 0.00000 -0.00262
F26 -0.00204 0.00000 -0.00046
F27 0.00564 0.00000 -0.00391
F28 0.00496 0.00000 0.00315
F29 -0.00357 0.00000 -0.00202
F30 -0.00357 0.00000 0.00203
F31 0.00002 0.00000 0.00038
F32 0.00012 0.00000 -0.00047
F33 -0.00017 0.00000 0.00105
F34 0.00006 0.00000 -0.00076
F35 -0.00110 0.00000 0.00269
F36 -0.00156 0.00000 -0.00079
Xe1 -0.00002 0.00000 -0.00006
Xe2 -0.00007 0.00000 -0.00005
Xe3 0.00171 0.00184 -0.00019
Xe4 -0.00002 0.00000 0.00003
Xe5 -0.00003 0.00000 -0.00001
Xe6 -0.00003 0.00000 -0.00002
Xe7 -0.04803 -0.05152 0.00051
Xe8 0.00158 0.00196 0.00025
Xe9 -0.00005 0.00002 0.00002
Xe10 -0.00005 0.00000 -0.00019
Xe11 -0.00013 0.00000 -0.00006
Xe12 0.00019 0.00000 0.00010
Hg1 -0.00165 0.00000 0.00132
Hg2 0.00391 0.00001 0.00299
Hg3 -0.00165 0.00000 -0.00133
Hg4 -0.00204 0.00000 0.00115
Hg5 -0.00204 0.00000 -0.00117
Hg6 0.00391 0.00000 -0.00300

Xe7 moved by -0.01034 -0.01087 0.00000
F1 0.00001 0.00000 0.00056
F2 0.00002 0.00000 -0.00060
F3 0.00003 0.00000 0.00057
F4 0.00003 0.00000 -0.00051
F5 0.00002 0.00000 0.00059
F6 0.00005 0.00000 -0.00050
F7 0.00003 0.00000 0.00050
F8 0.00004 0.00001 -0.00058
F9 0.00002 0.00000 0.00058
F10 0.00001 0.00000 -0.00058
F11 0.00002 0.00000 0.00058
F12 0.00002 0.00000 -0.00059
F13 -0.02114 -0.02264 0.00129
F14 -0.00135 -0.00124 -0.00102
F15 -0.00113 -0.00129 0.00051
F16 -0.02119 -0.02267 -0.00041
F17 0.00002 -0.00003 0.00049
F18 0.00011 0.00010 -0.00062
F19 0.00496 0.00000 -0.00315
F20 0.00564 0.00000 0.00392
F21 -0.00204 0.00000 0.00046
F22 -0.00268 0.00000 0.00262
F23 -0.00150 0.00010 0.00081
F24 -0.00113 -0.00003 -0.00269
F25 -0.00268 0.00000 -0.00263
F26 -0.00204 0.00000 -0.00047
F27 0.00564 0.00000 -0.00392
F28 0.00496 0.00000 0.00314
F29 -0.00357 0.00000 -0.00203
F30 -0.00357 0.00000 0.00202
F31 0.00002 0.00000 0.00037
F32 0.00012 0.00000 -0.00048
F33 -0.00017 0.00000 0.00103
F34 0.00006 0.00000 -0.00078
F35 -0.00110 0.00000 0.00268
F36 -0.00156 0.00000 -0.00081
Xe1 -0.00002 0.00000 -0.00003
Xe2 -0.00007 0.00000 -0.00002
Xe3 -0.00132 -0.00184 -0.00018
Xe4 -0.00002 0.00000 0.00006
Xe5 -0.00003 0.00000 0.00002
Xe6 -0.00003 0.00000 0.00001
Xe7 0.04777 0.05152 -0.00049
Xe8 -0.00168 -0.00196 0.00025
Xe9 -0.00008 -0.00002 0.00005
Xe10 -0.00005 0.00000 -0.00016
Xe11 -0.00013 0.00000 -0.00003
Xe12 0.00019 0.00000 0.00013
Hg1 -0.00165 0.00000 0.00133
Hg2 0.00391 -0.00001 0.00300
Hg3 -0.00165 0.00000 -0.00131
Hg4 -0.00204 0.00000 0.00117
Hg5 -0.00204 0.00000 -0.00115
Hg6 0.00391 0.00000 -0.00298

Xe7 moved by 0.00000 0.00000 0.01500
F1 0.00001 0.00000 -0.00622
F2 0.00002 0.00000 -0.00737
F3 0.00003 0.00000 -0.00622
F4 0.00004 0.00000 -0.00729
F5 0.00003 0.00000 -0.00619
F6 0.00005 0.00000 -0.00727
F7 0.00003 0.00000 -0.00621
F8 0.00003 0.00000 -0.00769
F9 0.00002 0.00000 -0.00621
F10 0.00001 0.00000 -0.00732
F11 0.00002 0.00000 -0.00620
F12 0.00002 0.00000 -0.00737
F13 -0.00050 0.00000 0.24408
F14 -0.00016 0.00000 0.01782
F15 0.00016 0.00000 0.02125
F16 -0.00038 0.00000 0.25761
F17 0.00005 0.00000 -0.00734
F18 0.00002 0.00000 -0.00234
F19 0.00581 0.00000 -0.00762
F20 0.00484 0.00000 -0.00057
F21 -0.00278 0.00000 -0.00383
F22 -0.00194 0.00000 -0.00189
F23 -0.00132 0.00000 -0.00165
F24 -0.00247 0.00000 -0.00790
F25 -0.00345 0.00000 -0.00714
F26 -0.00115 0.00000 -0.00476
F27 0.00644 0.00000 -0.00842
F28 0.00412 0.00000 -0.00134
F29 -0.00424 0.00000 -0.00651
F30 -0.00290 0.00000 -0.00246
F31 0.00001 0.00000 -0.00642
F32 0.00012 0.00000 -0.00727
F33 -0.00016 0.00000 -0.00597
F34 0.00006 0.00000 -0.00737
F35 0.00000 0.00000 -0.00121
F36 -0.00212 0.00000 -0.00798
Xe1 -0.00002 0.00000 0.01352
Xe2 -0.00007 0.00000 0.01353
Xe3 0.00037 0.00000 0.00852
Xe4 -0.00002 0.00000 0.01356
Xe5 -0.00003 0.00000 0.01358
Xe6 -0.00003 0.00000 0.01356
Xe7 0.00075 0.00000 -0.55192
Xe8 -0.00004 0.00000 0.00760
Xe9 -0.00007 0.00000 0.01447
Xe10 -0.00005 0.00000 0.01340
Xe11 -0.00011 0.00000 0.01347
Xe12 0.00010 0.00000 0.01386
Hg1 -0.00256 0.00000 0.01031
Hg2 0.00527 0.00000 0.01216
Hg3 -0.00075 0.00000 0.00769
Hg4 -0.00292 0.00000 0.01015
Hg5 -0.00117 0.00000 0.00782
Hg6 0.00295 0.00000 0.00550

Xe7 moved by 0.00000 0.00000 -0.01500
F1 0.00001 0.00000 0.00735
F2 0.00002 0.00000 0.00620
F3 0.00003 0.00000 0.00735
F4 0.00003 0.00000 0.00628
F5 0.00002 0.00000 0.00738
F6 0.00005 0.00000 0.00629
F7 0.00003 0.00000 0.00722
F8 0.00003 0.00000 0.00655
F9 0.00001 0.00000 0.00738
F10 0.00001 0.00000 0.00619
F11 0.00002 0.00000 0.00737
F12 0.00002 0.00000 0.00621
F13 0.00068 0.00000 -0.26034
F14 -0.00018 0.00000 -0.02002
F15 0.00008 0.00000 -0.02015
F16 0.00038 0.00000 -0.24075
F17 0.00005 0.00000 0.00830
F18 0.00003 0.00000 0.00124
F19 0.00411 0.00000 0.00134
F20 0.00643 0.00000 0.00842
F21 -0.00130 0.00000 0.00476
F22 -0.00342 0.00000 0.00714
F23 -0.00180 0.00000 0.00316
F24 0.00027 0.00000 0.00255
F25 -0.00191 0.00000 0.00188
F26 -0.00292 0.00000 0.00382
F27 0.00484 0.00000 0.00057
F28 0.00580 0.00000 0.00762
F29 -0.00290 0.00000 0.00246
F30 -0.00425 0.00000 0.00651
F31 0.00003 0.00000 0.00715
F32 0.00012 0.00000 0.00633
F33 -0.00018 0.00000 0.00803
F34 0.00007 0.00000 0.00583
F35 -0.00221 0.00000 0.00658
F36 -0.00100 0.00000 0.00638
Xe1 -0.00001 0.00000 -0.01362
Xe2 -0.00006 0.00000 -0.01361
Xe3 0.00001 0.00000 -0.00876
Xe4 -0.00001 0.00000 -0.01348
Xe5 -0.00002 0.00000 -0.01357
Xe6 -0.00002 0.00000 -0.01358
Xe7 -0.00102 0.00000 0.55219
Xe8 -0.00005 0.00000 -0.00727
Xe9 -0.00006 0.00000 -0.01438
Xe10 -0.00005 0.00000 -0.01374
Xe11 -0.00015 0.00000 -0.01355
Xe12 0.00029 0.00000 -0.01362
Hg1 -0.00075 0.00000 -0.00767
Hg2 0.00255 0.00000 -0.00619
Hg3 -0.00255 0.00000 -0.01033
Hg4 -0.00116 0.00000 -0.00781
Hg5 -0.00291 0.00000 -0.01015
Hg6 0.00487 0.00000 -0.01148

Xe8 moved by 0.01034 0.01087 0.00000
F1 0.00001 0.00000 0.00057
F2 0.00002 0.00000 -0.00059
F3 0.00003 0.00000 0.00057
F4 0.00003 0.00000 -0.00051
F5 0.00002 0.00000 0.00060
F6 0.00005 0.00000 -0.00049
F7 0.00006 0.00003 0.00052
F8 -0.00005 -0.00010 -0.00059
F9 0.00002 0.00000 0.00059
F10 0.00001 -0.00001 -0.00057
F11 0.00002 0.00000 0.00059
F12 0.00002 0.00000 -0.00059
F13 -0.00002 -0.00010 0.00079
F14 -0.00014 0.00003 -0.00104
F15 0.02123 0.02256 0.00073
F16 0.00124 0.00127 -0.00043
F17 0.00126 0.00126 0.00055
F18 0.02113 0.02256 -0.00087
F19 0.00496 0.00000 -0.00314
F20 0.00564 0.00000 0.00392
F21 -0.00204 0.00000 0.00047
F22 -0.00268 0.00000 0.00262
F23 -0.00157 -0.00001 0.00080
F24 -0.00110 0.00000 -0.00268
F25 -0.00268 0.00000 -0.00262
F26 -0.00204 0.00000 -0.00047
F27 0.00564 0.00000 -0.00392
F28 0.00496 0.00000 0.00314
F29 -0.00357 0.00000 -0.00202
F30 -0.00357 0.00000 0.00202
F31 0.00002 0.00000 0.00037
F32 0.00012 0.00000 -0.00048
F33 -0.00017 0.00000 0.00103
F34 0.00006 0.00000 -0.00077
F35 -0.00110 0.00000 0.00268
F36 -0.00156 0.00000 -0.00081
Xe1 -0.00002 0.00000 -0.00004
Xe2 -0.00007 0.00000 -0.00004
Xe3 0.00021 0.00002 -0.00012
Xe4 0.00000 0.00002 0.00004
Xe5 -0.00003 0.00000 0.00000
Xe6 -0.00003 0.00000 -0.00001
Xe7 0.00151 0.00196 -0.00004
Xe8 -0.04787 -0.05142 0.00019
Xe9 0.00155 0.00194 0.00011
Xe10 -0.00005 0.00000 -0.00017
Xe11 -0.00013 0.00000 -0.00004
Xe12 0.00019 0.00000 0.00013
Hg1 -0.00165 0.00000 0.00132
Hg2 0.00391 0.00000 0.00298
Hg3 -0.00165 0.00000 -0.00132
Hg4 -0.00204 0.00000 0.00116
Hg5 -0.00204 0.00000 -0.00117
Hg6 0.00391 0.00000 -0.00299

Xe8 moved by -0.01034 -0.01087 0.00000
F1 0.00001 0.00000 0.00057
F2 0.00002 0.00000 -0.00059
F3 0.00003 0.00000 0.00057
F4 0.00003 0.00000 -0.00051
F5 0.00002 0.00000 0.00060
F6 0.00005 0.00000 -0.00049
F7 0.00000 -0.00003 0.00051
F8 0.00011 0.00010 -0.00059
F9 0.00002 0.00000 0.00059
F10 0.00002 0.00001 -0.00057
F11 0.00002 0.00000 0.00059
F12 0.00002 0.00000 -0.00059
F13 0.00015 0.00010 0.00079
F14 -0.00020 -0.00003 -0.00104
F15 -0.02100 -0.02256 0.00075
F16 -0.00121 -0.00127 -0.00042
F17 -0.00116 -0.00125 0.00054
F18 -0.02108 -0.02256 -0.00086
F19 0.00496 0.00000 -0.00314
F20 0.00564 0.00000 0.00392
F21 -0.00204 0.00000 0.00046
F22 -0.00268 0.00000 0.00262
F23 -0.00156 0.00001 0.00080
F24 -0.00110 0.00000 -0.00268
F25 -0.00268 0.00000 -0.00262
F26 -0.00204 0.00000 -0.00047
F27 0.00564 0.00000 -0.00392
F28 0.00496 0.00000 0.00314
F29 -0.00357 0.00000 -0.00202
F30 -0.00357 0.00000 0.00202
F31 0.00002 0.00000 0.00037
F32 0.00012 0.00000 -0.00048
F33 -0.00017 0.00000 0.00104
F34 0.00006 0.00000 -0.00077
F35 -0.00110 0.00000 0.00269
F36 -0.00156 0.00000 -0.00080
Xe1 -0.00002 0.00000 -0.00005
Xe2 -0.00007 0.00000 -0.00004
Xe3 0.00018 -0.00002 -0.00011
Xe4 -0.00003 -0.00002 0.00004
Xe5 -0.00003 0.00000 0.00001
Xe6 -0.00003 0.00000 0.00000
Xe7 -0.00176 -0.00196 -0.00004
Xe8 0.04777 0.05142 0.00016
Xe9 -0.00168 -0.00194 0.00012
Xe10 -0.00005 0.00000 -0.00017
Xe11 -0.00013 0.00000 -0.00004
Xe12 0.00019 0.00000 0.00012
Hg1 -0.00165 0.00000 0.00133
Hg2 0.00391 0.00000 0.00300
Hg3 -0.00165 0.00000 -0.00132
Hg4 -0.00204 0.00000 0.00117
Hg5 -0.00204 0.00000 -0.00116
Hg6 0.00391 0.00000 -0.00299

Xe8 moved by 0.00000 0.00000 0.01500
F1 0.00001 0.00000 -0.00625
F2 0.00002 0.00000 -0.00740
F3 0.00003 0.00000 -0.00625
F4 0.00004 0.00000 -0.00732
F5 0.00003 0.00000 -0.00622
F6 0.00005 0.00000 -0.00730
F7 0.00004 0.00000 -0.00735
F8 0.00003 0.00000 -0.00235
F9 0.00002 0.00000 -0.00616
F10 0.00001 0.00000 -0.00772
F11 0.00002 0.00000 -0.00624
F12 0.00002 0.00000 -0.00737
F13 0.00006 0.00000 -0.00094
F14 -0.00017 0.00000 -0.00906
F15 0.00001 0.00000 0.24095
F16 0.00002 0.00000 0.02024
F17 0.00005 0.00000 0.02103
F18 -0.00007 0.00000 0.25804
F19 0.00581 0.00000 -0.00764
F20 0.00484 0.00000 -0.00059
F21 -0.00294 0.00000 -0.00385
F22 -0.00190 0.00000 -0.00190
F23 -0.00097 0.00000 -0.00675
F24 -0.00219 0.00000 -0.00648
F25 -0.00345 0.00000 -0.00716
F26 -0.00115 0.00000 -0.00478
F27 0.00644 0.00000 -0.00844
F28 0.00411 0.00000 -0.00136
F29 -0.00425 0.00000 -0.00653
F30 -0.00289 0.00000 -0.00248
F31 0.00001 0.00000 -0.00645
F32 0.00012 0.00000 -0.00730
F33 -0.00016 0.00000 -0.00600
F34 0.00006 0.00000 -0.00740
F35 0.00001 0.00000 -0.00123
F36 -0.00213 0.00000 -0.00801
Xe1 -0.00002 0.00000 0.01359
Xe2 -0.00007 0.00000 0.01360
Xe3 0.00028 0.00000 0.01450
Xe4 -0.00002 0.00000 0.01453
Xe5 -0.00003 0.00000 0.01359
Xe6 -0.00003 0.00000 0.01364
Xe7 -0.00012 0.00000 0.00747
Xe8 0.00014 0.00000 -0.55057
Xe9 -0.00007 0.00000 0.00761
Xe10 -0.00005 0.00000 0.01346
Xe11 -0.00011 0.00000 0.01353
Xe12 0.00010 0.00000 0.01392
Hg1 -0.00256 0.00000 0.01037
Hg2 0.00483 0.00000 0.01148
Hg3 -0.00075 0.00000 0.00773
Hg4 -0.00292 0.00000 0.01019
Hg5 -0.00116 0.00000 0.00786
Hg6 0.00295 0.00000 0.00554

Xe8 moved by 0.00000 0.00000 -0.01500
F1 0.00001 0.00000 0.00738
F2 0.00002 0.00000 0.00624
F3 0.00003 0.00000 0.00738
F4 0.00003 0.00000 0.00631
F5 0.00002 0.00000 0.00741
F6 0.00005 0.00000 0.00633
F7 0.00003 0.00000 0.00834
F8 0.00003 0.00000 0.00130
F9 0.00002 0.00000 0.00733
F10 0.00001 0.00000 0.00659
F11 0.00002 0.00000 0.00741
F12 0.00002 0.00000 0.00621
F13 0.00006 0.00000 0.00240
F14 -0.00016 0.00000 0.00702
F15 0.00023 0.00000 -0.25765
F16 0.00002 0.00000 -0.02113
F17 0.00005 0.00000 -0.01990
F18 0.00011 0.00000 -0.24155
F19 0.00411 0.00000 0.00136
F20 0.00644 0.00000 0.00844
F21 -0.00114 0.00000 0.00478
F22 -0.00346 0.00000 0.00716
F23 -0.00216 0.00000 0.00835
F24 -0.00001 0.00000 0.00111
F25 -0.00190 0.00000 0.00190
F26 -0.00293 0.00000 0.00384
F27 0.00484 0.00000 0.00059
F28 0.00581 0.00000 0.00764
F29 -0.00290 0.00000 0.00248
F30 -0.00425 0.00000 0.00653
F31 0.00003 0.00000 0.00718
F32 0.00012 0.00000 0.00636
F33 -0.00018 0.00000 0.00806
F34 0.00007 0.00000 0.00586
F35 -0.00221 0.00000 0.00659
F36 -0.00100 0.00000 0.00641
Xe1 -0.00001 0.00000 -0.01368
Xe2 -0.00006 0.00000 -0.01367
Xe3 0.00011 0.00000 -0.01476
Xe4 -0.00001 0.00000 -0.01443
Xe5 -0.00002 0.00000 -0.01358
Xe6 -0.00002 0.00000 -0.01364
Xe7 -0.00013 0.00000 -0.00739
Xe8 -0.00024 0.00000 0.55087
Xe9 -0.00007 0.00000 -0.00755
Xe10 -0.00005 0.00000 -0.01380
Xe11 -0.00015 0.00000 -0.01361
Xe12 0.00029 0.00000 -0.01368
Hg1 -0.00075 0.00000 -0.00773
Hg2 0.00299 0.00000 -0.00550
Hg3 -0.00255 0.00000 -0.01037
Hg4 -0.00116 0.00000 -0.00785
Hg5 -0.00292 0.00000 -0.01019
Hg6 0.00487 0.00000 -0.01151

Hg1 moved by 0.01034 0.01087 0.00000
F1 0.00001 0.00000 0.00088
F2 0.00002 0.00000 -0.00028
F3 0.00003 0.00000 0.00088
F4 0.00003 0.00000 -0.00020
F5 0.00002 0.00000 0.00091
F6 0.00005 0.00000 -0.00018
F7 0.00003 0.00000 0.00082
F8 0.00003 0.00000 -0.00026
F9 0.00002 0.00000 0.00090
F10 0.00001 0.00000 -0.00026
F11 0.00002 0.00000 0.00090
F12 0.00002 0.00000 -0.00028
F13 0.00006 0.00000 0.00108
F14 -0.00016 0.00000 -0.00073
F15 0.00012 0.00000 0.00079
F16 0.00002 0.00000 -0.00006
F17 0.00005 0.00000 0.00080
F18 0.00002 0.00000 -0.00029
F19 0.04823 0.00184 -0.03735
F20 0.00339 0.01642 0.00144
F21 -0.00465 0.01378 -0.00179
F22 0.04245 0.00205 -0.02855
F23 -0.00168 -0.00011 0.00123
F24 -0.00080 0.00016 -0.00199
F25 -0.00264 0.00000 -0.00242
F26 -0.00208 0.00000 -0.00027
F27 0.00563 0.00000 -0.00372
F28 0.00499 0.00000 0.00335
F29 -0.00280 0.00008 -0.00189
F30 -0.00382 -0.00023 0.00259
F31 0.00002 0.00000 0.00069
F32 0.00012 0.00000 -0.00016
F33 -0.00017 0.00000 0.00136
F34 0.00006 0.00000 -0.00047
F35 -0.00115 0.00000 0.00286
F36 -0.00154 0.00000 -0.00047
Xe1 -0.00002 0.00000 -0.00067
Xe2 -0.00007 0.00000 -0.00066
Xe3 0.00014 0.00000 -0.00073
Xe4 -0.00002 0.00000 -0.00058
Xe5 -0.00003 0.00000 -0.00062
Xe6 -0.00003 0.00000 -0.00063
Xe7 -0.00013 0.00000 -0.00058
Xe8 -0.00005 0.00000 -0.00045
Xe9 -0.00007 0.00000 -0.00058
Xe10 -0.00005 0.00000 -0.00079
Xe11 -0.00013 0.00000 -0.00066
Xe12 0.00020 0.00000 -0.00051
Hg1 -0.09485 -0.03887 0.06994
Hg2 0.00886 0.00235 0.00303
Hg3 -0.00169 0.00000 -0.00174
Hg4 -0.00198 -0.00002 0.00077
Hg5 0.00193 0.00257 -0.00103
Hg6 0.00396 0.00000 -0.00338

Hg1 moved by -0.01034 -0.01087 0.00000
F1 0.00001 0.00000 0.00026
F2 0.00002 0.00000 -0.00090
F3 0.00003 0.00000 0.00026
F4 0.00003 0.00000 -0.00082
F5 0.00002 0.00000 0.00029
F6 0.00005 0.00000 -0.00080
F7 0.00003 0.00000 0.00020
F8 0.00003 0.00000 -0.00088
F9 0.00002 0.00000 0.00028
F10 0.00001 0.00000 -0.00088
F11 0.00002 0.00000 0.00028
F12 0.00002 0.00000 -0.00090
F13 0.00007 0.00000 0.00046
F14 -0.00018 0.00000 -0.00134
F15 0.00012 0.00000 0.00016
F16 0.00002 0.00000 -0.00069
F17 0.00005 0.00000 0.00018
F18 0.00003 0.00000 -0.00091
F19 -0.03665 -0.00252 0.02884
F20 0.00786 -0.01645 0.00559
F21 0.00061 -0.01379 0.00342
F22 -0.04961 -0.00134 0.03614
F23 -0.00144 0.00011 0.00038
F24 -0.00139 -0.00015 -0.00336
F25 -0.00271 0.00000 -0.00283
F26 -0.00200 0.00000 -0.00066
F27 0.00565 0.00000 -0.00412
F28 0.00493 0.00000 0.00293
F29 -0.00437 -0.00009 -0.00215
F30 -0.00333 0.00024 0.00144
F31 0.00002 0.00000 0.00006
F32 0.00012 0.00000 -0.00079
F33 -0.00017 0.00000 0.00072
F34 0.00006 0.00000 -0.00107
F35 -0.00105 0.00000 0.00251
F36 -0.00159 0.00000 -0.00113
Xe1 -0.00002 0.00000 0.00058
Xe2 -0.00007 0.00000 0.00058
Xe3 0.00025 0.00000 0.00050
Xe4 -0.00002 0.00000 0.00067
Xe5 -0.00003 0.00000 0.00063
Xe6 -0.00003 0.00000 0.00062
Xe7 -0.00013 0.00000 0.00066
Xe8 -0.00005 0.00000 0.00079
Xe9 -0.00007 0.00000 0.00066
Xe10 -0.00005 0.00000 0.00045
Xe11 -0.00013 0.00000 0.00058
Xe12 0.00019 0.00000 0.00074
Hg1 0.09168 0.03889 -0.06728
Hg2 -0.00098 -0.00236 0.00308
Hg3 -0.00161 0.00000 -0.00091
Hg4 -0.00210 0.00002 0.00156
Hg5 -0.00605 -0.00255 -0.00145
Hg6 0.00387 0.00000 -0.00260

Hg1 moved by 0.00000 0.00000 0.01500
F1 0.00001 0.00000 -0.00396
F2 0.00002 0.00000 -0.00511
F3 0.00003 0.00000 -0.00396
F4 0.00004 0.00000 -0.00503
F5 0.00003 0.00000 -0.00393
F6 0.00005 0.00000 -0.00502
F7 0.00003 0.00000 -0.00402
F8 0.00003 0.00000 -0.00510
F9 0.00002 0.00000 -0.00394
F10 0.00001 0.00000 -0.00510
F11 0.00002 0.00000 -0.00394
F12 0.00002 0.00000 -0.00511
F13 0.00007 0.00000 -0.00362
F14 -0.00010 0.00000 -0.00578
F15 0.00012 0.00000 -0.00407
F16 0.00003 0.00000 -0.00489
F17 0.00005 0.00000 -0.00403
F18 0.00003 0.00000 -0.00512
F19 -0.04587 0.00000 0.06330
F20 0.01016 0.00000 0.03822
F21 0.00174 0.00000 0.03126
F22 -0.05914 0.00000 0.07213
F23 -0.00161 0.00000 -0.00476
F24 -0.00101 0.00000 -0.00441
F25 -0.00318 0.00000 -0.00564
F26 -0.00144 0.00000 -0.00335
F27 0.00612 0.00000 -0.00695
F28 0.00439 0.00000 0.00009
F29 -0.00392 0.00000 -0.00455
F30 -0.00344 0.00000 -0.00085
F31 0.00001 0.00000 -0.00416
F32 0.00012 0.00000 -0.00501
F33 -0.00016 0.00000 -0.00364
F34 0.00006 0.00000 -0.00518
F35 -0.00037 0.00000 0.00008
F36 -0.00194 0.00000 -0.00560
Xe1 -0.00002 0.00000 0.00901
Xe2 -0.00007 0.00000 0.00902
Xe3 0.00003 0.00000 0.00972
Xe4 -0.00002 0.00000 0.00910
Xe5 -0.00003 0.00000 0.00906
Xe6 -0.00003 0.00000 0.00905
Xe7 -0.00014 0.00000 0.00903
Xe8 -0.00005 0.00000 0.00923
Xe9 -0.00007 0.00000 0.00909
Xe10 -0.00005 0.00000 0.00889
Xe11 -0.00011 0.00000 0.00898
Xe12 0.00013 0.00000 0.00930
Hg1 0.09796 0.00000 -0.21140
Hg2 0.00427 0.00000 0.01056
Hg3 -0.00105 0.00000 0.00475
Hg4 -0.00260 0.00000 0.00784
Hg5 -0.00244 0.00000 0.00681
Hg6 0.00327 0.00000 0.00269

Hg1 moved by 0.00000 0.00000 -0.01500
F1 0.00001 0.00000 0.00509
F2 0.00002 0.00000 0.00393
F3 0.00003 0.00000 0.00509
F4 0.00003 0.00000 0.00402
F5 0.00002 0.00000 0.00512
F6 0.00005 0.00000 0.00403
F7 0.00003 0.00000 0.00503
F8 0.00003 0.00000 0.00395
F9 0.00002 0.00000 0.00510
F10 0.00001 0.00000 0.00395
F11 0.00002 0.00000 0.00510
F12 0.00002 0.00000 0.00393
F13 0.00006 0.00000 0.00515
F14 -0.00024 0.00000 0.00372
F15 0.00012 0.00000 0.00500
F16 0.00001 0.00000 0.00414
F17 0.00005 0.00000 0.00501
F18 0.00002 0.00000 0.00392
F19 0.05883 0.00000 -0.07111
F20 0.00086 0.00000 -0.03074
F21 -0.00554 0.00000 -0.02980
F22 0.05083 0.00000 -0.06557
F23 -0.00152 0.00000 0.00635
F24 -0.00119 0.00000 -0.00096
F25 -0.00218 0.00000 0.00038
F26 -0.00263 0.00000 0.00241
F27 0.00516 0.00000 -0.00090
F28 0.00553 0.00000 0.00618
F29 -0.00322 0.00000 0.00048
F30 -0.00371 0.00000 0.00489
F31 0.00002 0.00000 0.00489
F32 0.00012 0.00000 0.00406
F33 -0.00017 0.00000 0.00570
F34 0.00007 0.00000 0.00363
F35 -0.00184 0.00000 0.00528
F36 -0.00119 0.00000 0.00398
Xe1 -0.00001 0.00000 -0.00909
Xe2 -0.00007 0.00000 -0.00908
Xe3 0.00036 0.00000 -0.00994
Xe4 -0.00001 0.00000 -0.00899
Xe5 -0.00002 0.00000 -0.00903
Xe6 -0.00002 0.00000 -0.00904
Xe7 -0.00011 0.00000 -0.00894
Xe8 -0.00005 0.00000 -0.00887
Xe9 -0.00006 0.00000 -0.00900
Xe10 -0.00005 0.00000 -0.00921
Xe11 -0.00014 0.00000 -0.00904
Xe12 0.00026 0.00000 -0.00904
Hg1 -0.10135 0.00000 0.21417
Hg2 0.00350 0.00000 -0.00466
Hg3 -0.00225 0.00000 -0.00738
Hg4 -0.00148 0.00000 -0.00550
Hg5 -0.00158 0.00000 -0.00914
Hg6 0.00455 0.00000 -0.00866

Hg2 moved by 0.01034 0.01087 0.00000
F1 0.00001 0.00000 0.00024
F2 0.00002 0.00000 -0.00091
F3 0.00003 0.00000 0.00025
F4 0.00003 0.00000 -0.00083
F5 0.00002 0.00000 0.00027
F6 0.00005 0.00000 -0.00082
F7 0.00003 0.00000 0.00018
F8 0.00003 0.00000 -0.00090
F9 0.00002 0.00000 0.00026
F10 0.00001 0.00000 -0.00090
F11 0.00002 0.00000 0.00026
F12 0.00002 0.00000 -0.00091
F13 0.00007 0.00000 0.00012
F14 -0.00029 0.00010 0.00000
F15 0.00012 0.00000 0.00018
F16 0.00002 0.00000 -0.00084
F17 0.00005 0.00000 0.00016
F18 0.00003 0.00000 -0.00092
F19 0.00603 0.00012 -0.00336
F20 0.00525 -0.00030 0.00322
F21 0.05175 0.00665 0.03769
F22 -0.00619 0.01132 0.00801
F23 -0.00009 0.01574 0.00059
F24 0.05506 0.00134 0.07812
F25 -0.00271 0.00000 -0.00284
F26 -0.00199 0.00000 -0.00067
F27 0.00568 0.00000 -0.00414
F28 0.00492 0.00000 0.00292
F29 -0.00356 0.00000 -0.00223
F30 -0.00354 0.00000 0.00179
F31 0.00002 0.00000 0.00005
F32 0.00012 0.00000 -0.00080
F33 -0.00017 0.00000 0.00070
F34 0.00006 0.00000 -0.00109
F35 -0.00105 0.00000 0.00250
F36 -0.00159 0.00000 -0.00115
Xe1 -0.00002 0.00000 0.00061
Xe2 -0.00007 0.00000 0.00062
Xe3 0.00105 0.00170 -0.00624
Xe4 -0.00002 0.00000 0.00070
Xe5 -0.00003 0.00000 0.00066
Xe6 -0.00003 0.00000 0.00065
Xe7 -0.00013 0.00001 0.00097
Xe8 -0.00005 0.00000 0.00080
Xe9 -0.00007 0.00000 0.00070
Xe10 -0.00005 0.00000 0.00048
Xe11 -0.00013 0.00000 0.00061
Xe12 0.00019 0.00000 0.00078
Hg1 0.00330 0.00234 0.00152
Hg2 -0.11048 -0.03900 -0.11442
Hg3 -0.00161 0.00000 -0.00089
Hg4 -0.00209 0.00000 0.00160
Hg5 -0.00196 -0.00002 -0.00075
Hg6 0.00387 0.00000 -0.00258

Hg2 moved by -0.01034 -0.01087 0.00000
F1 0.00001 0.00000 0.00090
F2 0.00002 0.00000 -0.00026
F3 0.00003 0.00000 0.00091
F4 0.00003 0.00000 -0.00017
F5 0.00002 0.00000 0.00093
F6 0.00005 0.00000 -0.00016
F7 0.00003 0.00000 0.00084
F8 0.00003 0.00000 -0.00024
F9 0.00002 0.00000 0.00092
F10 0.00001 0.00000 -0.00024
F11 0.00002 0.00000 0.00092
F12 0.00002 0.00000 -0.00025
F13 0.00005 0.00000 0.00144
F14 -0.00004 -0.00010 -0.00211
F15 0.00012 0.00000 0.00078
F16 0.00002 0.00000 0.00011
F17 0.00005 0.00000 0.00083
F18 0.00002 0.00000 -0.00028
F19 0.00393 -0.00012 -0.00291
F20 0.00602 0.00030 0.00462
F21 -0.05856 -0.00601 -0.03976
F22 0.00081 -0.01159 -0.00330
F23 -0.00339 -0.01642 0.00138
F24 -0.05653 -0.00272 -0.08087
F25 -0.00264 0.00000 -0.00240
F26 -0.00208 0.00000 -0.00025
F27 0.00560 0.00000 -0.00370
F28 0.00500 0.00000 0.00336
F29 -0.00358 -0.00001 -0.00181
F30 -0.00360 0.00000 0.00226
F31 0.00002 0.00000 0.00071
F32 0.00012 0.00000 -0.00014
F33 -0.00017 0.00000 0.00138
F34 0.00006 0.00000 -0.00045
F35 -0.00116 0.00000 0.00288
F36 -0.00154 0.00000 -0.00045
Xe1 -0.00002 0.00000 -0.00071
Xe2 -0.00007 0.00000 -0.00070
Xe3 -0.00068 -0.00175 0.00631
Xe4 -0.00002 0.00000 -0.00062
Xe5 -0.00003 0.00000 -0.00066
Xe6 -0.00003 0.00000 -0.00067
Xe7 -0.00013 -0.00001 -0.00091
Xe8 -0.00005 0.00000 -0.00047
Xe9 -0.00007 0.00000 -0.00063
Xe10 -0.00005 0.00000 -0.00084
Xe11 -0.00013 0.00000 -0.00070
Xe12 0.00020 0.00000 -0.00055
Hg1 -0.00654 -0.00236 0.00098
Hg2 0.12057 0.04074 0.12083
Hg3 -0.00170 0.00000 -0.00177
Hg4 -0.00200 0.00000 0.00072
Hg5 -0.00212 0.00002 -0.00159
Hg6 0.00396 0.00000 -0.00341

Hg2 moved by 0.00000 0.00000 0.01500
F1 0.00001 0.00000 -0.00370
F2 0.00002 0.00000 -0.00485
F3 0.00003 0.00000 -0.00369
F4 0.00003 0.00000 -0.00477
F5 0.00003 0.00000 -0.00367
F6 0.00005 0.00000 -0.00476
F7 0.00003 0.00000 -0.00376
F8 0.00003 0.00000 -0.00484
F9 0.00002 0.00000 -0.00368
F10 0.00001 0.00000 -0.00483
F11 0.00002 0.00000 -0.00368
F12 0.00002 0.00000 -0.00485
F13 0.00006 0.00000 -0.00426
F14 0.00010 0.00000 -0.00077
F15 0.00012 0.00000 -0.00375
F16 0.00003 0.00000 -0.00488
F17 0.00005 0.00000 -0.00378
F18 0.00003 0.00000 -0.00484
F19 0.00501 0.00000 -0.00544
F20 0.00551 0.00000 0.00130
F21 0.08214 0.00000 0.09318
F22 -0.00622 0.00000 0.03207
F23 -0.01498 0.00000 0.02251
F24 0.10526 0.00000 0.15539
F25 -0.00316 0.00000 -0.00546
F26 -0.00148 0.00000 -0.00317
F27 0.00613 0.00000 -0.00675
F28 0.00443 0.00000 0.00031
F29 -0.00395 0.00000 -0.00487
F30 -0.00314 0.00000 -0.00084
F31 0.00001 0.00000 -0.00389
F32 0.00012 0.00000 -0.00475
F33 -0.00016 0.00000 -0.00337
F34 0.00006 0.00000 -0.00492
F35 -0.00041 0.00000 0.00023
F36 -0.00192 0.00000 -0.00531
Xe1 -0.00002 0.00000 0.00848
Xe2 -0.00007 0.00000 0.00849
Xe3 -0.00168 0.00000 0.00762
Xe4 -0.00002 0.00000 0.00857
Xe5 -0.00003 0.00000 0.00854
Xe6 -0.00003 0.00000 0.00852
Xe7 -0.00014 0.00000 0.00922
Xe8 -0.00005 0.00000 0.00866
Xe9 -0.00007 0.00000 0.00857
Xe10 -0.00005 0.00000 0.00836
Xe11 -0.00011 0.00000 0.00845
Xe12 0.00014 0.00000 0.00876
Hg1 -0.00173 0.00000 0.00892
Hg2 -0.16822 0.00000 -0.31275
Hg3 -0.00109 0.00000 0.00435
Hg4 -0.00260 0.00000 0.00686
Hg5 -0.00152 0.00000 0.00513
Hg6 0.00331 0.00000 0.00235

Hg2 moved by 0.00000 0.00000 -0.01500
F1 0.00001 0.00000 0.00483
F2 0.00002 0.00000 0.00368
F3 0.00003 0.00000 0.00484
F4 0.00003 0.00000 0.00376
F5 0.00002 0.00000 0.00486
F6 0.00005 0.00000 0.00377
F7 0.00003 0.00000 0.00477
F8 0.00003 0.00000 0.00369
F9 0.00002 0.00000 0.00485
F10 0.00001 0.00000 0.00370
F11 0.00002 0.00000 0.00485
F12 0.00002 0.00000 0.00368
F13 0.00007 0.00000 0.00577
F14 -0.00043 0.00000 -0.00115
F15 0.00012 0.00000 0.00469
F16 0.00001 0.00000 0.00413
F17 0.00005 0.00000 0.00476
F18 0.00002 0.00000 0.00365
F19 0.00492 0.00000 -0.00085
F20 0.00577 0.00000 0.00656
F21 -0.09057 0.00000 -0.09390
F22 0.00112 0.00000 -0.02728
F23 0.01132 0.00000 -0.02087
F24 -0.09971 0.00000 -0.15290
F25 -0.00220 0.00000 0.00021
F26 -0.00259 0.00000 0.00223
F27 0.00515 0.00000 -0.00109
F28 0.00549 0.00000 0.00597
F29 -0.00319 0.00000 0.00083
F30 -0.00401 0.00000 0.00489
F31 0.00002 0.00000 0.00463
F32 0.00012 0.00000 0.00380
F33 -0.00017 0.00000 0.00543
F34 0.00007 0.00000 0.00338
F35 -0.00179 0.00000 0.00513
F36 -0.00121 0.00000 0.00371
Xe1 -0.00001 0.00000 -0.00857
Xe2 -0.00007 0.00000 -0.00857
Xe3 0.00203 0.00000 -0.00798
Xe4 -0.00001 0.00000 -0.00848
Xe5 -0.00002 0.00000 -0.00852
Xe6 -0.00002 0.00000 -0.00853
Xe7 -0.00011 0.00000 -0.00912
Xe8 -0.00005 0.00000 -0.00832
Xe9 -0.00006 0.00000 -0.00849
Xe10 -0.00005 0.00000 -0.00870
Xe11 -0.00014 0.00000 -0.00853
Xe12 0.00025 0.00000 -0.00851
Hg1 -0.00165 0.00000 -0.00631
Hg2 0.17302 0.00000 0.31296
Hg3 -0.00221 0.00000 -0.00699
Hg4 -0.00149 0.00000 -0.00453
Hg5 -0.00256 0.00000 -0.00748
Hg6 0.00451 0.00000 -0.00832

Hg4 moved by 0.01034 0.01087 0.00000
F1 0.00001 0.00000 0.00087
F2 0.00002 0.00000 -0.00029
F3 0.00003 0.00000 0.00087
F4 0.00003 0.00000 -0.00021
F5 0.00002 0.00000 0.00090
F6 0.00005 0.00000 -0.00020
F7 0.00003 0.00000 0.00081
F8 0.00003 0.00000 -0.00027
F9 0.00002 0.00000 0.00089
F10 0.00001 0.00000 -0.00026
F11 0.00002 0.00000 0.00089
F12 0.00002 0.00000 -0.00028
F13 0.00006 0.00000 0.00108
F14 -0.00017 0.00000 -0.00071
F15 0.00012 0.00000 0.00079
F16 0.00002 0.00000 -0.00006
F17 0.00005 0.00000 0.00080
F18 0.00003 0.00000 -0.00029
F19 0.00472 -0.00023 -0.00256
F20 0.00623 0.00009 0.00405
F21 -0.00200 0.00000 0.00067
F22 -0.00269 0.00000 0.00283
F23 -0.00159 0.00000 0.00113
F24 -0.00105 0.00000 -0.00250
F25 -0.00187 0.00009 -0.00247
F26 -0.00227 -0.00019 0.00003
F27 0.04600 0.00134 -0.03557
F28 0.00276 0.01651 0.00058
F29 -0.00514 0.01367 -0.00427
F30 0.03767 0.00190 -0.02580
F31 0.00002 0.00000 0.00067
F32 0.00012 0.00000 -0.00018
F33 -0.00017 0.00000 0.00134
F34 0.00006 0.00000 -0.00049
F35 -0.00114 0.00000 0.00284
F36 -0.00154 0.00000 -0.00048
Xe1 -0.00002 0.00000 -0.00065
Xe2 -0.00007 0.00000 -0.00063
Xe3 0.00019 0.00000 -0.00075
Xe4 -0.00002 0.00000 -0.00057
Xe5 -0.00003 0.00000 -0.00060
Xe6 -0.00003 0.00000 -0.00061
Xe7 -0.00013 0.00000 -0.00058
Xe8 -0.00005 0.00000 -0.00045
Xe9 -0.00007 0.00000 -0.00058
Xe10 -0.00005 0.00000 -0.00076
Xe11 -0.00013 0.00000 -0.00062
Xe12 0.00020 0.00000 -0.00048
Hg1 -0.00159 -0.00002 0.00093
Hg2 0.00386 0.00000 0.00259
Hg3 0.00232 0.00256 -0.00109
Hg4 -0.08868 -0.03827 0.06419
Hg5 0.00174 0.00255 -0.00113
Hg6 0.00399 -0.00002 -0.00333

Hg4 moved by -0.01034 -0.01087 0.00000
F1 0.00001 0.00000 0.00027
F2 0.00002 0.00000 -0.00089
F3 0.00003 0.00000 0.00027
F4 0.00003 0.00000 -0.00081
F5 0.00002 0.00000 0.00030
F6 0.00005 0.00000 -0.00080
F7 0.00003 0.00000 0.00020
F8 0.00003 0.00000 -0.00088
F9 0.00002 0.00000 0.00028
F10 0.00001 0.00000 -0.00087
F11 0.00002 0.00000 0.00028
F12 0.00002 0.00000 -0.00089
F13 0.00006 0.00000 0.00048
F14 -0.00017 0.00000 -0.00135
F15 0.00012 0.00000 0.00017
F16 0.00002 0.00000 -0.00068
F17 0.00005 0.00000 0.00019
F18 0.00003 0.00000 -0.00090
F19 0.00520 0.00022 -0.00371
F20 0.00506 -0.00009 0.00379
F21 -0.00208 0.00000 0.00026
F22 -0.00267 0.00000 0.00242
F23 -0.00154 0.00000 0.00048
F24 -0.00115 0.00000 -0.00286
F25 -0.00351 -0.00009 -0.00277
F26 -0.00180 0.00020 -0.00098
F27 -0.03317 -0.00198 0.02562
F28 0.00712 -0.01655 0.00486
F29 -0.00197 -0.01374 0.00099
F30 -0.04641 -0.00128 0.03202
F31 0.00002 0.00000 0.00007
F32 0.00012 0.00000 -0.00078
F33 -0.00017 0.00000 0.00072
F34 0.00006 0.00000 -0.00106
F35 -0.00106 0.00000 0.00253
F36 -0.00159 0.00000 -0.00113
Xe1 -0.00002 0.00000 0.00056
Xe2 -0.00007 0.00000 0.00057
Xe3 0.00020 0.00000 0.00050
Xe4 -0.00002 0.00000 0.00065
Xe5 -0.00003 0.00000 0.00061
Xe6 -0.00003 0.00000 0.00060
Xe7 -0.00013 0.00000 0.00064
Xe8 -0.00005 0.00000 0.00078
Xe9 -0.00007 0.00000 0.00065
Xe10 -0.00005 0.00000 0.00043
Xe11 -0.00013 0.00000 0.00056
Xe12 0.00019 0.00000 0.00073
Hg1 -0.00172 0.00002 0.00172
Hg2 0.00396 0.00000 0.00338
Hg3 -0.00566 -0.00255 -0.00169
Hg4 0.08468 0.03838 -0.06184
Hg5 -0.00579 -0.00256 -0.00106
Hg6 0.00383 0.00002 -0.00264

Hg4 moved by 0.00000 0.00000 0.01500
F1 0.00001 0.00000 -0.00394
F2 0.00002 0.00000 -0.00509
F3 0.00003 0.00000 -0.00394
F4 0.00003 0.00000 -0.00501
F5 0.00003 0.00000 -0.00391
F6 0.00005 0.00000 -0.00500
F7 0.00003 0.00000 -0.00400
F8 0.00003 0.00000 -0.00508
F9 0.00002 0.00000 -0.00392
F10 0.00001 0.00000 -0.00508
F11 0.00002 0.00000 -0.00393
F12 0.00002 0.00000 -0.00509
F13 0.00007 0.00000 -0.00361
F14 -0.00017 0.00000 -0.00569
F15 0.00012 0.00000 -0.00404
F16 0.00003 0.00000 -0.00488
F17 0.00005 0.00000 -0.00401
F18 0.00003 0.00000 -0.00510
F19 0.00513 0.00000 -0.00600
F20 0.00539 0.00000 0.00147
F21 -0.00263 0.00000 -0.00244
F22 -0.00222 0.00000 -0.00041
F23 -0.00119 0.00000 -0.00398
F24 -0.00182 0.00000 -0.00526
F25 -0.00309 0.00000 -0.00515
F26 -0.00178 0.00000 -0.00331
F27 -0.04217 0.00000 0.06002
F28 0.00947 0.00000 0.03728
F29 -0.00026 0.00000 0.03072
F30 -0.05380 0.00000 0.06702
F31 0.00001 0.00000 -0.00414
F32 0.00012 0.00000 -0.00499
F33 -0.00017 0.00000 -0.00362
F34 0.00006 0.00000 -0.00515
F35 -0.00045 0.00000 0.00014
F36 -0.00194 0.00000 -0.00562
Xe1 -0.00002 0.00000 0.00897
Xe2 -0.00007 0.00000 0.00898
Xe3 0.00025 0.00000 0.00901
Xe4 -0.00002 0.00000 0.00906
Xe5 -0.00003 0.00000 0.00902
Xe6 -0.00003 0.00000 0.00901
Xe7 -0.00014 0.00000 0.00901
Xe8 -0.00005 0.00000 0.00919
Xe9 -0.00007 0.00000 0.00905
Xe10 -0.00005 0.00000 0.00885
Xe11 -0.00011 0.00000 0.00894
Xe12 0.00014 0.00000 0.00929
Hg1 -0.00223 0.00000 0.00800
Hg2 0.00455 0.00000 0.00868
Hg3 -0.00193 0.00000 0.00668
Hg4 0.08942 0.00000 -0.20684
Hg5 -0.00202 0.00000 0.00657
Hg6 0.00330 0.00000 0.00332

Hg4 moved by 0.00000 0.00000 -0.01500
F1 0.00001 0.00000 0.00508
F2 0.00002 0.00000 0.00393
F3 0.00003 0.00000 0.00508
F4 0.00003 0.00000 0.00400
F5 0.00002 0.00000 0.00511
F6 0.00005 0.00000 0.00402
F7 0.00003 0.00000 0.00502
F8 0.00003 0.00000 0.00394
F9 0.00002 0.00000 0.00510
F10 0.00001 0.00000 0.00394
F11 0.00002 0.00000 0.00509
F12 0.00002 0.00000 0.00393
F13 0.00006 0.00000 0.00516
F14 -0.00017 0.00000 0.00362
F15 0.00012 0.00000 0.00499
F16 0.00001 0.00000 0.00414
F17 0.00005 0.00000 0.00500
F18 0.00002 0.00000 0.00392
F19 0.00479 0.00000 -0.00027
F20 0.00588 0.00000 0.00639
F21 -0.00144 0.00000 0.00337
F22 -0.00314 0.00000 0.00567
F23 -0.00194 0.00000 0.00559
F24 -0.00038 0.00000 -0.00010
F25 -0.00226 0.00000 -0.00012
F26 -0.00229 0.00000 0.00236
F27 0.05626 0.00000 -0.06931
F28 0.00019 0.00000 -0.03141
F29 -0.00667 0.00000 -0.03432
F30 0.04402 0.00000 -0.06180
F31 0.00002 0.00000 0.00488
F32 0.00012 0.00000 0.00405
F33 -0.00017 0.00000 0.00569
F34 0.00007 0.00000 0.00362
F35 -0.00175 0.00000 0.00523
F36 -0.00118 0.00000 0.00402
Xe1 -0.00001 0.00000 -0.00906
Xe2 -0.00007 0.00000 -0.00906
Xe3 0.00014 0.00000 -0.00926
Xe4 -0.00001 0.00000 -0.00898
Xe5 -0.00002 0.00000 -0.00902
Xe6 -0.00002 0.00000 -0.00903
Xe7 -0.00011 0.00000 -0.00895
Xe8 -0.00005 0.00000 -0.00886
Xe9 -0.00006 0.00000 -0.00899
Xe10 -0.00005 0.00000 -0.00919
Xe11 -0.00014 0.00000 -0.00902
Xe12 0.00025 0.00000 -0.00905
Hg1 -0.00108 0.00000 -0.00535
Hg2 0.00327 0.00000 -0.00271
Hg3 -0.00132 0.00000 -0.00927
Hg4 -0.09364 0.00000 0.20940
Hg5 -0.00211 0.00000 -0.00893
Hg6 0.00452 0.00000 -0.00929
```

### The stretched cell

Its vectors, as rows in Å, are:

```
 3.9710   0.0000   0.0011
 0.0000   4.2162   0.0000
-0.0156   0.0000  58.8657
```

It returned this stress in GPa, positive in tension:

```
0.1826  0.0000  0.0000
0.0000  0.1966  0.0000
0.0000  0.0000  0.1976
```

So its pressure is -0.1916 GPa from the relaxed cell's -0.0007, at a volume +1.20% from it. The largest force left on an atom is 9.2 meV/Å. Its displaced cells returned these forces in eV/Å, with the shifts in Å:

```
at rest
F1 0.00001 0.00000 0.00053
F2 0.00003 0.00000 -0.00058
F3 0.00003 0.00000 0.00050
F4 0.00002 0.00000 -0.00055
F5 0.00003 0.00000 0.00049
F6 0.00005 0.00000 -0.00052
F7 0.00002 0.00000 0.00055
F8 0.00003 0.00000 -0.00050
F9 0.00003 0.00000 0.00058
F10 0.00001 0.00000 -0.00053
F11 0.00002 0.00000 0.00053
F12 0.00002 0.00000 -0.00053
F13 0.00007 0.00000 0.00075
F14 -0.00014 0.00000 -0.00103
F15 0.00012 0.00000 0.00038
F16 0.00003 0.00000 -0.00025
F17 0.00005 0.00000 0.00052
F18 0.00003 0.00000 -0.00049
F19 0.00618 0.00000 -0.00442
F20 0.00736 0.00000 0.00553
F21 -0.00237 0.00000 0.00033
F22 -0.00391 0.00000 0.00312
F23 -0.00163 0.00000 0.00096
F24 -0.00132 0.00000 -0.00246
F25 -0.00391 0.00000 -0.00313
F26 -0.00237 0.00000 -0.00034
F27 0.00736 0.00000 -0.00553
F28 0.00617 0.00000 0.00443
F29 -0.00539 0.00000 -0.00307
F30 -0.00539 0.00000 0.00307
F31 0.00003 0.00000 0.00025
F32 0.00012 0.00000 -0.00038
F33 -0.00014 0.00000 0.00103
F34 0.00007 0.00000 -0.00075
F35 -0.00132 0.00000 0.00246
F36 -0.00163 0.00000 -0.00096
Xe1 -0.00002 0.00000 -0.00001
Xe2 -0.00007 0.00000 0.00000
Xe3 0.00019 0.00000 -0.00035
Xe4 -0.00002 0.00000 0.00001
Xe5 -0.00003 0.00000 -0.00001
Xe6 -0.00003 0.00000 0.00001
Xe7 -0.00013 0.00000 -0.00005
Xe8 -0.00005 0.00000 0.00014
Xe9 -0.00007 0.00000 0.00000
Xe10 -0.00005 0.00000 -0.00014
Xe11 -0.00013 0.00000 0.00005
Xe12 0.00019 0.00000 0.00035
Hg1 -0.00170 0.00000 0.00177
Hg2 0.00455 0.00000 0.00290
Hg3 -0.00170 0.00000 -0.00177
Hg4 -0.00193 0.00000 0.00173
Hg5 -0.00193 0.00000 -0.00173
Hg6 0.00456 0.00000 -0.00289

F1 moved by 0.01028 0.01092 0.00000
F1 -0.01896 -0.02186 0.00125
F2 0.00578 0.00707 -0.00052
F3 0.00090 0.00109 0.00053
F4 -0.01054 -0.01115 -0.00045
F5 0.00002 0.00000 0.00050
F6 0.00003 -0.00002 -0.00051
F7 0.00002 0.00000 0.00056
F8 0.00003 0.00000 -0.00049
F9 0.00003 0.00000 0.00059
F10 0.00001 0.00000 -0.00052
F11 0.00089 0.00109 0.00054
F12 0.00012 0.00010 -0.00051
F13 0.00007 0.00000 0.00073
F14 -0.00014 0.00000 -0.00104
F15 0.00012 0.00000 0.00038
F16 0.00003 0.00000 -0.00026
F17 0.00005 0.00000 0.00051
F18 0.00003 0.00000 -0.00048
F19 0.00618 0.00000 -0.00443
F20 0.00736 0.00000 0.00553
F21 -0.00237 0.00000 0.00033
F22 -0.00391 0.00000 0.00312
F23 -0.00163 0.00000 0.00095
F24 -0.00132 0.00000 -0.00247
F25 -0.00391 0.00000 -0.00313
F26 -0.00237 0.00000 -0.00034
F27 0.00736 0.00000 -0.00554
F28 0.00617 0.00000 0.00442
F29 -0.00539 0.00000 -0.00308
F30 -0.00539 0.00000 0.00306
F31 0.00003 0.00000 0.00025
F32 0.00012 0.00000 -0.00038
F33 -0.00014 0.00000 0.00104
F34 0.00007 0.00000 -0.00075
F35 -0.00132 0.00000 0.00245
F36 -0.00163 0.00000 -0.00097
Xe1 0.02118 0.02295 -0.00079
Xe2 -0.00014 -0.00010 -0.00001
Xe3 0.00019 0.00000 -0.00032
Xe4 -0.00002 0.00000 0.00003
Xe5 0.00000 0.00003 0.00001
Xe6 0.00080 0.00079 0.00000
Xe7 -0.00013 0.00000 -0.00002
Xe8 -0.00005 0.00000 0.00016
Xe9 -0.00007 0.00000 0.00003
Xe10 -0.00005 -0.00001 -0.00013
Xe11 -0.00013 0.00000 0.00006
Xe12 0.00019 0.00000 0.00036
Hg1 -0.00170 0.00000 0.00179
Hg2 0.00456 0.00000 0.00292
Hg3 -0.00170 0.00000 -0.00177
Hg4 -0.00193 0.00000 0.00174
Hg5 -0.00193 0.00000 -0.00172
Hg6 0.00455 0.00000 -0.00289

F1 moved by -0.01028 -0.01092 0.00000
F1 0.01898 0.02186 0.00126
F2 -0.00572 -0.00707 -0.00052
F3 -0.00084 -0.00109 0.00053
F4 0.01059 0.01115 -0.00045
F5 0.00003 0.00000 0.00050
F6 0.00007 0.00002 -0.00052
F7 0.00002 0.00000 0.00056
F8 0.00003 0.00000 -0.00049
F9 0.00003 0.00000 0.00059
F10 0.00001 0.00000 -0.00052
F11 -0.00085 -0.00109 0.00054
F12 -0.00008 -0.00010 -0.00051
F13 0.00007 0.00000 0.00073
F14 -0.00014 0.00000 -0.00104
F15 0.00012 0.00000 0.00038
F16 0.00003 0.00000 -0.00026
F17 0.00005 0.00000 0.00051
F18 0.00003 0.00000 -0.00048
F19 0.00618 0.00000 -0.00443
F20 0.00736 0.00000 0.00553
F21 -0.00237 0.00000 0.00033
F22 -0.00391 0.00000 0.00312
F23 -0.00163 0.00000 0.00095
F24 -0.00132 0.00000 -0.00247
F25 -0.00391 0.00000 -0.00313
F26 -0.00237 0.00000 -0.00034
F27 0.00736 0.00000 -0.00554
F28 0.00617 0.00000 0.00442
F29 -0.00539 0.00000 -0.00308
F30 -0.00539 0.00000 0.00306
F31 0.00003 0.00000 0.00025
F32 0.00012 0.00000 -0.00038
F33 -0.00014 0.00000 0.00104
F34 0.00007 0.00000 -0.00075
F35 -0.00132 0.00000 0.00245
F36 -0.00163 0.00000 -0.00097
Xe1 -0.02121 -0.02295 -0.00080
Xe2 0.00000 0.00010 -0.00001
Xe3 0.00019 0.00000 -0.00032
Xe4 -0.00002 0.00000 0.00003
Xe5 -0.00005 -0.00003 0.00001
Xe6 -0.00085 -0.00079 0.00000
Xe7 -0.00013 0.00000 -0.00002
Xe8 -0.00005 0.00000 0.00017
Xe9 -0.00007 0.00000 0.00003
Xe10 -0.00004 0.00001 -0.00013
Xe11 -0.00013 0.00000 0.00006
Xe12 0.00019 0.00000 0.00036
Hg1 -0.00170 0.00000 0.00179
Hg2 0.00456 0.00000 0.00291
Hg3 -0.00170 0.00000 -0.00177
Hg4 -0.00193 0.00000 0.00174
Hg5 -0.00193 0.00000 -0.00172
Hg6 0.00455 0.00000 -0.00289

F1 moved by 0.00000 0.00000 0.01500
F1 0.00008 0.00000 -0.26187
F2 0.00003 0.00000 -0.01700
F3 0.00003 0.00000 -0.00184
F4 0.00002 0.00000 0.00531
F5 0.00002 0.00000 0.00437
F6 0.00005 0.00000 0.00088
F7 0.00002 0.00000 0.00390
F8 0.00003 0.00000 0.00290
F9 0.00003 0.00000 0.00446
F10 0.00001 0.00000 0.00275
F11 0.00002 0.00000 -0.00177
F12 0.00002 0.00000 0.00428
F13 0.00007 0.00000 0.00403
F14 -0.00018 0.00000 0.00248
F15 0.00012 0.00000 0.00376
F16 0.00002 0.00000 0.00312
F17 0.00005 0.00000 0.00389
F18 0.00002 0.00000 0.00290
F19 0.00568 0.00000 -0.00224
F20 0.00784 0.00000 0.00773
F21 -0.00186 0.00000 0.00245
F22 -0.00439 0.00000 0.00532
F23 -0.00194 0.00000 0.00452
F24 -0.00076 0.00000 -0.00055
F25 -0.00343 0.00000 -0.00093
F26 -0.00288 0.00000 0.00177
F27 0.00688 0.00000 -0.00334
F28 0.00667 0.00000 0.00661
F29 -0.00494 0.00000 -0.00089
F30 -0.00584 0.00000 0.00525
F31 0.00003 0.00000 0.00358
F32 0.00012 0.00000 0.00316
F33 -0.00010 0.00000 0.00453
F34 0.00007 0.00000 0.00252
F35 -0.00188 0.00000 0.00436
F36 -0.00132 0.00000 0.00260
Xe1 -0.00008 0.00000 0.25788
Xe2 -0.00007 0.00000 -0.00170
Xe3 0.00023 0.00000 -0.00719
Xe4 -0.00001 0.00000 -0.00665
Xe5 -0.00003 0.00000 -0.00776
Xe6 -0.00003 0.00000 0.01907
Xe7 -0.00011 0.00000 -0.00675
Xe8 -0.00005 0.00000 -0.00659
Xe9 -0.00006 0.00000 -0.00673
Xe10 -0.00005 0.00000 -0.00721
Xe11 -0.00015 0.00000 -0.00662
Xe12 0.00016 0.00000 -0.00650
Hg1 -0.00114 0.00000 -0.00262
Hg2 0.00402 0.00000 -0.00126
Hg3 -0.00226 0.00000 -0.00616
Hg4 -0.00137 0.00000 -0.00264
Hg5 -0.00249 0.00000 -0.00611
Hg6 0.00510 0.00000 -0.00705

F1 moved by 0.00000 0.00000 -0.01500
F1 -0.00005 0.00000 0.24540
F2 0.00002 0.00000 0.01592
F3 0.00003 0.00000 0.00281
F4 0.00003 0.00000 -0.00571
F5 0.00003 0.00000 -0.00328
F6 0.00005 0.00000 -0.00188
F7 0.00002 0.00000 -0.00269
F8 0.00003 0.00000 -0.00378
F9 0.00003 0.00000 -0.00319
F10 0.00001 0.00000 -0.00369
F11 0.00002 0.00000 0.00287
F12 0.00002 0.00000 -0.00530
F13 0.00007 0.00000 -0.00247
F14 -0.00010 0.00000 -0.00444
F15 0.00012 0.00000 -0.00291
F16 0.00003 0.00000 -0.00353
F17 0.00005 0.00000 -0.00277
F18 0.00003 0.00000 -0.00376
F19 0.00666 0.00000 -0.00656
F20 0.00689 0.00000 0.00339
F21 -0.00287 0.00000 -0.00173
F22 -0.00344 0.00000 0.00097
F23 -0.00133 0.00000 -0.00253
F24 -0.00187 0.00000 -0.00432
F25 -0.00438 0.00000 -0.00528
F26 -0.00187 0.00000 -0.00241
F27 0.00784 0.00000 -0.00768
F28 0.00569 0.00000 0.00228
F29 -0.00583 0.00000 -0.00521
F30 -0.00495 0.00000 0.00093
F31 0.00002 0.00000 -0.00300
F32 0.00012 0.00000 -0.00383
F33 -0.00018 0.00000 -0.00239
F34 0.00007 0.00000 -0.00395
F35 -0.00077 0.00000 0.00059
F36 -0.00193 0.00000 -0.00445
Xe1 0.00004 0.00000 -0.24053
Xe2 -0.00007 0.00000 0.00166
Xe3 0.00016 0.00000 0.00636
Xe4 -0.00002 0.00000 0.00653
Xe5 -0.00003 0.00000 0.00759
Xe6 -0.00002 0.00000 -0.01949
Xe7 -0.00015 0.00000 0.00651
Xe8 -0.00005 0.00000 0.00673
Xe9 -0.00007 0.00000 0.00660
Xe10 -0.00005 0.00000 0.00679
Xe11 -0.00012 0.00000 0.00659
Xe12 0.00023 0.00000 0.00706
Hg1 -0.00226 0.00000 0.00607
Hg2 0.00509 0.00000 0.00697
Hg3 -0.00116 0.00000 0.00253
Hg4 -0.00249 0.00000 0.00602
Hg5 -0.00138 0.00000 0.00255
Hg6 0.00403 0.00000 0.00119

F2 moved by 0.01028 0.01092 0.00000
F1 0.00576 0.00707 0.00052
F2 -0.01894 -0.02186 -0.00126
F3 0.00013 0.00010 0.00053
F4 0.00090 0.00109 -0.00051
F5 0.00003 0.00000 0.00053
F6 0.00005 0.00000 -0.00050
F7 0.00003 0.00000 0.00058
F8 0.00003 0.00000 -0.00046
F9 0.00001 -0.00002 0.00061
F10 0.00001 0.00000 -0.00049
F11 -0.01055 -0.01115 0.00047
F12 0.00089 0.00109 -0.00051
F13 0.00007 0.00000 0.00075
F14 -0.00014 0.00000 -0.00102
F15 0.00012 0.00000 0.00040
F16 0.00003 0.00000 -0.00024
F17 0.00005 0.00000 0.00054
F18 0.00003 0.00000 -0.00046
F19 0.00617 0.00000 -0.00441
F20 0.00736 0.00000 0.00554
F21 -0.00237 0.00000 0.00034
F22 -0.00391 0.00000 0.00313
F23 -0.00163 0.00000 0.00097
F24 -0.00132 0.00000 -0.00245
F25 -0.00391 0.00000 -0.00312
F26 -0.00237 0.00000 -0.00033
F27 0.00736 0.00000 -0.00552
F28 0.00618 0.00000 0.00444
F29 -0.00539 0.00000 -0.00306
F30 -0.00539 0.00000 0.00308
F31 0.00003 0.00000 0.00028
F32 0.00012 0.00000 -0.00036
F33 -0.00014 0.00000 0.00106
F34 0.00007 0.00000 -0.00073
F35 -0.00133 0.00000 0.00247
F36 -0.00163 0.00000 -0.00094
Xe1 0.00081 0.00079 0.00000
Xe2 -0.00004 0.00003 -0.00003
Xe3 0.00019 0.00000 -0.00036
Xe4 -0.00002 -0.00001 -0.00001
Xe5 -0.00010 -0.00010 -0.00002
Xe6 0.02117 0.02295 0.00080
Xe7 -0.00013 0.00000 -0.00006
Xe8 -0.00005 0.00000 0.00012
Xe9 -0.00007 0.00000 -0.00001
Xe10 -0.00005 0.00000 -0.00017
Xe11 -0.00013 0.00000 0.00001
Xe12 0.00019 0.00000 0.00031
Hg1 -0.00170 0.00000 0.00176
Hg2 0.00455 0.00000 0.00289
Hg3 -0.00171 0.00000 -0.00180
Hg4 -0.00193 0.00000 0.00171
Hg5 -0.00193 0.00000 -0.00175
Hg6 0.00456 0.00000 -0.00292

F2 moved by -0.01028 -0.01092 0.00000
F1 -0.00574 -0.00707 0.00052
F2 0.01900 0.02186 -0.00125
F3 -0.00007 -0.00010 0.00053
F4 -0.00085 -0.00109 -0.00051
F5 0.00002 0.00000 0.00053
F6 0.00005 0.00000 -0.00050
F7 0.00002 0.00000 0.00058
F8 0.00003 0.00000 -0.00046
F9 0.00005 0.00002 0.00061
F10 0.00001 0.00000 -0.00049
F11 0.01058 0.01115 0.00048
F12 -0.00085 -0.00109 -0.00051
F13 0.00007 0.00000 0.00075
F14 -0.00014 0.00000 -0.00102
F15 0.00012 0.00000 0.00040
F16 0.00003 0.00000 -0.00024
F17 0.00005 0.00000 0.00054
F18 0.00003 0.00000 -0.00046
F19 0.00617 0.00000 -0.00442
F20 0.00736 0.00000 0.00554
F21 -0.00237 0.00000 0.00034
F22 -0.00391 0.00000 0.00313
F23 -0.00163 0.00000 0.00097
F24 -0.00132 0.00000 -0.00245
F25 -0.00391 0.00000 -0.00312
F26 -0.00237 0.00000 -0.00033
F27 0.00736 0.00000 -0.00552
F28 0.00618 0.00000 0.00444
F29 -0.00539 0.00000 -0.00307
F30 -0.00539 0.00000 0.00308
F31 0.00003 0.00000 0.00028
F32 0.00012 0.00000 -0.00036
F33 -0.00014 0.00000 0.00106
F34 0.00007 0.00000 -0.00073
F35 -0.00133 0.00000 0.00247
F36 -0.00163 0.00000 -0.00094
Xe1 -0.00084 -0.00079 0.00000
Xe2 -0.00009 -0.00003 -0.00003
Xe3 0.00019 0.00000 -0.00036
Xe4 -0.00001 0.00001 -0.00002
Xe5 0.00005 0.00010 -0.00002
Xe6 -0.02122 -0.02295 0.00079
Xe7 -0.00013 0.00000 -0.00007
Xe8 -0.00005 0.00000 0.00012
Xe9 -0.00007 0.00000 -0.00002
Xe10 -0.00005 0.00000 -0.00017
Xe11 -0.00013 0.00000 0.00001
Xe12 0.00019 0.00000 0.00031
Hg1 -0.00170 0.00000 0.00176
Hg2 0.00455 0.00000 0.00289
Hg3 -0.00170 0.00000 -0.00179
Hg4 -0.00193 0.00000 0.00172
Hg5 -0.00193 0.00000 -0.00175
Hg6 0.00456 0.00000 -0.00292

F2 moved by 0.00000 0.00000 0.01500
F1 0.00001 0.00000 -0.01592
F2 0.00009 0.00000 -0.24543
F3 0.00003 0.00000 0.00529
F4 0.00003 0.00000 -0.00285
F5 0.00002 0.00000 0.00370
F6 0.00005 0.00000 0.00328
F7 0.00002 0.00000 0.00402
F8 0.00003 0.00000 0.00279
F9 0.00003 0.00000 0.00197
F10 0.00001 0.00000 0.00329
F11 0.00002 0.00000 0.00572
F12 0.00002 0.00000 -0.00279
F13 0.00007 0.00000 0.00396
F14 -0.00018 0.00000 0.00241
F15 0.00012 0.00000 0.00370
F16 0.00002 0.00000 0.00305
F17 0.00005 0.00000 0.00381
F18 0.00002 0.00000 0.00284
F19 0.00569 0.00000 -0.00228
F20 0.00783 0.00000 0.00768
F21 -0.00187 0.00000 0.00241
F22 -0.00438 0.00000 0.00528
F23 -0.00194 0.00000 0.00445
F24 -0.00077 0.00000 -0.00059
F25 -0.00344 0.00000 -0.00097
F26 -0.00287 0.00000 0.00173
F27 0.00689 0.00000 -0.00338
F28 0.00666 0.00000 0.00657
F29 -0.00495 0.00000 -0.00093
F30 -0.00583 0.00000 0.00521
F31 0.00003 0.00000 0.00356
F32 0.00012 0.00000 0.00289
F33 -0.00010 0.00000 0.00446
F34 0.00007 0.00000 0.00247
F35 -0.00187 0.00000 0.00432
F36 -0.00133 0.00000 0.00253
Xe1 -0.00002 0.00000 0.01949
Xe2 -0.00007 0.00000 -0.00761
Xe3 0.00023 0.00000 -0.00706
Xe4 -0.00001 0.00000 -0.00692
Xe5 -0.00003 0.00000 -0.00168
Xe6 -0.00009 0.00000 0.24053
Xe7 -0.00011 0.00000 -0.00662
Xe8 -0.00005 0.00000 -0.00646
Xe9 -0.00006 0.00000 -0.00656
Xe10 -0.00005 0.00000 -0.00666
Xe11 -0.00015 0.00000 -0.00652
Xe12 0.00016 0.00000 -0.00636
Hg1 -0.00115 0.00000 -0.00254
Hg2 0.00403 0.00000 -0.00118
Hg3 -0.00225 0.00000 -0.00608
Hg4 -0.00138 0.00000 -0.00255
Hg5 -0.00248 0.00000 -0.00602
Hg6 0.00509 0.00000 -0.00697

F2 moved by 0.00000 0.00000 -0.01500
F1 0.00001 0.00000 0.01699
F2 -0.00004 0.00000 0.26184
F3 0.00003 0.00000 -0.00429
F4 0.00002 0.00000 0.00179
F5 0.00003 0.00000 -0.00275
F6 0.00005 0.00000 -0.00437
F7 0.00002 0.00000 -0.00295
F8 0.00003 0.00000 -0.00380
F9 0.00003 0.00000 -0.00079
F10 0.00001 0.00000 -0.00436
F11 0.00002 0.00000 -0.00529
F12 0.00002 0.00000 0.00186
F13 0.00007 0.00000 -0.00253
F14 -0.00010 0.00000 -0.00450
F15 0.00012 0.00000 -0.00298
F16 0.00003 0.00000 -0.00360
F17 0.00005 0.00000 -0.00282
F18 0.00003 0.00000 -0.00383
F19 0.00667 0.00000 -0.00661
F20 0.00688 0.00000 0.00335
F21 -0.00288 0.00000 -0.00177
F22 -0.00343 0.00000 0.00093
F23 -0.00132 0.00000 -0.00259
F24 -0.00188 0.00000 -0.00436
F25 -0.00439 0.00000 -0.00533
F26 -0.00186 0.00000 -0.00245
F27 0.00785 0.00000 -0.00772
F28 0.00568 0.00000 0.00224
F29 -0.00584 0.00000 -0.00525
F30 -0.00494 0.00000 0.00089
F31 0.00002 0.00000 -0.00311
F32 0.00012 0.00000 -0.00370
F33 -0.00018 0.00000 -0.00245
F34 0.00007 0.00000 -0.00403
F35 -0.00076 0.00000 0.00055
F36 -0.00194 0.00000 -0.00452
Xe1 -0.00001 0.00000 -0.01906
Xe2 -0.00007 0.00000 0.00775
Xe3 0.00015 0.00000 0.00649
Xe4 -0.00002 0.00000 0.00707
Xe5 -0.00003 0.00000 0.00168
Xe6 0.00004 0.00000 -0.25787
Xe7 -0.00015 0.00000 0.00664
Xe8 -0.00005 0.00000 0.00686
Xe9 -0.00007 0.00000 0.00670
Xe10 -0.00005 0.00000 0.00651
Xe11 -0.00012 0.00000 0.00675
Xe12 0.00023 0.00000 0.00719
Hg1 -0.00227 0.00000 0.00616
Hg2 0.00510 0.00000 0.00705
Hg3 -0.00115 0.00000 0.00262
Hg4 -0.00250 0.00000 0.00610
Hg5 -0.00137 0.00000 0.00263
Hg6 0.00402 0.00000 0.00127

F3 moved by 0.01028 0.01092 0.00000
F1 0.00088 0.00109 0.00054
F2 0.00013 0.00010 -0.00057
F3 -0.01894 -0.02186 0.00121
F4 0.00578 0.00707 -0.00049
F5 0.00090 0.00109 0.00052
F6 -0.01051 -0.01115 -0.00044
F7 0.00002 0.00000 0.00056
F8 0.00003 0.00000 -0.00049
F9 0.00003 0.00000 0.00059
F10 0.00001 0.00000 -0.00052
F11 0.00002 0.00000 0.00054
F12 0.00002 0.00000 -0.00051
F13 0.00007 0.00000 0.00073
F14 -0.00014 0.00000 -0.00104
F15 0.00012 0.00000 0.00038
F16 0.00003 0.00000 -0.00026
F17 0.00005 0.00000 0.00051
F18 0.00003 0.00000 -0.00048
F19 0.00618 0.00000 -0.00443
F20 0.00736 0.00000 0.00553
F21 -0.00237 0.00000 0.00033
F22 -0.00391 0.00000 0.00312
F23 -0.00163 0.00000 0.00095
F24 -0.00132 0.00000 -0.00247
F25 -0.00391 0.00000 -0.00313
F26 -0.00237 0.00000 -0.00034
F27 0.00736 0.00000 -0.00554
F28 0.00617 0.00000 0.00442
F29 -0.00539 0.00000 -0.00308
F30 -0.00539 0.00000 0.00306
F31 0.00002 0.00000 0.00025
F32 0.00010 -0.00002 -0.00037
F33 -0.00014 0.00000 0.00104
F34 0.00007 0.00000 -0.00075
F35 -0.00132 0.00000 0.00245
F36 -0.00163 0.00000 -0.00097
Xe1 0.00081 0.00079 -0.00003
Xe2 0.02113 0.02295 -0.00078
Xe3 0.00019 0.00000 -0.00032
Xe4 -0.00002 0.00000 0.00003
Xe5 -0.00003 0.00000 0.00001
Xe6 0.00000 0.00003 0.00003
Xe7 -0.00013 0.00000 -0.00002
Xe8 -0.00005 0.00000 0.00017
Xe9 -0.00007 0.00000 0.00003
Xe10 -0.00012 -0.00009 -0.00015
Xe11 -0.00014 -0.00001 0.00006
Xe12 0.00019 0.00000 0.00036
Hg1 -0.00170 0.00000 0.00179
Hg2 0.00456 0.00000 0.00292
Hg3 -0.00170 0.00000 -0.00177
Hg4 -0.00193 0.00000 0.00174
Hg5 -0.00193 0.00000 -0.00172
Hg6 0.00455 0.00000 -0.00289

F3 moved by -0.01028 -0.01092 0.00000
F1 -0.00086 -0.00109 0.00054
F2 -0.00007 -0.00010 -0.00057
F3 0.01900 0.02186 0.00123
F4 -0.00573 -0.00707 -0.00050
F5 -0.00085 -0.00109 0.00052
F6 0.01062 0.01115 -0.00043
F7 0.00002 0.00000 0.00056
F8 0.00003 0.00000 -0.00049
F9 0.00003 0.00000 0.00059
F10 0.00001 0.00000 -0.00052
F11 0.00002 0.00000 0.00054
F12 0.00002 0.00000 -0.00051
F13 0.00007 0.00000 0.00073
F14 -0.00014 0.00000 -0.00104
F15 0.00012 0.00000 0.00038
F16 0.00003 0.00000 -0.00026
F17 0.00005 0.00000 0.00051
F18 0.00003 0.00000 -0.00048
F19 0.00618 0.00000 -0.00443
F20 0.00736 0.00000 0.00553
F21 -0.00237 0.00000 0.00033
F22 -0.00391 0.00000 0.00312
F23 -0.00163 0.00000 0.00095
F24 -0.00132 0.00000 -0.00247
F25 -0.00391 0.00000 -0.00313
F26 -0.00237 0.00000 -0.00034
F27 0.00736 0.00000 -0.00554
F28 0.00617 0.00000 0.00442
F29 -0.00539 0.00000 -0.00308
F30 -0.00539 0.00000 0.00307
F31 0.00003 0.00000 0.00025
F32 0.00014 0.00002 -0.00037
F33 -0.00014 0.00000 0.00104
F34 0.00007 0.00000 -0.00075
F35 -0.00132 0.00000 0.00245
F36 -0.00163 0.00000 -0.00097
Xe1 -0.00084 -0.00079 -0.00003
Xe2 -0.02126 -0.02295 -0.00080
Xe3 0.00019 0.00000 -0.00032
Xe4 -0.00002 0.00000 0.00003
Xe5 -0.00003 0.00000 0.00001
Xe6 -0.00005 -0.00003 0.00003
Xe7 -0.00013 0.00000 -0.00002
Xe8 -0.00005 0.00000 0.00017
Xe9 -0.00007 0.00000 0.00003
Xe10 0.00002 0.00009 -0.00014
Xe11 -0.00013 0.00001 0.00006
Xe12 0.00019 0.00000 0.00036
Hg1 -0.00171 0.00000 0.00179
Hg2 0.00456 0.00000 0.00292
Hg3 -0.00170 0.00000 -0.00177
Hg4 -0.00193 0.00000 0.00174
Hg5 -0.00193 0.00000 -0.00172
Hg6 0.00455 0.00000 -0.00289

F3 moved by 0.00000 0.00000 0.01500
F1 0.00001 0.00000 -0.00177
F2 0.00003 0.00000 0.00425
F3 0.00009 0.00000 -0.26186
F4 0.00003 0.00000 -0.01698
F5 0.00003 0.00000 -0.00184
F6 0.00005 0.00000 0.00531
F7 0.00002 0.00000 0.00394
F8 0.00003 0.00000 0.00289
F9 0.00003 0.00000 0.00393
F10 0.00001 0.00000 0.00287
F11 0.00002 0.00000 0.00440
F12 0.00002 0.00000 0.00276
F13 0.00007 0.00000 0.00403
F14 -0.00018 0.00000 0.00248
F15 0.00012 0.00000 0.00377
F16 0.00002 0.00000 0.00312
F17 0.00005 0.00000 0.00389
F18 0.00002 0.00000 0.00290
F19 0.00568 0.00000 -0.00223
F20 0.00784 0.00000 0.00773
F21 -0.00186 0.00000 0.00245
F22 -0.00439 0.00000 0.00533
F23 -0.00194 0.00000 0.00452
F24 -0.00076 0.00000 -0.00055
F25 -0.00343 0.00000 -0.00093
F26 -0.00288 0.00000 0.00177
F27 0.00688 0.00000 -0.00334
F28 0.00667 0.00000 0.00661
F29 -0.00494 0.00000 -0.00089
F30 -0.00584 0.00000 0.00525
F31 0.00003 0.00000 0.00412
F32 0.00012 0.00000 0.00102
F33 -0.00010 0.00000 0.00449
F34 0.00007 0.00000 0.00269
F35 -0.00188 0.00000 0.00436
F36 -0.00132 0.00000 0.00258
Xe1 -0.00002 0.00000 0.01906
Xe2 -0.00013 0.00000 0.25788
Xe3 0.00023 0.00000 -0.00721
Xe4 -0.00001 0.00000 -0.00673
Xe5 -0.00003 0.00000 -0.00667
Xe6 -0.00003 0.00000 -0.00774
Xe7 -0.00011 0.00000 -0.00676
Xe8 -0.00005 0.00000 -0.00660
Xe9 -0.00007 0.00000 -0.00673
Xe10 -0.00005 0.00000 -0.00183
Xe11 -0.00015 0.00000 -0.00698
Xe12 0.00016 0.00000 -0.00646
Hg1 -0.00114 0.00000 -0.00263
Hg2 0.00401 0.00000 -0.00128
Hg3 -0.00226 0.00000 -0.00616
Hg4 -0.00137 0.00000 -0.00264
Hg5 -0.00249 0.00000 -0.00611
Hg6 0.00510 0.00000 -0.00704

F3 moved by 0.00000 0.00000 -0.01500
F1 0.00001 0.00000 0.00287
F2 0.00003 0.00000 -0.00533
F3 -0.00003 0.00000 0.24538
F4 0.00002 0.00000 0.01595
F5 0.00002 0.00000 0.00280
F6 0.00005 0.00000 -0.00568
F7 0.00002 0.00000 -0.00273
F8 0.00003 0.00000 -0.00377
F9 0.00003 0.00000 -0.00266
F10 0.00001 0.00000 -0.00381
F11 0.00002 0.00000 -0.00325
F12 0.00002 0.00000 -0.00369
F13 0.00007 0.00000 -0.00247
F14 -0.00010 0.00000 -0.00444
F15 0.00012 0.00000 -0.00291
F16 0.00003 0.00000 -0.00353
F17 0.00005 0.00000 -0.00277
F18 0.00003 0.00000 -0.00376
F19 0.00666 0.00000 -0.00656
F20 0.00689 0.00000 0.00339
F21 -0.00287 0.00000 -0.00173
F22 -0.00344 0.00000 0.00097
F23 -0.00133 0.00000 -0.00253
F24 -0.00187 0.00000 -0.00432
F25 -0.00438 0.00000 -0.00528
F26 -0.00187 0.00000 -0.00241
F27 0.00784 0.00000 -0.00768
F28 0.00569 0.00000 0.00228
F29 -0.00583 0.00000 -0.00521
F30 -0.00495 0.00000 0.00093
F31 0.00002 0.00000 -0.00353
F32 0.00012 0.00000 -0.00174
F33 -0.00018 0.00000 -0.00235
F34 0.00007 0.00000 -0.00411
F35 -0.00077 0.00000 0.00058
F36 -0.00193 0.00000 -0.00443
Xe1 -0.00001 0.00000 -0.01951
Xe2 -0.00001 0.00000 -0.24051
Xe3 0.00016 0.00000 0.00636
Xe4 -0.00002 0.00000 0.00661
Xe5 -0.00003 0.00000 0.00651
Xe6 -0.00003 0.00000 0.00762
Xe7 -0.00015 0.00000 0.00651
Xe8 -0.00005 0.00000 0.00673
Xe9 -0.00007 0.00000 0.00660
Xe10 -0.00005 0.00000 0.00152
Xe11 -0.00012 0.00000 0.00695
Xe12 0.00022 0.00000 0.00703
Hg1 -0.00226 0.00000 0.00607
Hg2 0.00509 0.00000 0.00697
Hg3 -0.00116 0.00000 0.00253
Hg4 -0.00249 0.00000 0.00602
Hg5 -0.00138 0.00000 0.00255
Hg6 0.00402 0.00000 0.00119

F4 moved by 0.01028 0.01092 0.00000
F1 -0.01055 -0.01115 0.00048
F2 0.00090 0.00109 -0.00056
F3 0.00578 0.00707 0.00049
F4 -0.01895 -0.02186 -0.00123
F5 0.00012 0.00010 0.00053
F6 0.00092 0.00109 -0.00049
F7 0.00002 0.00000 0.00058
F8 0.00003 0.00000 -0.00046
F9 0.00003 0.00000 0.00062
F10 0.00001 0.00000 -0.00049
F11 0.00000 -0.00002 0.00056
F12 0.00002 0.00000 -0.00049
F13 0.00007 0.00000 0.00075
F14 -0.00014 0.00000 -0.00102
F15 0.00012 0.00000 0.00040
F16 0.00003 0.00000 -0.00024
F17 0.00005 0.00000 0.00054
F18 0.00003 0.00000 -0.00046
F19 0.00617 0.00000 -0.00442
F20 0.00736 0.00000 0.00554
F21 -0.00237 0.00000 0.00034
F22 -0.00391 0.00000 0.00313
F23 -0.00163 0.00000 0.00097
F24 -0.00132 0.00000 -0.00245
F25 -0.00391 0.00000 -0.00312
F26 -0.00237 0.00000 -0.00033
F27 0.00736 0.00000 -0.00552
F28 0.00618 0.00000 0.00444
F29 -0.00539 0.00000 -0.00307
F30 -0.00539 0.00000 0.00308
F31 0.00003 0.00000 0.00028
F32 0.00012 0.00000 -0.00036
F33 -0.00014 0.00000 0.00106
F34 0.00007 0.00000 -0.00073
F35 -0.00133 0.00000 0.00247
F36 -0.00163 0.00000 -0.00094
Xe1 0.02118 0.02295 0.00078
Xe2 0.00076 0.00079 0.00000
Xe3 0.00019 0.00000 -0.00036
Xe4 -0.00002 0.00000 -0.00001
Xe5 -0.00003 -0.00001 -0.00004
Xe6 -0.00010 -0.00010 0.00000
Xe7 -0.00013 0.00000 -0.00006
Xe8 -0.00005 0.00000 0.00012
Xe9 -0.00007 0.00000 -0.00002
Xe10 -0.00002 0.00003 -0.00017
Xe11 -0.00013 0.00000 0.00001
Xe12 0.00019 0.00000 0.00031
Hg1 -0.00170 0.00000 0.00176
Hg2 0.00455 0.00000 0.00289
Hg3 -0.00170 0.00000 -0.00179
Hg4 -0.00193 0.00000 0.00172
Hg5 -0.00193 0.00000 -0.00175
Hg6 0.00456 0.00000 -0.00292

F4 moved by -0.01028 -0.01092 0.00000
F1 0.01057 0.01115 0.00048
F2 -0.00084 -0.00109 -0.00056
F3 -0.00572 -0.00707 0.00049
F4 0.01900 0.02186 -0.00122
F5 -0.00007 -0.00010 0.00052
F6 -0.00082 -0.00109 -0.00050
F7 0.00002 0.00000 0.00058
F8 0.00003 0.00000 -0.00046
F9 0.00003 0.00000 0.00062
F10 0.00001 0.00000 -0.00049
F11 0.00004 0.00002 0.00055
F12 0.00002 0.00000 -0.00049
F13 0.00007 0.00000 0.00076
F14 -0.00014 0.00000 -0.00101
F15 0.00012 0.00000 0.00041
F16 0.00003 0.00000 -0.00023
F17 0.00005 0.00000 0.00054
F18 0.00003 0.00000 -0.00046
F19 0.00617 0.00000 -0.00441
F20 0.00736 0.00000 0.00554
F21 -0.00237 0.00000 0.00034
F22 -0.00391 0.00000 0.00313
F23 -0.00163 0.00000 0.00097
F24 -0.00132 0.00000 -0.00245
F25 -0.00391 0.00000 -0.00312
F26 -0.00237 0.00000 -0.00033
F27 0.00736 0.00000 -0.00552
F28 0.00618 0.00000 0.00444
F29 -0.00539 0.00000 -0.00306
F30 -0.00539 0.00000 0.00308
F31 0.00003 0.00000 0.00027
F32 0.00012 0.00000 -0.00036
F33 -0.00014 0.00000 0.00106
F34 0.00007 0.00000 -0.00073
F35 -0.00132 0.00000 0.00246
F36 -0.00163 0.00000 -0.00095
Xe1 -0.02121 -0.02295 0.00077
Xe2 -0.00089 -0.00079 0.00001
Xe3 0.00019 0.00000 -0.00037
Xe4 -0.00002 0.00000 -0.00002
Xe5 -0.00002 0.00001 -0.00004
Xe6 0.00005 0.00010 0.00001
Xe7 -0.00013 0.00000 -0.00007
Xe8 -0.00005 0.00000 0.00011
Xe9 -0.00007 0.00000 -0.00002
Xe10 -0.00007 -0.00003 -0.00017
Xe11 -0.00013 0.00000 0.00002
Xe12 0.00019 0.00000 0.00032
Hg1 -0.00170 0.00000 0.00175
Hg2 0.00455 0.00000 0.00288
Hg3 -0.00170 0.00000 -0.00179
Hg4 -0.00193 0.00000 0.00172
Hg5 -0.00193 0.00000 -0.00175
Hg6 0.00456 0.00000 -0.00291

F4 moved by 0.00000 0.00000 0.01500
F1 0.00001 0.00000 0.00573
F2 0.00003 0.00000 -0.00285
F3 0.00003 0.00000 -0.01596
F4 0.00009 0.00000 -0.24537
F5 0.00002 0.00000 0.00530
F6 0.00005 0.00000 -0.00283
F7 0.00002 0.00000 0.00386
F8 0.00003 0.00000 0.00283
F9 0.00003 0.00000 0.00406
F10 0.00001 0.00000 0.00276
F11 0.00002 0.00000 0.00191
F12 0.00002 0.00000 0.00329
F13 0.00007 0.00000 0.00396
F14 -0.00018 0.00000 0.00241
F15 0.00012 0.00000 0.00370
F16 0.00002 0.00000 0.00305
F17 0.00005 0.00000 0.00383
F18 0.00002 0.00000 0.00283
F19 0.00569 0.00000 -0.00228
F20 0.00783 0.00000 0.00768
F21 -0.00187 0.00000 0.00241
F22 -0.00438 0.00000 0.00528
F23 -0.00194 0.00000 0.00445
F24 -0.00077 0.00000 -0.00059
F25 -0.00344 0.00000 -0.00097
F26 -0.00287 0.00000 0.00173
F27 0.00689 0.00000 -0.00338
F28 0.00666 0.00000 0.00657
F29 -0.00495 0.00000 -0.00093
F30 -0.00583 0.00000 0.00521
F31 0.00003 0.00000 0.00344
F32 0.00012 0.00000 0.00343
F33 -0.00010 0.00000 0.00447
F34 0.00007 0.00000 0.00243
F35 -0.00187 0.00000 0.00432
F36 -0.00133 0.00000 0.00253
Xe1 -0.00008 0.00000 0.24050
Xe2 -0.00007 0.00000 0.01950
Xe3 0.00023 0.00000 -0.00706
Xe4 -0.00001 0.00000 -0.00656
Xe5 -0.00003 0.00000 -0.00695
Xe6 -0.00003 0.00000 -0.00165
Xe7 -0.00011 0.00000 -0.00662
Xe8 -0.00005 0.00000 -0.00646
Xe9 -0.00006 0.00000 -0.00659
Xe10 -0.00005 0.00000 -0.00775
Xe11 -0.00015 0.00000 -0.00645
Xe12 0.00016 0.00000 -0.00637
Hg1 -0.00115 0.00000 -0.00254
Hg2 0.00403 0.00000 -0.00118
Hg3 -0.00225 0.00000 -0.00608
Hg4 -0.00138 0.00000 -0.00255
Hg5 -0.00248 0.00000 -0.00602
Hg6 0.00509 0.00000 -0.00697

F4 moved by 0.00000 0.00000 -0.01500
F1 0.00001 0.00000 -0.00529
F2 0.00003 0.00000 0.00180
F3 0.00003 0.00000 0.01696
F4 -0.00004 0.00000 0.26188
F5 0.00003 0.00000 -0.00427
F6 0.00005 0.00000 0.00180
F7 0.00002 0.00000 -0.00278
F8 0.00003 0.00000 -0.00384
F9 0.00003 0.00000 -0.00292
F10 0.00001 0.00000 -0.00383
F11 0.00002 0.00000 -0.00084
F12 0.00002 0.00000 -0.00436
F13 0.00007 0.00000 -0.00253
F14 -0.00010 0.00000 -0.00450
F15 0.00012 0.00000 -0.00297
F16 0.00003 0.00000 -0.00360
F17 0.00005 0.00000 -0.00283
F18 0.00003 0.00000 -0.00382
F19 0.00667 0.00000 -0.00661
F20 0.00688 0.00000 0.00335
F21 -0.00288 0.00000 -0.00177
F22 -0.00343 0.00000 0.00093
F23 -0.00132 0.00000 -0.00259
F24 -0.00188 0.00000 -0.00436
F25 -0.00439 0.00000 -0.00533
F26 -0.00186 0.00000 -0.00245
F27 0.00785 0.00000 -0.00772
F28 0.00568 0.00000 0.00224
F29 -0.00584 0.00000 -0.00525
F30 -0.00494 0.00000 0.00089
F31 0.00002 0.00000 -0.00300
F32 0.00012 0.00000 -0.00423
F33 -0.00018 0.00000 -0.00246
F34 0.00007 0.00000 -0.00399
F35 -0.00076 0.00000 0.00055
F36 -0.00194 0.00000 -0.00452
Xe1 0.00005 0.00000 -0.25789
Xe2 -0.00006 0.00000 -0.01906
Xe3 0.00016 0.00000 0.00648
Xe4 -0.00002 0.00000 0.00670
Xe5 -0.00003 0.00000 0.00705
Xe6 -0.00003 0.00000 0.00171
Xe7 -0.00015 0.00000 0.00663
Xe8 -0.00005 0.00000 0.00685
Xe9 -0.00007 0.00000 0.00672
Xe10 -0.00005 0.00000 0.00762
Xe11 -0.00012 0.00000 0.00668
Xe12 0.00023 0.00000 0.00721
Hg1 -0.00226 0.00000 0.00615
Hg2 0.00509 0.00000 0.00704
Hg3 -0.00114 0.00000 0.00263
Hg4 -0.00250 0.00000 0.00610
Hg5 -0.00137 0.00000 0.00263
Hg6 0.00401 0.00000 0.00128

F5 moved by 0.01028 0.01092 0.00000
F1 0.00001 0.00000 0.00054
F2 0.00003 0.00000 -0.00057
F3 0.00090 0.00109 0.00051
F4 0.00012 0.00010 -0.00054
F5 -0.01895 -0.02186 0.00119
F6 0.00580 0.00707 -0.00048
F7 0.00002 0.00000 0.00056
F8 0.00003 0.00000 -0.00049
F9 0.00003 0.00000 0.00059
F10 0.00001 0.00000 -0.00052
F11 0.00002 0.00000 0.00054
F12 0.00002 0.00000 -0.00051
F13 0.00007 0.00000 0.00073
F14 -0.00014 0.00000 -0.00104
F15 0.00012 0.00000 0.00038
F16 0.00003 0.00000 -0.00026
F17 0.00005 0.00000 0.00051
F18 0.00003 0.00000 -0.00048
F19 0.00618 0.00000 -0.00443
F20 0.00736 0.00000 0.00553
F21 -0.00237 0.00000 0.00033
F22 -0.00391 0.00000 0.00312
F23 -0.00163 0.00000 0.00095
F24 -0.00132 0.00000 -0.00247
F25 -0.00391 0.00000 -0.00313
F26 -0.00237 0.00000 -0.00034
F27 0.00736 0.00000 -0.00554
F28 0.00617 0.00000 0.00442
F29 -0.00539 0.00000 -0.00308
F30 -0.00539 0.00000 0.00306
F31 0.00091 0.00110 0.00027
F32 -0.01044 -0.01114 -0.00030
F33 -0.00014 0.00000 0.00104
F34 0.00005 -0.00002 -0.00074
F35 -0.00132 0.00000 0.00245
F36 -0.00163 0.00000 -0.00097
Xe1 0.00001 0.00003 0.00001
Xe2 0.00076 0.00079 -0.00003
Xe3 0.00019 0.00000 -0.00032
Xe4 -0.00002 0.00000 0.00003
Xe5 -0.00003 0.00000 0.00001
Xe6 -0.00003 0.00000 0.00003
Xe7 -0.00013 0.00000 -0.00002
Xe8 -0.00005 0.00000 0.00017
Xe9 -0.00007 0.00000 0.00003
Xe10 0.02113 0.02293 -0.00091
Xe11 -0.00021 -0.00010 0.00004
Xe12 0.00019 -0.00001 0.00035
Hg1 -0.00171 0.00000 0.00179
Hg2 0.00456 0.00000 0.00292
Hg3 -0.00170 0.00000 -0.00177
Hg4 -0.00193 0.00000 0.00174
Hg5 -0.00193 0.00000 -0.00172
Hg6 0.00455 0.00000 -0.00289

F5 moved by -0.01028 -0.01092 0.00000
F1 0.00001 0.00000 0.00054
F2 0.00003 0.00000 -0.00057
F3 -0.00084 -0.00109 0.00050
F4 -0.00007 -0.00010 -0.00054
F5 0.01900 0.02185 0.00123
F6 -0.00570 -0.00707 -0.00048
F7 0.00002 0.00000 0.00056
F8 0.00003 0.00000 -0.00048
F9 0.00003 0.00000 0.00059
F10 0.00001 0.00000 -0.00051
F11 0.00002 0.00000 0.00054
F12 0.00002 0.00000 -0.00051
F13 0.00007 0.00000 0.00073
F14 -0.00014 0.00000 -0.00103
F15 0.00012 0.00000 0.00038
F16 0.00003 0.00000 -0.00026
F17 0.00005 0.00000 0.00052
F18 0.00003 0.00000 -0.00048
F19 0.00618 0.00000 -0.00443
F20 0.00736 0.00000 0.00553
F21 -0.00237 0.00000 0.00033
F22 -0.00391 0.00000 0.00312
F23 -0.00163 0.00000 0.00095
F24 -0.00132 0.00000 -0.00246
F25 -0.00391 0.00000 -0.00313
F26 -0.00237 0.00000 -0.00034
F27 0.00736 0.00000 -0.00554
F28 0.00617 0.00000 0.00442
F29 -0.00539 0.00000 -0.00308
F30 -0.00539 0.00000 0.00306
F31 -0.00086 -0.00110 0.00026
F32 0.01068 0.01114 -0.00029
F33 -0.00014 0.00000 0.00103
F34 0.00009 0.00002 -0.00075
F35 -0.00132 0.00000 0.00245
F36 -0.00163 0.00000 -0.00097
Xe1 -0.00004 -0.00003 0.00001
Xe2 -0.00089 -0.00079 -0.00002
Xe3 0.00019 0.00000 -0.00033
Xe4 -0.00002 0.00000 0.00003
Xe5 -0.00003 0.00000 0.00001
Xe6 -0.00003 0.00000 0.00004
Xe7 -0.00013 0.00000 -0.00003
Xe8 -0.00005 0.00000 0.00016
Xe9 -0.00007 0.00000 0.00003
Xe10 -0.02123 -0.02293 -0.00095
Xe11 -0.00006 0.00010 0.00005
Xe12 0.00020 0.00001 0.00037
Hg1 -0.00170 0.00000 0.00178
Hg2 0.00455 0.00000 0.00291
Hg3 -0.00170 0.00000 -0.00176
Hg4 -0.00193 0.00000 0.00175
Hg5 -0.00193 0.00000 -0.00172
Hg6 0.00455 0.00000 -0.00288

F5 moved by 0.00000 0.00000 0.01500
F1 0.00001 0.00000 0.00441
F2 0.00003 0.00000 0.00270
F3 0.00003 0.00000 -0.00180
F4 0.00002 0.00000 0.00429
F5 0.00007 0.00000 -0.26196
F6 0.00006 0.00000 -0.01694
F7 0.00002 0.00000 0.00394
F8 0.00003 0.00000 0.00290
F9 0.00003 0.00000 0.00397
F10 0.00001 0.00000 0.00286
F11 0.00002 0.00000 0.00388
F12 0.00002 0.00000 0.00287
F13 0.00007 0.00000 0.00403
F14 -0.00018 0.00000 0.00248
F15 0.00012 0.00000 0.00377
F16 0.00002 0.00000 0.00312
F17 0.00005 0.00000 0.00389
F18 0.00002 0.00000 0.00290
F19 0.00568 0.00000 -0.00223
F20 0.00784 0.00000 0.00773
F21 -0.00186 0.00000 0.00245
F22 -0.00439 0.00000 0.00533
F23 -0.00194 0.00000 0.00452
F24 -0.00076 0.00000 -0.00055
F25 -0.00343 0.00000 -0.00093
F26 -0.00289 0.00000 0.00177
F27 0.00688 0.00000 -0.00334
F28 0.00667 0.00000 0.00661
F29 -0.00494 0.00000 -0.00089
F30 -0.00584 0.00000 0.00525
F31 0.00003 0.00000 -0.00213
F32 0.00012 0.00000 0.00552
F33 -0.00010 0.00000 0.00500
F34 0.00007 0.00000 0.00058
F35 -0.00187 0.00000 0.00430
F36 -0.00131 0.00000 0.00275
Xe1 -0.00001 0.00000 -0.00775
Xe2 -0.00007 0.00000 0.01904
Xe3 0.00023 0.00000 -0.00721
Xe4 -0.00001 0.00000 -0.00672
Xe5 -0.00003 0.00000 -0.00675
Xe6 -0.00003 0.00000 -0.00664
Xe7 -0.00011 0.00000 -0.00676
Xe8 -0.00005 0.00000 -0.00660
Xe9 -0.00007 0.00000 -0.00673
Xe10 -0.00010 0.00000 0.25783
Xe11 -0.00014 0.00000 -0.00160
Xe12 0.00015 0.00000 -0.00681
Hg1 -0.00114 0.00000 -0.00263
Hg2 0.00401 0.00000 -0.00128
Hg3 -0.00226 0.00000 -0.00616
Hg4 -0.00137 0.00000 -0.00264
Hg5 -0.00249 0.00000 -0.00611
Hg6 0.00508 0.00000 -0.00702

F5 moved by 0.00000 0.00000 -0.01500
F1 0.00001 0.00000 -0.00324
F2 0.00003 0.00000 -0.00374
F3 0.00003 0.00000 0.00283
F4 0.00003 0.00000 -0.00527
F5 -0.00002 0.00000 0.24549
F6 0.00005 0.00000 0.01593
F7 0.00002 0.00000 -0.00273
F8 0.00003 0.00000 -0.00377
F9 0.00003 0.00000 -0.00270
F10 0.00001 0.00000 -0.00380
F11 0.00002 0.00000 -0.00271
F12 0.00002 0.00000 -0.00380
F13 0.00007 0.00000 -0.00247
F14 -0.00010 0.00000 -0.00444
F15 0.00012 0.00000 -0.00291
F16 0.00003 0.00000 -0.00353
F17 0.00005 0.00000 -0.00277
F18 0.00003 0.00000 -0.00376
F19 0.00666 0.00000 -0.00656
F20 0.00689 0.00000 0.00339
F21 -0.00287 0.00000 -0.00173
F22 -0.00344 0.00000 0.00097
F23 -0.00133 0.00000 -0.00252
F24 -0.00187 0.00000 -0.00432
F25 -0.00438 0.00000 -0.00528
F26 -0.00186 0.00000 -0.00241
F27 0.00784 0.00000 -0.00768
F28 0.00569 0.00000 0.00228
F29 -0.00583 0.00000 -0.00521
F30 -0.00495 0.00000 0.00093
F31 0.00002 0.00000 0.00257
F32 0.00012 0.00000 -0.00559
F33 -0.00018 0.00000 -0.00285
F34 0.00007 0.00000 -0.00205
F35 -0.00078 0.00000 0.00064
F36 -0.00195 0.00000 -0.00460
Xe1 -0.00002 0.00000 0.00760
Xe2 -0.00006 0.00000 -0.01948
Xe3 0.00016 0.00000 0.00635
Xe4 -0.00002 0.00000 0.00660
Xe5 -0.00003 0.00000 0.00658
Xe6 -0.00003 0.00000 0.00653
Xe7 -0.00015 0.00000 0.00651
Xe8 -0.00005 0.00000 0.00673
Xe9 -0.00007 0.00000 0.00659
Xe10 0.00000 0.00000 -0.24073
Xe11 -0.00013 0.00000 0.00168
Xe12 0.00024 0.00000 0.00738
Hg1 -0.00226 0.00000 0.00607
Hg2 0.00509 0.00000 0.00697
Hg3 -0.00116 0.00000 0.00253
Hg4 -0.00249 0.00000 0.00602
Hg5 -0.00138 0.00000 0.00255
Hg6 0.00404 0.00000 0.00116

F6 moved by 0.01028 0.01092 0.00000
F1 -0.00001 -0.00002 0.00056
F2 0.00003 0.00000 -0.00054
F3 -0.01054 -0.01115 0.00044
F4 0.00090 0.00109 -0.00053
F5 0.00578 0.00707 0.00048
F6 -0.01892 -0.02185 -0.00121
F7 0.00002 0.00000 0.00058
F8 0.00003 0.00000 -0.00046
F9 0.00003 0.00000 0.00061
F10 0.00001 0.00000 -0.00049
F11 0.00002 0.00000 0.00056
F12 0.00002 0.00000 -0.00049
F13 0.00007 0.00000 0.00075
F14 -0.00014 0.00000 -0.00102
F15 0.00012 0.00000 0.00040
F16 0.00003 0.00000 -0.00024
F17 0.00005 0.00000 0.00054
F18 0.00003 0.00000 -0.00046
F19 0.00617 0.00000 -0.00442
F20 0.00736 0.00000 0.00554
F21 -0.00237 0.00000 0.00034
F22 -0.00391 0.00000 0.00313
F23 -0.00163 0.00000 0.00097
F24 -0.00132 0.00000 -0.00245
F25 -0.00391 0.00000 -0.00312
F26 -0.00237 0.00000 -0.00033
F27 0.00736 0.00000 -0.00552
F28 0.00618 0.00000 0.00444
F29 -0.00539 0.00000 -0.00307
F30 -0.00539 0.00000 0.00308
F31 0.00013 0.00010 0.00028
F32 0.00099 0.00109 -0.00035
F33 -0.00014 0.00000 0.00106
F34 0.00007 0.00000 -0.00073
F35 -0.00133 0.00000 0.00247
F36 -0.00163 0.00000 -0.00094
Xe1 -0.00009 -0.00010 -0.00002
Xe2 0.02113 0.02295 0.00078
Xe3 0.00019 0.00000 -0.00036
Xe4 -0.00002 0.00000 -0.00001
Xe5 -0.00003 0.00000 -0.00003
Xe6 -0.00003 -0.00001 -0.00001
Xe7 -0.00013 0.00000 -0.00006
Xe8 -0.00005 0.00000 0.00012
Xe9 -0.00007 0.00000 -0.00001
Xe10 0.00077 0.00079 -0.00014
Xe11 -0.00011 0.00003 0.00001
Xe12 0.00019 0.00000 0.00031
Hg1 -0.00170 0.00000 0.00176
Hg2 0.00455 0.00000 0.00289
Hg3 -0.00170 0.00000 -0.00180
Hg4 -0.00193 0.00000 0.00172
Hg5 -0.00193 0.00000 -0.00175
Hg6 0.00456 0.00000 -0.00292

F6 moved by -0.01028 -0.01092 0.00000
F1 0.00003 0.00002 0.00056
F2 0.00003 0.00000 -0.00054
F3 0.01060 0.01115 0.00045
F4 -0.00085 -0.00109 -0.00053
F5 -0.00573 -0.00707 0.00048
F6 0.01902 0.02185 -0.00120
F7 0.00002 0.00000 0.00058
F8 0.00003 0.00000 -0.00046
F9 0.00003 0.00000 0.00061
F10 0.00001 0.00000 -0.00049
F11 0.00002 0.00000 0.00056
F12 0.00002 0.00000 -0.00049
F13 0.00007 0.00000 0.00075
F14 -0.00014 0.00000 -0.00102
F15 0.00012 0.00000 0.00040
F16 0.00003 0.00000 -0.00024
F17 0.00005 0.00000 0.00054
F18 0.00003 0.00000 -0.00046
F19 0.00617 0.00000 -0.00442
F20 0.00736 0.00000 0.00554
F21 -0.00237 0.00000 0.00034
F22 -0.00391 0.00000 0.00313
F23 -0.00163 0.00000 0.00097
F24 -0.00132 0.00000 -0.00245
F25 -0.00391 0.00000 -0.00312
F26 -0.00237 0.00000 -0.00033
F27 0.00736 0.00000 -0.00552
F28 0.00618 0.00000 0.00444
F29 -0.00539 0.00000 -0.00306
F30 -0.00539 0.00000 0.00308
F31 -0.00007 -0.00010 0.00028
F32 -0.00075 -0.00109 -0.00035
F33 -0.00014 0.00000 0.00106
F34 0.00007 0.00000 -0.00073
F35 -0.00133 0.00000 0.00247
F36 -0.00163 0.00000 -0.00094
Xe1 0.00006 0.00010 -0.00002
Xe2 -0.02126 -0.02295 0.00076
Xe3 0.00019 0.00000 -0.00036
Xe4 -0.00002 0.00000 -0.00001
Xe5 -0.00003 0.00000 -0.00003
Xe6 -0.00002 0.00001 -0.00001
Xe7 -0.00013 0.00000 -0.00007
Xe8 -0.00005 0.00000 0.00012
Xe9 -0.00007 0.00000 -0.00001
Xe10 -0.00087 -0.00079 -0.00013
Xe11 -0.00016 -0.00003 0.00002
Xe12 0.00019 0.00000 0.00031
Hg1 -0.00170 0.00000 0.00176
Hg2 0.00455 0.00000 0.00289
Hg3 -0.00171 0.00000 -0.00180
Hg4 -0.00193 0.00000 0.00171
Hg5 -0.00193 0.00000 -0.00175
Hg6 0.00456 0.00000 -0.00292

F6 moved by 0.00000 0.00000 0.01500
F1 0.00001 0.00000 0.00192
F2 0.00003 0.00000 0.00323
F3 0.00003 0.00000 0.00569
F4 0.00003 0.00000 -0.00282
F5 0.00003 0.00000 -0.01595
F6 0.00012 0.00000 -0.24538
F7 0.00002 0.00000 0.00387
F8 0.00003 0.00000 0.00283
F9 0.00003 0.00000 0.00389
F10 0.00001 0.00000 0.00280
F11 0.00002 0.00000 0.00400
F12 0.00002 0.00000 0.00276
F13 0.00007 0.00000 0.00397
F14 -0.00018 0.00000 0.00241
F15 0.00012 0.00000 0.00370
F16 0.00002 0.00000 0.00306
F17 0.00005 0.00000 0.00383
F18 0.00002 0.00000 0.00284
F19 0.00569 0.00000 -0.00228
F20 0.00783 0.00000 0.00769
F21 -0.00187 0.00000 0.00241
F22 -0.00438 0.00000 0.00528
F23 -0.00194 0.00000 0.00445
F24 -0.00077 0.00000 -0.00058
F25 -0.00344 0.00000 -0.00098
F26 -0.00287 0.00000 0.00173
F27 0.00689 0.00000 -0.00339
F28 0.00666 0.00000 0.00657
F29 -0.00495 0.00000 -0.00093
F30 -0.00583 0.00000 0.00521
F31 0.00003 0.00000 0.00510
F32 0.00012 0.00000 -0.00269
F33 -0.00010 0.00000 0.00435
F34 0.00007 0.00000 0.00296
F35 -0.00187 0.00000 0.00433
F36 -0.00133 0.00000 0.00249
Xe1 -0.00002 0.00000 -0.00167
Xe2 -0.00013 0.00000 0.24057
Xe3 0.00023 0.00000 -0.00707
Xe4 -0.00001 0.00000 -0.00659
Xe5 -0.00003 0.00000 -0.00658
Xe6 -0.00003 0.00000 -0.00692
Xe7 -0.00011 0.00000 -0.00663
Xe8 -0.00005 0.00000 -0.00647
Xe9 -0.00007 0.00000 -0.00660
Xe10 -0.00005 0.00000 0.01935
Xe11 -0.00015 0.00000 -0.00752
Xe12 0.00016 0.00000 -0.00628
Hg1 -0.00115 0.00000 -0.00255
Hg2 0.00402 0.00000 -0.00120
Hg3 -0.00225 0.00000 -0.00607
Hg4 -0.00138 0.00000 -0.00255
Hg5 -0.00248 0.00000 -0.00603
Hg6 0.00509 0.00000 -0.00696

F6 moved by 0.00000 0.00000 -0.01500
F1 0.00001 0.00000 -0.00084
F2 0.00003 0.00000 -0.00442
F3 0.00003 0.00000 -0.00531
F4 0.00002 0.00000 0.00182
F5 0.00002 0.00000 0.01692
F6 -0.00002 0.00000 0.26205
F7 0.00002 0.00000 -0.00279
F8 0.00003 0.00000 -0.00383
F9 0.00003 0.00000 -0.00275
F10 0.00001 0.00000 -0.00387
F11 0.00002 0.00000 -0.00297
F12 0.00002 0.00000 -0.00382
F13 0.00007 0.00000 -0.00253
F14 -0.00010 0.00000 -0.00450
F15 0.00012 0.00000 -0.00297
F16 0.00003 0.00000 -0.00359
F17 0.00005 0.00000 -0.00283
F18 0.00003 0.00000 -0.00382
F19 0.00667 0.00000 -0.00660
F20 0.00688 0.00000 0.00335
F21 -0.00288 0.00000 -0.00177
F22 -0.00343 0.00000 0.00093
F23 -0.00132 0.00000 -0.00259
F24 -0.00188 0.00000 -0.00436
F25 -0.00439 0.00000 -0.00533
F26 -0.00186 0.00000 -0.00245
F27 0.00785 0.00000 -0.00772
F28 0.00568 0.00000 0.00224
F29 -0.00584 0.00000 -0.00525
F30 -0.00494 0.00000 0.00089
F31 0.00002 0.00000 -0.00445
F32 0.00012 0.00000 0.00193
F33 -0.00018 0.00000 -0.00235
F34 0.00007 0.00000 -0.00451
F35 -0.00076 0.00000 0.00054
F36 -0.00194 0.00000 -0.00448
Xe1 -0.00002 0.00000 0.00169
Xe2 0.00000 0.00000 -0.25795
Xe3 0.00016 0.00000 0.00647
Xe4 -0.00002 0.00000 0.00673
Xe5 -0.00003 0.00000 0.00668
Xe6 -0.00003 0.00000 0.00708
Xe7 -0.00015 0.00000 0.00663
Xe8 -0.00005 0.00000 0.00685
Xe9 -0.00007 0.00000 0.00672
Xe10 -0.00004 0.00000 -0.01915
Xe11 -0.00011 0.00000 0.00778
Xe12 0.00022 0.00000 0.00713
Hg1 -0.00226 0.00000 0.00615
Hg2 0.00509 0.00000 0.00704
Hg3 -0.00114 0.00000 0.00262
Hg4 -0.00250 0.00000 0.00610
Hg5 -0.00137 0.00000 0.00263
Hg6 0.00400 0.00000 0.00128

F11 moved by 0.01028 0.01092 0.00000
F1 0.00088 0.00109 0.00056
F2 -0.01054 -0.01115 -0.00048
F3 0.00003 0.00000 0.00051
F4 0.00001 -0.00002 -0.00053
F5 0.00002 0.00000 0.00050
F6 0.00005 0.00000 -0.00052
F7 0.00002 0.00000 0.00056
F8 0.00003 0.00000 -0.00049
F9 0.00090 0.00109 0.00059
F10 0.00011 0.00010 -0.00051
F11 -0.01896 -0.02186 0.00124
F12 0.00577 0.00707 -0.00047
F13 0.00007 0.00000 0.00073
F14 -0.00014 0.00000 -0.00104
F15 0.00012 0.00000 0.00038
F16 0.00003 0.00000 -0.00026
F17 0.00005 0.00000 0.00051
F18 0.00003 0.00000 -0.00048
F19 0.00618 0.00000 -0.00443
F20 0.00736 0.00000 0.00553
F21 -0.00237 0.00000 0.00033
F22 -0.00391 0.00000 0.00312
F23 -0.00163 0.00000 0.00095
F24 -0.00132 0.00000 -0.00247
F25 -0.00391 0.00000 -0.00313
F26 -0.00237 0.00000 -0.00034
F27 0.00736 0.00000 -0.00554
F28 0.00617 0.00000 0.00442
F29 -0.00539 0.00000 -0.00308
F30 -0.00539 0.00000 0.00306
F31 0.00003 0.00000 0.00025
F32 0.00012 0.00000 -0.00038
F33 -0.00014 0.00000 0.00104
F34 0.00007 0.00000 -0.00075
F35 -0.00132 0.00000 0.00245
F36 -0.00163 0.00000 -0.00097
Xe1 -0.00009 -0.00009 -0.00001
Xe2 -0.00007 -0.00001 0.00001
Xe3 0.00019 0.00000 -0.00032
Xe4 0.00001 0.00003 0.00003
Xe5 0.00080 0.00079 -0.00003
Xe6 0.02117 0.02295 -0.00076
Xe7 -0.00013 0.00000 -0.00002
Xe8 -0.00005 0.00000 0.00016
Xe9 -0.00007 0.00000 0.00003
Xe10 -0.00005 0.00000 -0.00013
Xe11 -0.00013 0.00000 0.00006
Xe12 0.00019 0.00000 0.00036
Hg1 -0.00170 0.00000 0.00179
Hg2 0.00456 0.00000 0.00292
Hg3 -0.00170 0.00000 -0.00177
Hg4 -0.00193 0.00000 0.00175
Hg5 -0.00193 0.00000 -0.00172
Hg6 0.00455 0.00000 -0.00289

F11 moved by -0.01028 -0.01092 0.00000
F1 -0.00086 -0.00109 0.00056
F2 0.01059 0.01115 -0.00048
F3 0.00003 0.00000 0.00051
F4 0.00004 0.00002 -0.00053
F5 0.00002 0.00000 0.00050
F6 0.00005 0.00000 -0.00052
F7 0.00003 0.00000 0.00056
F8 0.00003 0.00000 -0.00049
F9 -0.00084 -0.00109 0.00059
F10 -0.00009 -0.00010 -0.00052
F11 0.01899 0.02186 0.00126
F12 -0.00573 -0.00707 -0.00047
F13 0.00007 0.00000 0.00073
F14 -0.00014 0.00000 -0.00104
F15 0.00012 0.00000 0.00038
F16 0.00003 0.00000 -0.00026
F17 0.00005 0.00000 0.00051
F18 0.00003 0.00000 -0.00048
F19 0.00618 0.00000 -0.00443
F20 0.00736 0.00000 0.00553
F21 -0.00237 0.00000 0.00033
F22 -0.00391 0.00000 0.00312
F23 -0.00163 0.00000 0.00094
F24 -0.00132 0.00000 -0.00247
F25 -0.00391 0.00000 -0.00313
F26 -0.00237 0.00000 -0.00034
F27 0.00736 0.00000 -0.00554
F28 0.00617 0.00000 0.00442
F29 -0.00539 0.00000 -0.00308
F30 -0.00539 0.00000 0.00306
F31 0.00003 0.00000 0.00025
F32 0.00012 0.00000 -0.00038
F33 -0.00014 0.00000 0.00104
F34 0.00007 0.00000 -0.00075
F35 -0.00132 0.00000 0.00245
F36 -0.00163 0.00000 -0.00097
Xe1 0.00006 0.00010 -0.00001
Xe2 -0.00006 0.00001 0.00001
Xe3 0.00019 0.00000 -0.00031
Xe4 -0.00004 -0.00003 0.00003
Xe5 -0.00085 -0.00079 -0.00003
Xe6 -0.02122 -0.02295 -0.00078
Xe7 -0.00013 0.00000 -0.00002
Xe8 -0.00005 0.00000 0.00017
Xe9 -0.00007 0.00000 0.00003
Xe10 -0.00005 0.00000 -0.00013
Xe11 -0.00013 0.00000 0.00006
Xe12 0.00019 0.00000 0.00035
Hg1 -0.00170 0.00000 0.00179
Hg2 0.00456 0.00000 0.00292
Hg3 -0.00170 0.00000 -0.00177
Hg4 -0.00193 0.00000 0.00174
Hg5 -0.00193 0.00000 -0.00172
Hg6 0.00455 0.00000 -0.00289

F11 moved by 0.00000 0.00000 0.01500
F1 0.00001 0.00000 -0.00181
F2 0.00003 0.00000 0.00528
F3 0.00003 0.00000 0.00438
F4 0.00002 0.00000 0.00086
F5 0.00002 0.00000 0.00383
F6 0.00005 0.00000 0.00301
F7 0.00002 0.00000 0.00442
F8 0.00003 0.00000 0.00278
F9 0.00003 0.00000 -0.00171
F10 0.00001 0.00000 0.00425
F11 0.00009 0.00000 -0.26190
F12 0.00002 0.00000 -0.01694
F13 0.00007 0.00000 0.00403
F14 -0.00018 0.00000 0.00248
F15 0.00012 0.00000 0.00377
F16 0.00002 0.00000 0.00312
F17 0.00005 0.00000 0.00385
F18 0.00002 0.00000 0.00291
F19 0.00568 0.00000 -0.00224
F20 0.00784 0.00000 0.00773
F21 -0.00186 0.00000 0.00245
F22 -0.00439 0.00000 0.00533
F23 -0.00194 0.00000 0.00452
F24 -0.00076 0.00000 -0.00055
F25 -0.00343 0.00000 -0.00093
F26 -0.00288 0.00000 0.00177
F27 0.00688 0.00000 -0.00334
F28 0.00667 0.00000 0.00661
F29 -0.00494 0.00000 -0.00089
F30 -0.00584 0.00000 0.00525
F31 0.00003 0.00000 0.00361
F32 0.00012 0.00000 0.00298
F33 -0.00010 0.00000 0.00452
F34 0.00007 0.00000 0.00253
F35 -0.00188 0.00000 0.00436
F36 -0.00132 0.00000 0.00260
Xe1 -0.00002 0.00000 -0.00170
Xe2 -0.00007 0.00000 -0.00707
Xe3 0.00023 0.00000 -0.00720
Xe4 -0.00001 0.00000 -0.00774
Xe5 -0.00003 0.00000 0.01903
Xe6 -0.00009 0.00000 0.25790
Xe7 -0.00011 0.00000 -0.00675
Xe8 -0.00005 0.00000 -0.00660
Xe9 -0.00006 0.00000 -0.00665
Xe10 -0.00005 0.00000 -0.00683
Xe11 -0.00015 0.00000 -0.00664
Xe12 0.00016 0.00000 -0.00649
Hg1 -0.00114 0.00000 -0.00262
Hg2 0.00402 0.00000 -0.00127
Hg3 -0.00226 0.00000 -0.00616
Hg4 -0.00137 0.00000 -0.00264
Hg5 -0.00249 0.00000 -0.00611
Hg6 0.00510 0.00000 -0.00705

F11 moved by 0.00000 0.00000 -0.01500
F1 0.00001 0.00000 0.00284
F2 0.00003 0.00000 -0.00573
F3 0.00003 0.00000 -0.00328
F4 0.00003 0.00000 -0.00189
F5 0.00003 0.00000 -0.00275
F6 0.00005 0.00000 -0.00397
F7 0.00002 0.00000 -0.00323
F8 0.00003 0.00000 -0.00366
F9 0.00003 0.00000 0.00292
F10 0.00001 0.00000 -0.00532
F11 -0.00004 0.00000 0.24538
F12 0.00002 0.00000 0.01598
F13 0.00007 0.00000 -0.00247
F14 -0.00010 0.00000 -0.00444
F15 0.00012 0.00000 -0.00291
F16 0.00003 0.00000 -0.00353
F17 0.00005 0.00000 -0.00273
F18 0.00003 0.00000 -0.00377
F19 0.00666 0.00000 -0.00656
F20 0.00689 0.00000 0.00339
F21 -0.00287 0.00000 -0.00173
F22 -0.00344 0.00000 0.00097
F23 -0.00133 0.00000 -0.00253
F24 -0.00187 0.00000 -0.00432
F25 -0.00438 0.00000 -0.00528
F26 -0.00187 0.00000 -0.00241
F27 0.00784 0.00000 -0.00768
F28 0.00569 0.00000 0.00228
F29 -0.00583 0.00000 -0.00521
F30 -0.00495 0.00000 0.00093
F31 0.00002 0.00000 -0.00304
F32 0.00012 0.00000 -0.00366
F33 -0.00018 0.00000 -0.00238
F34 0.00007 0.00000 -0.00396
F35 -0.00077 0.00000 0.00059
F36 -0.00193 0.00000 -0.00445
Xe1 -0.00002 0.00000 0.00166
Xe2 -0.00007 0.00000 0.00693
Xe3 0.00016 0.00000 0.00636
Xe4 -0.00002 0.00000 0.00762
Xe5 -0.00002 0.00000 -0.01952
Xe6 0.00004 0.00000 -0.24050
Xe7 -0.00015 0.00000 0.00651
Xe8 -0.00005 0.00000 0.00674
Xe9 -0.00007 0.00000 0.00653
Xe10 -0.00005 0.00000 0.00642
Xe11 -0.00012 0.00000 0.00662
Xe12 0.00023 0.00000 0.00705
Hg1 -0.00226 0.00000 0.00607
Hg2 0.00509 0.00000 0.00697
Hg3 -0.00116 0.00000 0.00253
Hg4 -0.00249 0.00000 0.00602
Hg5 -0.00138 0.00000 0.00255
Hg6 0.00403 0.00000 0.00118

F13 moved by 0.01028 0.01092 0.00000
F1 0.00001 0.00000 0.00054
F2 0.00003 0.00000 -0.00057
F3 0.00003 0.00000 0.00051
F4 0.00002 0.00000 -0.00054
F5 0.00002 0.00000 0.00050
F6 0.00005 0.00000 -0.00052
F7 0.00002 0.00000 0.00056
F8 0.00003 0.00000 -0.00049
F9 0.00003 0.00000 0.00059
F10 0.00001 0.00000 -0.00052
F11 0.00002 0.00000 0.00054
F12 0.00002 0.00000 -0.00051
F13 -0.01879 -0.02175 0.00140
F14 0.00566 0.00715 -0.00091
F15 0.00100 0.00110 0.00041
F16 -0.01058 -0.01118 -0.00018
F17 0.00005 0.00000 0.00051
F18 0.00001 -0.00002 -0.00047
F19 0.00618 0.00000 -0.00443
F20 0.00736 0.00000 0.00553
F21 -0.00238 0.00000 0.00033
F22 -0.00390 0.00000 0.00311
F23 -0.00083 0.00103 0.00103
F24 -0.00123 0.00009 -0.00242
F25 -0.00391 0.00000 -0.00313
F26 -0.00237 0.00000 -0.00034
F27 0.00736 0.00000 -0.00554
F28 0.00617 0.00000 0.00442
F29 -0.00539 0.00000 -0.00308
F30 -0.00539 0.00000 0.00306
F31 0.00003 0.00000 0.00025
F32 0.00012 0.00000 -0.00038
F33 -0.00014 0.00000 0.00104
F34 0.00007 0.00000 -0.00075
F35 -0.00132 0.00000 0.00245
F36 -0.00163 0.00000 -0.00097
Xe1 -0.00002 0.00000 0.00002
Xe2 -0.00007 0.00000 0.00001
Xe3 0.00092 0.00070 0.00005
Xe4 -0.00002 0.00000 0.00004
Xe5 -0.00003 0.00000 0.00001
Xe6 -0.00003 0.00000 0.00004
Xe7 0.02112 0.02299 -0.00138
Xe8 -0.00012 -0.00010 0.00014
Xe9 -0.00007 -0.00001 0.00004
Xe10 -0.00005 0.00000 -0.00013
Xe11 -0.00013 0.00000 0.00006
Xe12 0.00019 0.00000 0.00036
Hg1 -0.00171 0.00000 0.00179
Hg2 0.00457 0.00000 0.00291
Hg3 -0.00170 0.00000 -0.00176
Hg4 -0.00193 0.00000 0.00175
Hg5 -0.00193 0.00000 -0.00172
Hg6 0.00455 0.00000 -0.00289

F13 moved by -0.01028 -0.01092 0.00000
F1 0.00001 0.00000 0.00054
F2 0.00003 0.00000 -0.00057
F3 0.00003 0.00000 0.00051
F4 0.00002 0.00000 -0.00054
F5 0.00002 0.00000 0.00050
F6 0.00005 0.00000 -0.00052
F7 0.00002 0.00000 0.00056
F8 0.00003 0.00000 -0.00049
F9 0.00003 0.00000 0.00059
F10 0.00001 0.00000 -0.00051
F11 0.00002 0.00000 0.00054
F12 0.00002 0.00000 -0.00051
F13 0.01890 0.02173 0.00150
F14 -0.00592 -0.00712 -0.00108
F15 -0.00076 -0.00110 0.00039
F16 0.01063 0.01119 -0.00016
F17 0.00006 0.00000 0.00051
F18 0.00004 0.00002 -0.00048
F19 0.00618 0.00000 -0.00443
F20 0.00736 0.00000 0.00553
F21 -0.00237 -0.00001 0.00033
F22 -0.00391 0.00000 0.00312
F23 -0.00243 -0.00103 0.00085
F24 -0.00141 -0.00009 -0.00251
F25 -0.00391 0.00000 -0.00313
F26 -0.00237 0.00000 -0.00034
F27 0.00736 0.00000 -0.00554
F28 0.00617 0.00000 0.00442
F29 -0.00539 0.00000 -0.00308
F30 -0.00539 0.00000 0.00307
F31 0.00003 0.00000 0.00025
F32 0.00012 0.00000 -0.00038
F33 -0.00014 0.00000 0.00104
F34 0.00007 0.00000 -0.00075
F35 -0.00132 0.00000 0.00245
F36 -0.00163 0.00000 -0.00097
Xe1 -0.00002 0.00000 0.00001
Xe2 -0.00007 0.00000 0.00001
Xe3 -0.00054 -0.00071 -0.00074
Xe4 -0.00002 0.00000 0.00003
Xe5 -0.00003 0.00000 0.00001
Xe6 -0.00003 0.00000 0.00003
Xe7 -0.02138 -0.02299 -0.00029
Xe8 0.00003 0.00010 0.00015
Xe9 -0.00006 0.00001 0.00003
Xe10 -0.00005 0.00000 -0.00013
Xe11 -0.00013 0.00000 0.00006
Xe12 0.00019 0.00000 0.00035
Hg1 -0.00170 0.00000 0.00179
Hg2 0.00455 0.00000 0.00292
Hg3 -0.00170 0.00000 -0.00177
Hg4 -0.00193 0.00000 0.00174
Hg5 -0.00193 0.00000 -0.00172
Hg6 0.00455 0.00000 -0.00289

F13 moved by 0.00000 0.00000 0.01500
F1 0.00001 0.00000 0.00383
F2 0.00003 0.00000 0.00273
F3 0.00003 0.00000 0.00380
F4 0.00002 0.00000 0.00275
F5 0.00002 0.00000 0.00379
F6 0.00005 0.00000 0.00277
F7 0.00002 0.00000 0.00382
F8 0.00003 0.00000 0.00297
F9 0.00003 0.00000 0.00389
F10 0.00001 0.00000 0.00277
F11 0.00002 0.00000 0.00383
F12 0.00002 0.00000 0.00278
F13 0.00011 0.00000 -0.26335
F14 -0.00006 0.00000 -0.01626
F15 0.00012 0.00000 -0.00200
F16 0.00001 0.00000 0.00513
F17 0.00005 0.00000 0.00430
F18 0.00002 0.00000 0.00087
F19 0.00569 0.00000 -0.00229
F20 0.00783 0.00000 0.00767
F21 -0.00203 0.00000 0.00240
F22 -0.00433 0.00000 0.00526
F23 -0.00148 0.00000 -0.00085
F24 -0.00047 0.00000 0.00109
F25 -0.00344 0.00000 -0.00099
F26 -0.00287 0.00000 0.00172
F27 0.00689 0.00000 -0.00340
F28 0.00666 0.00000 0.00656
F29 -0.00495 0.00000 -0.00094
F30 -0.00583 0.00000 0.00520
F31 0.00003 0.00000 0.00353
F32 0.00012 0.00000 0.00291
F33 -0.00010 0.00000 0.00444
F34 0.00007 0.00000 0.00245
F35 -0.00187 0.00000 0.00431
F36 -0.00133 0.00000 0.00251
Xe1 -0.00001 0.00000 -0.00657
Xe2 -0.00007 0.00000 -0.00656
Xe3 0.00053 0.00000 0.01697
Xe4 -0.00001 0.00000 -0.00653
Xe5 -0.00003 0.00000 -0.00658
Xe6 -0.00002 0.00000 -0.00655
Xe7 -0.00072 0.00000 0.26003
Xe8 -0.00005 0.00000 -0.00143
Xe9 -0.00007 0.00000 -0.00690
Xe10 -0.00005 0.00000 -0.00670
Xe11 -0.00015 0.00000 -0.00648
Xe12 0.00016 0.00000 -0.00633
Hg1 -0.00115 0.00000 -0.00251
Hg2 0.00353 0.00000 -0.00200
Hg3 -0.00225 0.00000 -0.00606
Hg4 -0.00138 0.00000 -0.00253
Hg5 -0.00248 0.00000 -0.00601
Hg6 0.00509 0.00000 -0.00695

F13 moved by 0.00000 0.00000 -0.01500
F1 0.00001 0.00000 -0.00266
F2 0.00003 0.00000 -0.00377
F3 0.00003 0.00000 -0.00270
F4 0.00003 0.00000 -0.00374
F5 0.00003 0.00000 -0.00271
F6 0.00005 0.00000 -0.00373
F7 0.00002 0.00000 -0.00260
F8 0.00003 0.00000 -0.00384
F9 0.00003 0.00000 -0.00261
F10 0.00001 0.00000 -0.00370
F11 0.00002 0.00000 -0.00266
F12 0.00002 0.00000 -0.00371
F13 0.00010 0.00000 0.24714
F14 -0.00024 0.00000 0.01425
F15 0.00012 0.00000 0.00274
F16 0.00004 0.00000 -0.00492
F17 0.00005 0.00000 -0.00317
F18 0.00003 0.00000 -0.00176
F19 0.00665 0.00000 -0.00651
F20 0.00690 0.00000 0.00345
F21 -0.00270 0.00000 -0.00168
F22 -0.00349 0.00000 0.00104
F23 -0.00178 0.00000 0.00276
F24 -0.00215 0.00000 -0.00596
F25 -0.00437 0.00000 -0.00523
F26 -0.00188 0.00000 -0.00236
F27 0.00782 0.00000 -0.00762
F28 0.00570 0.00000 0.00234
F29 -0.00582 0.00000 -0.00516
F30 -0.00496 0.00000 0.00099
F31 0.00002 0.00000 -0.00296
F32 0.00012 0.00000 -0.00359
F33 -0.00018 0.00000 -0.00230
F34 0.00007 0.00000 -0.00388
F35 -0.00079 0.00000 0.00063
F36 -0.00193 0.00000 -0.00436
Xe1 -0.00002 0.00000 0.00642
Xe2 -0.00007 0.00000 0.00642
Xe3 -0.00016 0.00000 -0.01809
Xe4 -0.00002 0.00000 0.00640
Xe5 -0.00003 0.00000 0.00641
Xe6 -0.00003 0.00000 0.00644
Xe7 0.00042 0.00000 -0.24265
Xe8 -0.00005 0.00000 0.00165
Xe9 -0.00007 0.00000 0.00675
Xe10 -0.00005 0.00000 0.00629
Xe11 -0.00012 0.00000 0.00645
Xe12 0.00022 0.00000 0.00689
Hg1 -0.00224 0.00000 0.00595
Hg2 0.00556 0.00000 0.00768
Hg3 -0.00117 0.00000 0.00243
Hg4 -0.00247 0.00000 0.00591
Hg5 -0.00140 0.00000 0.00244
Hg6 0.00403 0.00000 0.00109

F14 moved by 0.01028 0.01092 0.00000
F1 0.00001 0.00000 0.00054
F2 0.00003 0.00000 -0.00057
F3 0.00003 0.00000 0.00051
F4 0.00002 0.00000 -0.00054
F5 0.00002 0.00000 0.00050
F6 0.00005 0.00000 -0.00053
F7 0.00002 0.00000 0.00056
F8 0.00003 0.00000 -0.00049
F9 0.00003 0.00000 0.00059
F10 0.00001 0.00000 -0.00052
F11 0.00002 0.00000 0.00054
F12 0.00002 0.00000 -0.00052
F13 0.00585 0.00712 0.00078
F14 -0.01896 -0.02163 0.00184
F15 0.00022 0.00010 0.00037
F16 0.00085 0.00103 -0.00025
F17 0.00005 0.00000 0.00051
F18 0.00002 0.00000 -0.00049
F19 0.00618 0.00000 -0.00443
F20 0.00736 0.00000 0.00552
F21 -0.00236 -0.00008 0.00033
F22 -0.00394 0.00002 0.00319
F23 -0.01156 -0.01083 -0.00069
F24 -0.00036 0.00110 -0.00197
F25 -0.00391 0.00000 -0.00313
F26 -0.00237 0.00000 -0.00034
F27 0.00736 0.00000 -0.00554
F28 0.00617 0.00000 0.00442
F29 -0.00539 0.00000 -0.00308
F30 -0.00539 0.00000 0.00306
F31 0.00003 0.00000 0.00025
F32 0.00012 0.00000 -0.00038
F33 -0.00014 0.00000 0.00104
F34 0.00007 0.00000 -0.00075
F35 -0.00132 0.00000 0.00245
F36 -0.00163 0.00000 -0.00097
Xe1 -0.00002 0.00000 0.00002
Xe2 -0.00007 0.00000 0.00002
Xe3 0.02061 0.02228 -0.00239
Xe4 -0.00002 0.00000 0.00004
Xe5 -0.00003 0.00000 0.00002
Xe6 -0.00003 0.00000 0.00004
Xe7 0.00067 0.00078 0.00001
Xe8 -0.00003 0.00003 0.00018
Xe9 -0.00007 0.00000 0.00004
Xe10 -0.00005 0.00000 -0.00012
Xe11 -0.00013 0.00000 0.00007
Xe12 0.00019 0.00000 0.00036
Hg1 -0.00169 0.00000 0.00184
Hg2 0.00441 0.00011 0.00305
Hg3 -0.00170 0.00000 -0.00176
Hg4 -0.00193 0.00000 0.00175
Hg5 -0.00193 0.00000 -0.00171
Hg6 0.00455 0.00000 -0.00289

F14 moved by -0.01028 -0.01092 0.00000
F1 0.00001 0.00000 0.00059
F2 0.00003 0.00000 -0.00052
F3 0.00003 0.00000 0.00056
F4 0.00002 0.00000 -0.00049
F5 0.00002 0.00000 0.00055
F6 0.00005 0.00000 -0.00047
F7 0.00002 0.00000 0.00061
F8 0.00003 0.00000 -0.00044
F9 0.00003 0.00000 0.00064
F10 0.00001 0.00000 -0.00047
F11 0.00002 0.00000 0.00059
F12 0.00002 0.00000 -0.00046
F13 -0.00573 -0.00715 0.00066
F14 0.01876 0.02170 -0.00532
F15 0.00002 -0.00010 0.00044
F16 -0.00080 -0.00103 -0.00022
F17 0.00005 0.00000 0.00057
F18 0.00003 0.00000 -0.00043
F19 0.00617 0.00000 -0.00440
F20 0.00737 0.00000 0.00556
F21 -0.00238 0.00008 0.00035
F22 -0.00388 -0.00002 0.00308
F23 0.00830 0.01082 0.00244
F24 -0.00228 -0.00109 -0.00298
F25 -0.00390 0.00000 -0.00310
F26 -0.00238 0.00000 -0.00031
F27 0.00736 0.00000 -0.00550
F28 0.00618 0.00000 0.00445
F29 -0.00538 0.00000 -0.00305
F30 -0.00540 0.00000 0.00310
F31 0.00003 0.00000 0.00030
F32 0.00012 0.00000 -0.00033
F33 -0.00014 0.00000 0.00109
F34 0.00007 0.00000 -0.00070
F35 -0.00133 0.00000 0.00248
F36 -0.00163 0.00000 -0.00091
Xe1 -0.00002 0.00000 -0.00009
Xe2 -0.00007 0.00000 -0.00009
Xe3 -0.02029 -0.02230 0.00333
Xe4 -0.00002 0.00000 -0.00007
Xe5 -0.00003 0.00000 -0.00009
Xe6 -0.00003 0.00000 -0.00007
Xe7 -0.00094 -0.00078 -0.00008
Xe8 -0.00007 -0.00003 0.00006
Xe9 -0.00007 0.00000 -0.00007
Xe10 -0.00005 0.00000 -0.00023
Xe11 -0.00013 0.00000 -0.00004
Xe12 0.00019 0.00000 0.00025
Hg1 -0.00171 0.00000 0.00168
Hg2 0.00471 -0.00011 0.00276
Hg3 -0.00171 0.00000 -0.00183
Hg4 -0.00193 0.00000 0.00168
Hg5 -0.00194 0.00000 -0.00179
Hg6 0.00456 0.00000 -0.00295

F14 moved by 0.00000 0.00000 0.01500
F1 0.00001 0.00000 0.00398
F2 0.00003 0.00000 0.00287
F3 0.00003 0.00000 0.00394
F4 0.00002 0.00000 0.00290
F5 0.00002 0.00000 0.00393
F6 0.00005 0.00000 0.00291
F7 0.00002 0.00000 0.00400
F8 0.00003 0.00000 0.00292
F9 0.00003 0.00000 0.00403
F10 0.00001 0.00000 0.00293
F11 0.00002 0.00000 0.00397
F12 0.00002 0.00000 0.00293
F13 0.00020 0.00000 -0.01453
F14 0.00493 0.00000 -0.24739
F15 0.00011 0.00000 0.00527
F16 0.00001 0.00000 -0.00229
F17 0.00005 0.00000 0.00385
F18 0.00003 0.00000 0.00344
F19 0.00571 0.00000 -0.00221
F20 0.00786 0.00000 0.00778
F21 -0.00114 0.00000 0.00227
F22 -0.00461 0.00000 0.00537
F23 -0.00300 0.00000 0.00655
F24 -0.00229 0.00000 -0.00817
F25 -0.00342 0.00000 -0.00089
F26 -0.00289 0.00000 0.00181
F27 0.00687 0.00000 -0.00330
F28 0.00668 0.00000 0.00665
F29 -0.00493 0.00000 -0.00085
F30 -0.00585 0.00000 0.00529
F31 0.00003 0.00000 0.00368
F32 0.00012 0.00000 0.00306
F33 -0.00010 0.00000 0.00459
F34 0.00007 0.00000 0.00259
F35 -0.00189 0.00000 0.00439
F36 -0.00131 0.00000 0.00266
Xe1 -0.00001 0.00000 -0.00685
Xe2 -0.00007 0.00000 -0.00685
Xe3 -0.00477 0.00000 0.24265
Xe4 -0.00001 0.00000 -0.00685
Xe5 -0.00003 0.00000 -0.00686
Xe6 -0.00002 0.00000 -0.00683
Xe7 -0.00031 0.00000 0.01810
Xe8 -0.00005 0.00000 -0.00771
Xe9 -0.00006 0.00000 -0.00678
Xe10 -0.00005 0.00000 -0.00699
Xe11 -0.00015 0.00000 -0.00677
Xe12 0.00016 0.00000 -0.00662
Hg1 -0.00116 0.00000 -0.00276
Hg2 0.00605 0.00000 0.00307
Hg3 -0.00227 0.00000 -0.00624
Hg4 -0.00136 0.00000 -0.00272
Hg5 -0.00251 0.00000 -0.00619
Hg6 0.00512 0.00000 -0.00712

F14 moved by 0.00000 0.00000 -0.01500
F1 0.00001 0.00000 -0.00293
F2 0.00003 0.00000 -0.00404
F3 0.00003 0.00000 -0.00297
F4 0.00003 0.00000 -0.00402
F5 0.00003 0.00000 -0.00298
F6 0.00005 0.00000 -0.00400
F7 0.00002 0.00000 -0.00292
F8 0.00003 0.00000 -0.00393
F9 0.00003 0.00000 -0.00288
F10 0.00001 0.00000 -0.00399
F11 0.00002 0.00000 -0.00294
F12 0.00002 0.00000 -0.00399
F13 -0.00005 0.00000 0.01597
F14 -0.00567 0.00000 0.26331
F15 0.00012 0.00000 -0.00436
F16 0.00004 0.00000 0.00180
F17 0.00005 0.00000 -0.00286
F18 0.00003 0.00000 -0.00442
F19 0.00665 0.00000 -0.00668
F20 0.00686 0.00000 0.00325
F21 -0.00363 0.00000 -0.00164
F22 -0.00319 0.00000 0.00084
F23 -0.00016 0.00000 -0.00537
F24 -0.00033 0.00000 0.00339
F25 -0.00440 0.00000 -0.00540
F26 -0.00184 0.00000 -0.00253
F27 0.00786 0.00000 -0.00780
F28 0.00566 0.00000 0.00216
F29 -0.00585 0.00000 -0.00534
F30 -0.00492 0.00000 0.00081
F31 0.00002 0.00000 -0.00322
F32 0.00012 0.00000 -0.00386
F33 -0.00018 0.00000 -0.00258
F34 0.00007 0.00000 -0.00414
F35 -0.00074 0.00000 0.00048
F36 -0.00195 0.00000 -0.00465
Xe1 -0.00002 0.00000 0.00696
Xe2 -0.00007 0.00000 0.00696
Xe3 0.00556 0.00000 -0.26097
Xe4 -0.00002 0.00000 0.00699
Xe5 -0.00003 0.00000 0.00696
Xe6 -0.00003 0.00000 0.00698
Xe7 0.00004 0.00000 -0.01774
Xe8 -0.00005 0.00000 0.00811
Xe9 -0.00007 0.00000 0.00691
Xe10 -0.00005 0.00000 0.00683
Xe11 -0.00012 0.00000 0.00699
Xe12 0.00023 0.00000 0.00744
Hg1 -0.00226 0.00000 0.00638
Hg2 0.00301 0.00000 0.00275
Hg3 -0.00112 0.00000 0.00278
Hg4 -0.00252 0.00000 0.00627
Hg5 -0.00135 0.00000 0.00280
Hg6 0.00399 0.00000 0.00142

F15 moved by 0.01028 0.01092 0.00000
F1 0.00001 0.00000 0.00054
F2 0.00003 0.00000 -0.00057
F3 0.00003 0.00000 0.00051
F4 0.00002 0.00000 -0.00054
F5 0.00002 0.00000 0.00050
F6 0.00005 0.00000 -0.00052
F7 0.00002 0.00000 0.00056
F8 0.00001 -0.00002 -0.00048
F9 0.00003 0.00000 0.00059
F10 0.00001 0.00000 -0.00052
F11 0.00002 0.00000 0.00054
F12 0.00002 0.00000 -0.00051
F13 0.00095 0.00110 0.00073
F14 -0.00004 0.00010 -0.00104
F15 -0.01887 -0.02188 0.00107
F16 0.00577 0.00707 -0.00021
F17 0.00092 0.00109 0.00053
F18 -0.01053 -0.01114 -0.00040
F19 0.00618 0.00000 -0.00443
F20 0.00736 0.00000 0.00553
F21 -0.00237 0.00000 0.00033
F22 -0.00391 0.00000 0.00312
F23 -0.00163 0.00000 0.00095
F24 -0.00132 0.00000 -0.00247
F25 -0.00391 0.00000 -0.00313
F26 -0.00237 0.00000 -0.00034
F27 0.00736 0.00000 -0.00554
F28 0.00617 0.00000 0.00442
F29 -0.00539 0.00000 -0.00308
F30 -0.00539 0.00000 0.00306
F31 0.00003 0.00000 0.00025
F32 0.00012 0.00000 -0.00038
F33 -0.00014 0.00000 0.00104
F34 0.00007 0.00000 -0.00075
F35 -0.00132 0.00000 0.00245
F36 -0.00163 0.00000 -0.00097
Xe1 -0.00002 0.00000 0.00001
Xe2 -0.00007 0.00000 0.00001
Xe3 0.00021 0.00003 -0.00032
Xe4 -0.00002 -0.00001 0.00003
Xe5 -0.00003 0.00000 0.00001
Xe6 -0.00003 0.00000 0.00003
Xe7 0.00071 0.00082 -0.00001
Xe8 0.02114 0.02294 -0.00066
Xe9 -0.00014 -0.00010 0.00001
Xe10 -0.00005 0.00000 -0.00013
Xe11 -0.00013 0.00000 0.00006
Xe12 0.00019 0.00000 0.00036
Hg1 -0.00171 0.00000 0.00179
Hg2 0.00456 0.00000 0.00292
Hg3 -0.00170 0.00000 -0.00177
Hg4 -0.00193 0.00000 0.00175
Hg5 -0.00193 0.00000 -0.00172
Hg6 0.00455 0.00000 -0.00289

F15 moved by -0.01028 -0.01092 0.00000
F1 0.00001 0.00000 0.00054
F2 0.00003 0.00000 -0.00057
F3 0.00003 0.00000 0.00051
F4 0.00002 0.00000 -0.00054
F5 0.00002 0.00000 0.00050
F6 0.00005 0.00000 -0.00052
F7 0.00003 0.00000 0.00056
F8 0.00005 0.00002 -0.00048
F9 0.00003 0.00000 0.00059
F10 0.00001 0.00000 -0.00052
F11 0.00002 0.00000 0.00054
F12 0.00002 0.00000 -0.00051
F13 -0.00081 -0.00110 0.00073
F14 -0.00024 -0.00010 -0.00103
F15 0.01911 0.02188 0.00111
F16 -0.00572 -0.00706 -0.00022
F17 -0.00082 -0.00109 0.00053
F18 0.01058 0.01114 -0.00039
F19 0.00618 0.00000 -0.00443
F20 0.00736 0.00000 0.00553
F21 -0.00237 0.00000 0.00033
F22 -0.00391 0.00000 0.00312
F23 -0.00163 0.00000 0.00095
F24 -0.00132 0.00000 -0.00247
F25 -0.00391 0.00000 -0.00313
F26 -0.00237 0.00000 -0.00034
F27 0.00736 0.00000 -0.00554
F28 0.00617 0.00000 0.00442
F29 -0.00539 0.00000 -0.00308
F30 -0.00539 0.00000 0.00306
F31 0.00003 0.00000 0.00025
F32 0.00012 0.00000 -0.00038
F33 -0.00014 0.00000 0.00104
F34 0.00007 0.00000 -0.00075
F35 -0.00132 0.00000 0.00245
F36 -0.00163 0.00000 -0.00097
Xe1 -0.00002 0.00000 0.00001
Xe2 -0.00007 0.00000 0.00001
Xe3 0.00017 -0.00003 -0.00032
Xe4 -0.00001 0.00001 0.00003
Xe5 -0.00003 0.00000 0.00001
Xe6 -0.00003 0.00000 0.00003
Xe7 -0.00098 -0.00082 -0.00010
Xe8 -0.02123 -0.02294 -0.00062
Xe9 0.00000 0.00009 0.00001
Xe10 -0.00005 0.00000 -0.00012
Xe11 -0.00013 0.00000 0.00006
Xe12 0.00019 0.00000 0.00036
Hg1 -0.00171 0.00000 0.00179
Hg2 0.00456 0.00000 0.00291
Hg3 -0.00170 0.00000 -0.00177
Hg4 -0.00193 0.00000 0.00174
Hg5 -0.00193 0.00000 -0.00172
Hg6 0.00455 0.00000 -0.00289

F15 moved by 0.00000 0.00000 0.01500
F1 0.00001 0.00000 0.00392
F2 0.00003 0.00000 0.00282
F3 0.00003 0.00000 0.00389
F4 0.00002 0.00000 0.00284
F5 0.00002 0.00000 0.00388
F6 0.00005 0.00000 0.00286
F7 0.00002 0.00000 0.00444
F8 0.00003 0.00000 0.00093
F9 0.00003 0.00000 0.00394
F10 0.00001 0.00000 0.00303
F11 0.00002 0.00000 0.00392
F12 0.00002 0.00000 0.00286
F13 0.00008 0.00000 -0.00162
F14 -0.00019 0.00000 0.00389
F15 0.00016 0.00000 -0.26155
F16 0.00004 0.00000 -0.01682
F17 0.00005 0.00000 -0.00181
F18 0.00003 0.00000 0.00543
F19 0.00568 0.00000 -0.00223
F20 0.00784 0.00000 0.00773
F21 -0.00184 0.00000 0.00245
F22 -0.00439 0.00000 0.00533
F23 -0.00199 0.00000 0.00502
F24 -0.00079 0.00000 -0.00071
F25 -0.00343 0.00000 -0.00093
F26 -0.00288 0.00000 0.00178
F27 0.00688 0.00000 -0.00334
F28 0.00667 0.00000 0.00662
F29 -0.00494 0.00000 -0.00089
F30 -0.00584 0.00000 0.00526
F31 0.00003 0.00000 0.00362
F32 0.00012 0.00000 0.00300
F33 -0.00010 0.00000 0.00453
F34 0.00007 0.00000 0.00254
F35 -0.00188 0.00000 0.00436
F36 -0.00132 0.00000 0.00260
Xe1 -0.00001 0.00000 -0.00674
Xe2 -0.00007 0.00000 -0.00674
Xe3 0.00026 0.00000 -0.00821
Xe4 -0.00001 0.00000 -0.00708
Xe5 -0.00003 0.00000 -0.00672
Xe6 -0.00002 0.00000 -0.00673
Xe7 -0.00011 0.00000 0.01919
Xe8 -0.00014 0.00000 0.25765
Xe9 -0.00007 0.00000 -0.00171
Xe10 -0.00005 0.00000 -0.00688
Xe11 -0.00015 0.00000 -0.00665
Xe12 0.00016 0.00000 -0.00651
Hg1 -0.00114 0.00000 -0.00263
Hg2 0.00406 0.00000 -0.00122
Hg3 -0.00226 0.00000 -0.00617
Hg4 -0.00137 0.00000 -0.00265
Hg5 -0.00249 0.00000 -0.00612
Hg6 0.00511 0.00000 -0.00706

F15 moved by 0.00000 0.00000 -0.01500
F1 0.00001 0.00000 -0.00275
F2 0.00003 0.00000 -0.00386
F3 0.00003 0.00000 -0.00279
F4 0.00003 0.00000 -0.00383
F5 0.00003 0.00000 -0.00280
F6 0.00005 0.00000 -0.00381
F7 0.00002 0.00000 -0.00322
F8 0.00003 0.00000 -0.00184
F9 0.00003 0.00000 -0.00266
F10 0.00001 0.00000 -0.00396
F11 0.00002 0.00000 -0.00276
F12 0.00002 0.00000 -0.00379
F13 0.00006 0.00000 0.00311
F14 -0.00009 0.00000 -0.00573
F15 0.00008 0.00000 0.24499
F16 0.00001 0.00000 0.01636
F17 0.00005 0.00000 0.00281
F18 0.00002 0.00000 -0.00569
F19 0.00666 0.00000 -0.00657
F20 0.00689 0.00000 0.00339
F21 -0.00289 0.00000 -0.00173
F22 -0.00343 0.00000 0.00097
F23 -0.00128 0.00000 -0.00302
F24 -0.00184 0.00000 -0.00416
F25 -0.00438 0.00000 -0.00529
F26 -0.00187 0.00000 -0.00241
F27 0.00784 0.00000 -0.00768
F28 0.00569 0.00000 0.00228
F29 -0.00583 0.00000 -0.00521
F30 -0.00495 0.00000 0.00093
F31 0.00002 0.00000 -0.00305
F32 0.00012 0.00000 -0.00368
F33 -0.00018 0.00000 -0.00239
F34 0.00007 0.00000 -0.00397
F35 -0.00077 0.00000 0.00058
F36 -0.00193 0.00000 -0.00445
Xe1 -0.00002 0.00000 0.00660
Xe2 -0.00007 0.00000 0.00660
Xe3 0.00013 0.00000 0.00735
Xe4 -0.00002 0.00000 0.00695
Xe5 -0.00003 0.00000 0.00656
Xe6 -0.00003 0.00000 0.00662
Xe7 -0.00015 0.00000 -0.01972
Xe8 0.00004 0.00000 -0.24005
Xe9 -0.00007 0.00000 0.00168
Xe10 -0.00005 0.00000 0.00646
Xe11 -0.00012 0.00000 0.00663
Xe12 0.00023 0.00000 0.00707
Hg1 -0.00225 0.00000 0.00608
Hg2 0.00504 0.00000 0.00693
Hg3 -0.00116 0.00000 0.00254
Hg4 -0.00249 0.00000 0.00602
Hg5 -0.00138 0.00000 0.00255
Hg6 0.00403 0.00000 0.00119

F16 moved by 0.01028 0.01092 0.00000
F1 0.00001 0.00000 0.00056
F2 0.00003 0.00000 -0.00055
F3 0.00003 0.00000 0.00053
F4 0.00002 0.00000 -0.00052
F5 0.00002 0.00000 0.00052
F6 0.00005 0.00000 -0.00051
F7 0.00002 0.00000 0.00058
F8 0.00003 0.00000 -0.00047
F9 0.00003 0.00000 0.00061
F10 0.00001 0.00000 -0.00050
F11 0.00002 0.00000 0.00056
F12 0.00002 0.00000 -0.00050
F13 -0.01054 -0.01119 0.00065
F14 0.00068 0.00103 -0.00104
F15 0.00586 0.00706 0.00037
F16 -0.01895 -0.02186 -0.00059
F17 0.00015 0.00010 0.00053
F18 0.00091 0.00110 -0.00045
F19 0.00618 0.00000 -0.00442
F20 0.00736 0.00000 0.00554
F21 -0.00237 0.00000 0.00034
F22 -0.00391 0.00000 0.00313
F23 -0.00165 -0.00002 0.00095
F24 -0.00132 0.00000 -0.00245
F25 -0.00391 0.00000 -0.00312
F26 -0.00237 0.00000 -0.00033
F27 0.00736 0.00000 -0.00553
F28 0.00617 0.00000 0.00443
F29 -0.00539 0.00000 -0.00307
F30 -0.00539 0.00000 0.00307
F31 0.00003 0.00000 0.00027
F32 0.00012 0.00000 -0.00036
F33 -0.00014 0.00000 0.00106
F34 0.00007 0.00000 -0.00074
F35 -0.00132 0.00000 0.00246
F36 -0.00163 0.00000 -0.00095
Xe1 -0.00002 0.00000 -0.00002
Xe2 -0.00007 0.00000 -0.00002
Xe3 0.00014 -0.00008 -0.00036
Xe4 -0.00002 0.00000 0.00000
Xe5 -0.00003 0.00000 -0.00002
Xe6 -0.00003 0.00000 0.00000
Xe7 0.02113 0.02303 0.00042
Xe8 0.00078 0.00080 0.00016
Xe9 -0.00004 0.00003 -0.00001
Xe10 -0.00005 0.00000 -0.00016
Xe11 -0.00013 0.00000 0.00003
Xe12 0.00019 0.00000 0.00032
Hg1 -0.00170 0.00000 0.00177
Hg2 0.00455 0.00000 0.00289
Hg3 -0.00170 0.00000 -0.00179
Hg4 -0.00193 0.00000 0.00173
Hg5 -0.00193 0.00000 -0.00174
Hg6 0.00456 0.00000 -0.00291

F16 moved by -0.01028 -0.01092 0.00000
F1 0.00001 0.00000 0.00057
F2 0.00003 0.00000 -0.00054
F3 0.00003 0.00000 0.00054
F4 0.00002 0.00000 -0.00051
F5 0.00002 0.00000 0.00053
F6 0.00005 0.00000 -0.00049
F7 0.00002 0.00000 0.00059
F8 0.00003 0.00000 -0.00046
F9 0.00003 0.00000 0.00062
F10 0.00001 0.00000 -0.00049
F11 0.00002 0.00000 0.00057
F12 0.00002 0.00000 -0.00048
F13 0.01068 0.01118 0.00068
F14 -0.00096 -0.00103 -0.00102
F15 -0.00562 -0.00706 0.00035
F16 0.01901 0.02186 -0.00130
F17 -0.00005 -0.00010 0.00054
F18 -0.00086 -0.00110 -0.00045
F19 0.00617 0.00000 -0.00441
F20 0.00736 0.00000 0.00555
F21 -0.00237 0.00000 0.00034
F22 -0.00391 0.00000 0.00313
F23 -0.00161 0.00002 0.00097
F24 -0.00132 0.00000 -0.00245
F25 -0.00390 0.00000 -0.00311
F26 -0.00237 0.00000 -0.00032
F27 0.00736 0.00000 -0.00552
F28 0.00618 0.00000 0.00444
F29 -0.00539 0.00000 -0.00306
F30 -0.00539 0.00000 0.00308
F31 0.00003 0.00000 0.00028
F32 0.00012 0.00000 -0.00035
F33 -0.00014 0.00000 0.00107
F34 0.00007 0.00000 -0.00073
F35 -0.00133 0.00000 0.00247
F36 -0.00163 0.00000 -0.00094
Xe1 -0.00002 0.00000 -0.00005
Xe2 -0.00007 0.00000 -0.00005
Xe3 0.00025 0.00008 -0.00033
Xe4 -0.00002 0.00000 -0.00002
Xe5 -0.00003 0.00000 -0.00005
Xe6 -0.00003 0.00000 -0.00002
Xe7 -0.02140 -0.02303 0.00105
Xe8 -0.00088 -0.00080 0.00015
Xe9 -0.00009 -0.00003 -0.00002
Xe10 -0.00005 0.00000 -0.00018
Xe11 -0.00013 0.00000 0.00001
Xe12 0.00019 0.00000 0.00030
Hg1 -0.00170 0.00000 0.00176
Hg2 0.00455 0.00000 0.00288
Hg3 -0.00171 0.00000 -0.00180
Hg4 -0.00193 0.00000 0.00171
Hg5 -0.00193 0.00000 -0.00175
Hg6 0.00456 0.00000 -0.00292

F16 moved by 0.00000 0.00000 0.01500
F1 0.00001 0.00000 0.00384
F2 0.00003 0.00000 0.00274
F3 0.00003 0.00000 0.00381
F4 0.00002 0.00000 0.00276
F5 0.00002 0.00000 0.00380
F6 0.00005 0.00000 0.00278
F7 0.00002 0.00000 0.00375
F8 0.00003 0.00000 0.00332
F9 0.00003 0.00000 0.00390
F10 0.00001 0.00000 0.00276
F11 0.00002 0.00000 0.00384
F12 0.00002 0.00000 0.00280
F13 0.00005 0.00000 0.00544
F14 -0.00016 0.00000 -0.00304
F15 0.00013 0.00000 -0.01621
F16 0.00058 0.00000 -0.24469
F17 0.00005 0.00000 0.00514
F18 0.00003 0.00000 -0.00280
F19 0.00569 0.00000 -0.00228
F20 0.00783 0.00000 0.00768
F21 -0.00194 0.00000 0.00241
F22 -0.00436 0.00000 0.00528
F23 -0.00175 0.00000 0.00249
F24 -0.00067 0.00000 0.00012
F25 -0.00344 0.00000 -0.00098
F26 -0.00287 0.00000 0.00173
F27 0.00689 0.00000 -0.00339
F28 0.00666 0.00000 0.00657
F29 -0.00495 0.00000 -0.00094
F30 -0.00583 0.00000 0.00521
F31 0.00003 0.00000 0.00354
F32 0.00012 0.00000 0.00293
F33 -0.00010 0.00000 0.00445
F34 0.00007 0.00000 0.00246
F35 -0.00187 0.00000 0.00432
F36 -0.00133 0.00000 0.00252
Xe1 -0.00001 0.00000 -0.00659
Xe2 -0.00007 0.00000 -0.00659
Xe3 0.00015 0.00000 -0.00221
Xe4 -0.00001 0.00000 -0.00651
Xe5 -0.00003 0.00000 -0.00660
Xe6 -0.00002 0.00000 -0.00657
Xe7 -0.00063 0.00000 0.24006
Xe8 -0.00007 0.00000 0.01978
Xe9 -0.00006 0.00000 -0.00760
Xe10 -0.00005 0.00000 -0.00672
Xe11 -0.00015 0.00000 -0.00650
Xe12 0.00016 0.00000 -0.00635
Hg1 -0.00115 0.00000 -0.00253
Hg2 0.00382 0.00000 -0.00141
Hg3 -0.00225 0.00000 -0.00607
Hg4 -0.00138 0.00000 -0.00255
Hg5 -0.00248 0.00000 -0.00602
Hg6 0.00509 0.00000 -0.00696

F16 moved by 0.00000 0.00000 -0.01500
F1 0.00001 0.00000 -0.00281
F2 0.00003 0.00000 -0.00392
F3 0.00003 0.00000 -0.00285
F4 0.00003 0.00000 -0.00389
F5 0.00003 0.00000 -0.00285
F6 0.00005 0.00000 -0.00387
F7 0.00002 0.00000 -0.00268
F8 0.00003 0.00000 -0.00433
F9 0.00003 0.00000 -0.00277
F10 0.00001 0.00000 -0.00382
F11 0.00002 0.00000 -0.00281
F12 0.00002 0.00000 -0.00386
F13 0.00009 0.00000 -0.00461
F14 -0.00012 0.00000 0.00107
F15 0.00011 0.00000 0.01699
F16 -0.00059 0.00000 0.26145
F17 0.00005 0.00000 -0.00433
F18 0.00003 0.00000 0.00189
F19 0.00667 0.00000 -0.00660
F20 0.00688 0.00000 0.00335
F21 -0.00281 0.00000 -0.00177
F22 -0.00345 0.00000 0.00094
F23 -0.00151 0.00000 -0.00059
F24 -0.00198 0.00000 -0.00508
F25 -0.00439 0.00000 -0.00532
F26 -0.00186 0.00000 -0.00245
F27 0.00785 0.00000 -0.00772
F28 0.00568 0.00000 0.00224
F29 -0.00584 0.00000 -0.00525
F30 -0.00494 0.00000 0.00089
F31 0.00002 0.00000 -0.00310
F32 0.00012 0.00000 -0.00374
F33 -0.00018 0.00000 -0.00245
F34 0.00007 0.00000 -0.00403
F35 -0.00076 0.00000 0.00055
F36 -0.00194 0.00000 -0.00452
Xe1 -0.00002 0.00000 0.00671
Xe2 -0.00007 0.00000 0.00672
Xe3 0.00023 0.00000 0.00154
Xe4 -0.00002 0.00000 0.00665
Xe5 -0.00003 0.00000 0.00671
Xe6 -0.00003 0.00000 0.00673
Xe7 0.00041 0.00000 -0.25748
Xe8 -0.00003 0.00000 -0.01911
Xe9 -0.00007 0.00000 0.00775
Xe10 -0.00005 0.00000 0.00658
Xe11 -0.00012 0.00000 0.00675
Xe12 0.00023 0.00000 0.00719
Hg1 -0.00226 0.00000 0.00614
Hg2 0.00531 0.00000 0.00727
Hg3 -0.00114 0.00000 0.00262
Hg4 -0.00250 0.00000 0.00610
Hg5 -0.00137 0.00000 0.00263
Hg6 0.00401 0.00000 0.00127

F19 moved by 0.01028 0.01092 0.00000
F1 0.00001 0.00000 0.00021
F2 0.00003 0.00000 -0.00090
F3 0.00003 0.00000 0.00018
F4 0.00002 0.00000 -0.00087
F5 0.00003 0.00000 0.00017
F6 0.00005 0.00000 -0.00085
F7 0.00002 0.00000 0.00024
F8 0.00003 0.00000 -0.00081
F9 0.00003 0.00000 0.00027
F10 0.00001 0.00000 -0.00084
F11 0.00002 0.00000 0.00021
F12 0.00002 0.00000 -0.00084
F13 0.00007 0.00000 0.00042
F14 -0.00014 0.00000 -0.00134
F15 0.00012 0.00000 0.00006
F16 0.00003 0.00000 -0.00058
F17 0.00005 0.00000 0.00019
F18 0.00003 0.00000 -0.00080
F19 -0.04414 -0.03081 0.03019
F20 0.02606 0.01606 0.01708
F21 -0.00366 0.00178 -0.00424
F22 -0.01882 -0.00329 0.01452
F23 -0.00163 0.00000 0.00071
F24 -0.00131 -0.00005 -0.00250
F25 -0.00396 0.00000 -0.00335
F26 -0.00232 0.00000 -0.00055
F27 0.00732 0.00004 -0.00576
F28 0.00613 -0.00003 0.00419
F29 -0.00674 0.00211 -0.00365
F30 -0.00505 -0.00244 -0.00004
F31 0.00003 0.00000 -0.00008
F32 0.00012 0.00000 -0.00071
F33 -0.00014 0.00000 0.00069
F34 0.00007 0.00000 -0.00108
F35 -0.00127 0.00000 0.00226
F36 -0.00166 0.00000 -0.00132
Xe1 -0.00002 0.00000 0.00067
Xe2 -0.00007 0.00000 0.00068
Xe3 0.00018 0.00000 0.00029
Xe4 -0.00002 0.00000 0.00068
Xe5 -0.00003 0.00000 0.00066
Xe6 -0.00003 0.00000 0.00069
Xe7 -0.00013 0.00000 0.00061
Xe8 -0.00005 0.00000 0.00080
Xe9 -0.00007 0.00000 0.00067
Xe10 -0.00005 0.00000 0.00054
Xe11 -0.00013 0.00000 0.00073
Xe12 0.00020 0.00000 0.00104
Hg1 0.04907 0.00358 -0.04365
Hg2 0.00578 0.00011 0.00293
Hg3 -0.00164 0.00000 -0.00132
Hg4 -0.00227 -0.00021 0.00187
Hg5 -0.00472 0.01314 -0.00558
Hg6 0.00450 0.00000 -0.00246

F19 moved by -0.01028 -0.01092 0.00000
F1 0.00001 0.00000 0.00089
F2 0.00003 0.00000 -0.00022
F3 0.00003 0.00000 0.00085
F4 0.00002 0.00000 -0.00020
F5 0.00002 0.00000 0.00084
F6 0.00005 0.00000 -0.00018
F7 0.00002 0.00000 0.00091
F8 0.00003 0.00000 -0.00014
F9 0.00003 0.00000 0.00094
F10 0.00001 0.00000 -0.00017
F11 0.00002 0.00000 0.00088
F12 0.00002 0.00000 -0.00017
F13 0.00007 0.00000 0.00108
F14 -0.00015 0.00000 -0.00070
F15 0.00012 0.00000 0.00073
F16 0.00002 0.00000 0.00010
F17 0.00005 0.00000 0.00086
F18 0.00003 0.00000 -0.00013
F19 0.05803 0.03022 -0.04007
F20 -0.01116 -0.01597 -0.00587
F21 -0.00109 -0.00184 0.00491
F22 0.01082 0.00335 -0.00821
F23 -0.00164 0.00000 0.00123
F24 -0.00132 0.00005 -0.00240
F25 -0.00386 0.00000 -0.00291
F26 -0.00242 0.00000 -0.00013
F27 0.00741 -0.00004 -0.00530
F28 0.00622 0.00003 0.00466
F29 -0.00411 -0.00207 -0.00261
F30 -0.00580 0.00237 0.00625
F31 0.00003 0.00000 0.00059
F32 0.00012 0.00000 -0.00004
F33 -0.00014 0.00000 0.00138
F34 0.00007 0.00000 -0.00042
F35 -0.00138 0.00000 0.00264
F36 -0.00160 0.00000 -0.00061
Xe1 -0.00002 0.00000 -0.00067
Xe2 -0.00007 0.00000 -0.00067
Xe3 0.00021 0.00000 -0.00101
Xe4 -0.00002 0.00000 -0.00067
Xe5 -0.00003 0.00000 -0.00068
Xe6 -0.00003 0.00000 -0.00066
Xe7 -0.00013 0.00000 -0.00073
Xe8 -0.00005 0.00000 -0.00054
Xe9 -0.00007 0.00000 -0.00067
Xe10 -0.00005 0.00000 -0.00080
Xe11 -0.00013 0.00000 -0.00061
Xe12 0.00019 0.00000 -0.00032
Hg1 -0.05404 -0.00315 0.04881
Hg2 0.00333 -0.00012 0.00283
Hg3 -0.00176 0.00000 -0.00221
Hg4 -0.00159 0.00021 0.00161
Hg5 0.00102 -0.01303 0.00135
Hg6 0.00461 0.00000 -0.00329

F19 moved by 0.00000 0.00000 0.01500
F1 0.00001 0.00000 0.00272
F2 0.00003 0.00000 0.00161
F3 0.00003 0.00000 0.00268
F4 0.00002 0.00000 0.00163
F5 0.00002 0.00000 0.00267
F6 0.00005 0.00000 0.00165
F7 0.00002 0.00000 0.00274
F8 0.00003 0.00000 0.00169
F9 0.00003 0.00000 0.00277
F10 0.00001 0.00000 0.00166
F11 0.00002 0.00000 0.00271
F12 0.00002 0.00000 0.00166
F13 0.00007 0.00000 0.00286
F14 -0.00017 0.00000 0.00122
F15 0.00012 0.00000 0.00257
F16 0.00002 0.00000 0.00192
F17 0.00005 0.00000 0.00269
F18 0.00002 0.00000 0.00170
F19 0.05873 0.00000 -0.09829
F20 -0.00901 0.00000 -0.02940
F21 -0.00150 0.00000 0.00384
F22 0.01509 0.00000 0.00622
F23 -0.00181 0.00000 0.00320
F24 -0.00095 0.00000 -0.00126
F25 -0.00362 0.00000 -0.00172
F26 -0.00270 0.00000 0.00102
F27 0.00740 0.00000 -0.00421
F28 0.00652 0.00000 0.00600
F29 0.00219 0.00000 0.00043
F30 -0.00986 0.00000 0.01346
F31 0.00003 0.00000 0.00241
F32 0.00012 0.00000 0.00179
F33 -0.00012 0.00000 0.00328
F34 0.00007 0.00000 0.00136
F35 -0.00168 0.00000 0.00368
F36 -0.00143 0.00000 0.00132
Xe1 -0.00002 0.00000 -0.00433
Xe2 -0.00007 0.00000 -0.00432
Xe3 0.00022 0.00000 -0.00477
Xe4 -0.00002 0.00000 -0.00432
Xe5 -0.00003 0.00000 -0.00434
Xe6 -0.00003 0.00000 -0.00431
Xe7 -0.00012 0.00000 -0.00437
Xe8 -0.00005 0.00000 -0.00420
Xe9 -0.00007 0.00000 -0.00433
Xe10 -0.00005 0.00000 -0.00446
Xe11 -0.00014 0.00000 -0.00425
Xe12 0.00017 0.00000 -0.00404
Hg1 -0.06563 0.00000 0.08246
Hg2 0.00389 0.00000 0.00079
Hg3 -0.00208 0.00000 -0.00463
Hg4 -0.00113 0.00000 -0.00103
Hg5 0.00235 0.00000 0.02807
Hg6 0.00490 0.00000 -0.00556

F19 moved by 0.00000 0.00000 -0.01500
F1 0.00001 0.00000 -0.00161
F2 0.00003 0.00000 -0.00272
F3 0.00003 0.00000 -0.00165
F4 0.00003 0.00000 -0.00270
F5 0.00003 0.00000 -0.00166
F6 0.00005 0.00000 -0.00268
F7 0.00002 0.00000 -0.00159
F8 0.00003 0.00000 -0.00263
F9 0.00003 0.00000 -0.00156
F10 0.00001 0.00000 -0.00267
F11 0.00002 0.00000 -0.00162
F12 0.00002 0.00000 -0.00267
F13 0.00007 0.00000 -0.00136
F14 -0.00012 0.00000 -0.00325
F15 0.00012 0.00000 -0.00177
F16 0.00003 0.00000 -0.00240
F17 0.00005 0.00000 -0.00163
F18 0.00003 0.00000 -0.00263
F19 -0.04386 0.00000 0.08783
F20 0.02383 0.00000 0.04063
F21 -0.00321 0.00000 -0.00311
F22 -0.02264 0.00000 0.00040
F23 -0.00145 0.00000 -0.00127
F24 -0.00169 0.00000 -0.00365
F25 -0.00420 0.00000 -0.00454
F26 -0.00204 0.00000 -0.00170
F27 0.00732 0.00000 -0.00685
F28 0.00583 0.00000 0.00285
F29 -0.01309 0.00000 -0.00662
F30 -0.00073 0.00000 -0.00781
F31 0.00002 0.00000 -0.00191
F32 0.00012 0.00000 -0.00254
F33 -0.00017 0.00000 -0.00121
F34 0.00007 0.00000 -0.00286
F35 -0.00096 0.00000 0.00123
F36 -0.00183 0.00000 -0.00326
Xe1 -0.00002 0.00000 0.00433
Xe2 -0.00007 0.00000 0.00433
Xe3 0.00017 0.00000 0.00404
Xe4 -0.00002 0.00000 0.00433
Xe5 -0.00003 0.00000 0.00432
Xe6 -0.00003 0.00000 0.00434
Xe7 -0.00015 0.00000 0.00425
Xe8 -0.00005 0.00000 0.00446
Xe9 -0.00007 0.00000 0.00433
Xe10 -0.00005 0.00000 0.00420
Xe11 -0.00012 0.00000 0.00437
Xe12 0.00021 0.00000 0.00476
Hg1 0.05911 0.00000 -0.07687
Hg2 0.00522 0.00000 0.00499
Hg3 -0.00132 0.00000 0.00110
Hg4 -0.00275 0.00000 0.00449
Hg5 -0.00607 0.00000 -0.03204
Hg6 0.00420 0.00000 -0.00020

F20 moved by 0.01028 0.01092 0.00000
F1 0.00001 0.00000 0.00088
F2 0.00003 0.00000 -0.00023
F3 0.00003 0.00000 0.00085
F4 0.00002 0.00000 -0.00020
F5 0.00002 0.00000 0.00084
F6 0.00005 0.00000 -0.00019
F7 0.00002 0.00000 0.00090
F8 0.00003 0.00000 -0.00014
F9 0.00003 0.00000 0.00093
F10 0.00001 0.00000 -0.00017
F11 0.00002 0.00000 0.00088
F12 0.00002 0.00000 -0.00017
F13 0.00007 0.00000 0.00107
F14 -0.00015 0.00000 -0.00067
F15 0.00012 0.00000 0.00073
F16 0.00002 0.00000 0.00009
F17 0.00005 0.00000 0.00086
F18 0.00003 0.00000 -0.00013
F19 0.02489 0.01607 -0.01575
F20 -0.04182 -0.03138 -0.02830
F21 -0.00189 -0.00194 0.00327
F22 -0.00528 0.00220 0.00373
F23 -0.00166 -0.00001 0.00134
F24 -0.00129 0.00004 -0.00231
F25 -0.00383 0.00000 -0.00291
F26 -0.00242 0.00000 -0.00014
F27 0.00759 -0.00004 -0.00534
F28 0.00613 0.00004 0.00440
F29 -0.01994 -0.00313 -0.01433
F30 -0.00644 0.00196 0.00785
F31 0.00003 0.00000 0.00058
F32 0.00012 0.00000 -0.00004
F33 -0.00014 0.00000 0.00138
F34 0.00007 0.00000 -0.00043
F35 -0.00138 0.00000 0.00264
F36 -0.00160 0.00000 -0.00062
Xe1 -0.00002 0.00000 -0.00066
Xe2 -0.00007 0.00000 -0.00066
Xe3 0.00020 0.00000 -0.00104
Xe4 -0.00002 0.00000 -0.00066
Xe5 -0.00003 0.00000 -0.00067
Xe6 -0.00003 0.00000 -0.00065
Xe7 -0.00013 0.00000 -0.00072
Xe8 -0.00005 0.00000 -0.00053
Xe9 -0.00007 0.00000 -0.00066
Xe10 -0.00005 0.00000 -0.00079
Xe11 -0.00013 0.00000 -0.00060
Xe12 0.00019 0.00000 -0.00031
Hg1 -0.00447 0.01321 0.00555
Hg2 0.00412 -0.00025 0.00278
Hg3 -0.00173 0.00000 -0.00215
Hg4 -0.00099 0.00009 0.00156
Hg5 0.04708 0.00314 0.04270
Hg6 0.00460 0.00000 -0.00328

F20 moved by -0.01028 -0.01092 0.00000
F1 0.00001 0.00000 0.00023
F2 0.00003 0.00000 -0.00088
F3 0.00003 0.00000 0.00019
F4 0.00002 0.00000 -0.00086
F5 0.00003 0.00000 0.00019
F6 0.00005 0.00000 -0.00084
F7 0.00002 0.00000 0.00025
F8 0.00003 0.00000 -0.00080
F9 0.00003 0.00000 0.00028
F10 0.00001 0.00000 -0.00083
F11 0.00002 0.00000 0.00022
F12 0.00002 0.00000 -0.00083
F13 0.00007 0.00000 0.00043
F14 -0.00014 0.00000 -0.00136
F15 0.00012 0.00000 0.00007
F16 0.00003 0.00000 -0.00057
F17 0.00005 0.00000 0.00020
F18 0.00003 0.00000 -0.00079
F19 -0.01235 -0.01596 0.00677
F20 0.05801 0.03077 0.04035
F21 -0.00291 0.00188 -0.00266
F22 -0.00261 -0.00215 0.00264
F23 -0.00160 0.00001 0.00059
F24 -0.00135 -0.00004 -0.00259
F25 -0.00398 0.00000 -0.00334
F26 -0.00232 0.00000 -0.00053
F27 0.00714 0.00004 -0.00572
F28 0.00622 -0.00004 0.00446
F29 0.00900 0.00319 0.00815
F30 -0.00435 -0.00204 -0.00170
F31 0.00003 0.00000 -0.00007
F32 0.00012 0.00000 -0.00070
F33 -0.00014 0.00000 0.00071
F34 0.00007 0.00000 -0.00106
F35 -0.00127 0.00000 0.00227
F36 -0.00166 0.00000 -0.00130
Xe1 -0.00002 0.00000 0.00064
Xe2 -0.00007 0.00000 0.00065
Xe3 0.00019 0.00000 0.00032
Xe4 -0.00002 0.00000 0.00066
Xe5 -0.00003 0.00000 0.00064
Xe6 -0.00003 0.00000 0.00067
Xe7 -0.00014 0.00000 0.00060
Xe8 -0.00005 0.00000 0.00079
Xe9 -0.00007 0.00000 0.00066
Xe10 -0.00005 0.00000 0.00051
Xe11 -0.00013 0.00000 0.00070
Xe12 0.00020 0.00000 0.00101
Hg1 0.00123 -0.01310 -0.00126
Hg2 0.00500 0.00025 0.00299
Hg3 -0.00167 0.00000 -0.00139
Hg4 -0.00287 -0.00010 0.00191
Hg5 -0.05249 -0.00270 -0.04780
Hg6 0.00450 0.00000 -0.00250

F20 moved by 0.00000 0.00000 0.01500
F1 0.00001 0.00000 0.00272
F2 0.00003 0.00000 0.00161
F3 0.00003 0.00000 0.00268
F4 0.00002 0.00000 0.00164
F5 0.00002 0.00000 0.00268
F6 0.00005 0.00000 0.00165
F7 0.00002 0.00000 0.00274
F8 0.00003 0.00000 0.00170
F9 0.00003 0.00000 0.00277
F10 0.00001 0.00000 0.00167
F11 0.00002 0.00000 0.00272
F12 0.00002 0.00000 0.00167
F13 0.00007 0.00000 0.00286
F14 -0.00017 0.00000 0.00125
F15 0.00012 0.00000 0.00257
F16 0.00002 0.00000 0.00193
F17 0.00005 0.00000 0.00270
F18 0.00002 0.00000 0.00171
F19 0.02296 0.00000 -0.03949
F20 -0.04144 0.00000 -0.08438
F21 0.00198 0.00000 0.01005
F22 -0.01199 0.00000 0.00693
F23 -0.00187 0.00000 0.00338
F24 -0.00110 0.00000 -0.00144
F25 -0.00359 0.00000 -0.00171
F26 -0.00270 0.00000 0.00102
F27 0.00709 0.00000 -0.00415
F28 0.00651 0.00000 0.00575
F29 -0.02325 0.00000 -0.00032
F30 -0.00599 0.00000 0.00656
F31 0.00003 0.00000 0.00242
F32 0.00012 0.00000 0.00180
F33 -0.00012 0.00000 0.00329
F34 0.00007 0.00000 0.00136
F35 -0.00168 0.00000 0.00368
F36 -0.00143 0.00000 0.00133
Xe1 -0.00002 0.00000 -0.00434
Xe2 -0.00007 0.00000 -0.00433
Xe3 0.00022 0.00000 -0.00482
Xe4 -0.00002 0.00000 -0.00433
Xe5 -0.00003 0.00000 -0.00435
Xe6 -0.00003 0.00000 -0.00432
Xe7 -0.00012 0.00000 -0.00438
Xe8 -0.00005 0.00000 -0.00421
Xe9 -0.00007 0.00000 -0.00434
Xe10 -0.00005 0.00000 -0.00447
Xe11 -0.00014 0.00000 -0.00426
Xe12 0.00017 0.00000 -0.00405
Hg1 -0.00575 0.00000 0.03217
Hg2 0.00366 0.00000 0.00034
Hg3 -0.00205 0.00000 -0.00461
Hg4 -0.00137 0.00000 -0.00055
Hg5 0.05679 0.00000 0.07545
Hg6 0.00490 0.00000 -0.00556

F20 moved by 0.00000 0.00000 -0.01500
F1 0.00001 0.00000 -0.00162
F2 0.00003 0.00000 -0.00272
F3 0.00003 0.00000 -0.00165
F4 0.00003 0.00000 -0.00270
F5 0.00003 0.00000 -0.00166
F6 0.00005 0.00000 -0.00268
F7 0.00002 0.00000 -0.00159
F8 0.00003 0.00000 -0.00264
F9 0.00003 0.00000 -0.00156
F10 0.00001 0.00000 -0.00267
F11 0.00002 0.00000 -0.00162
F12 0.00002 0.00000 -0.00267
F13 0.00007 0.00000 -0.00136
F14 -0.00011 0.00000 -0.00328
F15 0.00012 0.00000 -0.00177
F16 0.00003 0.00000 -0.00240
F17 0.00005 0.00000 -0.00164
F18 0.00003 0.00000 -0.00263
F19 -0.01051 0.00000 0.03051
F20 0.05862 0.00000 0.09707
F21 -0.00654 0.00000 -0.00893
F22 0.00404 0.00000 -0.00061
F23 -0.00139 0.00000 -0.00144
F24 -0.00154 0.00000 -0.00347
F25 -0.00422 0.00000 -0.00455
F26 -0.00204 0.00000 -0.00170
F27 0.00764 0.00000 -0.00691
F28 0.00584 0.00000 0.00311
F29 0.01273 0.00000 -0.00618
F30 -0.00477 0.00000 -0.00046
F31 0.00002 0.00000 -0.00191
F32 0.00012 0.00000 -0.00255
F33 -0.00017 0.00000 -0.00121
F34 0.00007 0.00000 -0.00286
F35 -0.00096 0.00000 0.00123
F36 -0.00183 0.00000 -0.00326
Xe1 -0.00002 0.00000 0.00433
Xe2 -0.00007 0.00000 0.00434
Xe3 0.00017 0.00000 0.00409
Xe4 -0.00002 0.00000 0.00434
Xe5 -0.00003 0.00000 0.00432
Xe6 -0.00003 0.00000 0.00435
Xe7 -0.00015 0.00000 0.00425
Xe8 -0.00005 0.00000 0.00446
Xe9 -0.00007 0.00000 0.00433
Xe10 -0.00005 0.00000 0.00420
Xe11 -0.00012 0.00000 0.00438
Xe12 0.00021 0.00000 0.00477
Hg1 0.00250 0.00000 -0.02818
Hg2 0.00542 0.00000 0.00543
Hg3 -0.00136 0.00000 0.00108
Hg4 -0.00249 0.00000 0.00400
Hg5 -0.06368 0.00000 -0.08095
Hg6 0.00420 0.00000 -0.00020

F21 moved by 0.01028 0.01092 0.00000
F1 0.00001 0.00000 0.00090
F2 0.00003 0.00000 -0.00021
F3 0.00003 0.00000 0.00087
F4 0.00002 0.00000 -0.00018
F5 0.00002 0.00000 0.00086
F6 0.00005 0.00000 -0.00016
F7 0.00002 0.00000 0.00092
F8 0.00003 0.00000 -0.00013
F9 0.00003 0.00000 0.00095
F10 0.00001 0.00000 -0.00016
F11 0.00002 0.00000 0.00090
F12 0.00002 0.00000 -0.00015
F13 0.00006 0.00001 0.00097
F14 -0.00013 -0.00008 -0.00017
F15 0.00012 0.00000 0.00075
F16 0.00002 0.00000 0.00005
F17 0.00005 0.00000 0.00087
F18 0.00003 0.00000 -0.00012
F19 0.00492 0.00179 -0.00388
F20 0.00790 -0.00187 0.00848
F21 -0.06553 -0.03095 -0.04658
F22 0.01432 0.01509 -0.00840
F23 -0.00337 0.00113 0.00544
F24 -0.01086 -0.00395 -0.01836
F25 -0.00386 0.00000 -0.00290
F26 -0.00242 0.00000 -0.00012
F27 0.00731 0.00000 -0.00530
F28 0.00623 0.00000 0.00465
F29 -0.00545 0.00003 -0.00285
F30 -0.00543 -0.00003 0.00332
F31 0.00003 0.00000 0.00061
F32 0.00012 0.00000 -0.00002
F33 -0.00014 0.00000 0.00141
F34 0.00007 0.00000 -0.00040
F35 -0.00138 0.00000 0.00266
F36 -0.00160 0.00000 -0.00059
Xe1 -0.00002 0.00000 -0.00070
Xe2 -0.00007 0.00000 -0.00070
Xe3 0.00022 0.00021 -0.00225
Xe4 -0.00002 0.00000 -0.00068
Xe5 -0.00003 0.00000 -0.00070
Xe6 -0.00003 0.00000 -0.00068
Xe7 -0.00013 0.00000 -0.00064
Xe8 -0.00005 0.00000 -0.00056
Xe9 -0.00007 0.00000 -0.00068
Xe10 -0.00005 0.00000 -0.00084
Xe11 -0.00013 0.00000 -0.00065
Xe12 0.00019 0.00000 -0.00037
Hg1 -0.00497 0.01164 0.00441
Hg2 0.06510 0.00718 0.06770
Hg3 -0.00176 0.00000 -0.00223
Hg4 -0.00187 0.00000 0.00128
Hg5 -0.00226 -0.00019 -0.00191
Hg6 0.00461 0.00000 -0.00333

F21 moved by -0.01028 -0.01092 0.00000
F1 0.00001 0.00000 0.00020
F2 0.00003 0.00000 -0.00091
F3 0.00003 0.00000 0.00017
F4 0.00002 0.00000 -0.00088
F5 0.00003 0.00000 0.00016
F6 0.00005 0.00000 -0.00087
F7 0.00002 0.00000 0.00022
F8 0.00003 0.00000 -0.00082
F9 0.00003 0.00000 0.00025
F10 0.00001 0.00000 -0.00085
F11 0.00002 0.00000 0.00020
F12 0.00002 0.00000 -0.00085
F13 0.00007 -0.00001 0.00052
F14 -0.00015 0.00008 -0.00187
F15 0.00012 0.00000 0.00004
F16 0.00003 0.00000 -0.00054
F17 0.00005 0.00000 0.00018
F18 0.00003 0.00000 -0.00082
F19 0.00749 -0.00183 -0.00506
F20 0.00688 0.00195 0.00265
F21 0.05891 0.03154 0.04571
F22 -0.02228 -0.01513 0.01476
F23 0.00012 -0.00109 -0.00354
F24 0.00826 0.00380 0.01361
F25 -0.00396 0.00000 -0.00336
F26 -0.00232 0.00000 -0.00056
F27 0.00741 0.00000 -0.00576
F28 0.00612 0.00000 0.00420
F29 -0.00533 -0.00003 -0.00330
F30 -0.00535 0.00003 0.00282
F31 0.00002 0.00000 -0.00009
F32 0.00012 0.00000 -0.00072
F33 -0.00014 0.00000 0.00068
F34 0.00007 0.00000 -0.00109
F35 -0.00126 0.00000 0.00226
F36 -0.00166 0.00000 -0.00133
Xe1 -0.00002 0.00000 0.00069
Xe2 -0.00007 0.00000 0.00070
Xe3 0.00017 -0.00021 0.00158
Xe4 -0.00002 0.00000 0.00070
Xe5 -0.00003 0.00000 0.00068
Xe6 -0.00003 0.00000 0.00071
Xe7 -0.00014 0.00000 0.00054
Xe8 -0.00005 0.00000 0.00083
Xe9 -0.00007 0.00000 0.00070
Xe10 -0.00005 0.00000 0.00056
Xe11 -0.00013 0.00000 0.00075
Xe12 0.00020 0.00000 0.00107
Hg1 0.00142 -0.01172 -0.00156
Hg2 -0.05398 -0.00757 -0.05991
Hg3 -0.00164 0.00000 -0.00131
Hg4 -0.00199 0.00000 0.00219
Hg5 -0.00162 0.00019 -0.00157
Hg6 0.00449 0.00000 -0.00245

F21 moved by 0.00000 0.00000 0.01500
F1 0.00001 0.00000 0.00264
F2 0.00003 0.00000 0.00153
F3 0.00003 0.00000 0.00260
F4 0.00002 0.00000 0.00156
F5 0.00002 0.00000 0.00260
F6 0.00005 0.00000 0.00157
F7 0.00002 0.00000 0.00266
F8 0.00003 0.00000 0.00162
F9 0.00003 0.00000 0.00269
F10 0.00001 0.00000 0.00159
F11 0.00002 0.00000 0.00264
F12 0.00002 0.00000 0.00159
F13 0.00007 0.00000 0.00279
F14 -0.00016 0.00000 0.00094
F15 0.00012 0.00000 0.00249
F16 0.00002 0.00000 0.00185
F17 0.00005 0.00000 0.00262
F18 0.00002 0.00000 0.00163
F19 -0.00043 0.00000 -0.00098
F20 0.01159 0.00000 0.01481
F21 -0.07144 0.00000 -0.10037
F22 0.01126 0.00000 -0.02961
F23 -0.00319 0.00000 0.00629
F24 -0.00573 0.00000 -0.01225
F25 -0.00361 0.00000 -0.00177
F26 -0.00269 0.00000 0.00097
F27 0.00708 0.00000 -0.00418
F28 0.00648 0.00000 0.00579
F29 -0.00545 0.00000 -0.00180
F30 -0.00570 0.00000 0.00459
F31 0.00003 0.00000 0.00234
F32 0.00012 0.00000 0.00172
F33 -0.00012 0.00000 0.00320
F34 0.00007 0.00000 0.00129
F35 -0.00167 0.00000 0.00364
F36 -0.00144 0.00000 0.00124
Xe1 -0.00002 0.00000 -0.00418
Xe2 -0.00007 0.00000 -0.00417
Xe3 0.00023 0.00000 -0.00530
Xe4 -0.00002 0.00000 -0.00417
Xe5 -0.00003 0.00000 -0.00419
Xe6 -0.00003 0.00000 -0.00416
Xe7 -0.00012 0.00000 -0.00422
Xe8 -0.00005 0.00000 -0.00405
Xe9 -0.00007 0.00000 -0.00418
Xe10 -0.00005 0.00000 -0.00431
Xe11 -0.00014 0.00000 -0.00410
Xe12 0.00017 0.00000 -0.00389
Hg1 -0.00624 0.00000 0.02916
Hg2 0.07221 0.00000 0.10502
Hg3 -0.00205 0.00000 -0.00450
Hg4 -0.00156 0.00000 -0.00101
Hg5 -0.00265 0.00000 -0.00445
Hg6 0.00489 0.00000 -0.00546

F21 moved by 0.00000 0.00000 -0.01500
F1 0.00001 0.00000 -0.00154
F2 0.00003 0.00000 -0.00265
F3 0.00003 0.00000 -0.00158
F4 0.00003 0.00000 -0.00263
F5 0.00003 0.00000 -0.00159
F6 0.00005 0.00000 -0.00261
F7 0.00002 0.00000 -0.00152
F8 0.00003 0.00000 -0.00256
F9 0.00003 0.00000 -0.00149
F10 0.00001 0.00000 -0.00259
F11 0.00002 0.00000 -0.00154
F12 0.00002 0.00000 -0.00259
F13 0.00007 0.00000 -0.00129
F14 -0.00012 0.00000 -0.00298
F15 0.00012 0.00000 -0.00170
F16 0.00003 0.00000 -0.00233
F17 0.00005 0.00000 -0.00156
F18 0.00003 0.00000 -0.00255
F19 0.01291 0.00000 -0.00791
F20 0.00295 0.00000 -0.00417
F21 0.06309 0.00000 0.09922
F22 -0.01924 0.00000 0.03612
F23 -0.00008 0.00000 -0.00435
F24 0.00328 0.00000 0.00747
F25 -0.00420 0.00000 -0.00450
F26 -0.00205 0.00000 -0.00165
F27 0.00765 0.00000 -0.00689
F28 0.00586 0.00000 0.00306
F29 -0.00532 0.00000 -0.00435
F30 -0.00508 0.00000 0.00155
F31 0.00002 0.00000 -0.00184
F32 0.00012 0.00000 -0.00247
F33 -0.00016 0.00000 -0.00114
F34 0.00007 0.00000 -0.00279
F35 -0.00097 0.00000 0.00127
F36 -0.00182 0.00000 -0.00318
Xe1 -0.00002 0.00000 0.00418
Xe2 -0.00007 0.00000 0.00419
Xe3 0.00014 0.00000 0.00460
Xe4 -0.00002 0.00000 0.00419
Xe5 -0.00003 0.00000 0.00417
Xe6 -0.00003 0.00000 0.00420
Xe7 -0.00015 0.00000 0.00410
Xe8 -0.00005 0.00000 0.00431
Xe9 -0.00007 0.00000 0.00418
Xe10 -0.00005 0.00000 0.00405
Xe11 -0.00012 0.00000 0.00423
Xe12 0.00021 0.00000 0.00462
Hg1 0.00271 0.00000 -0.02615
Hg2 -0.05933 0.00000 -0.09682
Hg3 -0.00135 0.00000 0.00097
Hg4 -0.00231 0.00000 0.00449
Hg5 -0.00119 0.00000 0.00096
Hg6 0.00421 0.00000 -0.00029

F22 moved by 0.01028 0.01092 0.00000
F1 0.00001 0.00000 0.00023
F2 0.00003 0.00000 -0.00088
F3 0.00003 0.00000 0.00019
F4 0.00002 0.00000 -0.00086
F5 0.00002 0.00000 0.00018
F6 0.00005 0.00000 -0.00084
F7 0.00002 0.00000 0.00025
F8 0.00003 0.00000 -0.00079
F9 0.00003 0.00000 0.00028
F10 0.00001 0.00000 -0.00083
F11 0.00002 0.00000 0.00023
F12 0.00002 0.00000 -0.00082
F13 0.00007 0.00000 0.00047
F14 -0.00017 0.00002 -0.00150
F15 0.00012 0.00000 0.00007
F16 0.00003 0.00000 -0.00055
F17 0.00005 0.00000 0.00021
F18 0.00003 0.00000 -0.00079
F19 -0.00856 -0.00335 0.00849
F20 0.00603 0.00222 0.00004
F21 0.01582 0.01502 0.01076
F22 -0.05826 -0.03033 0.03879
F23 -0.00091 0.00012 -0.00122
F24 -0.00192 0.00279 -0.00335
F25 -0.00396 0.00000 -0.00334
F26 -0.00232 0.00000 -0.00054
F27 0.00744 0.00000 -0.00575
F28 0.00613 0.00000 0.00423
F29 -0.00506 -0.00004 -0.00325
F30 -0.00546 0.00004 0.00312
F31 0.00002 0.00000 -0.00007
F32 0.00012 0.00000 -0.00070
F33 -0.00014 0.00000 0.00070
F34 0.00007 0.00000 -0.00107
F35 -0.00127 0.00000 0.00227
F36 -0.00166 0.00000 -0.00131
Xe1 -0.00002 0.00000 0.00064
Xe2 -0.00007 0.00000 0.00065
Xe3 0.00035 -0.00005 0.00041
Xe4 -0.00002 0.00000 0.00065
Xe5 -0.00003 0.00000 0.00063
Xe6 -0.00003 0.00000 0.00066
Xe7 -0.00014 0.00000 0.00056
Xe8 -0.00005 0.00000 0.00078
Xe9 -0.00007 0.00000 0.00065
Xe10 -0.00005 0.00000 0.00051
Xe11 -0.00013 0.00000 0.00070
Xe12 0.00020 0.00000 0.00102
Hg1 0.05291 0.00284 -0.04690
Hg2 0.00054 0.01065 0.00052
Hg3 -0.00165 0.00000 -0.00135
Hg4 -0.00196 0.00000 0.00211
Hg5 -0.00084 0.00009 -0.00148
Hg6 0.00450 0.00000 -0.00248

F22 moved by -0.01028 -0.01092 0.00000
F1 0.00001 0.00000 0.00088
F2 0.00003 0.00000 -0.00023
F3 0.00003 0.00000 0.00084
F4 0.00002 0.00000 -0.00020
F5 0.00002 0.00000 0.00084
F6 0.00005 0.00000 -0.00019
F7 0.00002 0.00000 0.00090
F8 0.00003 0.00000 -0.00014
F9 0.00003 0.00000 0.00093
F10 0.00001 0.00000 -0.00017
F11 0.00002 0.00000 0.00088
F12 0.00002 0.00000 -0.00017
F13 0.00007 0.00000 0.00104
F14 -0.00011 -0.00002 -0.00053
F15 0.00012 0.00000 0.00073
F16 0.00002 0.00000 0.00008
F17 0.00005 0.00000 0.00086
F18 0.00003 0.00000 -0.00013
F19 0.02108 0.00329 -0.01737
F20 0.00870 -0.00214 0.01103
F21 -0.02076 -0.01520 -0.01014
F22 0.04884 0.03101 -0.03146
F23 -0.00234 -0.00009 0.00314
F24 -0.00070 -0.00285 -0.00147
F25 -0.00386 0.00000 -0.00292
F26 -0.00242 0.00000 -0.00013
F27 0.00729 0.00000 -0.00531
F28 0.00622 0.00000 0.00463
F29 -0.00572 0.00004 -0.00290
F30 -0.00532 -0.00004 0.00303
F31 0.00003 0.00000 0.00058
F32 0.00012 0.00000 -0.00005
F33 -0.00014 0.00000 0.00138
F34 0.00007 0.00000 -0.00043
F35 -0.00138 0.00000 0.00264
F36 -0.00160 0.00000 -0.00062
Xe1 -0.00002 0.00000 -0.00066
Xe2 -0.00007 0.00000 -0.00065
Xe3 0.00004 0.00006 -0.00112
Xe4 -0.00002 0.00000 -0.00065
Xe5 -0.00003 0.00000 -0.00067
Xe6 -0.00003 0.00000 -0.00064
Xe7 -0.00013 0.00000 -0.00069
Xe8 -0.00005 0.00000 -0.00053
Xe9 -0.00007 0.00000 -0.00066
Xe10 -0.00005 0.00000 -0.00079
Xe11 -0.00013 0.00000 -0.00059
Xe12 0.00019 0.00000 -0.00031
Hg1 -0.05460 -0.00329 0.04865
Hg2 0.00846 -0.01067 0.00594
Hg3 -0.00175 0.00000 -0.00219
Hg4 -0.00191 0.00000 0.00135
Hg5 -0.00303 -0.00009 -0.00201
Hg6 0.00460 0.00000 -0.00328

F22 moved by 0.00000 0.00000 0.01500
F1 0.00001 0.00000 0.00273
F2 0.00003 0.00000 0.00162
F3 0.00003 0.00000 0.00270
F4 0.00002 0.00000 0.00165
F5 0.00002 0.00000 0.00269
F6 0.00005 0.00000 0.00166
F7 0.00002 0.00000 0.00275
F8 0.00003 0.00000 0.00170
F9 0.00003 0.00000 0.00278
F10 0.00001 0.00000 0.00167
F11 0.00002 0.00000 0.00273
F12 0.00002 0.00000 0.00168
F13 0.00006 0.00000 0.00286
F14 -0.00006 0.00000 0.00125
F15 0.00012 0.00000 0.00257
F16 0.00002 0.00000 0.00193
F17 0.00005 0.00000 0.00270
F18 0.00002 0.00000 0.00171
F19 0.02266 0.00000 -0.00171
F20 0.00815 0.00000 0.00929
F21 -0.01932 0.00000 -0.03263
F22 0.04609 0.00000 -0.08673
F23 -0.00383 0.00000 0.00700
F24 0.00341 0.00000 0.00450
F25 -0.00360 0.00000 -0.00171
F26 -0.00270 0.00000 0.00103
F27 0.00705 0.00000 -0.00411
F28 0.00649 0.00000 0.00584
F29 -0.00516 0.00000 -0.00171
F30 -0.00570 0.00000 0.00441
F31 0.00003 0.00000 0.00243
F32 0.00012 0.00000 0.00181
F33 -0.00012 0.00000 0.00330
F34 0.00007 0.00000 0.00138
F35 -0.00168 0.00000 0.00369
F36 -0.00143 0.00000 0.00134
Xe1 -0.00002 0.00000 -0.00436
Xe2 -0.00007 0.00000 -0.00436
Xe3 -0.00027 0.00000 -0.00469
Xe4 -0.00002 0.00000 -0.00434
Xe5 -0.00003 0.00000 -0.00436
Xe6 -0.00003 0.00000 -0.00434
Xe7 -0.00012 0.00000 -0.00438
Xe8 -0.00005 0.00000 -0.00421
Xe9 -0.00007 0.00000 -0.00434
Xe10 -0.00005 0.00000 -0.00450
Xe11 -0.00014 0.00000 -0.00429
Xe12 0.00017 0.00000 -0.00408
Hg1 -0.06146 0.00000 0.08102
Hg2 0.01234 0.00000 0.03021
Hg3 -0.00206 0.00000 -0.00462
Hg4 -0.00158 0.00000 -0.00112
Hg5 -0.00251 0.00000 -0.00409
Hg6 0.00491 0.00000 -0.00558

F22 moved by 0.00000 0.00000 -0.01500
F1 0.00001 0.00000 -0.00163
F2 0.00003 0.00000 -0.00273
F3 0.00003 0.00000 -0.00166
F4 0.00003 0.00000 -0.00271
F5 0.00003 0.00000 -0.00167
F6 0.00005 0.00000 -0.00269
F7 0.00002 0.00000 -0.00160
F8 0.00003 0.00000 -0.00265
F9 0.00003 0.00000 -0.00157
F10 0.00001 0.00000 -0.00268
F11 0.00002 0.00000 -0.00163
F12 0.00002 0.00000 -0.00268
F13 0.00008 0.00000 -0.00137
F14 -0.00022 0.00000 -0.00328
F15 0.00012 0.00000 -0.00178
F16 0.00003 0.00000 -0.00241
F17 0.00005 0.00000 -0.00165
F18 0.00003 0.00000 -0.00264
F19 -0.01051 0.00000 -0.00753
F20 0.00656 0.00000 0.00175
F21 0.01446 0.00000 0.03312
F22 -0.05646 0.00000 0.09471
F23 0.00046 0.00000 -0.00487
F24 -0.00592 0.00000 -0.00927
F25 -0.00422 0.00000 -0.00455
F26 -0.00204 0.00000 -0.00170
F27 0.00768 0.00000 -0.00695
F28 0.00585 0.00000 0.00301
F29 -0.00562 0.00000 -0.00444
F30 -0.00508 0.00000 0.00173
F31 0.00002 0.00000 -0.00192
F32 0.00012 0.00000 -0.00255
F33 -0.00017 0.00000 -0.00122
F34 0.00007 0.00000 -0.00287
F35 -0.00096 0.00000 0.00122
F36 -0.00183 0.00000 -0.00326
Xe1 -0.00002 0.00000 0.00434
Xe2 -0.00007 0.00000 0.00435
Xe3 0.00064 0.00000 0.00400
Xe4 -0.00002 0.00000 0.00436
Xe5 -0.00003 0.00000 0.00434
Xe6 -0.00003 0.00000 0.00436
Xe7 -0.00015 0.00000 0.00428
Xe8 -0.00005 0.00000 0.00448
Xe9 -0.00007 0.00000 0.00435
Xe10 -0.00005 0.00000 0.00421
Xe11 -0.00012 0.00000 0.00438
Xe12 0.00021 0.00000 0.00477
Hg1 0.06108 0.00000 -0.07936
Hg2 -0.00337 0.00000 -0.02399
Hg3 -0.00134 0.00000 0.00107
Hg4 -0.00228 0.00000 0.00458
Hg5 -0.00136 0.00000 0.00059
Hg6 0.00421 0.00000 -0.00020

F23 moved by 0.01028 0.01092 0.00000
F1 0.00001 0.00000 0.00034
F2 0.00003 0.00000 -0.00077
F3 0.00003 0.00000 0.00030
F4 0.00002 0.00000 -0.00075
F5 0.00002 0.00000 0.00030
F6 0.00005 0.00000 -0.00073
F7 0.00002 0.00000 0.00035
F8 0.00003 0.00000 -0.00069
F9 0.00003 0.00000 0.00038
F10 0.00001 0.00000 -0.00072
F11 0.00002 0.00000 0.00033
F12 0.00002 0.00000 -0.00072
F13 0.00087 0.00103 0.00085
F14 -0.01006 -0.01082 -0.00192
F15 0.00012 0.00000 0.00014
F16 0.00001 -0.00002 -0.00034
F17 0.00005 0.00000 0.00031
F18 0.00003 0.00000 -0.00070
F19 0.00618 0.00000 -0.00455
F20 0.00733 -0.00001 0.00536
F21 -0.00415 0.00112 -0.00078
F22 -0.00320 0.00009 0.00165
F23 -0.02231 -0.03923 0.01037
F24 0.00949 0.01136 0.00066
F25 -0.00394 0.00000 -0.00327
F26 -0.00234 0.00000 -0.00047
F27 0.00739 0.00000 -0.00567
F28 0.00614 0.00000 0.00429
F29 -0.00542 0.00000 -0.00322
F30 -0.00536 0.00000 0.00293
F31 0.00003 0.00000 0.00005
F32 0.00012 0.00000 -0.00059
F33 -0.00014 0.00000 0.00082
F34 0.00007 0.00000 -0.00095
F35 -0.00129 0.00000 0.00234
F36 -0.00165 0.00000 -0.00119
Xe1 -0.00002 0.00000 0.00042
Xe2 -0.00007 0.00000 0.00042
Xe3 0.01944 0.02168 -0.00134
Xe4 -0.00002 0.00000 0.00045
Xe5 -0.00003 0.00000 0.00043
Xe6 -0.00003 0.00000 0.00045
Xe7 -0.00020 -0.00009 0.00010
Xe8 -0.00005 -0.00001 0.00061
Xe9 -0.00007 0.00000 0.00045
Xe10 -0.00005 0.00000 0.00028
Xe11 -0.00013 0.00000 0.00047
Xe12 0.00019 0.00000 0.00078
Hg1 -0.00183 -0.00011 0.00180
Hg2 0.00558 0.01500 -0.00516
Hg3 -0.00167 0.00000 -0.00150
Hg4 -0.00197 0.00000 0.00202
Hg5 -0.00189 0.00000 -0.00144
Hg6 0.00452 0.00000 -0.00264

F23 moved by -0.01028 -0.01092 0.00000
F1 0.00001 0.00000 0.00076
F2 0.00003 0.00000 -0.00035
F3 0.00003 0.00000 0.00072
F4 0.00002 0.00000 -0.00033
F5 0.00002 0.00000 0.00072
F6 0.00005 0.00000 -0.00031
F7 0.00002 0.00000 0.00077
F8 0.00003 0.00000 -0.00027
F9 0.00003 0.00000 0.00080
F10 0.00001 0.00000 -0.00030
F11 0.00002 0.00000 0.00075
F12 0.00002 0.00000 -0.00030
F13 -0.00073 -0.00103 0.00064
F14 0.00980 0.01083 0.00003
F15 0.00012 0.00000 0.00062
F16 0.00004 0.00002 -0.00017
F17 0.00005 0.00000 0.00073
F18 0.00002 0.00000 -0.00026
F19 0.00617 0.00000 -0.00431
F20 0.00739 0.00001 0.00569
F21 -0.00067 -0.00110 0.00135
F22 -0.00462 -0.00012 0.00459
F23 0.01889 0.03881 -0.00696
F24 -0.01222 -0.01163 -0.00534
F25 -0.00388 0.00000 -0.00299
F26 -0.00240 0.00000 -0.00021
F27 0.00733 0.00000 -0.00540
F28 0.00620 0.00000 0.00456
F29 -0.00536 0.00000 -0.00294
F30 -0.00542 0.00000 0.00320
F31 0.00003 0.00000 0.00046
F32 0.00012 0.00000 -0.00017
F33 -0.00014 0.00000 0.00126
F34 0.00007 0.00000 -0.00055
F35 -0.00136 0.00000 0.00257
F36 -0.00161 0.00000 -0.00074
Xe1 -0.00002 0.00000 -0.00041
Xe2 -0.00007 0.00000 -0.00041
Xe3 -0.01904 -0.02169 -0.00061
Xe4 -0.00002 0.00000 -0.00039
Xe5 -0.00003 0.00000 -0.00041
Xe6 -0.00003 0.00000 -0.00039
Xe7 -0.00007 0.00009 -0.00018
Xe8 -0.00004 0.00001 -0.00028
Xe9 -0.00007 0.00000 -0.00039
Xe10 -0.00005 0.00000 -0.00055
Xe11 -0.00013 0.00000 -0.00036
Xe12 0.00019 0.00000 -0.00007
Hg1 -0.00157 0.00011 0.00178
Hg2 0.00383 -0.01430 0.01041
Hg3 -0.00174 0.00000 -0.00204
Hg4 -0.00190 0.00000 0.00147
Hg5 -0.00197 0.00000 -0.00200
Hg6 0.00459 0.00000 -0.00315

F23 moved by 0.00000 0.00000 0.01500
F1 0.00001 0.00000 0.00411
F2 0.00003 0.00000 0.00301
F3 0.00003 0.00000 0.00408
F4 0.00002 0.00000 0.00303
F5 0.00002 0.00000 0.00407
F6 0.00005 0.00000 0.00305
F7 0.00002 0.00000 0.00414
F8 0.00003 0.00000 0.00308
F9 0.00003 0.00000 0.00416
F10 0.00001 0.00000 0.00306
F11 0.00002 0.00000 0.00411
F12 0.00002 0.00000 0.00306
F13 0.00019 0.00000 -0.00109
F14 -0.00243 0.00000 0.00532
F15 0.00012 0.00000 0.00446
F16 0.00001 0.00000 0.00132
F17 0.00005 0.00000 0.00405
F18 0.00002 0.00000 0.00326
F19 0.00579 0.00000 -0.00216
F20 0.00791 0.00000 0.00797
F21 0.00415 0.00000 0.00563
F22 -0.00702 0.00000 0.00897
F23 0.01139 0.00000 -0.23840
F24 -0.01199 0.00000 -0.02964
F25 -0.00340 0.00000 -0.00080
F26 -0.00291 0.00000 0.00190
F27 0.00685 0.00000 -0.00321
F28 0.00670 0.00000 0.00674
F29 -0.00493 0.00000 -0.00077
F30 -0.00587 0.00000 0.00539
F31 0.00003 0.00000 0.00381
F32 0.00012 0.00000 0.00320
F33 -0.00010 0.00000 0.00473
F34 0.00007 0.00000 0.00273
F35 -0.00191 0.00000 0.00447
F36 -0.00130 0.00000 0.00281
Xe1 -0.00001 0.00000 -0.00713
Xe2 -0.00007 0.00000 -0.00713
Xe3 -0.00449 0.00000 0.23473
Xe4 -0.00001 0.00000 -0.00712
Xe5 -0.00003 0.00000 -0.00714
Xe6 -0.00002 0.00000 -0.00711
Xe7 -0.00011 0.00000 -0.00232
Xe8 -0.00005 0.00000 -0.00733
Xe9 -0.00006 0.00000 -0.00709
Xe10 -0.00005 0.00000 -0.00727
Xe11 -0.00015 0.00000 -0.00704
Xe12 0.00016 0.00000 -0.00690
Hg1 -0.00102 0.00000 -0.00356
Hg2 0.00511 0.00000 0.02213
Hg3 -0.00230 0.00000 -0.00642
Hg4 -0.00133 0.00000 -0.00290
Hg5 -0.00254 0.00000 -0.00640
Hg6 0.00514 0.00000 -0.00730

F23 moved by 0.00000 0.00000 -0.01500
F1 0.00001 0.00000 -0.00293
F2 0.00003 0.00000 -0.00404
F3 0.00003 0.00000 -0.00297
F4 0.00003 0.00000 -0.00401
F5 0.00003 0.00000 -0.00298
F6 0.00005 0.00000 -0.00400
F7 0.00002 0.00000 -0.00291
F8 0.00003 0.00000 -0.00394
F9 0.00003 0.00000 -0.00288
F10 0.00001 0.00000 -0.00398
F11 0.00002 0.00000 -0.00293
F12 0.00002 0.00000 -0.00398
F13 -0.00005 0.00000 0.00252
F14 0.00213 0.00000 -0.00660
F15 0.00012 0.00000 -0.00358
F16 0.00004 0.00000 -0.00176
F17 0.00005 0.00000 -0.00292
F18 0.00003 0.00000 -0.00410
F19 0.00655 0.00000 -0.00663
F20 0.00682 0.00000 0.00316
F21 -0.00896 0.00000 -0.00501
F22 -0.00066 0.00000 -0.00290
F23 -0.01404 0.00000 0.22415
F24 0.00944 0.00000 0.02456
F25 -0.00440 0.00000 -0.00540
F26 -0.00184 0.00000 -0.00253
F27 0.00786 0.00000 -0.00780
F28 0.00566 0.00000 0.00216
F29 -0.00584 0.00000 -0.00533
F30 -0.00492 0.00000 0.00081
F31 0.00002 0.00000 -0.00323
F32 0.00012 0.00000 -0.00386
F33 -0.00018 0.00000 -0.00258
F34 0.00007 0.00000 -0.00414
F35 -0.00074 0.00000 0.00048
F36 -0.00195 0.00000 -0.00465
Xe1 -0.00002 0.00000 0.00696
Xe2 -0.00007 0.00000 0.00696
Xe3 0.00398 0.00000 -0.21936
Xe4 -0.00002 0.00000 0.00697
Xe5 -0.00003 0.00000 0.00695
Xe6 -0.00003 0.00000 0.00698
Xe7 -0.00015 0.00000 0.00215
Xe8 -0.00005 0.00000 0.00742
Xe9 -0.00007 0.00000 0.00693
Xe10 -0.00005 0.00000 0.00683
Xe11 -0.00012 0.00000 0.00699
Xe12 0.00023 0.00000 0.00744
Hg1 -0.00239 0.00000 0.00701
Hg2 0.00414 0.00000 -0.01651
Hg3 -0.00112 0.00000 0.00278
Hg4 -0.00252 0.00000 0.00627
Hg5 -0.00134 0.00000 0.00282
Hg6 0.00399 0.00000 0.00142

F24 moved by 0.01028 0.01092 0.00000
F1 0.00001 0.00000 0.00094
F2 0.00003 0.00000 -0.00017
F3 0.00003 0.00000 0.00090
F4 0.00002 0.00000 -0.00015
F5 0.00002 0.00000 0.00090
F6 0.00005 0.00000 -0.00013
F7 0.00002 0.00000 0.00095
F8 0.00003 0.00000 -0.00009
F9 0.00003 0.00000 0.00098
F10 0.00001 0.00000 -0.00012
F11 0.00002 0.00000 0.00093
F12 0.00002 0.00000 -0.00012
F13 0.00016 0.00008 0.00132
F14 0.00083 0.00111 -0.00169
F15 0.00012 0.00000 0.00076
F16 0.00002 0.00000 0.00020
F17 0.00005 0.00000 0.00091
F18 0.00003 0.00000 -0.00009
F19 0.00618 -0.00005 -0.00417
F20 0.00739 0.00004 0.00569
F21 -0.01206 -0.00382 -0.00290
F22 -0.00453 0.00278 0.00636
F23 0.00935 0.01167 -0.00645
F24 -0.06453 -0.01601 -0.07049
F25 -0.00385 0.00000 -0.00287
F26 -0.00243 0.00000 -0.00009
F27 0.00731 0.00000 -0.00528
F28 0.00623 0.00000 0.00468
F29 -0.00532 0.00000 -0.00282
F30 -0.00544 0.00000 0.00331
F31 0.00003 0.00000 0.00065
F32 0.00012 0.00000 0.00002
F33 -0.00014 0.00000 0.00145
F34 0.00007 0.00000 -0.00037
F35 -0.00139 0.00000 0.00268
F36 -0.00159 0.00000 -0.00055
Xe1 -0.00002 0.00000 -0.00078
Xe2 -0.00007 0.00000 -0.00078
Xe3 -0.00049 -0.00018 0.00329
Xe4 -0.00002 0.00000 -0.00075
Xe5 -0.00003 0.00000 -0.00077
Xe6 -0.00003 0.00000 -0.00075
Xe7 -0.00012 0.00002 -0.00099
Xe8 -0.00005 0.00000 -0.00061
Xe9 -0.00007 0.00000 -0.00075
Xe10 -0.00005 0.00000 -0.00092
Xe11 -0.00013 0.00000 -0.00072
Xe12 0.00019 0.00000 -0.00045
Hg1 -0.00123 0.00016 0.00184
Hg2 0.06622 0.00419 0.07503
Hg3 -0.00177 0.00000 -0.00228
Hg4 -0.00187 0.00000 0.00124
Hg5 -0.00199 0.00000 -0.00218
Hg6 0.00462 0.00000 -0.00338

F24 moved by -0.01028 -0.01092 0.00000
F1 0.00001 0.00000 0.00018
F2 0.00003 0.00000 -0.00093
F3 0.00003 0.00000 0.00014
F4 0.00002 0.00000 -0.00091
F5 0.00002 0.00000 0.00013
F6 0.00005 0.00000 -0.00089
F7 0.00002 0.00000 0.00020
F8 0.00003 0.00000 -0.00085
F9 0.00003 0.00000 0.00023
F10 0.00001 0.00000 -0.00088
F11 0.00002 0.00000 0.00017
F12 0.00002 0.00000 -0.00088
F13 -0.00002 -0.00009 0.00017
F14 -0.00110 -0.00109 -0.00033
F15 0.00012 0.00000 0.00004
F16 0.00003 0.00000 -0.00069
F17 0.00005 0.00000 0.00015
F18 0.00003 0.00000 -0.00083
F19 0.00617 0.00005 -0.00468
F20 0.00733 -0.00004 0.00538
F21 0.00706 0.00392 0.00329
F22 -0.00331 -0.00286 -0.00003
F23 -0.01237 -0.01132 0.00825
F24 0.06267 0.01476 0.06762
F25 -0.00396 0.00000 -0.00337
F26 -0.00231 0.00000 -0.00057
F27 0.00742 0.00000 -0.00578
F28 0.00612 0.00000 0.00418
F29 -0.00545 0.00000 -0.00332
F30 -0.00534 0.00000 0.00283
F31 0.00002 0.00000 -0.00012
F32 0.00012 0.00000 -0.00075
F33 -0.00014 0.00000 0.00065
F34 0.00007 0.00000 -0.00112
F35 -0.00126 0.00000 0.00224
F36 -0.00166 0.00000 -0.00136
Xe1 -0.00002 0.00000 0.00075
Xe2 -0.00007 0.00000 0.00075
Xe3 0.00091 0.00023 -0.00390
Xe4 -0.00002 0.00000 0.00076
Xe5 -0.00003 0.00000 0.00074
Xe6 -0.00003 0.00000 0.00076
Xe7 -0.00015 -0.00002 0.00088
Xe8 -0.00005 0.00000 0.00087
Xe9 -0.00007 0.00000 0.00075
Xe10 -0.00005 0.00000 0.00062
Xe11 -0.00013 0.00000 0.00081
Xe12 0.00020 0.00000 0.00112
Hg1 -0.00215 -0.00017 0.00169
Hg2 -0.05791 -0.00338 -0.07106
Hg3 -0.00164 0.00000 -0.00127
Hg4 -0.00200 0.00000 0.00222
Hg5 -0.00188 0.00000 -0.00130
Hg6 0.00449 0.00000 -0.00241

F24 moved by 0.00000 0.00000 0.01500
F1 0.00001 0.00000 0.00244
F2 0.00003 0.00000 0.00133
F3 0.00003 0.00000 0.00240
F4 0.00002 0.00000 0.00136
F5 0.00003 0.00000 0.00239
F6 0.00005 0.00000 0.00137
F7 0.00002 0.00000 0.00246
F8 0.00003 0.00000 0.00142
F9 0.00003 0.00000 0.00249
F10 0.00001 0.00000 0.00139
F11 0.00002 0.00000 0.00244
F12 0.00002 0.00000 0.00139
F13 0.00014 0.00000 0.00429
F14 0.00060 0.00000 -0.00679
F15 0.00012 0.00000 0.00212
F16 0.00003 0.00000 0.00237
F17 0.00005 0.00000 0.00243
F18 0.00002 0.00000 0.00137
F19 0.00610 0.00000 -0.00322
F20 0.00756 0.00000 0.00656
F21 -0.02554 0.00000 -0.00944
F22 -0.00526 0.00000 0.00996
F23 0.00272 0.00000 -0.02624
F24 -0.09844 0.00000 -0.14393
F25 -0.00364 0.00000 -0.00190
F26 -0.00266 0.00000 0.00085
F27 0.00709 0.00000 -0.00430
F28 0.00645 0.00000 0.00565
F29 -0.00511 0.00000 -0.00184
F30 -0.00564 0.00000 0.00428
F31 0.00003 0.00000 0.00214
F32 0.00012 0.00000 0.00152
F33 -0.00012 0.00000 0.00299
F34 0.00007 0.00000 0.00109
F35 -0.00164 0.00000 0.00352
F36 -0.00146 0.00000 0.00103
Xe1 -0.00002 0.00000 -0.00378
Xe2 -0.00007 0.00000 -0.00378
Xe3 0.00149 0.00000 0.02790
Xe4 -0.00002 0.00000 -0.00377
Xe5 -0.00003 0.00000 -0.00379
Xe6 -0.00003 0.00000 -0.00376
Xe7 -0.00014 0.00000 -0.00511
Xe8 -0.00005 0.00000 -0.00353
Xe9 -0.00007 0.00000 -0.00378
Xe10 -0.00005 0.00000 -0.00391
Xe11 -0.00014 0.00000 -0.00370
Xe12 0.00017 0.00000 -0.00349
Hg1 -0.00047 0.00000 0.00006
Hg2 0.11851 0.00000 0.15172
Hg3 -0.00202 0.00000 -0.00423
Hg4 -0.00162 0.00000 -0.00072
Hg5 -0.00222 0.00000 -0.00416
Hg6 0.00487 0.00000 -0.00522

F24 moved by 0.00000 0.00000 -0.01500
F1 0.00001 0.00000 -0.00133
F2 0.00003 0.00000 -0.00244
F3 0.00003 0.00000 -0.00137
F4 0.00003 0.00000 -0.00242
F5 0.00003 0.00000 -0.00138
F6 0.00005 0.00000 -0.00240
F7 0.00002 0.00000 -0.00131
F8 0.00003 0.00000 -0.00236
F9 0.00003 0.00000 -0.00128
F10 0.00001 0.00000 -0.00239
F11 0.00002 0.00000 -0.00134
F12 0.00002 0.00000 -0.00239
F13 0.00000 0.00000 -0.00276
F14 -0.00087 0.00000 0.00478
F15 0.00012 0.00000 -0.00133
F16 0.00003 0.00000 -0.00283
F17 0.00005 0.00000 -0.00137
F18 0.00003 0.00000 -0.00229
F19 0.00625 0.00000 -0.00561
F20 0.00716 0.00000 0.00452
F21 0.02107 0.00000 0.01029
F22 -0.00251 0.00000 -0.00381
F23 -0.00605 0.00000 0.02796
F24 0.10299 0.00000 0.14568
F25 -0.00418 0.00000 -0.00436
F26 -0.00208 0.00000 -0.00152
F27 0.00764 0.00000 -0.00676
F28 0.00590 0.00000 0.00320
F29 -0.00566 0.00000 -0.00430
F30 -0.00514 0.00000 0.00186
F31 0.00002 0.00000 -0.00163
F32 0.00012 0.00000 -0.00226
F33 -0.00016 0.00000 -0.00092
F34 0.00007 0.00000 -0.00259
F35 -0.00101 0.00000 0.00139
F36 -0.00180 0.00000 -0.00296
Xe1 -0.00002 0.00000 0.00377
Xe2 -0.00007 0.00000 0.00377
Xe3 -0.00104 0.00000 -0.02804
Xe4 -0.00002 0.00000 0.00377
Xe5 -0.00003 0.00000 0.00376
Xe6 -0.00003 0.00000 0.00378
Xe7 -0.00013 0.00000 0.00499
Xe8 -0.00005 0.00000 0.00379
Xe9 -0.00007 0.00000 0.00378
Xe10 -0.00005 0.00000 0.00364
Xe11 -0.00012 0.00000 0.00381
Xe12 0.00021 0.00000 0.00419
Hg1 -0.00294 0.00000 0.00344
Hg2 -0.11689 0.00000 -0.15309
Hg3 -0.00139 0.00000 0.00069
Hg4 -0.00225 0.00000 0.00418
Hg5 -0.00164 0.00000 0.00068
Hg6 0.00425 0.00000 -0.00055

F29 moved by 0.01028 0.01092 0.00000
F1 0.00001 0.00000 0.00086
F2 0.00003 0.00000 -0.00025
F3 0.00003 0.00000 0.00082
F4 0.00002 0.00000 -0.00023
F5 0.00002 0.00000 0.00081
F6 0.00005 0.00000 -0.00021
F7 0.00002 0.00000 0.00088
F8 0.00003 0.00000 -0.00017
F9 0.00003 0.00000 0.00091
F10 0.00001 0.00000 -0.00020
F11 0.00002 0.00000 0.00085
F12 0.00002 0.00000 -0.00020
F13 0.00007 0.00000 0.00105
F14 -0.00014 0.00000 -0.00070
F15 0.00012 0.00000 0.00070
F16 0.00002 0.00000 0.00006
F17 0.00005 0.00000 0.00083
F18 0.00003 0.00000 -0.00016
F19 0.00486 0.00213 0.00082
F20 -0.00703 -0.00319 -0.00678
F21 -0.00243 0.00003 0.00029
F22 -0.00359 -0.00004 0.00329
F23 -0.00166 0.00000 0.00128
F24 -0.00125 0.00000 -0.00226
F25 -0.00398 0.00004 -0.00292
F26 -0.00241 -0.00003 -0.00013
F27 0.00635 0.00198 -0.00516
F28 0.00658 -0.00237 0.00758
F29 -0.05725 -0.02865 -0.03744
F30 0.01278 0.01589 -0.00754
F31 0.00003 0.00000 0.00056
F32 0.00012 0.00000 -0.00007
F33 -0.00014 0.00000 0.00135
F34 0.00007 0.00000 -0.00045
F35 -0.00137 0.00000 0.00262
F36 -0.00160 0.00000 -0.00064
Xe1 -0.00002 0.00000 -0.00061
Xe2 -0.00007 0.00000 -0.00061
Xe3 0.00019 0.00000 -0.00098
Xe4 -0.00002 0.00000 -0.00060
Xe5 -0.00003 0.00000 -0.00062
Xe6 -0.00003 0.00000 -0.00059
Xe7 -0.00013 0.00000 -0.00067
Xe8 -0.00005 0.00000 -0.00048
Xe9 -0.00007 0.00000 -0.00061
Xe10 -0.00005 0.00000 -0.00074
Xe11 -0.00013 0.00000 -0.00055
Xe12 0.00019 0.00000 -0.00026
Hg1 -0.00064 0.00009 0.00153
Hg2 0.00454 0.00000 0.00254
Hg3 -0.00204 -0.00021 -0.00189
Hg4 -0.00463 0.01155 0.00417
Hg5 0.04984 0.00277 0.04452
Hg6 0.00460 0.00000 -0.00326

F29 moved by -0.01028 -0.01092 0.00000
F1 0.00001 0.00000 0.00024
F2 0.00003 0.00000 -0.00086
F3 0.00003 0.00000 0.00021
F4 0.00002 0.00000 -0.00084
F5 0.00003 0.00000 0.00020
F6 0.00005 0.00000 -0.00082
F7 0.00002 0.00000 0.00027
F8 0.00003 0.00000 -0.00078
F9 0.00003 0.00000 0.00030
F10 0.00001 0.00000 -0.00081
F11 0.00002 0.00000 0.00024
F12 0.00002 0.00000 -0.00081
F13 0.00007 0.00000 0.00045
F14 -0.00014 0.00000 -0.00133
F15 0.00012 0.00000 0.00009
F16 0.00003 0.00000 -0.00055
F17 0.00005 0.00000 0.00022
F18 0.00003 0.00000 -0.00077
F19 0.00749 -0.00206 -0.00966
F20 0.02191 0.00313 0.01789
F21 -0.00231 -0.00003 0.00038
F22 -0.00424 0.00004 0.00297
F23 -0.00161 0.00000 0.00065
F24 -0.00139 0.00000 -0.00264
F25 -0.00385 -0.00004 -0.00334
F26 -0.00233 0.00003 -0.00055
F27 0.00844 -0.00202 -0.00600
F28 0.00584 0.00244 0.00134
F29 0.04491 0.02920 0.03024
F30 -0.02373 -0.01600 0.01378
F31 0.00003 0.00000 -0.00005
F32 0.00012 0.00000 -0.00068
F33 -0.00014 0.00000 0.00072
F34 0.00007 0.00000 -0.00105
F35 -0.00127 0.00000 0.00228
F36 -0.00166 0.00000 -0.00129
Xe1 -0.00002 0.00000 0.00061
Xe2 -0.00007 0.00000 0.00061
Xe3 0.00019 0.00000 0.00025
Xe4 -0.00002 0.00000 0.00062
Xe5 -0.00003 0.00000 0.00060
Xe6 -0.00003 0.00000 0.00063
Xe7 -0.00013 0.00000 0.00055
Xe8 -0.00005 0.00000 0.00074
Xe9 -0.00007 0.00000 0.00061
Xe10 -0.00005 0.00000 0.00048
Xe11 -0.00013 0.00000 0.00067
Xe12 0.00020 0.00000 0.00098
Hg1 -0.00276 -0.00008 0.00199
Hg2 0.00456 0.00000 0.00322
Hg3 -0.00137 0.00022 -0.00164
Hg4 0.00062 -0.01162 -0.00141
Hg5 -0.05210 -0.00320 -0.04633
Hg6 0.00450 0.00000 -0.00249

F29 moved by 0.00000 0.00000 0.01500
F1 0.00001 0.00000 0.00271
F2 0.00003 0.00000 0.00160
F3 0.00003 0.00000 0.00268
F4 0.00002 0.00000 0.00163
F5 0.00002 0.00000 0.00267
F6 0.00005 0.00000 0.00165
F7 0.00002 0.00000 0.00273
F8 0.00003 0.00000 0.00169
F9 0.00003 0.00000 0.00276
F10 0.00001 0.00000 0.00166
F11 0.00002 0.00000 0.00271
F12 0.00002 0.00000 0.00166
F13 0.00007 0.00000 0.00285
F14 -0.00017 0.00000 0.00122
F15 0.00012 0.00000 0.00256
F16 0.00002 0.00000 0.00192
F17 0.00005 0.00000 0.00269
F18 0.00002 0.00000 0.00170
F19 0.00541 0.00000 -0.00088
F20 -0.00914 0.00000 0.00866
F21 -0.00203 0.00000 0.00161
F22 -0.00417 0.00000 0.00449
F23 -0.00183 0.00000 0.00324
F24 -0.00096 0.00000 -0.00123
F25 -0.00397 0.00000 -0.00179
F26 -0.00273 0.00000 0.00118
F27 0.00046 0.00000 -0.00204
F28 0.01067 0.00000 0.01482
F29 -0.05588 0.00000 -0.09449
F30 0.01012 0.00000 -0.03078
F31 0.00003 0.00000 0.00241
F32 0.00012 0.00000 0.00179
F33 -0.00012 0.00000 0.00328
F34 0.00007 0.00000 0.00136
F35 -0.00167 0.00000 0.00367
F36 -0.00143 0.00000 0.00133
Xe1 -0.00002 0.00000 -0.00432
Xe2 -0.00007 0.00000 -0.00432
Xe3 0.00022 0.00000 -0.00475
Xe4 -0.00002 0.00000 -0.00431
Xe5 -0.00003 0.00000 -0.00433
Xe6 -0.00003 0.00000 -0.00430
Xe7 -0.00012 0.00000 -0.00435
Xe8 -0.00005 0.00000 -0.00418
Xe9 -0.00007 0.00000 -0.00431
Xe10 -0.00005 0.00000 -0.00446
Xe11 -0.00014 0.00000 -0.00425
Xe12 0.00017 0.00000 -0.00405
Hg1 -0.00115 0.00000 -0.00056
Hg2 0.00423 0.00000 0.00021
Hg3 -0.00249 0.00000 -0.00453
Hg4 -0.00673 0.00000 0.03049
Hg5 0.05805 0.00000 0.07657
Hg6 0.00494 0.00000 -0.00559

F29 moved by 0.00000 0.00000 -0.01500
F1 0.00001 0.00000 -0.00161
F2 0.00003 0.00000 -0.00272
F3 0.00003 0.00000 -0.00165
F4 0.00003 0.00000 -0.00269
F5 0.00003 0.00000 -0.00165
F6 0.00005 0.00000 -0.00268
F7 0.00002 0.00000 -0.00159
F8 0.00003 0.00000 -0.00263
F9 0.00003 0.00000 -0.00156
F10 0.00001 0.00000 -0.00266
F11 0.00002 0.00000 -0.00161
F12 0.00002 0.00000 -0.00266
F13 0.00007 0.00000 -0.00135
F14 -0.00012 0.00000 -0.00326
F15 0.00012 0.00000 -0.00177
F16 0.00003 0.00000 -0.00240
F17 0.00005 0.00000 -0.00163
F18 0.00003 0.00000 -0.00262
F19 0.00693 0.00000 -0.00792
F20 0.02365 0.00000 0.00280
F21 -0.00270 0.00000 -0.00093
F22 -0.00365 0.00000 0.00176
F23 -0.00143 0.00000 -0.00131
F24 -0.00168 0.00000 -0.00368
F25 -0.00384 0.00000 -0.00447
F26 -0.00201 0.00000 -0.00186
F27 0.01438 0.00000 -0.00907
F28 0.00149 0.00000 -0.00646
F29 0.04276 0.00000 0.08694
F30 -0.02101 0.00000 0.03710
F31 0.00002 0.00000 -0.00190
F32 0.00012 0.00000 -0.00254
F33 -0.00017 0.00000 -0.00121
F34 0.00007 0.00000 -0.00286
F35 -0.00097 0.00000 0.00124
F36 -0.00183 0.00000 -0.00325
Xe1 -0.00002 0.00000 0.00432
Xe2 -0.00007 0.00000 0.00432
Xe3 0.00017 0.00000 0.00403
Xe4 -0.00002 0.00000 0.00432
Xe5 -0.00003 0.00000 0.00431
Xe6 -0.00003 0.00000 0.00433
Xe7 -0.00015 0.00000 0.00424
Xe8 -0.00005 0.00000 0.00445
Xe9 -0.00007 0.00000 0.00432
Xe10 -0.00005 0.00000 0.00419
Xe11 -0.00012 0.00000 0.00436
Xe12 0.00021 0.00000 0.00476
Hg1 -0.00226 0.00000 0.00410
Hg2 0.00488 0.00000 0.00556
Hg3 -0.00090 0.00000 0.00098
Hg4 0.00273 0.00000 -0.02752
Hg5 -0.05902 0.00000 -0.07822
Hg6 0.00417 0.00000 -0.00018

Xe1 moved by 0.01028 0.01092 0.00000
F1 0.02120 0.02294 0.00083
F2 0.00085 0.00079 -0.00060
F3 0.00085 0.00079 0.00056
F4 0.02122 0.02294 -0.00079
F5 0.00005 0.00003 0.00052
F6 -0.00002 -0.00010 -0.00053
F7 0.00002 0.00000 0.00057
F8 0.00003 0.00000 -0.00047
F9 0.00002 -0.00001 0.00060
F10 0.00001 0.00000 -0.00050
F11 -0.00005 -0.00010 0.00057
F12 0.00004 0.00003 -0.00051
F13 0.00007 0.00000 0.00074
F14 -0.00014 0.00000 -0.00103
F15 0.00012 0.00000 0.00039
F16 0.00003 0.00000 -0.00025
F17 0.00005 0.00000 0.00053
F18 0.00003 0.00000 -0.00047
F19 0.00618 0.00000 -0.00442
F20 0.00736 0.00000 0.00554
F21 -0.00237 0.00000 0.00033
F22 -0.00391 0.00000 0.00312
F23 -0.00163 0.00000 0.00096
F24 -0.00132 0.00000 -0.00246
F25 -0.00391 0.00000 -0.00312
F26 -0.00237 0.00000 -0.00033
F27 0.00736 0.00000 -0.00553
F28 0.00617 0.00000 0.00443
F29 -0.00539 0.00000 -0.00307
F30 -0.00539 0.00000 0.00307
F31 0.00003 0.00000 0.00026
F32 0.00012 -0.00001 -0.00037
F33 -0.00014 0.00000 0.00105
F34 0.00007 0.00000 -0.00074
F35 -0.00132 0.00000 0.00246
F36 -0.00163 0.00000 -0.00095
Xe1 -0.04689 -0.05102 -0.00003
Xe2 0.00140 0.00183 0.00006
Xe3 0.00019 0.00000 -0.00034
Xe4 -0.00002 0.00000 0.00001
Xe5 -0.00002 0.00001 -0.00001
Xe6 0.00144 0.00183 -0.00007
Xe7 -0.00013 0.00000 -0.00004
Xe8 -0.00005 0.00000 0.00014
Xe9 -0.00007 0.00000 0.00001
Xe10 -0.00004 0.00001 -0.00016
Xe11 -0.00013 0.00000 0.00004
Xe12 0.00019 0.00000 0.00033
Hg1 -0.00170 0.00000 0.00178
Hg2 0.00456 0.00000 0.00290
Hg3 -0.00170 0.00000 -0.00178
Hg4 -0.00193 0.00000 0.00173
Hg5 -0.00193 0.00000 -0.00173
Hg6 0.00456 0.00000 -0.00290

Xe1 moved by -0.01028 -0.01092 0.00000
F1 -0.02118 -0.02294 0.00081
F2 -0.00079 -0.00079 -0.00060
F3 -0.00079 -0.00079 0.00056
F4 -0.02117 -0.02294 -0.00080
F5 0.00000 -0.00003 0.00052
F6 0.00012 0.00010 -0.00053
F7 0.00002 0.00000 0.00057
F8 0.00003 0.00000 -0.00047
F9 0.00003 0.00001 0.00060
F10 0.00001 0.00000 -0.00050
F11 0.00009 0.00010 0.00057
F12 0.00000 -0.00003 -0.00051
F13 0.00007 0.00000 0.00074
F14 -0.00014 0.00000 -0.00103
F15 0.00012 0.00000 0.00039
F16 0.00003 0.00000 -0.00025
F17 0.00005 0.00000 0.00053
F18 0.00003 0.00000 -0.00047
F19 0.00618 0.00000 -0.00442
F20 0.00736 0.00000 0.00554
F21 -0.00237 0.00000 0.00033
F22 -0.00391 0.00000 0.00312
F23 -0.00163 0.00000 0.00096
F24 -0.00132 0.00000 -0.00246
F25 -0.00391 0.00000 -0.00312
F26 -0.00237 0.00000 -0.00033
F27 0.00736 0.00000 -0.00553
F28 0.00617 0.00000 0.00443
F29 -0.00539 0.00000 -0.00307
F30 -0.00539 0.00000 0.00307
F31 0.00003 0.00000 0.00026
F32 0.00012 0.00001 -0.00037
F33 -0.00014 0.00000 0.00105
F34 0.00007 0.00000 -0.00074
F35 -0.00132 0.00000 0.00246
F36 -0.00163 0.00000 -0.00095
Xe1 0.04686 0.05102 0.00001
Xe2 -0.00154 -0.00183 0.00007
Xe3 0.00019 0.00000 -0.00034
Xe4 -0.00002 0.00000 0.00001
Xe5 -0.00004 -0.00001 -0.00001
Xe6 -0.00150 -0.00183 -0.00006
Xe7 -0.00013 0.00000 -0.00004
Xe8 -0.00005 0.00000 0.00014
Xe9 -0.00007 0.00000 0.00001
Xe10 -0.00006 -0.00001 -0.00015
Xe11 -0.00013 0.00000 0.00004
Xe12 0.00019 0.00000 0.00033
Hg1 -0.00170 0.00000 0.00177
Hg2 0.00455 0.00000 0.00290
Hg3 -0.00170 0.00000 -0.00178
Hg4 -0.00193 0.00000 0.00173
Hg5 -0.00193 0.00000 -0.00174
Hg6 0.00456 0.00000 -0.00290

Xe1 moved by 0.00000 0.00000 0.01500
F1 -0.00005 0.00000 0.24094
F2 0.00002 0.00000 0.01867
F3 0.00002 0.00000 0.01988
F4 -0.00004 0.00000 0.25747
F5 0.00003 0.00000 -0.00719
F6 0.00005 0.00000 -0.00215
F7 0.00003 0.00000 -0.00607
F8 0.00003 0.00000 -0.00713
F9 0.00003 0.00000 -0.00640
F10 0.00001 0.00000 -0.00709
F11 0.00002 0.00000 -0.00118
F12 0.00002 0.00000 -0.00817
F13 0.00007 0.00000 -0.00575
F14 -0.00006 0.00000 -0.00792
F15 0.00012 0.00000 -0.00628
F16 0.00004 0.00000 -0.00689
F17 0.00005 0.00000 -0.00613
F18 0.00003 0.00000 -0.00712
F19 0.00716 0.00000 -0.00875
F20 0.00641 0.00000 0.00120
F21 -0.00338 0.00000 -0.00384
F22 -0.00296 0.00000 -0.00122
F23 -0.00101 0.00000 -0.00608
F24 -0.00242 0.00000 -0.00623
F25 -0.00486 0.00000 -0.00748
F26 -0.00135 0.00000 -0.00452
F27 0.00832 0.00000 -0.00987
F28 0.00520 0.00000 0.00010
F29 -0.00628 0.00000 -0.00739
F30 -0.00450 0.00000 -0.00125
F31 0.00001 0.00000 -0.00633
F32 0.00012 0.00000 -0.00738
F33 -0.00022 0.00000 -0.00588
F34 0.00007 0.00000 -0.00721
F35 -0.00022 0.00000 -0.00132
F36 -0.00224 0.00000 -0.00800
Xe1 0.00013 0.00000 -0.54629
Xe2 -0.00007 0.00000 0.00680
Xe3 0.00012 0.00000 0.01320
Xe4 -0.00002 0.00000 0.01327
Xe5 -0.00003 0.00000 0.01414
Xe6 -0.00003 0.00000 0.00684
Xe7 -0.00017 0.00000 0.01320
Xe8 -0.00005 0.00000 0.01345
Xe9 -0.00007 0.00000 0.01332
Xe10 -0.00005 0.00000 0.01403
Xe11 -0.00010 0.00000 0.01325
Xe12 0.00026 0.00000 0.01390
Hg1 -0.00282 0.00000 0.01046
Hg2 0.00563 0.00000 0.01113
Hg3 -0.00060 0.00000 0.00692
Hg4 -0.00305 0.00000 0.01039
Hg5 -0.00082 0.00000 0.00692
Hg6 0.00348 0.00000 0.00534

Xe1 moved by 0.00000 0.00000 -0.01500
F1 0.00008 0.00000 -0.25745
F2 0.00003 0.00000 -0.01992
F3 0.00004 0.00000 -0.01872
F4 0.00009 0.00000 -0.24091
F5 0.00002 0.00000 0.00818
F6 0.00005 0.00000 0.00121
F7 0.00002 0.00000 0.00720
F8 0.00003 0.00000 0.00620
F9 0.00003 0.00000 0.00760
F10 0.00001 0.00000 0.00609
F11 0.00002 0.00000 0.00218
F12 0.00002 0.00000 0.00720
F13 0.00006 0.00000 0.00724
F14 -0.00022 0.00000 0.00590
F15 0.00012 0.00000 0.00707
F16 0.00001 0.00000 0.00642
F17 0.00005 0.00000 0.00719
F18 0.00002 0.00000 0.00620
F19 0.00519 0.00000 -0.00009
F20 0.00832 0.00000 0.00987
F21 -0.00136 0.00000 0.00452
F22 -0.00486 0.00000 0.00748
F23 -0.00225 0.00000 0.00801
F24 -0.00022 0.00000 0.00132
F25 -0.00296 0.00000 0.00122
F26 -0.00339 0.00000 0.00384
F27 0.00641 0.00000 -0.00120
F28 0.00715 0.00000 0.00875
F29 -0.00450 0.00000 0.00125
F30 -0.00628 0.00000 0.00739
F31 0.00004 0.00000 0.00683
F32 0.00012 0.00000 0.00664
F33 -0.00006 0.00000 0.00795
F34 0.00007 0.00000 0.00572
F35 -0.00243 0.00000 0.00622
F36 -0.00102 0.00000 0.00609
Xe1 -0.00016 0.00000 0.54628
Xe2 -0.00006 0.00000 -0.00683
Xe3 0.00027 0.00000 -0.01391
Xe4 -0.00001 0.00000 -0.01326
Xe5 -0.00002 0.00000 -0.01418
Xe6 -0.00003 0.00000 -0.00679
Xe7 -0.00009 0.00000 -0.01332
Xe8 -0.00004 0.00000 -0.01319
Xe9 -0.00006 0.00000 -0.01332
Xe10 -0.00005 0.00000 -0.01429
Xe11 -0.00016 0.00000 -0.01314
Xe12 0.00013 0.00000 -0.01320
Hg1 -0.00059 0.00000 -0.00694
Hg2 0.00348 0.00000 -0.00535
Hg3 -0.00281 0.00000 -0.01046
Hg4 -0.00082 0.00000 -0.00692
Hg5 -0.00305 0.00000 -0.01040
Hg6 0.00563 0.00000 -0.01112

Xe2 moved by 0.01028 0.01092 0.00000
F1 -0.00006 -0.00009 0.00057
F2 0.00005 0.00003 -0.00056
F3 0.02122 0.02295 0.00079
F4 0.00085 0.00079 -0.00057
F5 0.00085 0.00079 0.00055
F6 0.02124 0.02294 -0.00077
F7 0.00002 0.00000 0.00057
F8 0.00003 0.00000 -0.00047
F9 0.00003 0.00000 0.00060
F10 0.00001 0.00000 -0.00050
F11 0.00001 -0.00001 0.00055
F12 0.00002 0.00000 -0.00050
F13 0.00007 0.00000 0.00074
F14 -0.00014 0.00000 -0.00103
F15 0.00012 0.00000 0.00039
F16 0.00003 0.00000 -0.00025
F17 0.00005 0.00000 0.00053
F18 0.00003 0.00000 -0.00047
F19 0.00618 0.00000 -0.00442
F20 0.00736 0.00000 0.00554
F21 -0.00237 0.00000 0.00033
F22 -0.00391 0.00000 0.00312
F23 -0.00163 0.00000 0.00096
F24 -0.00132 0.00000 -0.00246
F25 -0.00391 0.00000 -0.00312
F26 -0.00237 0.00000 -0.00033
F27 0.00736 0.00000 -0.00553
F28 0.00617 0.00000 0.00443
F29 -0.00539 0.00000 -0.00307
F30 -0.00539 0.00000 0.00307
F31 0.00005 0.00003 0.00027
F32 0.00005 -0.00009 -0.00039
F33 -0.00014 0.00000 0.00105
F34 0.00006 -0.00001 -0.00074
F35 -0.00132 0.00000 0.00246
F36 -0.00163 0.00000 -0.00095
Xe1 0.00145 0.00183 -0.00008
Xe2 -0.04695 -0.05102 -0.00003
Xe3 0.00019 0.00000 -0.00034
Xe4 -0.00002 0.00000 0.00001
Xe5 -0.00003 0.00000 -0.00001
Xe6 -0.00002 0.00001 0.00001
Xe7 -0.00013 0.00000 -0.00004
Xe8 -0.00005 0.00000 0.00014
Xe9 -0.00007 0.00000 0.00001
Xe10 0.00142 0.00183 -0.00008
Xe11 -0.00012 0.00001 0.00003
Xe12 0.00019 0.00000 0.00033
Hg1 -0.00170 0.00000 0.00177
Hg2 0.00455 0.00000 0.00290
Hg3 -0.00170 0.00000 -0.00178
Hg4 -0.00193 0.00000 0.00173
Hg5 -0.00193 0.00000 -0.00174
Hg6 0.00456 0.00000 -0.00290

Xe2 moved by -0.01028 -0.01092 0.00000
F1 0.00008 0.00010 0.00057
F2 0.00001 -0.00003 -0.00056
F3 -0.02116 -0.02295 0.00077
F4 -0.00080 -0.00079 -0.00057
F5 -0.00080 -0.00079 0.00055
F6 -0.02114 -0.02295 -0.00079
F7 0.00002 0.00000 0.00057
F8 0.00003 0.00000 -0.00047
F9 0.00003 0.00000 0.00060
F10 0.00001 0.00000 -0.00050
F11 0.00002 0.00001 0.00055
F12 0.00002 0.00000 -0.00050
F13 0.00007 0.00000 0.00075
F14 -0.00014 0.00000 -0.00101
F15 0.00012 0.00000 0.00040
F16 0.00003 0.00000 -0.00024
F17 0.00005 0.00000 0.00053
F18 0.00003 0.00000 -0.00046
F19 0.00618 0.00000 -0.00442
F20 0.00736 0.00000 0.00554
F21 -0.00237 0.00000 0.00034
F22 -0.00391 0.00000 0.00313
F23 -0.00163 0.00000 0.00097
F24 -0.00132 0.00000 -0.00245
F25 -0.00391 0.00000 -0.00313
F26 -0.00237 0.00000 -0.00034
F27 0.00736 0.00000 -0.00553
F28 0.00617 0.00000 0.00443
F29 -0.00539 0.00000 -0.00307
F30 -0.00539 0.00000 0.00307
F31 0.00000 -0.00003 0.00026
F32 0.00019 0.00010 -0.00039
F33 -0.00014 0.00000 0.00104
F34 0.00007 0.00001 -0.00075
F35 -0.00132 0.00000 0.00245
F36 -0.00163 0.00000 -0.00097
Xe1 -0.00149 -0.00183 -0.00008
Xe2 0.04681 0.05102 0.00002
Xe3 0.00019 0.00000 -0.00036
Xe4 -0.00002 0.00000 0.00000
Xe5 -0.00003 0.00000 -0.00001
Xe6 -0.00004 -0.00001 0.00002
Xe7 -0.00013 0.00000 -0.00006
Xe8 -0.00005 0.00000 0.00013
Xe9 -0.00007 0.00000 0.00000
Xe10 -0.00152 -0.00183 -0.00006
Xe11 -0.00014 -0.00001 0.00006
Xe12 0.00019 0.00000 0.00036
Hg1 -0.00170 0.00000 0.00176
Hg2 0.00455 0.00000 0.00288
Hg3 -0.00170 0.00000 -0.00176
Hg4 -0.00193 0.00000 0.00174
Hg5 -0.00193 0.00000 -0.00174
Hg6 0.00455 0.00000 -0.00288

Xe2 moved by 0.00000 0.00000 0.01500
F1 0.00001 0.00000 -0.00118
F2 0.00003 0.00000 -0.00823
F3 -0.00003 0.00000 0.24090
F4 0.00002 0.00000 0.01870
F5 0.00002 0.00000 0.01984
F6 -0.00001 0.00000 0.25755
F7 0.00003 0.00000 -0.00609
F8 0.00003 0.00000 -0.00713
F9 0.00003 0.00000 -0.00603
F10 0.00001 0.00000 -0.00716
F11 0.00002 0.00000 -0.00646
F12 0.00002 0.00000 -0.00709
F13 0.00007 0.00000 -0.00575
F14 -0.00006 0.00000 -0.00792
F15 0.00012 0.00000 -0.00628
F16 0.00004 0.00000 -0.00689
F17 0.00005 0.00000 -0.00613
F18 0.00003 0.00000 -0.00712
F19 0.00716 0.00000 -0.00875
F20 0.00641 0.00000 0.00120
F21 -0.00338 0.00000 -0.00384
F22 -0.00296 0.00000 -0.00122
F23 -0.00101 0.00000 -0.00608
F24 -0.00242 0.00000 -0.00623
F25 -0.00486 0.00000 -0.00748
F26 -0.00135 0.00000 -0.00452
F27 0.00832 0.00000 -0.00987
F28 0.00520 0.00000 0.00010
F29 -0.00628 0.00000 -0.00739
F30 -0.00450 0.00000 -0.00125
F31 0.00001 0.00000 -0.00744
F32 0.00012 0.00000 -0.00201
F33 -0.00022 0.00000 -0.00581
F34 0.00007 0.00000 -0.00757
F35 -0.00021 0.00000 -0.00133
F36 -0.00224 0.00000 -0.00797
Xe1 -0.00002 0.00000 0.00682
Xe2 0.00007 0.00000 -0.54632
Xe3 0.00012 0.00000 0.01319
Xe4 -0.00002 0.00000 0.01333
Xe5 -0.00003 0.00000 0.01325
Xe6 -0.00003 0.00000 0.01417
Xe7 -0.00017 0.00000 0.01320
Xe8 -0.00005 0.00000 0.01345
Xe9 -0.00007 0.00000 0.01332
Xe10 -0.00005 0.00000 0.00668
Xe11 -0.00010 0.00000 0.01416
Xe12 0.00026 0.00000 0.01385
Hg1 -0.00282 0.00000 0.01046
Hg2 0.00563 0.00000 0.01113
Hg3 -0.00060 0.00000 0.00692
Hg4 -0.00305 0.00000 0.01039
Hg5 -0.00082 0.00000 0.00692
Hg6 0.00348 0.00000 0.00535

Xe2 moved by 0.00000 0.00000 -0.01500
F1 0.00001 0.00000 0.00219
F2 0.00003 0.00000 0.00714
F3 0.00009 0.00000 -0.25748
F4 0.00003 0.00000 -0.01989
F5 0.00003 0.00000 -0.01870
F6 0.00011 0.00000 -0.24096
F7 0.00002 0.00000 0.00723
F8 0.00003 0.00000 0.00620
F9 0.00003 0.00000 0.00723
F10 0.00001 0.00000 0.00617
F11 0.00002 0.00000 0.00755
F12 0.00002 0.00000 0.00609
F13 0.00006 0.00000 0.00724
F14 -0.00022 0.00000 0.00590
F15 0.00012 0.00000 0.00707
F16 0.00001 0.00000 0.00642
F17 0.00005 0.00000 0.00718
F18 0.00002 0.00000 0.00620
F19 0.00519 0.00000 -0.00009
F20 0.00832 0.00000 0.00988
F21 -0.00136 0.00000 0.00452
F22 -0.00486 0.00000 0.00748
F23 -0.00225 0.00000 0.00801
F24 -0.00021 0.00000 0.00132
F25 -0.00296 0.00000 0.00122
F26 -0.00338 0.00000 0.00384
F27 0.00641 0.00000 -0.00120
F28 0.00715 0.00000 0.00876
F29 -0.00450 0.00000 0.00125
F30 -0.00628 0.00000 0.00739
F31 0.00004 0.00000 0.00792
F32 0.00012 0.00000 0.00136
F33 -0.00007 0.00000 0.00788
F34 0.00007 0.00000 0.00608
F35 -0.00243 0.00000 0.00623
F36 -0.00102 0.00000 0.00606
Xe1 -0.00001 0.00000 -0.00681
Xe2 -0.00021 0.00000 0.54631
Xe3 0.00027 0.00000 -0.01391
Xe4 -0.00001 0.00000 -0.01332
Xe5 -0.00002 0.00000 -0.01328
Xe6 -0.00002 0.00000 -0.01415
Xe7 -0.00009 0.00000 -0.01332
Xe8 -0.00004 0.00000 -0.01319
Xe9 -0.00006 0.00000 -0.01332
Xe10 -0.00005 0.00000 -0.00697
Xe11 -0.00017 0.00000 -0.01404
Xe12 0.00013 0.00000 -0.01314
Hg1 -0.00059 0.00000 -0.00694
Hg2 0.00348 0.00000 -0.00535
Hg3 -0.00281 0.00000 -0.01046
Hg4 -0.00082 0.00000 -0.00692
Hg5 -0.00305 0.00000 -0.01040
Hg6 0.00563 0.00000 -0.01112

Xe3 moved by 0.01028 0.01092 0.00000
F1 0.00001 0.00000 0.00058
F2 0.00003 0.00000 -0.00053
F3 0.00003 0.00000 0.00055
F4 0.00002 0.00000 -0.00050
F5 0.00002 0.00000 0.00054
F6 0.00005 0.00000 -0.00049
F7 0.00002 0.00000 0.00060
F8 0.00003 0.00000 -0.00045
F9 0.00003 0.00000 0.00063
F10 0.00001 0.00000 -0.00048
F11 0.00002 0.00000 0.00058
F12 0.00002 0.00000 -0.00048
F13 0.00080 0.00071 0.00103
F14 0.02035 0.02233 -0.00481
F15 0.00014 0.00003 0.00044
F16 -0.00003 -0.00008 -0.00029
F17 0.00005 0.00000 0.00055
F18 0.00002 -0.00001 -0.00043
F19 0.00616 0.00000 -0.00441
F20 0.00737 0.00000 0.00555
F21 -0.00236 0.00021 0.00036
F22 -0.00375 -0.00006 0.00281
F23 0.01763 0.02166 -0.00176
F24 -0.00202 -0.00022 -0.00160
F25 -0.00390 0.00000 -0.00311
F26 -0.00237 0.00000 -0.00032
F27 0.00736 0.00000 -0.00551
F28 0.00618 0.00000 0.00444
F29 -0.00539 0.00000 -0.00306
F30 -0.00539 0.00000 0.00309
F31 0.00003 0.00000 0.00029
F32 0.00012 0.00000 -0.00034
F33 -0.00014 0.00000 0.00107
F34 0.00007 0.00000 -0.00072
F35 -0.00133 0.00000 0.00247
F36 -0.00163 0.00000 -0.00093
Xe1 -0.00002 0.00000 -0.00006
Xe2 -0.00007 0.00000 -0.00006
Xe3 -0.04190 -0.04797 0.00651
Xe4 -0.00002 0.00000 -0.00004
Xe5 -0.00003 0.00000 -0.00006
Xe6 -0.00003 0.00000 -0.00004
Xe7 0.00126 0.00175 0.00019
Xe8 -0.00004 0.00001 0.00008
Xe9 -0.00007 0.00000 -0.00004
Xe10 -0.00005 0.00000 -0.00020
Xe11 -0.00013 0.00000 -0.00001
Xe12 0.00019 0.00000 0.00028
Hg1 -0.00176 0.00000 0.00160
Hg2 0.00539 0.00163 0.00166
Hg3 -0.00171 0.00000 -0.00181
Hg4 -0.00193 0.00000 0.00170
Hg5 -0.00194 0.00000 -0.00177
Hg6 0.00456 0.00000 -0.00293

Xe3 moved by -0.01028 -0.01092 0.00000
F1 0.00001 0.00000 0.00053
F2 0.00003 0.00000 -0.00058
F3 0.00003 0.00000 0.00050
F4 0.00002 0.00000 -0.00055
F5 0.00002 0.00000 0.00049
F6 0.00005 0.00000 -0.00053
F7 0.00002 0.00000 0.00055
F8 0.00003 0.00000 -0.00050
F9 0.00003 0.00000 0.00058
F10 0.00001 0.00000 -0.00053
F11 0.00002 0.00000 0.00053
F12 0.00002 0.00000 -0.00052
F13 -0.00066 -0.00070 0.00055
F14 -0.02054 -0.02224 0.00216
F15 0.00010 -0.00003 0.00036
F16 0.00008 0.00008 -0.00024
F17 0.00005 0.00000 0.00050
F18 0.00003 0.00001 -0.00050
F19 0.00619 0.00000 -0.00444
F20 0.00736 0.00000 0.00552
F21 -0.00241 -0.00021 0.00030
F22 -0.00406 0.00006 0.00343
F23 -0.02085 -0.02170 0.00393
F24 -0.00061 0.00018 -0.00334
F25 -0.00391 0.00000 -0.00314
F26 -0.00237 0.00000 -0.00035
F27 0.00737 0.00000 -0.00554
F28 0.00617 0.00000 0.00441
F29 -0.00539 0.00000 -0.00309
F30 -0.00539 0.00000 0.00306
F31 0.00003 0.00000 0.00024
F32 0.00012 0.00000 -0.00039
F33 -0.00014 0.00000 0.00102
F34 0.00007 0.00000 -0.00076
F35 -0.00132 0.00000 0.00245
F36 -0.00163 0.00000 -0.00098
Xe1 -0.00002 0.00000 0.00003
Xe2 -0.00007 0.00000 0.00004
Xe3 0.04226 0.04792 -0.00693
Xe4 -0.00002 0.00000 0.00006
Xe5 -0.00003 0.00000 0.00003
Xe6 -0.00003 0.00000 0.00006
Xe7 -0.00152 -0.00175 -0.00014
Xe8 -0.00006 -0.00001 0.00019
Xe9 -0.00007 0.00000 0.00005
Xe10 -0.00005 0.00000 -0.00010
Xe11 -0.00013 0.00000 0.00008
Xe12 0.00019 0.00000 0.00038
Hg1 -0.00165 0.00000 0.00196
Hg2 0.00360 -0.00160 0.00407
Hg3 -0.00170 0.00000 -0.00175
Hg4 -0.00194 0.00000 0.00176
Hg5 -0.00193 0.00000 -0.00170
Hg6 0.00455 0.00000 -0.00287

Xe3 moved by 0.00000 0.00000 0.01500
F1 0.00001 0.00000 -0.00623
F2 0.00003 0.00000 -0.00733
F3 0.00003 0.00000 -0.00627
F4 0.00003 0.00000 -0.00730
F5 0.00003 0.00000 -0.00627
F6 0.00005 0.00000 -0.00729
F7 0.00003 0.00000 -0.00621
F8 0.00003 0.00000 -0.00722
F9 0.00003 0.00000 -0.00618
F10 0.00001 0.00000 -0.00728
F11 0.00002 0.00000 -0.00623
F12 0.00002 0.00000 -0.00727
F13 0.00065 0.00000 0.01833
F14 -0.00461 0.00000 0.25974
F15 0.00012 0.00000 -0.00740
F16 0.00000 0.00000 -0.00207
F17 0.00005 0.00000 -0.00618
F18 0.00003 0.00000 -0.00756
F19 0.00712 0.00000 -0.00883
F20 0.00638 0.00000 0.00109
F21 -0.00519 0.00000 -0.00462
F22 -0.00279 0.00000 -0.00122
F23 -0.00188 0.00000 0.21981
F24 0.00386 0.00000 0.02540
F25 -0.00487 0.00000 -0.00756
F26 -0.00134 0.00000 -0.00459
F27 0.00834 0.00000 -0.00994
F28 0.00518 0.00000 0.00002
F29 -0.00629 0.00000 -0.00747
F30 -0.00448 0.00000 -0.00133
F31 0.00001 0.00000 -0.00652
F32 0.00012 0.00000 -0.00716
F33 -0.00022 0.00000 -0.00600
F34 0.00007 0.00000 -0.00735
F35 -0.00020 0.00000 -0.00139
F36 -0.00225 0.00000 -0.00812
Xe1 -0.00002 0.00000 0.01354
Xe2 -0.00007 0.00000 0.01355
Xe3 0.01001 0.00000 -0.53451
Xe4 -0.00002 0.00000 0.01355
Xe5 -0.00003 0.00000 0.01353
Xe6 -0.00003 0.00000 0.01356
Xe7 -0.00010 0.00000 0.00777
Xe8 -0.00005 0.00000 0.01450
Xe9 -0.00007 0.00000 0.01349
Xe10 -0.00005 0.00000 0.01341
Xe11 -0.00010 0.00000 0.01355
Xe12 0.00026 0.00000 0.01414
Hg1 -0.00280 0.00000 0.01121
Hg2 -0.00407 0.00000 0.01074
Hg3 -0.00057 0.00000 0.00708
Hg4 -0.00307 0.00000 0.01054
Hg5 -0.00080 0.00000 0.00709
Hg6 0.00345 0.00000 0.00549

Xe3 moved by 0.00000 0.00000 -0.01500
F1 0.00001 0.00000 0.00733
F2 0.00003 0.00000 0.00623
F3 0.00003 0.00000 0.00729
F4 0.00002 0.00000 0.00625
F5 0.00002 0.00000 0.00728
F6 0.00005 0.00000 0.00627
F7 0.00002 0.00000 0.00735
F8 0.00003 0.00000 0.00629
F9 0.00003 0.00000 0.00738
F10 0.00001 0.00000 0.00628
F11 0.00002 0.00000 0.00732
F12 0.00002 0.00000 0.00628
F13 -0.00049 0.00000 -0.01673
F14 0.00389 0.00000 -0.24388
F15 0.00012 0.00000 0.00817
F16 0.00005 0.00000 0.00169
F17 0.00005 0.00000 0.00723
F18 0.00002 0.00000 0.00664
F19 0.00523 0.00000 -0.00001
F20 0.00835 0.00000 0.00999
F21 0.00044 0.00000 0.00528
F22 -0.00502 0.00000 0.00747
F23 -0.00064 0.00000 -0.23427
F24 -0.00657 0.00000 -0.03054
F25 -0.00294 0.00000 0.00130
F26 -0.00340 0.00000 0.00392
F27 0.00639 0.00000 -0.00112
F28 0.00717 0.00000 0.00883
F29 -0.00449 0.00000 0.00132
F30 -0.00630 0.00000 0.00747
F31 0.00004 0.00000 0.00702
F32 0.00012 0.00000 0.00642
F33 -0.00006 0.00000 0.00807
F34 0.00007 0.00000 0.00586
F35 -0.00245 0.00000 0.00629
F36 -0.00101 0.00000 0.00621
Xe1 -0.00001 0.00000 -0.01356
Xe2 -0.00006 0.00000 -0.01356
Xe3 -0.00997 0.00000 0.53239
Xe4 -0.00001 0.00000 -0.01355
Xe5 -0.00002 0.00000 -0.01357
Xe6 -0.00002 0.00000 -0.01354
Xe7 -0.00016 0.00000 -0.00790
Xe8 -0.00004 0.00000 -0.01423
Xe9 -0.00006 0.00000 -0.01350
Xe10 -0.00005 0.00000 -0.01369
Xe11 -0.00017 0.00000 -0.01344
Xe12 0.00013 0.00000 -0.01344
Hg1 -0.00060 0.00000 -0.00769
Hg2 0.01327 0.00000 -0.00501
Hg3 -0.00283 0.00000 -0.01062
Hg4 -0.00079 0.00000 -0.00708
Hg5 -0.00307 0.00000 -0.01057
Hg6 0.00566 0.00000 -0.01127

Xe5 moved by 0.01028 0.01092 0.00000
F1 0.00003 0.00003 0.00056
F2 -0.00004 -0.00010 -0.00058
F3 0.00003 0.00000 0.00052
F4 0.00002 -0.00001 -0.00053
F5 0.00002 0.00000 0.00052
F6 0.00005 0.00000 -0.00051
F7 -0.00005 -0.00010 0.00059
F8 0.00005 0.00003 -0.00048
F9 0.02122 0.02294 0.00087
F10 0.00083 0.00079 -0.00055
F11 0.00084 0.00079 0.00059
F12 0.02121 0.02294 -0.00076
F13 0.00007 0.00000 0.00074
F14 -0.00014 0.00000 -0.00103
F15 0.00012 0.00000 0.00039
F16 0.00003 0.00000 -0.00025
F17 0.00005 -0.00001 0.00052
F18 0.00003 0.00000 -0.00047
F19 0.00618 0.00000 -0.00442
F20 0.00736 0.00000 0.00554
F21 -0.00237 0.00000 0.00033
F22 -0.00391 0.00000 0.00312
F23 -0.00163 0.00000 0.00096
F24 -0.00132 0.00000 -0.00246
F25 -0.00391 0.00000 -0.00312
F26 -0.00237 0.00000 -0.00033
F27 0.00736 0.00000 -0.00553
F28 0.00617 0.00000 0.00443
F29 -0.00539 0.00000 -0.00307
F30 -0.00539 0.00000 0.00307
F31 0.00003 0.00000 0.00026
F32 0.00012 0.00000 -0.00037
F33 -0.00014 0.00000 0.00105
F34 0.00007 0.00000 -0.00074
F35 -0.00132 0.00000 0.00246
F36 -0.00163 0.00000 -0.00095
Xe1 -0.00001 0.00001 -0.00002
Xe2 -0.00007 0.00000 -0.00001
Xe3 0.00019 0.00000 -0.00034
Xe4 0.00145 0.00183 -0.00006
Xe5 -0.04691 -0.05102 -0.00002
Xe6 0.00144 0.00183 0.00009
Xe7 -0.00013 0.00000 -0.00004
Xe8 -0.00005 0.00000 0.00014
Xe9 -0.00006 0.00001 0.00001
Xe10 -0.00005 0.00000 -0.00015
Xe11 -0.00013 0.00000 0.00003
Xe12 0.00019 0.00000 0.00033
Hg1 -0.00170 0.00000 0.00178
Hg2 0.00455 0.00000 0.00291
Hg3 -0.00170 0.00000 -0.00178
Hg4 -0.00193 0.00000 0.00173
Hg5 -0.00193 0.00000 -0.00174
Hg6 0.00455 0.00000 -0.00291

Xe5 moved by -0.01028 -0.01092 0.00000
F1 -0.00001 -0.00003 0.00056
F2 0.00010 0.00010 -0.00057
F3 0.00003 0.00000 0.00052
F4 0.00003 0.00001 -0.00053
F5 0.00002 0.00000 0.00051
F6 0.00005 0.00000 -0.00051
F7 0.00010 0.00010 0.00059
F8 0.00001 -0.00003 -0.00048
F9 -0.02116 -0.02294 0.00086
F10 -0.00081 -0.00079 -0.00054
F11 -0.00080 -0.00079 0.00059
F12 -0.02117 -0.02294 -0.00077
F13 0.00007 0.00000 0.00074
F14 -0.00014 0.00000 -0.00103
F15 0.00012 0.00000 0.00039
F16 0.00003 0.00000 -0.00025
F17 0.00006 0.00001 0.00052
F18 0.00003 0.00000 -0.00047
F19 0.00618 0.00000 -0.00442
F20 0.00736 0.00000 0.00554
F21 -0.00237 0.00000 0.00034
F22 -0.00391 0.00000 0.00312
F23 -0.00163 0.00000 0.00096
F24 -0.00132 0.00000 -0.00246
F25 -0.00391 0.00000 -0.00312
F26 -0.00237 0.00000 -0.00033
F27 0.00736 0.00000 -0.00553
F28 0.00617 0.00000 0.00443
F29 -0.00539 0.00000 -0.00307
F30 -0.00539 0.00000 0.00307
F31 0.00003 0.00000 0.00026
F32 0.00012 0.00000 -0.00037
F33 -0.00014 0.00000 0.00105
F34 0.00007 0.00000 -0.00074
F35 -0.00132 0.00000 0.00246
F36 -0.00163 0.00000 -0.00096
Xe1 -0.00002 -0.00001 -0.00001
Xe2 -0.00007 0.00000 -0.00001
Xe3 0.00019 0.00000 -0.00034
Xe4 -0.00149 -0.00183 -0.00007
Xe5 0.04685 0.05102 0.00000
Xe6 -0.00150 -0.00183 0.00009
Xe7 -0.00013 0.00000 -0.00004
Xe8 -0.00005 0.00000 0.00014
Xe9 -0.00008 -0.00001 0.00001
Xe10 -0.00005 0.00000 -0.00015
Xe11 -0.00013 0.00000 0.00004
Xe12 0.00019 0.00000 0.00033
Hg1 -0.00170 0.00000 0.00177
Hg2 0.00455 0.00000 0.00290
Hg3 -0.00170 0.00000 -0.00178
Hg4 -0.00193 0.00000 0.00173
Hg5 -0.00193 0.00000 -0.00173
Hg6 0.00456 0.00000 -0.00290

Xe5 moved by 0.00000 0.00000 0.01500
F1 0.00001 0.00000 -0.00715
F2 0.00003 0.00000 -0.00219
F3 0.00003 0.00000 -0.00608
F4 0.00003 0.00000 -0.00753
F5 0.00003 0.00000 -0.00616
F6 0.00005 0.00000 -0.00714
F7 0.00002 0.00000 -0.00115
F8 0.00003 0.00000 -0.00814
F9 -0.00004 0.00000 0.24100
F10 0.00001 0.00000 0.01872
F11 0.00001 0.00000 0.01990
F12 -0.00005 0.00000 0.25751
F13 0.00007 0.00000 -0.00575
F14 -0.00006 0.00000 -0.00792
F15 0.00012 0.00000 -0.00625
F16 0.00004 0.00000 -0.00689
F17 0.00005 0.00000 -0.00647
F18 0.00003 0.00000 -0.00705
F19 0.00716 0.00000 -0.00875
F20 0.00641 0.00000 0.00120
F21 -0.00338 0.00000 -0.00384
F22 -0.00296 0.00000 -0.00122
F23 -0.00101 0.00000 -0.00608
F24 -0.00242 0.00000 -0.00622
F25 -0.00486 0.00000 -0.00748
F26 -0.00135 0.00000 -0.00452
F27 0.00832 0.00000 -0.00987
F28 0.00520 0.00000 0.00010
F29 -0.00628 0.00000 -0.00739
F30 -0.00450 0.00000 -0.00125
F31 0.00001 0.00000 -0.00640
F32 0.00012 0.00000 -0.00704
F33 -0.00022 0.00000 -0.00588
F34 0.00007 0.00000 -0.00724
F35 -0.00021 0.00000 -0.00132
F36 -0.00224 0.00000 -0.00800
Xe1 -0.00002 0.00000 0.01416
Xe2 -0.00007 0.00000 0.01326
Xe3 0.00012 0.00000 0.01319
Xe4 -0.00002 0.00000 0.00683
Xe5 0.00012 0.00000 -0.54630
Xe6 -0.00003 0.00000 0.00682
Xe7 -0.00017 0.00000 0.01320
Xe8 -0.00005 0.00000 0.01339
Xe9 -0.00007 0.00000 0.01415
Xe10 -0.00005 0.00000 0.01319
Xe11 -0.00010 0.00000 0.01332
Xe12 0.00026 0.00000 0.01391
Hg1 -0.00281 0.00000 0.01045
Hg2 0.00563 0.00000 0.01112
Hg3 -0.00059 0.00000 0.00693
Hg4 -0.00305 0.00000 0.01039
Hg5 -0.00082 0.00000 0.00691
Hg6 0.00347 0.00000 0.00535

Xe5 moved by 0.00000 0.00000 -0.01500
F1 0.00001 0.00000 0.00822
F2 0.00003 0.00000 0.00117
F3 0.00003 0.00000 0.00710
F4 0.00002 0.00000 0.00647
F5 0.00002 0.00000 0.00717
F6 0.00005 0.00000 0.00612
F7 0.00002 0.00000 0.00221
F8 0.00003 0.00000 0.00723
F9 0.00010 0.00000 -0.25740
F10 0.00002 0.00000 -0.01986
F11 0.00002 0.00000 -0.01868
F12 0.00008 0.00000 -0.24089
F13 0.00006 0.00000 0.00724
F14 -0.00022 0.00000 0.00590
F15 0.00012 0.00000 0.00704
F16 0.00001 0.00000 0.00642
F17 0.00005 0.00000 0.00752
F18 0.00002 0.00000 0.00613
F19 0.00519 0.00000 -0.00009
F20 0.00832 0.00000 0.00988
F21 -0.00136 0.00000 0.00452
F22 -0.00486 0.00000 0.00748
F23 -0.00225 0.00000 0.00801
F24 -0.00022 0.00000 0.00132
F25 -0.00296 0.00000 0.00122
F26 -0.00339 0.00000 0.00384
F27 0.00641 0.00000 -0.00120
F28 0.00715 0.00000 0.00875
F29 -0.00450 0.00000 0.00125
F30 -0.00628 0.00000 0.00739
F31 0.00004 0.00000 0.00690
F32 0.00012 0.00000 0.00630
F33 -0.00006 0.00000 0.00794
F34 0.00007 0.00000 0.00575
F35 -0.00243 0.00000 0.00622
F36 -0.00102 0.00000 0.00608
Xe1 -0.00001 0.00000 -0.01416
Xe2 -0.00006 0.00000 -0.01326
Xe3 0.00027 0.00000 -0.01391
Xe4 -0.00001 0.00000 -0.00681
Xe5 -0.00017 0.00000 0.54627
Xe6 -0.00003 0.00000 -0.00682
Xe7 -0.00009 0.00000 -0.01333
Xe8 -0.00004 0.00000 -0.01314
Xe9 -0.00006 0.00000 -0.01417
Xe10 -0.00005 0.00000 -0.01346
Xe11 -0.00017 0.00000 -0.01320
Xe12 0.00013 0.00000 -0.01319
Hg1 -0.00059 0.00000 -0.00694
Hg2 0.00348 0.00000 -0.00535
Hg3 -0.00281 0.00000 -0.01046
Hg4 -0.00082 0.00000 -0.00692
Hg5 -0.00305 0.00000 -0.01040
Hg6 0.00563 0.00000 -0.01112

Xe7 moved by 0.01028 0.01092 0.00000
F1 0.00001 0.00000 0.00057
F2 0.00003 0.00000 -0.00054
F3 0.00003 0.00000 0.00053
F4 0.00002 0.00000 -0.00052
F5 0.00002 0.00000 0.00053
F6 0.00005 0.00000 -0.00050
F7 0.00002 0.00000 0.00058
F8 0.00003 -0.00001 -0.00046
F9 0.00003 0.00000 0.00062
F10 0.00001 0.00000 -0.00049
F11 0.00002 0.00000 0.00056
F12 0.00002 0.00000 -0.00049
F13 0.02132 0.02298 0.00068
F14 0.00066 0.00078 -0.00119
F15 0.00097 0.00082 0.00045
F16 0.02128 0.02302 -0.00081
F17 0.00008 0.00003 0.00055
F18 -0.00005 -0.00010 -0.00049
F19 0.00617 0.00000 -0.00441
F20 0.00736 0.00000 0.00554
F21 -0.00236 0.00000 0.00034
F22 -0.00391 0.00000 0.00313
F23 -0.00170 -0.00009 0.00099
F24 -0.00131 0.00002 -0.00247
F25 -0.00391 0.00000 -0.00312
F26 -0.00237 0.00000 -0.00033
F27 0.00736 0.00000 -0.00552
F28 0.00618 0.00000 0.00444
F29 -0.00539 0.00000 -0.00306
F30 -0.00539 0.00000 0.00308
F31 0.00003 0.00000 0.00028
F32 0.00012 0.00000 -0.00036
F33 -0.00014 0.00000 0.00106
F34 0.00007 0.00000 -0.00073
F35 -0.00133 0.00000 0.00247
F36 -0.00163 0.00000 -0.00094
Xe1 -0.00002 0.00000 -0.00004
Xe2 -0.00007 0.00000 -0.00004
Xe3 0.00158 0.00175 -0.00039
Xe4 -0.00002 0.00000 -0.00001
Xe5 -0.00003 0.00000 -0.00004
Xe6 -0.00003 0.00000 -0.00001
Xe7 -0.04707 -0.05109 0.00064
Xe8 0.00144 0.00185 0.00022
Xe9 -0.00006 0.00001 -0.00002
Xe10 -0.00005 0.00000 -0.00018
Xe11 -0.00013 0.00000 0.00001
Xe12 0.00019 0.00000 0.00031
Hg1 -0.00170 0.00000 0.00176
Hg2 0.00456 0.00001 0.00289
Hg3 -0.00170 0.00000 -0.00180
Hg4 -0.00193 0.00000 0.00171
Hg5 -0.00193 0.00000 -0.00175
Hg6 0.00456 0.00000 -0.00292

Xe7 moved by -0.01028 -0.01092 0.00000
F1 0.00001 0.00000 0.00054
F2 0.00003 0.00000 -0.00057
F3 0.00003 0.00000 0.00051
F4 0.00002 0.00000 -0.00054
F5 0.00002 0.00000 0.00050
F6 0.00005 0.00000 -0.00053
F7 0.00002 0.00000 0.00056
F8 0.00003 0.00001 -0.00048
F9 0.00003 0.00000 0.00059
F10 0.00001 0.00000 -0.00051
F11 0.00002 0.00000 0.00054
F12 0.00002 0.00000 -0.00051
F13 -0.02118 -0.02299 0.00136
F14 -0.00094 -0.00078 -0.00095
F15 -0.00072 -0.00082 0.00042
F16 -0.02123 -0.02302 -0.00020
F17 0.00003 -0.00003 0.00052
F18 0.00010 0.00010 -0.00049
F19 0.00618 0.00000 -0.00443
F20 0.00736 0.00000 0.00553
F21 -0.00237 0.00000 0.00033
F22 -0.00391 0.00000 0.00312
F23 -0.00157 0.00009 0.00096
F24 -0.00134 -0.00002 -0.00246
F25 -0.00391 0.00000 -0.00313
F26 -0.00237 0.00000 -0.00034
F27 0.00736 0.00000 -0.00554
F28 0.00617 0.00000 0.00442
F29 -0.00539 0.00000 -0.00308
F30 -0.00539 0.00000 0.00306
F31 0.00003 0.00000 0.00025
F32 0.00012 0.00000 -0.00038
F33 -0.00014 0.00000 0.00103
F34 0.00007 0.00000 -0.00076
F35 -0.00132 0.00000 0.00245
F36 -0.00163 0.00000 -0.00097
Xe1 -0.00002 0.00000 0.00002
Xe2 -0.00007 0.00000 0.00002
Xe3 -0.00120 -0.00175 -0.00044
Xe4 -0.00002 0.00000 0.00003
Xe5 -0.00003 0.00000 0.00001
Xe6 -0.00003 0.00000 0.00004
Xe7 0.04680 0.05108 -0.00078
Xe8 -0.00153 -0.00185 0.00021
Xe9 -0.00008 -0.00001 0.00002
Xe10 -0.00005 0.00000 -0.00012
Xe11 -0.00013 0.00000 0.00007
Xe12 0.00019 0.00000 0.00036
Hg1 -0.00170 0.00000 0.00179
Hg2 0.00456 -0.00001 0.00292
Hg3 -0.00170 0.00000 -0.00176
Hg4 -0.00193 0.00000 0.00175
Hg5 -0.00193 0.00000 -0.00172
Hg6 0.00455 0.00000 -0.00288

Xe7 moved by 0.00000 0.00000 0.01500
F1 0.00001 0.00000 -0.00608
F2 0.00003 0.00000 -0.00719
F3 0.00003 0.00000 -0.00612
F4 0.00003 0.00000 -0.00716
F5 0.00003 0.00000 -0.00613
F6 0.00005 0.00000 -0.00714
F7 0.00003 0.00000 -0.00599
F8 0.00003 0.00000 -0.00744
F9 0.00003 0.00000 -0.00604
F10 0.00001 0.00000 -0.00710
F11 0.00002 0.00000 -0.00609
F12 0.00002 0.00000 -0.00713
F13 -0.00077 0.00000 0.24323
F14 -0.00009 0.00000 0.01686
F15 0.00018 0.00000 0.01993
F16 -0.00054 0.00000 0.25731
F17 0.00005 0.00000 -0.00713
F18 0.00002 0.00000 -0.00206
F19 0.00716 0.00000 -0.00873
F20 0.00641 0.00000 0.00123
F21 -0.00325 0.00000 -0.00383
F22 -0.00300 0.00000 -0.00120
F23 -0.00143 0.00000 -0.00132
F24 -0.00269 0.00000 -0.00750
F25 -0.00485 0.00000 -0.00746
F26 -0.00136 0.00000 -0.00450
F27 0.00832 0.00000 -0.00985
F28 0.00520 0.00000 0.00012
F29 -0.00627 0.00000 -0.00737
F30 -0.00450 0.00000 -0.00123
F31 0.00001 0.00000 -0.00637
F32 0.00012 0.00000 -0.00701
F33 -0.00022 0.00000 -0.00585
F34 0.00007 0.00000 -0.00721
F35 -0.00022 0.00000 -0.00130
F36 -0.00224 0.00000 -0.00797
Xe1 -0.00002 0.00000 0.01325
Xe2 -0.00007 0.00000 0.01326
Xe3 0.00043 0.00000 0.00748
Xe4 -0.00002 0.00000 0.01321
Xe5 -0.00003 0.00000 0.01325
Xe6 -0.00003 0.00000 0.01327
Xe7 0.00106 0.00000 -0.54725
Xe8 -0.00004 0.00000 0.00682
Xe9 -0.00007 0.00000 0.01411
Xe10 -0.00005 0.00000 0.01312
Xe11 -0.00010 0.00000 0.01326
Xe12 0.00026 0.00000 0.01385
Hg1 -0.00281 0.00000 0.01040
Hg2 0.00603 0.00000 0.01172
Hg3 -0.00060 0.00000 0.00689
Hg4 -0.00305 0.00000 0.01035
Hg5 -0.00083 0.00000 0.00687
Hg6 0.00348 0.00000 0.00532

Xe7 moved by 0.00000 0.00000 -0.01500
F1 0.00001 0.00000 0.00718
F2 0.00003 0.00000 0.00608
F3 0.00003 0.00000 0.00714
F4 0.00002 0.00000 0.00611
F5 0.00002 0.00000 0.00714
F6 0.00005 0.00000 0.00612
F7 0.00002 0.00000 0.00713
F8 0.00003 0.00000 0.00650
F9 0.00003 0.00000 0.00724
F10 0.00001 0.00000 0.00611
F11 0.00002 0.00000 0.00718
F12 0.00002 0.00000 0.00614
F13 0.00097 0.00000 -0.25945
F14 -0.00020 0.00000 -0.01901
F15 0.00006 0.00000 -0.01900
F16 0.00054 0.00000 -0.24022
F17 0.00005 0.00000 0.00816
F18 0.00003 0.00000 0.00123
F19 0.00519 0.00000 -0.00011
F20 0.00831 0.00000 0.00985
F21 -0.00149 0.00000 0.00450
F22 -0.00482 0.00000 0.00746
F23 -0.00183 0.00000 0.00316
F24 0.00006 0.00000 0.00261
F25 -0.00296 0.00000 0.00120
F26 -0.00338 0.00000 0.00382
F27 0.00641 0.00000 -0.00122
F28 0.00715 0.00000 0.00874
F29 -0.00450 0.00000 0.00123
F30 -0.00628 0.00000 0.00737
F31 0.00004 0.00000 0.00687
F32 0.00012 0.00000 0.00627
F33 -0.00007 0.00000 0.00791
F34 0.00007 0.00000 0.00572
F35 -0.00242 0.00000 0.00621
F36 -0.00102 0.00000 0.00606
Xe1 -0.00001 0.00000 -0.01326
Xe2 -0.00006 0.00000 -0.01326
Xe3 -0.00005 0.00000 -0.00819
Xe4 -0.00001 0.00000 -0.01320
Xe5 -0.00002 0.00000 -0.01328
Xe6 -0.00002 0.00000 -0.01324
Xe7 -0.00134 0.00000 0.54730
Xe8 -0.00006 0.00000 -0.00658
Xe9 -0.00006 0.00000 -0.01409
Xe10 -0.00005 0.00000 -0.01340
Xe11 -0.00016 0.00000 -0.01315
Xe12 0.00013 0.00000 -0.01314
Hg1 -0.00059 0.00000 -0.00688
Hg2 0.00307 0.00000 -0.00596
Hg3 -0.00281 0.00000 -0.01043
Hg4 -0.00082 0.00000 -0.00688
Hg5 -0.00304 0.00000 -0.01036
Hg6 0.00563 0.00000 -0.01109

Xe8 moved by 0.01028 0.01092 0.00000
F1 0.00001 0.00000 0.00055
F2 0.00003 0.00000 -0.00056
F3 0.00003 0.00000 0.00052
F4 0.00002 0.00000 -0.00053
F5 0.00002 0.00000 0.00051
F6 0.00005 0.00000 -0.00052
F7 0.00005 0.00003 0.00058
F8 -0.00004 -0.00009 -0.00049
F9 0.00003 0.00000 0.00060
F10 0.00001 -0.00001 -0.00050
F11 0.00002 0.00000 0.00055
F12 0.00002 0.00000 -0.00050
F13 0.00000 -0.00010 0.00077
F14 -0.00012 0.00003 -0.00102
F15 0.02130 0.02294 0.00065
F16 0.00086 0.00080 -0.00029
F17 0.00087 0.00079 0.00057
F18 0.02120 0.02293 -0.00074
F19 0.00618 0.00000 -0.00442
F20 0.00736 0.00000 0.00554
F21 -0.00237 0.00000 0.00034
F22 -0.00391 0.00000 0.00313
F23 -0.00164 -0.00001 0.00097
F24 -0.00132 0.00000 -0.00245
F25 -0.00391 0.00000 -0.00313
F26 -0.00237 0.00000 -0.00034
F27 0.00736 0.00000 -0.00553
F28 0.00617 0.00000 0.00443
F29 -0.00539 0.00000 -0.00307
F30 -0.00539 0.00000 0.00307
F31 0.00003 0.00000 0.00025
F32 0.00012 0.00000 -0.00038
F33 -0.00014 0.00000 0.00104
F34 0.00007 0.00000 -0.00075
F35 -0.00132 0.00000 0.00245
F36 -0.00163 0.00000 -0.00097
Xe1 -0.00002 0.00000 -0.00001
Xe2 -0.00007 0.00000 0.00000
Xe3 0.00020 0.00001 -0.00036
Xe4 -0.00001 0.00001 0.00000
Xe5 -0.00003 0.00000 -0.00001
Xe6 -0.00003 0.00000 0.00001
Xe7 0.00135 0.00185 -0.00013
Xe8 -0.04692 -0.05101 0.00015
Xe9 0.00140 0.00183 0.00007
Xe10 -0.00005 0.00000 -0.00014
Xe11 -0.00013 0.00000 0.00006
Xe12 0.00019 0.00000 0.00036
Hg1 -0.00170 0.00000 0.00176
Hg2 0.00455 0.00000 0.00288
Hg3 -0.00170 0.00000 -0.00177
Hg4 -0.00193 0.00000 0.00173
Hg5 -0.00193 0.00000 -0.00174
Hg6 0.00455 0.00000 -0.00288

Xe8 moved by -0.01028 -0.01092 0.00000
F1 0.00001 0.00000 0.00055
F2 0.00003 0.00000 -0.00056
F3 0.00003 0.00000 0.00052
F4 0.00002 0.00000 -0.00053
F5 0.00002 0.00000 0.00051
F6 0.00005 0.00000 -0.00051
F7 0.00000 -0.00003 0.00058
F8 0.00010 0.00009 -0.00049
F9 0.00003 0.00000 0.00060
F10 0.00001 0.00001 -0.00050
F11 0.00002 0.00000 0.00055
F12 0.00002 0.00000 -0.00050
F13 0.00014 0.00010 0.00076
F14 -0.00016 -0.00003 -0.00103
F15 -0.02106 -0.02293 0.00066
F16 -0.00081 -0.00080 -0.00028
F17 -0.00077 -0.00079 0.00057
F18 -0.02115 -0.02293 -0.00073
F19 0.00618 0.00000 -0.00442
F20 0.00736 0.00000 0.00553
F21 -0.00237 0.00000 0.00033
F22 -0.00391 0.00000 0.00312
F23 -0.00163 0.00001 0.00096
F24 -0.00132 0.00000 -0.00246
F25 -0.00391 0.00000 -0.00312
F26 -0.00237 0.00000 -0.00033
F27 0.00736 0.00000 -0.00553
F28 0.00617 0.00000 0.00443
F29 -0.00539 0.00000 -0.00307
F30 -0.00539 0.00000 0.00307
F31 0.00003 0.00000 0.00026
F32 0.00012 0.00000 -0.00037
F33 -0.00014 0.00000 0.00105
F34 0.00007 0.00000 -0.00074
F35 -0.00132 0.00000 0.00246
F36 -0.00163 0.00000 -0.00096
Xe1 -0.00002 0.00000 -0.00001
Xe2 -0.00007 0.00000 -0.00001
Xe3 0.00018 -0.00001 -0.00034
Xe4 -0.00002 -0.00001 0.00001
Xe5 -0.00003 0.00000 -0.00001
Xe6 -0.00003 0.00000 0.00001
Xe7 -0.00162 -0.00185 -0.00013
Xe8 0.04683 0.05101 0.00013
Xe9 -0.00153 -0.00183 0.00008
Xe10 -0.00005 0.00000 -0.00015
Xe11 -0.00013 0.00000 0.00004
Xe12 0.00019 0.00000 0.00033
Hg1 -0.00170 0.00000 0.00177
Hg2 0.00455 0.00000 0.00290
Hg3 -0.00170 0.00000 -0.00178
Hg4 -0.00193 0.00000 0.00173
Hg5 -0.00193 0.00000 -0.00173
Hg6 0.00456 0.00000 -0.00290

Xe8 moved by 0.00000 0.00000 0.01500
F1 0.00001 0.00000 -0.00611
F2 0.00003 0.00000 -0.00722
F3 0.00003 0.00000 -0.00615
F4 0.00003 0.00000 -0.00719
F5 0.00003 0.00000 -0.00616
F6 0.00005 0.00000 -0.00717
F7 0.00003 0.00000 -0.00712
F8 0.00003 0.00000 -0.00211
F9 0.00003 0.00000 -0.00599
F10 0.00001 0.00000 -0.00750
F11 0.00002 0.00000 -0.00612
F12 0.00002 0.00000 -0.00713
F13 0.00006 0.00000 -0.00083
F14 -0.00006 0.00000 -0.00891
F15 0.00001 0.00000 0.24045
F16 0.00003 0.00000 0.01913
F17 0.00005 0.00000 0.01984
F18 -0.00007 0.00000 0.25762
F19 0.00716 0.00000 -0.00875
F20 0.00641 0.00000 0.00120
F21 -0.00339 0.00000 -0.00384
F22 -0.00296 0.00000 -0.00122
F23 -0.00098 0.00000 -0.00642
F24 -0.00241 0.00000 -0.00611
F25 -0.00486 0.00000 -0.00748
F26 -0.00135 0.00000 -0.00452
F27 0.00832 0.00000 -0.00987
F28 0.00520 0.00000 0.00010
F29 -0.00628 0.00000 -0.00739
F30 -0.00450 0.00000 -0.00125
F31 0.00001 0.00000 -0.00640
F32 0.00012 0.00000 -0.00704
F33 -0.00022 0.00000 -0.00588
F34 0.00007 0.00000 -0.00724
F35 -0.00021 0.00000 -0.00132
F36 -0.00224 0.00000 -0.00800
Xe1 -0.00002 0.00000 0.01331
Xe2 -0.00007 0.00000 0.01332
Xe3 0.00010 0.00000 0.01400
Xe4 -0.00002 0.00000 0.01417
Xe5 -0.00003 0.00000 0.01325
Xe6 -0.00003 0.00000 0.01333
Xe7 -0.00013 0.00000 0.00665
Xe8 0.00014 0.00000 -0.54599
Xe9 -0.00007 0.00000 0.00682
Xe10 -0.00005 0.00000 0.01318
Xe11 -0.00010 0.00000 0.01332
Xe12 0.00026 0.00000 0.01391
Hg1 -0.00281 0.00000 0.01045
Hg2 0.00559 0.00000 0.01107
Hg3 -0.00059 0.00000 0.00693
Hg4 -0.00305 0.00000 0.01039
Hg5 -0.00082 0.00000 0.00691
Hg6 0.00347 0.00000 0.00535

Xe8 moved by 0.00000 0.00000 -0.01500
F1 0.00001 0.00000 0.00721
F2 0.00003 0.00000 0.00611
F3 0.00003 0.00000 0.00717
F4 0.00002 0.00000 0.00614
F5 0.00002 0.00000 0.00716
F6 0.00005 0.00000 0.00615
F7 0.00002 0.00000 0.00824
F8 0.00003 0.00000 0.00126
F9 0.00003 0.00000 0.00719
F10 0.00001 0.00000 0.00650
F11 0.00002 0.00000 0.00721
F12 0.00002 0.00000 0.00614
F13 0.00008 0.00000 0.00224
F14 -0.00022 0.00000 0.00691
F15 0.00023 0.00000 -0.25724
F16 0.00002 0.00000 -0.01975
F17 0.00005 0.00000 -0.01866
F18 0.00011 0.00000 -0.24092
F19 0.00520 0.00000 -0.00009
F20 0.00832 0.00000 0.00987
F21 -0.00134 0.00000 0.00452
F22 -0.00486 0.00000 0.00748
F23 -0.00228 0.00000 0.00834
F24 -0.00023 0.00000 0.00121
F25 -0.00296 0.00000 0.00122
F26 -0.00339 0.00000 0.00384
F27 0.00641 0.00000 -0.00120
F28 0.00715 0.00000 0.00876
F29 -0.00450 0.00000 0.00125
F30 -0.00628 0.00000 0.00739
F31 0.00004 0.00000 0.00690
F32 0.00012 0.00000 0.00630
F33 -0.00006 0.00000 0.00794
F34 0.00007 0.00000 0.00575
F35 -0.00243 0.00000 0.00622
F36 -0.00102 0.00000 0.00609
Xe1 -0.00001 0.00000 -0.01332
Xe2 -0.00006 0.00000 -0.01332
Xe3 0.00028 0.00000 -0.01474
Xe4 -0.00001 0.00000 -0.01415
Xe5 -0.00002 0.00000 -0.01328
Xe6 -0.00002 0.00000 -0.01331
Xe7 -0.00014 0.00000 -0.00675
Xe8 -0.00023 0.00000 0.54622
Xe9 -0.00007 0.00000 -0.00684
Xe10 -0.00005 0.00000 -0.01346
Xe11 -0.00017 0.00000 -0.01320
Xe12 0.00013 0.00000 -0.01320
Hg1 -0.00059 0.00000 -0.00693
Hg2 0.00352 0.00000 -0.00530
Hg3 -0.00281 0.00000 -0.01046
Hg4 -0.00081 0.00000 -0.00692
Hg5 -0.00304 0.00000 -0.01039
Hg6 0.00564 0.00000 -0.01112

Hg1 moved by 0.01028 0.01092 0.00000
F1 0.00001 0.00000 0.00093
F2 0.00003 0.00000 -0.00018
F3 0.00003 0.00000 0.00090
F4 0.00002 0.00000 -0.00015
F5 0.00002 0.00000 0.00089
F6 0.00005 0.00000 -0.00014
F7 0.00002 0.00000 0.00095
F8 0.00003 0.00000 -0.00009
F9 0.00003 0.00000 0.00098
F10 0.00001 0.00000 -0.00012
F11 0.00002 0.00000 0.00093
F12 0.00002 0.00000 -0.00012
F13 0.00007 0.00000 0.00113
F14 -0.00013 0.00000 -0.00064
F15 0.00012 0.00000 0.00078
F16 0.00002 0.00000 0.00014
F17 0.00005 0.00000 0.00091
F18 0.00003 0.00000 -0.00008
F19 0.05877 0.00293 -0.04846
F20 0.00451 0.01314 0.00241
F21 -0.00555 0.01168 -0.00244
F22 0.04873 0.00350 -0.03751
F23 -0.00176 -0.00011 0.00144
F24 -0.00085 0.00017 -0.00160
F25 -0.00386 0.00000 -0.00288
F26 -0.00243 0.00000 -0.00010
F27 0.00733 0.00000 -0.00529
F28 0.00623 0.00000 0.00469
F29 -0.00435 0.00008 -0.00269
F30 -0.00572 -0.00021 0.00361
F31 0.00003 0.00000 0.00063
F32 0.00012 0.00000 0.00001
F33 -0.00014 0.00000 0.00143
F34 0.00007 0.00000 -0.00038
F35 -0.00138 0.00000 0.00267
F36 -0.00160 0.00000 -0.00056
Xe1 -0.00002 0.00000 -0.00076
Xe2 -0.00007 0.00000 -0.00076
Xe3 0.00014 0.00000 -0.00112
Xe4 -0.00002 0.00000 -0.00076
Xe5 -0.00003 0.00000 -0.00077
Xe6 -0.00003 0.00000 -0.00075
Xe7 -0.00013 0.00000 -0.00082
Xe8 -0.00005 0.00000 -0.00063
Xe9 -0.00007 0.00000 -0.00076
Xe10 -0.00005 0.00000 -0.00089
Xe11 -0.00013 0.00000 -0.00070
Xe12 0.00019 0.00000 -0.00042
Hg1 -0.11206 -0.03591 0.09033
Hg2 0.01002 0.00228 0.00295
Hg3 -0.00177 0.00000 -0.00226
Hg4 -0.00186 -0.00002 0.00125
Hg5 0.00268 0.00247 -0.00143
Hg6 0.00461 0.00000 -0.00335

Hg1 moved by -0.01028 -0.01092 0.00000
F1 0.00001 0.00000 0.00017
F2 0.00003 0.00000 -0.00094
F3 0.00003 0.00000 0.00014
F4 0.00002 0.00000 -0.00091
F5 0.00002 0.00000 0.00013
F6 0.00005 0.00000 -0.00090
F7 0.00002 0.00000 0.00019
F8 0.00003 0.00000 -0.00085
F9 0.00003 0.00000 0.00022
F10 0.00001 0.00000 -0.00088
F11 0.00002 0.00000 0.00017
F12 0.00002 0.00000 -0.00088
F13 0.00007 0.00000 0.00038
F14 -0.00015 0.00000 -0.00139
F15 0.00012 0.00000 0.00002
F16 0.00003 0.00000 -0.00062
F17 0.00005 0.00000 0.00015
F18 0.00003 0.00000 -0.00084
F19 -0.04434 -0.00379 0.03699
F20 0.01021 -0.01317 0.00805
F21 0.00083 -0.01168 0.00368
F22 -0.05878 -0.00262 0.04644
F23 -0.00150 0.00011 0.00050
F24 -0.00177 -0.00016 -0.00329
F25 -0.00396 0.00000 -0.00338
F26 -0.00231 0.00000 -0.00058
F27 0.00739 0.00000 -0.00577
F28 0.00612 0.00000 0.00416
F29 -0.00647 -0.00009 -0.00346
F30 -0.00505 0.00022 0.00252
F31 0.00002 0.00000 -0.00013
F32 0.00012 0.00000 -0.00076
F33 -0.00014 0.00000 0.00064
F34 0.00007 0.00000 -0.00112
F35 -0.00126 0.00000 0.00224
F36 -0.00167 0.00000 -0.00137
Xe1 -0.00002 0.00000 0.00076
Xe2 -0.00007 0.00000 0.00076
Xe3 0.00025 0.00000 0.00039
Xe4 -0.00002 0.00000 0.00076
Xe5 -0.00003 0.00000 0.00075
Xe6 -0.00003 0.00000 0.00077
Xe7 -0.00013 0.00000 0.00070
Xe8 -0.00005 0.00000 0.00089
Xe9 -0.00007 0.00000 0.00076
Xe10 -0.00005 0.00000 0.00063
Xe11 -0.00013 0.00000 0.00082
Xe12 0.00020 0.00000 0.00113
Hg1 0.10879 0.03592 -0.08679
Hg2 -0.00084 -0.00229 0.00292
Hg3 -0.00163 0.00000 -0.00127
Hg4 -0.00201 0.00002 0.00222
Hg5 -0.00662 -0.00245 -0.00219
Hg6 0.00449 0.00000 -0.00241

Hg1 moved by 0.00000 0.00000 0.01500
F1 0.00001 0.00000 -0.00380
F2 0.00003 0.00000 -0.00491
F3 0.00003 0.00000 -0.00384
F4 0.00003 0.00000 -0.00488
F5 0.00003 0.00000 -0.00385
F6 0.00005 0.00000 -0.00486
F7 0.00002 0.00000 -0.00378
F8 0.00003 0.00000 -0.00482
F9 0.00003 0.00000 -0.00375
F10 0.00001 0.00000 -0.00485
F11 0.00002 0.00000 -0.00380
F12 0.00002 0.00000 -0.00485
F13 0.00007 0.00000 -0.00348
F14 -0.00002 0.00000 -0.00558
F15 0.00012 0.00000 -0.00396
F16 0.00004 0.00000 -0.00457
F17 0.00005 0.00000 -0.00382
F18 0.00003 0.00000 -0.00481
F19 -0.05932 0.00000 0.07424
F20 0.01218 0.00000 0.03555
F21 0.00211 0.00000 0.02820
F22 -0.07560 0.00000 0.08420
F23 -0.00162 0.00000 -0.00433
F24 -0.00122 0.00000 -0.00414
F25 -0.00452 0.00000 -0.00597
F26 -0.00170 0.00000 -0.00308
F27 0.00793 0.00000 -0.00838
F28 0.00553 0.00000 0.00156
F29 -0.00573 0.00000 -0.00542
F30 -0.00521 0.00000 0.00032
F31 0.00002 0.00000 -0.00410
F32 0.00012 0.00000 -0.00473
F33 -0.00019 0.00000 -0.00348
F34 0.00007 0.00000 -0.00499
F35 -0.00060 0.00000 -0.00001
F36 -0.00203 0.00000 -0.00557
Xe1 -0.00002 0.00000 0.00870
Xe2 -0.00007 0.00000 0.00870
Xe3 -0.00007 0.00000 0.00910
Xe4 -0.00002 0.00000 0.00870
Xe5 -0.00003 0.00000 0.00869
Xe6 -0.00003 0.00000 0.00871
Xe7 -0.00016 0.00000 0.00858
Xe8 -0.00005 0.00000 0.00883
Xe9 -0.00007 0.00000 0.00870
Xe10 -0.00005 0.00000 0.00857
Xe11 -0.00011 0.00000 0.00872
Xe12 0.00024 0.00000 0.00921
Hg1 0.12756 0.00000 -0.22610
Hg2 0.00433 0.00000 0.00968
Hg3 -0.00098 0.00000 0.00395
Hg4 -0.00264 0.00000 0.00799
Hg5 -0.00248 0.00000 0.00543
Hg6 0.00385 0.00000 0.00250

Hg1 moved by 0.00000 0.00000 -0.01500
F1 0.00001 0.00000 0.00490
F2 0.00003 0.00000 0.00379
F3 0.00003 0.00000 0.00486
F4 0.00002 0.00000 0.00382
F5 0.00002 0.00000 0.00485
F6 0.00005 0.00000 0.00383
F7 0.00002 0.00000 0.00492
F8 0.00003 0.00000 0.00388
F9 0.00003 0.00000 0.00495
F10 0.00001 0.00000 0.00385
F11 0.00002 0.00000 0.00489
F12 0.00002 0.00000 0.00385
F13 0.00007 0.00000 0.00498
F14 -0.00026 0.00000 0.00355
F15 0.00012 0.00000 0.00475
F16 0.00001 0.00000 0.00410
F17 0.00005 0.00000 0.00487
F18 0.00002 0.00000 0.00388
F19 0.07565 0.00000 -0.08508
F20 0.00226 0.00000 -0.02480
F21 -0.00656 0.00000 -0.02711
F22 0.06388 0.00000 -0.07616
F23 -0.00164 0.00000 0.00624
F24 -0.00141 0.00000 -0.00076
F25 -0.00330 0.00000 -0.00029
F26 -0.00303 0.00000 0.00240
F27 0.00680 0.00000 -0.00269
F28 0.00682 0.00000 0.00729
F29 -0.00505 0.00000 -0.00075
F30 -0.00557 0.00000 0.00583
F31 0.00003 0.00000 0.00459
F32 0.00012 0.00000 0.00398
F33 -0.00009 0.00000 0.00555
F34 0.00007 0.00000 0.00349
F35 -0.00204 0.00000 0.00491
F36 -0.00123 0.00000 0.00364
Xe1 -0.00001 0.00000 -0.00869
Xe2 -0.00007 0.00000 -0.00869
Xe3 0.00046 0.00000 -0.00980
Xe4 -0.00001 0.00000 -0.00868
Xe5 -0.00002 0.00000 -0.00870
Xe6 -0.00002 0.00000 -0.00867
Xe7 -0.00011 0.00000 -0.00869
Xe8 -0.00004 0.00000 -0.00856
Xe9 -0.00006 0.00000 -0.00868
Xe10 -0.00005 0.00000 -0.00883
Xe11 -0.00015 0.00000 -0.00860
Xe12 0.00015 0.00000 -0.00850
Hg1 -0.13105 0.00000 0.22980
Hg2 0.00471 0.00000 -0.00397
Hg3 -0.00243 0.00000 -0.00748
Hg4 -0.00122 0.00000 -0.00452
Hg5 -0.00133 0.00000 -0.00889
Hg6 0.00527 0.00000 -0.00827

Hg2 moved by 0.01028 0.01092 0.00000
F1 0.00001 0.00000 0.00018
F2 0.00003 0.00000 -0.00092
F3 0.00003 0.00000 0.00015
F4 0.00002 0.00000 -0.00090
F5 0.00003 0.00000 0.00014
F6 0.00005 0.00000 -0.00088
F7 0.00002 0.00000 0.00021
F8 0.00003 0.00000 -0.00084
F9 0.00003 0.00000 0.00024
F10 0.00001 0.00000 -0.00087
F11 0.00002 0.00000 0.00018
F12 0.00002 0.00000 -0.00087
F13 0.00008 0.00000 0.00006
F14 -0.00029 0.00011 0.00001
F15 0.00012 0.00000 0.00006
F16 0.00003 0.00000 -0.00075
F17 0.00005 0.00000 0.00016
F18 0.00003 0.00000 -0.00082
F19 0.00742 0.00012 -0.00488
F20 0.00692 -0.00025 0.00493
F21 0.05573 0.00774 0.04389
F22 -0.00789 0.01057 0.00829
F23 -0.00091 0.01436 0.00145
F24 0.06129 0.00308 0.07970
F25 -0.00396 0.00000 -0.00337
F26 -0.00231 0.00000 -0.00057
F27 0.00741 0.00000 -0.00577
F28 0.00612 0.00000 0.00419
F29 -0.00540 0.00000 -0.00330
F30 -0.00534 0.00000 0.00281
F31 0.00002 0.00000 -0.00011
F32 0.00012 0.00000 -0.00074
F33 -0.00014 0.00000 0.00066
F34 0.00007 0.00000 -0.00111
F35 -0.00126 0.00000 0.00225
F36 -0.00166 0.00000 -0.00135
Xe1 -0.00002 0.00000 0.00073
Xe2 -0.00007 0.00000 0.00073
Xe3 0.00108 0.00160 -0.00616
Xe4 -0.00002 0.00000 0.00074
Xe5 -0.00003 0.00000 0.00072
Xe6 -0.00003 0.00000 0.00075
Xe7 -0.00013 0.00001 0.00095
Xe8 -0.00005 0.00000 0.00084
Xe9 -0.00007 0.00000 0.00073
Xe10 -0.00005 0.00000 0.00060
Xe11 -0.00013 0.00000 0.00079
Xe12 0.00020 0.00000 0.00110
Hg1 0.00378 0.00228 0.00156
Hg2 -0.12002 -0.03959 -0.12249
Hg3 -0.00164 0.00000 -0.00128
Hg4 -0.00200 0.00000 0.00222
Hg5 -0.00186 -0.00002 -0.00127
Hg6 0.00449 0.00000 -0.00243

Hg2 moved by -0.01028 -0.01092 0.00000
F1 0.00001 0.00000 0.00092
F2 0.00003 0.00000 -0.00019
F3 0.00003 0.00000 0.00089
F4 0.00002 0.00000 -0.00016
F5 0.00002 0.00000 0.00088
F6 0.00005 0.00000 -0.00014
F7 0.00002 0.00000 0.00095
F8 0.00003 0.00000 -0.00010
F9 0.00003 0.00000 0.00098
F10 0.00001 0.00000 -0.00013
F11 0.00002 0.00000 0.00092
F12 0.00002 0.00000 -0.00013
F13 0.00006 0.00000 0.00146
F14 0.00001 -0.00011 -0.00208
F15 0.00012 0.00000 0.00074
F16 0.00002 0.00000 0.00028
F17 0.00005 0.00000 0.00090
F18 0.00003 0.00000 -0.00010
F19 0.00497 -0.00011 -0.00396
F20 0.00780 0.00025 0.00614
F21 -0.06335 -0.00698 -0.04635
F22 0.00003 -0.01075 -0.00249
F23 -0.00265 -0.01494 0.00079
F24 -0.06282 -0.00448 -0.08168
F25 -0.00386 0.00000 -0.00289
F26 -0.00243 0.00000 -0.00011
F27 0.00731 0.00000 -0.00529
F28 0.00623 0.00000 0.00467
F29 -0.00538 0.00000 -0.00285
F30 -0.00544 0.00000 0.00333
F31 0.00003 0.00000 0.00063
F32 0.00012 0.00000 0.00000
F33 -0.00014 0.00000 0.00142
F34 0.00007 0.00000 -0.00039
F35 -0.00138 0.00000 0.00266
F36 -0.00160 0.00000 -0.00057
Xe1 -0.00002 0.00000 -0.00075
Xe2 -0.00007 0.00000 -0.00074
Xe3 -0.00071 -0.00164 0.00573
Xe4 -0.00002 0.00000 -0.00074
Xe5 -0.00003 0.00000 -0.00076
Xe6 -0.00003 0.00000 -0.00073
Xe7 -0.00013 -0.00001 -0.00109
Xe8 -0.00005 0.00000 -0.00059
Xe9 -0.00007 0.00000 -0.00075
Xe10 -0.00005 0.00000 -0.00088
Xe11 -0.00013 0.00000 -0.00068
Xe12 0.00019 0.00000 -0.00040
Hg1 -0.00709 -0.00229 0.00182
Hg2 0.13111 0.04105 0.12850
Hg3 -0.00176 0.00000 -0.00225
Hg4 -0.00187 0.00000 0.00125
Hg5 -0.00201 0.00002 -0.00221
Hg6 0.00461 0.00000 -0.00334

Hg2 moved by 0.00000 0.00000 0.01500
F1 0.00001 0.00000 -0.00357
F2 0.00003 0.00000 -0.00467
F3 0.00003 0.00000 -0.00360
F4 0.00003 0.00000 -0.00465
F5 0.00003 0.00000 -0.00361
F6 0.00005 0.00000 -0.00463
F7 0.00002 0.00000 -0.00354
F8 0.00003 0.00000 -0.00459
F9 0.00003 0.00000 -0.00351
F10 0.00001 0.00000 -0.00462
F11 0.00002 0.00000 -0.00357
F12 0.00002 0.00000 -0.00462
F13 0.00006 0.00000 -0.00411
F14 0.00008 0.00000 -0.00078
F15 0.00012 0.00000 -0.00368
F16 0.00004 0.00000 -0.00459
F17 0.00005 0.00000 -0.00359
F18 0.00003 0.00000 -0.00456
F19 0.00626 0.00000 -0.00652
F20 0.00722 0.00000 0.00300
F21 0.08817 0.00000 0.10023
F22 -0.00773 0.00000 0.03003
F23 -0.01323 0.00000 0.02029
F24 0.10914 0.00000 0.15360
F25 -0.00449 0.00000 -0.00582
F26 -0.00174 0.00000 -0.00292
F27 0.00795 0.00000 -0.00821
F28 0.00557 0.00000 0.00174
F29 -0.00588 0.00000 -0.00576
F30 -0.00483 0.00000 0.00037
F31 0.00002 0.00000 -0.00386
F32 0.00012 0.00000 -0.00450
F33 -0.00019 0.00000 -0.00324
F34 0.00007 0.00000 -0.00476
F35 -0.00064 0.00000 0.00012
F36 -0.00201 0.00000 -0.00532
Xe1 -0.00002 0.00000 0.00823
Xe2 -0.00007 0.00000 0.00823
Xe3 -0.00159 0.00000 0.00747
Xe4 -0.00002 0.00000 0.00823
Xe5 -0.00003 0.00000 0.00822
Xe6 -0.00003 0.00000 0.00824
Xe7 -0.00016 0.00000 0.00878
Xe8 -0.00005 0.00000 0.00832
Xe9 -0.00007 0.00000 0.00823
Xe10 -0.00005 0.00000 0.00810
Xe11 -0.00011 0.00000 0.00825
Xe12 0.00023 0.00000 0.00873
Hg1 -0.00172 0.00000 0.00859
Hg2 -0.17975 0.00000 -0.31243
Hg3 -0.00102 0.00000 0.00361
Hg4 -0.00263 0.00000 0.00711
Hg5 -0.00127 0.00000 0.00418
Hg6 0.00388 0.00000 0.00221

Hg2 moved by 0.00000 0.00000 -0.01500
F1 0.00001 0.00000 0.00467
F2 0.00003 0.00000 0.00356
F3 0.00003 0.00000 0.00463
F4 0.00002 0.00000 0.00359
F5 0.00002 0.00000 0.00462
F6 0.00005 0.00000 0.00360
F7 0.00002 0.00000 0.00469
F8 0.00003 0.00000 0.00365
F9 0.00003 0.00000 0.00472
F10 0.00001 0.00000 0.00362
F11 0.00002 0.00000 0.00467
F12 0.00002 0.00000 0.00362
F13 0.00008 0.00000 0.00559
F14 -0.00036 0.00000 -0.00110
F15 0.00012 0.00000 0.00447
F16 0.00001 0.00000 0.00411
F17 0.00005 0.00000 0.00465
F18 0.00002 0.00000 0.00364
F19 0.00610 0.00000 -0.00233
F20 0.00751 0.00000 0.00809
F21 -0.09787 0.00000 -0.10162
F22 0.00018 0.00000 -0.02416
F23 0.00950 0.00000 -0.01833
F24 -0.10392 0.00000 -0.15119
F25 -0.00332 0.00000 -0.00044
F26 -0.00300 0.00000 0.00225
F27 0.00678 0.00000 -0.00285
F28 0.00678 0.00000 0.00711
F29 -0.00490 0.00000 -0.00039
F30 -0.00595 0.00000 0.00578
F31 0.00003 0.00000 0.00437
F32 0.00012 0.00000 0.00375
F33 -0.00009 0.00000 0.00531
F34 0.00007 0.00000 0.00327
F35 -0.00201 0.00000 0.00478
F36 -0.00125 0.00000 0.00339
Xe1 -0.00001 0.00000 -0.00824
Xe2 -0.00007 0.00000 -0.00823
Xe3 0.00194 0.00000 -0.00830
Xe4 -0.00001 0.00000 -0.00823
Xe5 -0.00002 0.00000 -0.00825
Xe6 -0.00003 0.00000 -0.00822
Xe7 -0.00011 0.00000 -0.00890
Xe8 -0.00004 0.00000 -0.00807
Xe9 -0.00006 0.00000 -0.00824
Xe10 -0.00005 0.00000 -0.00837
Xe11 -0.00015 0.00000 -0.00814
Xe12 0.00015 0.00000 -0.00802
Hg1 -0.00176 0.00000 -0.00508
Hg2 0.18626 0.00000 0.31330
Hg3 -0.00239 0.00000 -0.00715
Hg4 -0.00124 0.00000 -0.00365
Hg5 -0.00260 0.00000 -0.00768
Hg6 0.00522 0.00000 -0.00797

Hg4 moved by 0.01028 0.01092 0.00000
F1 0.00001 0.00000 0.00093
F2 0.00003 0.00000 -0.00017
F3 0.00003 0.00000 0.00090
F4 0.00002 0.00000 -0.00015
F5 0.00002 0.00000 0.00089
F6 0.00005 0.00000 -0.00013
F7 0.00002 0.00000 0.00096
F8 0.00003 0.00000 -0.00009
F9 0.00003 0.00000 0.00099
F10 0.00001 0.00000 -0.00012
F11 0.00002 0.00000 0.00093
F12 0.00002 0.00000 -0.00012
F13 0.00007 0.00000 0.00112
F14 -0.00015 0.00000 -0.00062
F15 0.00012 0.00000 0.00078
F16 0.00002 0.00000 0.00014
F17 0.00005 0.00000 0.00091
F18 0.00003 0.00000 -0.00008
F19 0.00583 -0.00021 -0.00386
F20 0.00832 0.00010 0.00592
F21 -0.00231 0.00000 0.00059
F22 -0.00394 0.00000 0.00337
F23 -0.00167 0.00000 0.00137
F24 -0.00126 0.00000 -0.00224
F25 -0.00283 0.00009 -0.00273
F26 -0.00269 -0.00019 0.00016
F27 0.05818 0.00249 -0.04810
F28 0.00330 0.01307 0.00122
F29 -0.00801 0.01157 -0.00602
F30 0.04455 0.00340 -0.03577
F31 0.00003 0.00000 0.00064
F32 0.00012 0.00000 0.00001
F33 -0.00014 0.00000 0.00144
F34 0.00007 0.00000 -0.00038
F35 -0.00138 0.00000 0.00265
F36 -0.00159 0.00000 -0.00055
Xe1 -0.00002 0.00000 -0.00077
Xe2 -0.00007 0.00000 -0.00076
Xe3 0.00020 0.00000 -0.00114
Xe4 -0.00002 0.00000 -0.00076
Xe5 -0.00003 0.00000 -0.00078
Xe6 -0.00003 0.00000 -0.00075
Xe7 -0.00013 0.00000 -0.00082
Xe8 -0.00005 0.00000 -0.00064
Xe9 -0.00007 0.00000 -0.00077
Xe10 -0.00005 0.00000 -0.00090
Xe11 -0.00013 0.00000 -0.00070
Xe12 0.00019 0.00000 -0.00042
Hg1 -0.00163 -0.00002 0.00127
Hg2 0.00449 0.00000 0.00240
Hg3 0.00291 0.00247 -0.00144
Hg4 -0.10789 -0.03521 0.08737
Hg5 0.00265 0.00245 -0.00152
Hg6 0.00463 -0.00002 -0.00334

Hg4 moved by -0.01028 -0.01092 0.00000
F1 0.00001 0.00000 0.00017
F2 0.00003 0.00000 -0.00094
F3 0.00003 0.00000 0.00014
F4 0.00002 0.00000 -0.00091
F5 0.00002 0.00000 0.00013
F6 0.00005 0.00000 -0.00089
F7 0.00002 0.00000 0.00019
F8 0.00003 0.00000 -0.00086
F9 0.00003 0.00000 0.00022
F10 0.00001 0.00000 -0.00089
F11 0.00002 0.00000 0.00017
F12 0.00002 0.00000 -0.00088
F13 0.00007 0.00000 0.00037
F14 -0.00014 0.00000 -0.00142
F15 0.00012 0.00000 0.00001
F16 0.00003 0.00000 -0.00063
F17 0.00005 0.00000 0.00014
F18 0.00003 0.00000 -0.00085
F19 0.00652 0.00021 -0.00497
F20 0.00644 -0.00009 0.00515
F21 -0.00243 0.00000 0.00008
F22 -0.00388 0.00000 0.00288
F23 -0.00160 0.00000 0.00055
F24 -0.00138 0.00000 -0.00268
F25 -0.00502 -0.00009 -0.00352
F26 -0.00205 0.00019 -0.00084
F27 -0.04143 -0.00334 0.03449
F28 0.00904 -0.01310 0.00701
F29 -0.00276 -0.01161 0.00046
F30 -0.05743 -0.00257 0.04449
F31 0.00003 0.00000 -0.00012
F32 0.00012 0.00000 -0.00075
F33 -0.00015 0.00000 0.00065
F34 0.00007 0.00000 -0.00111
F35 -0.00127 0.00000 0.00226
F36 -0.00167 0.00000 -0.00137
Xe1 -0.00002 0.00000 0.00075
Xe2 -0.00007 0.00000 0.00075
Xe3 0.00019 0.00000 0.00044
Xe4 -0.00002 0.00000 0.00077
Xe5 -0.00003 0.00000 0.00075
Xe6 -0.00003 0.00000 0.00077
Xe7 -0.00014 0.00000 0.00072
Xe8 -0.00005 0.00000 0.00091
Xe9 -0.00007 0.00000 0.00077
Xe10 -0.00005 0.00000 0.00061
Xe11 -0.00013 0.00000 0.00080
Xe12 0.00020 0.00000 0.00111
Hg1 -0.00178 0.00002 0.00226
Hg2 0.00462 0.00000 0.00338
Hg3 -0.00638 -0.00245 -0.00224
Hg4 0.10412 0.03528 -0.08389
Hg5 -0.00646 -0.00247 -0.00183
Hg6 0.00448 0.00002 -0.00244

Hg4 moved by 0.00000 0.00000 0.01500
F1 0.00001 0.00000 -0.00378
F2 0.00003 0.00000 -0.00488
F3 0.00003 0.00000 -0.00381
F4 0.00003 0.00000 -0.00486
F5 0.00003 0.00000 -0.00382
F6 0.00005 0.00000 -0.00484
F7 0.00002 0.00000 -0.00376
F8 0.00003 0.00000 -0.00480
F9 0.00003 0.00000 -0.00373
F10 0.00001 0.00000 -0.00483
F11 0.00002 0.00000 -0.00378
F12 0.00002 0.00000 -0.00483
F13 0.00007 0.00000 -0.00347
F14 -0.00009 0.00000 -0.00551
F15 0.00012 0.00000 -0.00394
F16 0.00004 0.00000 -0.00456
F17 0.00005 0.00000 -0.00380
F18 0.00003 0.00000 -0.00479
F19 0.00637 0.00000 -0.00718
F20 0.00711 0.00000 0.00327
F21 -0.00303 0.00000 -0.00241
F22 -0.00335 0.00000 0.00028
F23 -0.00123 0.00000 -0.00362
F24 -0.00203 0.00000 -0.00490
F25 -0.00429 0.00000 -0.00548
F26 -0.00212 0.00000 -0.00305
F27 -0.05673 0.00000 0.07166
F28 0.01107 0.00000 0.03430
F29 -0.00119 0.00000 0.02612
F30 -0.07352 0.00000 0.08128
F31 0.00002 0.00000 -0.00407
F32 0.00012 0.00000 -0.00471
F33 -0.00019 0.00000 -0.00346
F34 0.00007 0.00000 -0.00497
F35 -0.00068 0.00000 0.00003
F36 -0.00203 0.00000 -0.00557
Xe1 -0.00002 0.00000 0.00865
Xe2 -0.00007 0.00000 0.00865
Xe3 0.00014 0.00000 0.00844
Xe4 -0.00002 0.00000 0.00866
Xe5 -0.00003 0.00000 0.00864
Xe6 -0.00003 0.00000 0.00867
Xe7 -0.00016 0.00000 0.00855
Xe8 -0.00005 0.00000 0.00878
Xe9 -0.00007 0.00000 0.00865
Xe10 -0.00005 0.00000 0.00852
Xe11 -0.00011 0.00000 0.00867
Xe12 0.00024 0.00000 0.00918
Hg1 -0.00241 0.00000 0.00801
Hg2 0.00525 0.00000 0.00826
Hg3 -0.00222 0.00000 0.00542
Hg4 0.12305 0.00000 -0.22357
Hg5 -0.00219 0.00000 0.00530
Hg6 0.00386 0.00000 0.00305

Hg4 moved by 0.00000 0.00000 -0.01500
F1 0.00001 0.00000 0.00488
F2 0.00003 0.00000 0.00377
F3 0.00003 0.00000 0.00484
F4 0.00002 0.00000 0.00380
F5 0.00002 0.00000 0.00483
F6 0.00005 0.00000 0.00381
F7 0.00002 0.00000 0.00490
F8 0.00003 0.00000 0.00386
F9 0.00003 0.00000 0.00493
F10 0.00001 0.00000 0.00383
F11 0.00002 0.00000 0.00488
F12 0.00002 0.00000 0.00383
F13 0.00007 0.00000 0.00497
F14 -0.00019 0.00000 0.00348
F15 0.00012 0.00000 0.00473
F16 0.00001 0.00000 0.00409
F17 0.00005 0.00000 0.00485
F18 0.00002 0.00000 0.00387
F19 0.00599 0.00000 -0.00166
F20 0.00762 0.00000 0.00782
F21 -0.00170 0.00000 0.00309
F22 -0.00447 0.00000 0.00598
F23 -0.00203 0.00000 0.00555
F24 -0.00061 0.00000 -0.00001
F25 -0.00353 0.00000 -0.00080
F26 -0.00262 0.00000 0.00236
F27 0.07531 0.00000 -0.08467
F28 0.00099 0.00000 -0.02580
F29 -0.00932 0.00000 -0.03189
F30 0.05901 0.00000 -0.07343
F31 0.00003 0.00000 0.00458
F32 0.00012 0.00000 0.00396
F33 -0.00009 0.00000 0.00553
F34 0.00007 0.00000 0.00347
F35 -0.00196 0.00000 0.00487
F36 -0.00123 0.00000 0.00365
Xe1 -0.00001 0.00000 -0.00866
Xe2 -0.00007 0.00000 -0.00865
Xe3 0.00024 0.00000 -0.00917
Xe4 -0.00001 0.00000 -0.00865
Xe5 -0.00002 0.00000 -0.00867
Xe6 -0.00002 0.00000 -0.00864
Xe7 -0.00011 0.00000 -0.00868
Xe8 -0.00004 0.00000 -0.00853
Xe9 -0.00006 0.00000 -0.00866
Xe10 -0.00005 0.00000 -0.00879
Xe11 -0.00015 0.00000 -0.00856
Xe12 0.00014 0.00000 -0.00847
Hg1 -0.00099 0.00000 -0.00449
Hg2 0.00385 0.00000 -0.00250
Hg3 -0.00112 0.00000 -0.00890
Hg4 -0.12701 0.00000 0.22724
Hg5 -0.00173 0.00000 -0.00882
Hg6 0.00524 0.00000 -0.00881
```

### The modes' shifts

Each relaxed mode's eigenvector was applied to the two cells' dynamical matrices, which gives its frequency in each to first order and keeps the modes paired. The bulk modulus from the two cells is 0.4257/0.02400 = 17.7 GPa. For the highest mode the slope is (592.15 − 590.09)/0.4257 = 4.84 cm⁻¹ per GPa, and its Grüneisen parameter, the modulus times the slope over the frequency, is 17.7 × 4.84/591.1 = 0.15. An error bar is half the difference between the slopes from squeezing and from stretching, so it holds both the noise and the curvature.

| cm⁻¹ | Symmetry | Squeezed | Stretched | Slope (cm⁻¹ per GPa) | Grüneisen parameter | Kinetic energy and motion |
| --- | --- | --- | --- | --- | --- | --- |
| 7.84 | A1 | 8.10 | 7.58 | 1.23 ± 0.12 | 2.78 | Xe 44%, Hg 36%, F 20% |
| 8.74 | B1 | 8.92 | 8.54 | 0.90 ± 0.12 | 1.82 | Xe 45%, Hg 35%, F 20% |
| 9.54 | B2 | 9.62 | 9.51 | 0.27 ± 0.06 | 0.49 | Xe 67%, F 22% |
| 9.69 | A2 | 9.72 | 9.65 | 0.18 ± 0.05 | 0.33 | Xe 59%, F 21%, Hg 20% |
| 16.74 | B2 | 17.23 | 16.06 | 2.76 ± 0.72 | 2.92 | Xe 44%, Hg 36%, F 21% |
| 17.26 | B2 | 17.29 | 17.28 | 0.02 ± 0.11 | 0.02 | Hg 44%, Xe 36%, F 20% |
| 17.53 | A1 | 18.04 | 17.06 | 2.29 ± 0.13 | 2.31 | Xe 65%, F 23% |
| 17.70 | A2 | 17.89 | 17.50 | 0.92 ± 0.12 | 0.92 | Xe 41%, Hg 39%, F 20% |
| 19.19 | B1 | 19.50 | 18.87 | 1.47 ± 0.16 | 1.36 | Xe 60%, F 22%, Hg 17% |
| 20.27 | A1 | 20.86 | 19.51 | 3.16 ± 0.75 | 2.77 | Xe 68%, F 22% |
| 25.19 | B2 | 25.88 | 24.60 | 3.00 ± 0.09 | 2.11 | Xe 54%, F 24%, Hg 22% |
| 27.52 | A1 | 27.79 | 27.36 | 1.02 ± 0.14 | 0.66 | Xe 53%, F 24%, Hg 23% |
| 27.79 | A2 | 28.34 | 27.26 | 2.53 ± 0.23 | 1.62 | Xe 58%, F 24%, Hg 18% |
| 27.99 | B1 | 28.15 | 27.80 | 0.82 ± 0.16 | 0.52 | Hg 41%, Xe 38%, F 21% |
| 34.00 | B2 | 34.81 | 33.29 | 3.58 ± 0.12 | 1.87 | Xe 65%, F 25% |
| 34.32 | A1 | 34.58 | 34.23 | 0.82 ± 0.33 | 0.42 | Hg 43%, Xe 33%, F 24% |
| 36.31 | B1 | 37.01 | 35.62 | 3.26 ± 0.30 | 1.59 | Xe 50%, Hg 25%, F 25% |
| 36.94 | A1 | 37.99 | 35.95 | 4.78 ± 0.35 | 2.29 | Hg 44%, Xe 36%, F 20% |
| 37.22 | B2 | 38.33 | 36.14 | 5.16 ± 0.44 | 2.46 | Xe 63%, F 27% |
| 38.48 | A2 | 38.80 | 38.16 | 1.50 ± 0.18 | 0.69 | Xe 47%, Hg 31%, F 23% |
| 42.49 | A1 | 43.37 | 41.78 | 3.73 ± 0.02 | 1.56 | Xe 56%, F 26%, Hg 18% |
| 44.96 | B2 | 45.23 | 44.93 | 0.71 ± 0.50 | 0.28 | Hg 38%, Xe 36%, F 26% |
| 45.28 | A2 | 45.71 | 44.86 | 1.99 ± 0.18 | 0.78 | Hg 43%, Xe 35%, F 22% |
| 47.83 | B1 | 48.81 | 46.87 | 4.54 ± 0.40 | 1.68 | Xe 58%, F 27%, Hg 15% |
| 48.52 | A1 | 50.18 | 47.07 | 7.31 ± 0.26 | 2.67 | Xe 53%, F 34% |
| 50.67 | B2 | 50.88 | 50.80 | 0.20 ± 0.79 | 0.07 | Hg 41%, Xe 36%, F 23% |
| 54.06 | B2 | 55.54 | 52.70 | 6.66 ± 0.41 | 2.19 | Xe 61%, F 24%, Hg 16% |
| 55.16 | A1 | 56.05 | 54.46 | 3.73 ± 0.10 | 1.20 | Xe 53%, F 27%, Hg 20% |
| 55.61 | A2 | 56.85 | 54.41 | 5.74 ± 0.48 | 1.83 | Xe 58%, F 28% |
| 55.99 | B1 | 56.34 | 55.69 | 1.53 ± 0.04 | 0.48 | Hg 59%, Xe 24%, F 17% |
| 57.78 | B2 | 59.23 | 56.78 | 5.74 ± 0.50 | 1.76 | F 37%, Xe 36%, Hg 27% |
| 60.51 | A1 | 60.81 | 60.55 | 0.63 ± 0.76 | 0.18 | Hg 54%, F 24%, Xe 22% |
| 62.99 | B1 | 64.35 | 61.68 | 6.28 ± 0.52 | 1.77 | Xe 53%, F 27%, Hg 20% |
| 63.38 | A1 | 64.59 | 62.43 | 5.08 ± 0.14 | 1.42 | Xe 56%, F 29%, Hg 15% |
| 64.54 | A2 | 65.19 | 64.09 | 2.60 ± 0.23 | 0.72 | Hg 70%, Xe 20% |
| 65.94 | B2 | 68.27 | 63.79 | 10.51 ± 0.63 | 2.83 | Xe 47%, F 35%, Hg 17% |
| 68.87 | B2 | 69.40 | 68.57 | 1.95 ± 0.37 | 0.50 | Hg 93% |
| 68.92 | A2 | 70.42 | 67.52 | 6.80 ± 0.47 | 1.75 | Xe 53%, Hg 26%, F 21% |
| 69.32 | A1 | 71.38 | 67.52 | 9.05 ± 0.30 | 2.32 | Xe 57%, F 23%, Hg 20% |
| 70.23 | B2 | 72.07 | 68.54 | 8.29 ± 0.50 | 2.09 | Xe 69%, F 23% |
| 73.30 | B1 | 75.06 | 71.58 | 8.17 ± 0.72 | 1.98 | Xe 75%, F 17% |
| 75.01 | B2 | 77.54 | 72.69 | 11.40 ± 0.68 | 2.70 | Xe 70%, F 27% |
| 75.45 | A1 | 77.91 | 74.15 | 8.85 ± 1.86 | 2.08 | F 64%, Hg 23% |
| 75.70 | A2 | 77.67 | 73.79 | 9.10 ± 0.80 | 2.13 | Xe 87% |
| 79.31 | A1 | 81.63 | 78.33 | 7.75 ± 2.43 | 1.73 | F 57%, Xe 37% |
| 80.57 | A1 | 83.35 | 79.03 | 10.15 ± 1.94 | 2.23 | F 42%, Hg 33%, Xe 25% |
| 83.92 | B2 | 86.21 | 81.98 | 9.93 ± 0.17 | 2.10 | Xe 41%, F 38%, Hg 21% |
| 85.58 | A1 | 88.58 | 82.71 | 13.81 ± 1.10 | 2.86 | F 79%, Xe 18% |
| 88.63 | B2 | 91.45 | 86.16 | 12.41 ± 0.43 | 2.48 | Xe 42%, F 29%, Hg 29% |
| 91.19 | B2 | 94.30 | 88.32 | 14.06 ± 0.86 | 2.73 | F 70%, Xe 21% |
| 91.33 | A1 | 93.76 | 89.03 | 11.11 ± 0.82 | 2.16 | Xe 65%, F 27% |
| 92.76 | B1 | 95.15 | 90.42 | 11.11 ± 1.01 | 2.12 | F 92% |
| 95.86 | B2 | 98.54 | 93.26 | 12.42 ± 1.08 | 2.30 | Xe 68%, F 25% |
| 95.89 | A1 | 99.12 | 92.79 | 14.87 ± 1.19 | 2.75 | F 66%, Xe 29% |
| 97.28 | A2 | 99.71 | 94.90 | 11.30 ± 1.00 | 2.06 | F 83%, Xe 16% |
| 98.33 | A1 | 101.09 | 95.58 | 12.94 ± 1.29 | 2.33 | Xe 70%, F 28% |
| 101.11 | B2 | 104.35 | 98.06 | 14.77 ± 1.06 | 2.59 | F 58%, Xe 26%, Hg 16% |
| 101.21 | A1 | 103.81 | 99.04 | 11.20 ± 0.14 | 1.96 | F 38%, Hg 36%, Xe 26% |
| 102.45 | B1 | 104.92 | 100.04 | 11.46 ± 0.99 | 1.98 | F 80%, Xe 18% |
| 104.39 | B2 | 106.49 | 102.71 | 8.87 ± 0.13 | 1.51 | F 51%, Hg 25%, Xe 23% |
| 105.78 | A1 | 108.91 | 102.88 | 14.17 ± 0.89 | 2.38 | Hg 64%, F 26% |
| 107.75 | A2 | 110.23 | 105.36 | 11.44 ± 0.94 | 1.88 | F 80%, Xe 17% |
| 108.22 | B2 | 112.64 | 105.42 | 16.96 ± 2.16 | 2.78 | F 86% |
| 108.54 | A1 | 111.40 | 106.00 | 12.70 ± 0.55 | 2.07 | F 74%, Xe 18% |
| 112.68 | B1 | 115.00 | 110.50 | 10.57 ± 0.75 | 1.66 | F 83% |
| 113.75 | B2 | 117.15 | 110.57 | 15.44 ± 1.06 | 2.41 | F 83%, Xe 16% |
| 116.48 | A2 | 118.61 | 114.57 | 9.50 ± 0.45 | 1.45 | F 86% |
| 119.22 | B1 | 121.40 | 117.25 | 9.73 ± 0.49 | 1.45 | F 87% |
| 119.58 | A1 | 123.11 | 116.27 | 16.08 ± 1.10 | 2.38 | F 87% |
| 123.21 | A2 | 125.94 | 120.64 | 12.45 ± 0.89 | 1.79 | F 86% |
| 125.31 | B2 | 129.16 | 121.65 | 17.64 ± 1.33 | 2.50 | F 91% |
| 127.19 | B1 | 123.19 | 130.91 | -18.15 ± 1.17 | -2.53 | F 93% |
| 128.04 | A1 | 123.08 | 135.26 | -28.62 ± 8.28 | -3.96 | F 96% |
| 128.81 | B1 | 131.49 | 126.26 | 12.28 ± 0.95 | 1.69 | F 87% |
| 130.84 | A1 | 133.98 | 128.18 | 13.62 ± 0.23 | 1.85 | F 95% |
| 134.65 | B2 | 139.05 | 130.43 | 20.25 ± 1.64 | 2.67 | F 98% |
| 134.84 | A2 | 138.09 | 131.69 | 15.03 ± 1.29 | 1.98 | F 90% |
| 135.80 | A1 | 139.20 | 134.14 | 11.88 ± 2.94 | 1.55 | F 92% |
| 140.11 | B2 | 142.07 | 138.88 | 7.51 ± 0.97 | 0.95 | F 95% |
| 140.72 | B1 | 144.22 | 137.31 | 16.23 ± 1.43 | 2.05 | F 94% |
| 143.84 | A2 | 143.63 | 144.18 | -1.29 ± 0.45 | -0.16 | F 90% |
| 145.25 | A1 | 149.45 | 141.52 | 18.62 ± 0.75 | 2.27 | F 95% |
| 145.38 | A2 | 149.13 | 141.72 | 17.42 ± 1.55 | 2.12 | F 98% |
| 146.90 | B2 | 149.71 | 144.71 | 11.74 ± 0.33 | 1.42 | F 93% |
| 148.64 | B1 | 148.94 | 148.65 | 0.69 ± 0.64 | 0.08 | F 88% |
| 157.34 | A2 | 159.49 | 155.75 | 8.77 ± 0.47 | 0.99 | F 86% |
| 159.35 | B1 | 162.95 | 156.65 | 14.79 ± 0.65 | 1.65 | F 85% |
| 166.44 | B1 | 168.89 | 164.06 | 11.33 ± 0.97 | 1.21 | F 90% |
| 166.45 | A2 | 168.91 | 164.07 | 11.37 ± 0.97 | 1.21 | F 90% |
| 197.51 | B2 | 200.91 | 196.43 | 10.53 ± 4.45 | 0.95 | F 91% |
| 199.97 | A1 | 200.57 | 199.43 | 2.68 ± 0.12 | 0.24 | F 78%, Xe 22% |
| 201.18 | B2 | 206.98 | 198.26 | 20.49 ± 4.79 | 1.81 | F 92% |
| 202.17 | B1 | 202.77 | 201.61 | 2.71 ± 0.20 | 0.24 | F 79%, Xe 21% |
| 202.99 | B2 | 204.08 | 202.02 | 4.84 ± 0.21 | 0.42 | F 81%, Xe 19% |
| 205.51 | A1 | 207.66 | 205.08 | 6.06 ± 3.48 | 0.52 | F 90% |
| 206.42 | A1 | 207.26 | 206.39 | 2.06 ± 1.73 | 0.18 | F 89% |
| 206.69 | A2 | 207.56 | 205.86 | 4.01 ± 0.31 | 0.34 | F 82%, Xe 18% |
| 208.84 | A1 | 213.91 | 205.19 | 20.50 ± 1.29 | 1.74 | F 91% |
| 211.41 | B2 | 213.50 | 210.18 | 7.80 ± 1.25 | 0.65 | F 93% |
| 211.67 | B2 | 213.82 | 210.17 | 8.58 ± 0.68 | 0.72 | F 90% |
| 212.66 | B1 | 213.81 | 211.57 | 5.26 ± 0.42 | 0.44 | F 84%, Xe 16% |
| 216.47 | A1 | 218.43 | 214.70 | 8.77 ± 0.43 | 0.72 | F 86% |
| 219.12 | A2 | 220.49 | 217.80 | 6.32 ± 0.52 | 0.51 | F 86% |
| 220.92 | B2 | 222.79 | 219.18 | 8.49 ± 0.54 | 0.68 | F 88% |
| 225.36 | A1 | 227.41 | 223.47 | 9.25 ± 0.59 | 0.73 | F 89% |
| 225.53 | B1 | 227.07 | 224.04 | 7.13 ± 0.59 | 0.56 | F 88% |
| 226.20 | A2 | 229.77 | 222.48 | 17.13 ± 2.10 | 1.34 | F 100% |
| 229.36 | B2 | 231.45 | 227.41 | 9.51 ± 0.64 | 0.74 | F 89% |
| 231.58 | A2 | 233.28 | 229.94 | 7.85 ± 0.65 | 0.60 | F 89% |
| 232.94 | A1 | 235.13 | 230.88 | 9.98 ± 0.70 | 0.76 | F 90% |
| 235.84 | B2 | 238.10 | 233.72 | 10.29 ± 0.74 | 0.77 | F 90% |
| 236.55 | B1 | 238.53 | 234.62 | 9.17 ± 0.81 | 0.69 | F 91% |
| 238.01 | A1 | 240.33 | 235.83 | 10.57 ± 0.77 | 0.79 | F 91% |
| 239.34 | B2 | 241.69 | 237.12 | 10.73 ± 0.80 | 0.80 | F 91% |
| 239.68 | B1 | 243.80 | 235.51 | 19.46 ± 2.07 | 1.44 | F 98% |
| 241.12 | A2 | 243.00 | 239.32 | 8.64 ± 0.72 | 0.64 | F 91% |
| 244.52 | B1 | 246.47 | 242.65 | 8.99 ± 0.74 | 0.65 | F 91% |
| 246.48 | A2 | 248.44 | 244.59 | 9.03 ± 0.74 | 0.65 | F 91% |
| 249.48 | A2 | 253.48 | 245.47 | 18.81 ± 1.94 | 1.34 | F 99% |
| 254.56 | A1 | 256.28 | 255.68 | 1.41 ± 6.62 | 0.10 | F 99% |
| 260.81 | B1 | 264.40 | 257.23 | 16.85 ± 1.68 | 1.15 | F 96% |
| 263.25 | A2 | 266.20 | 260.28 | 13.90 ± 1.47 | 0.94 | F 95% |
| 266.74 | B2 | 265.99 | 269.90 | -9.18 ± 6.69 | -0.61 | F 98% |
| 267.90 | B1 | 273.17 | 262.74 | 24.51 ± 2.21 | 1.62 | F 98% |
| 274.43 | A2 | 281.13 | 267.97 | 30.93 ± 2.54 | 2.00 | F 99% |
| 289.49 | A1 | 281.94 | 299.12 | -40.37 ± 9.03 | -2.47 | F 96%; stretches Hg–F |
| 319.97 | B2 | 308.56 | 332.90 | -57.17 ± 9.37 | -3.17 | F 92%; stretches Hg–F |
| 338.89 | A1 | 320.33 | 358.77 | -90.32 ± 12.24 | -4.73 | F 86%; stretches Hg–F |
| 406.86 | B2 | 397.38 | 417.26 | -46.72 ± 6.89 | -2.04 | F 92%; stretches Hg–F |
| 417.04 | B2 | 407.29 | 428.25 | -49.26 ± 8.43 | -2.09 | F 94%; stretches Hg–F |
| 421.11 | A1 | 413.84 | 429.03 | -35.69 ± 5.14 | -1.50 | F 97%; stretches Hg–F |
| 430.28 | B2 | 417.65 | 443.90 | -61.68 ± 8.56 | -2.54 | F 92%; stretches Hg–F |
| 438.98 | A1 | 425.36 | 453.90 | -67.05 ± 9.88 | -2.71 | F 90%; stretches Hg–F |
| 478.86 | B2 | 475.63 | 481.98 | -14.92 ± 1.23 | -0.55 | F 94%; stretches Xe–F and Hg–F |
| 479.37 | A1 | 476.06 | 482.61 | -15.38 ± 1.39 | -0.57 | F 94%; stretches Xe–F and Hg–F |
| 488.43 | A1 | 489.07 | 487.81 | 2.96 ± 0.28 | 0.11 | F 100%; stretches Xe–F |
| 488.71 | B2 | 489.33 | 488.10 | 2.89 ± 0.30 | 0.10 | F 100%; stretches Xe–F |
| 489.24 | A1 | 489.83 | 488.63 | 2.82 ± 0.34 | 0.10 | F 100%; stretches Xe–F |
| 490.09 | B2 | 490.66 | 489.48 | 2.76 ± 0.36 | 0.10 | F 99%; stretches Xe–F |
| 491.37 | A1 | 491.93 | 490.77 | 2.72 ± 0.38 | 0.10 | F 99%; stretches Xe–F |
| 493.11 | B2 | 493.64 | 492.52 | 2.62 ± 0.41 | 0.09 | F 98%; stretches Xe–F |
| 495.47 | A1 | 496.00 | 494.88 | 2.64 ± 0.44 | 0.09 | F 97%; stretches Xe–F |
| 497.76 | B2 | 497.78 | 497.62 | 0.38 ± 0.33 | 0.01 | F 95%; stretches Xe–F |
| 501.43 | B2 | 500.50 | 502.30 | -4.21 ± 0.27 | -0.15 | F 90%; stretches Xe–F |
| 501.67 | A1 | 502.08 | 501.18 | 2.13 ± 0.43 | 0.08 | F 95%; stretches Xe–F |
| 506.82 | B2 | 507.48 | 506.18 | 3.06 ± 0.25 | 0.11 | F 97%; stretches Xe–F |
| 510.51 | A1 | 509.89 | 510.89 | -2.35 ± 0.37 | -0.08 | F 91%; stretches Xe–F and Hg–F |
| 517.39 | B2 | 516.75 | 517.99 | -2.91 ± 0.24 | -0.10 | F 84%; stretches Xe–F |
| 527.69 | A1 | 527.93 | 527.35 | 1.36 ± 0.41 | 0.05 | F 77%, Xe 22%; stretches Xe–F |
| 535.28 | B2 | 535.64 | 534.87 | 1.82 ± 0.32 | 0.06 | F 79%, Xe 20%; stretches Xe–F |
| 541.59 | A1 | 541.93 | 541.17 | 1.79 ± 0.37 | 0.06 | F 79%, Xe 20%; stretches Xe–F |
| 550.69 | B2 | 551.18 | 550.16 | 2.40 ± 0.35 | 0.08 | F 79%, Xe 20%; stretches Xe–F |
| 556.87 | A1 | 557.32 | 556.35 | 2.28 ± 0.41 | 0.07 | F 79%, Xe 20%; stretches Xe–F |
| 565.45 | B2 | 566.05 | 564.80 | 2.93 ± 0.40 | 0.09 | F 79%, Xe 21%; stretches Xe–F |
| 571.40 | A1 | 572.07 | 570.67 | 3.29 ± 0.44 | 0.10 | F 79%, Xe 21%; stretches Xe–F |
| 578.70 | B2 | 579.51 | 577.85 | 3.91 ± 0.47 | 0.12 | F 78%, Xe 22%; stretches Xe–F |
| 583.47 | A1 | 584.37 | 582.55 | 4.28 ± 0.49 | 0.13 | F 78%, Xe 22%; stretches Xe–F |
| 588.52 | B2 | 589.50 | 587.51 | 4.68 ± 0.53 | 0.14 | F 78%, Xe 22%; stretches Xe–F |
| 591.12 | A1 | 592.15 | 590.09 | 4.84 ± 0.52 | 0.15 | F 78%, Xe 22%; stretches Xe–F |

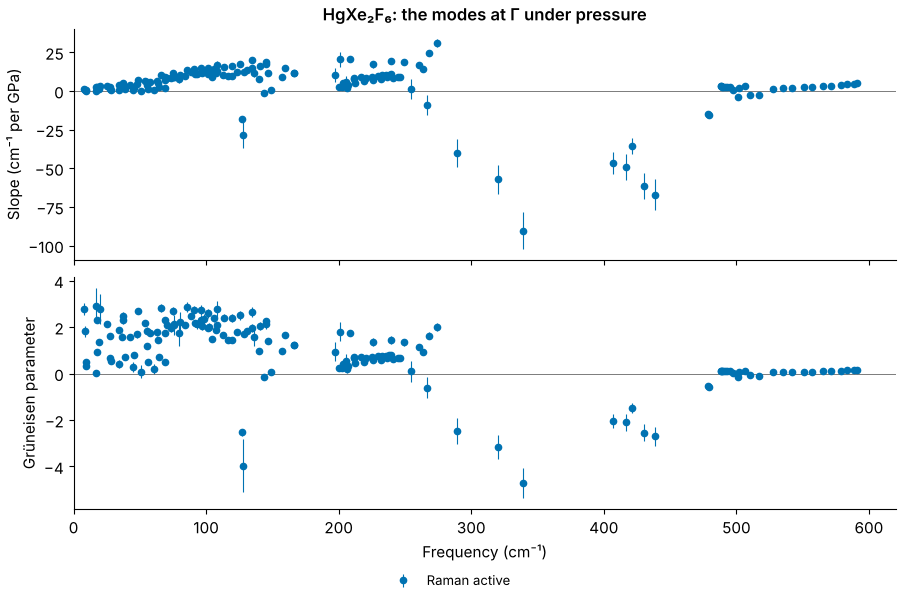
The slope with pressure (top) and the Grüneisen parameter (bottom) of each mode at Γ of polymorph S1 of HgXe2F6. An error bar is half the difference between the slopes from squeezing and from stretching.

The error bars are numerical, and rounded up. They leave out the functional's own error, which is usually the larger, and all effects of temperature.


```
Our DFT code, r²SCAN+rVV10, the forces in the squeezed cell: 54 atoms (Pmn2_1 at rest), 7×7×1 k-points, 500 eV, 5 s (median of 109 runs) on one NVIDIA H100 GPU
Our DFT code, r²SCAN+rVV10, the forces in the stretched cell: 54 atoms (Pmn2_1 at rest), 7×7×1 k-points, 500 eV, 5 s (median of 109 runs) on one NVIDIA H100 GPU
```

## Optical properties of HgXe2F6 in polymorph S1

It is one ordered structure, in space group Pm.

#### Set-up

The cell has 54 atoms, and these vectors in Å, which fix the axes x, y and z and all fractional coordinates: a₁ = (3.9842, 0.0000, -0.0007); a₂ = (0.0000, 4.1876, 0.0000); a₃ = (-0.0213, 0.0000, 58.7003). The ground state is that of r²SCAN+rVV10 in VASP, at 600 eV on a 4×4×1 mesh, with 468 valence electrons.

```
       N       E                     dE             d eps       ncg     rms          rms(c)
DAV:   1    -0.725939849327E+03   -0.72594E+03   -0.95930E+00  6680   0.143E+01    0.368E+00
DAV:   2    -0.725757801496E+03    0.18205E+00   -0.10143E+00  7480   0.626E+00    0.196E+00
DAV:   3    -0.725751058316E+03    0.67432E-02   -0.21375E-01  7620   0.188E+00    0.122E+00
DAV:   4    -0.725751346378E+03   -0.28806E-03   -0.52774E-02  7608   0.143E+00    0.562E-01
DAV:   5    -0.725750032342E+03    0.13140E-02   -0.35644E-03  7288   0.331E-01    0.239E-01
DAV:   6    -0.725749678848E+03    0.35349E-03   -0.32128E-03  7656   0.297E-01    0.856E-02
DAV:   7    -0.725749723298E+03   -0.44450E-04   -0.25109E-04  6936   0.625E-02    0.389E-02
DAV:   8    -0.725749728538E+03   -0.52398E-05   -0.22175E-05  3368   0.317E-02
   1 F= -.72574973E+03 E0= -.72574973E+03  d E =-.757699E-18
```

Its density was then held while many empty bands were found on other meshes. ε₂ is the sum of the squared dipoles of all the vertical transitions at each energy, broadened by Gaussians of 0.1 eV, since tetrahedra need too much memory in so large a cell. This treats electrons and holes as independent, so it has no excitons, no local fields and no transitions that need a phonon. These are the optical run's main settings.

```
ENCUT = 600
NBANDS = 509
ISMEAR = 0
SIGMA = 0.1
METAGGA = R2SCAN
LUSE_VDW = True
BPARAM = 11.95
CPARAM = 0.0093
ICHARG = 11
LOPTICS = True
OMEGAMAX = 120
NEDOS = 12001
CSHIFT = 1e-06
```

#### Convergence

Both meshes are moved off Γ by half a step, along each axis that has more than one point. A point that lies right on a light band's edge gives that edge too much weight, and here the edge is at Γ.

On the 5×4×1 mesh VASP's real part begins with the static tensor:

```
  frequency dependent      REAL DIELECTRIC FUNCTION (independent particle, no local field effects) density-density
     E(ev)        X           Y           Z
    0.000000    2.539708    2.484911    4.545564
```

On the 7×6×1 mesh VASP's real part begins with the static tensor:

```
  frequency dependent      REAL DIELECTRIC FUNCTION (independent particle, no local field effects) density-density
     E(ev)        X           Y           Z
    0.000000    2.542642    2.481641    4.545739
```

| Mesh | Distinct points | Bands | Complete to (eV) | Least direct gap (eV) | ε₁(0) along x | Along y | Along z | Mean |
| --- | --- | --- | --- | --- | --- | --- | --- | --- |
| 5×4×1 | 6 | 512 | 25.14 | 2.320 | 2.540 | 2.485 | 4.545 | 3.190 |
| 7×6×1 | 12 | 512 | 25.09 | 2.144 | 2.542 | 2.482 | 4.545 | 3.190 |

A run is complete up to its top band's lowest level, measured from the valence top. VASP rounds the number of bands up to suit its processors, so two meshes can have unlike numbers. The finer mesh is the one used from here on. As a check, the static limit was also summed directly from the dipoles at the mesh's points, as ε = 1 + (8π e²/V) Σ w r²/ΔE, where r² is the squared dipole as a mean over x, y and z, with e² = 14.400 eV Å, V = 979.37 Å³ and w each point's weight with its spins. That gives 3.190, against 3.190 from VASP. Up to 23 eV, where both runs are complete, this sum is 3.123 on the coarser mesh and 3.123 on the finer. The table shows how this sum and the oscillator strengths build up with the transitions' energy.

| Up to (eV) | ε₁(0) so far | Electrons' worth of strength |
| --- | --- | --- |
| 3 | 1.025 | 0.12 |
| 4 | 1.088 | 0.70 |
| 5 | 1.205 | 2.43 |
| 6 | 1.715 | 14.02 |
| 7 | 2.042 | 23.43 |
| 8 | 2.118 | 26.44 |
| 9 | 2.159 | 28.55 |
| 10 | 2.238 | 33.74 |
| 12 | 2.422 | 49.78 |
| 14 | 2.740 | 87.63 |
| 16 | 2.911 | 114.36 |
| 18 | 2.987 | 129.91 |
| 20 | 3.054 | 147.05 |
| 22 | 3.104 | 162.40 |
| 24 | 3.141 | 176.61 |
| 26 | 3.169 | 188.94 |
| 28 | 3.182 | 195.51 |
| 30 | 3.186 | 197.89 |
| all | 3.190 | 204.57 |

A complete set of bands would give about the cell's 468 electrons, so 263 are missing, all in transitions above 25.09 eV. One electron's strength at the energy ΔE adds (4π e² ħ²/mV)/ΔE² = 1.41 eV²/ΔE² to the static permittivity. So the permittivity here is too low, by at most 263 × 1.41/25.09² = 0.59, and by less as far as those transitions lie higher.

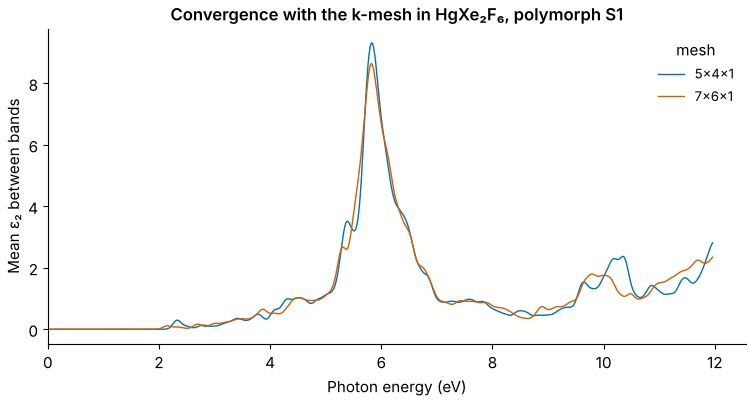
The mean ε₂ of transitions between bands on each k-mesh, as calculated, with no shift and no further smoothing.

#### The gap

The band edges were sought on the finer mesh and in a further run at the held density, at Γ and at the band edges' own points. These are VASP's levels in eV round the gap, where the edges and the least direct gap lie.

```
 k-point     2 :       0.0000    0.5000    0.0000
  band No.  band energies     occupation
    233      -0.6277      2.00000
    234      -0.6196      2.00000
    235       2.6636      0.00000
    236       2.6810      0.00000
 k-point     3 :       0.0000    0.0000    0.0000
  band No.  band energies     occupation
    233      -0.8759      2.00000
    234      -0.8576      2.00000
    235       1.1207      0.00000
    236       1.6576      0.00000
```

So r²SCAN+rVV10 has the valence top at (0, 0.5, 0) and the conduction bottom at Γ, and its gap is 1.1207 − (-0.6196) = 1.740 eV. The least direct gap is 1.978 eV, at Γ.

A semilocal functional tends to make gaps too narrow, so the levels were calculated again in the hybrid HSE06. A gap needs fewer k-points than a spectrum does. It was run at 500 eV on a 3×3×1 mesh, with the band edges' own points added at no weight where the mesh lacks them. r²SCAN was run first with the same settings and no rVV10, to give the starting orbitals and a gap to compare with.

```
 k-point     5 :       0.0000    0.5000    0.0000
  band No.  band energies     occupation
    233      -0.6232      2.00000
    234      -0.6148      2.00000
    235       2.6775      0.00000
    236       2.6953      0.00000
 k-point     1 :       0.0000    0.0000    0.0000
  band No.  band energies     occupation
    233      -0.8737      2.00000
    234      -0.8487      2.00000
    235       1.1652      0.00000
    236       1.6959      0.00000
```

Its gap is 1.1652 − (-0.6148) = 1.780 eV, and its least direct gap among these few points 2.014 eV. The hybrid then took these settings and cycles.

```
ENCUT = 500
NBANDS = 256
GGA = PE
LHFCALC = True
HFSCREEN = 0.20787
PRECFOCK = Fast
```

```
       N       E                     dE             d eps       ncg     rms          rms(c)
DAV:   1    -0.163414729726E+03   -0.16341E+03   -0.84807E+00  2960   0.987E+00    0.604E+00
DAV:   2    -0.163531927721E+03   -0.11720E+00   -0.63163E-01  3616   0.306E+00    0.511E+00
DAV:   3    -0.163520632129E+03    0.11296E-01   -0.29422E-02  3424   0.749E-01    0.397E+00
DAV:   4    -0.163513883362E+03    0.67488E-02   -0.83396E-03  3088   0.352E-01    0.299E+00
DAV:   5    -0.163511093118E+03    0.27902E-02   -0.21462E-03  1712   0.189E-01    0.221E+00
DAV:   6    -0.163509660854E+03    0.14323E-02   -0.10533E-03  1520   0.152E-01    0.164E+00
DAV:   7    -0.163508967608E+03    0.69325E-03   -0.81798E-04  1488   0.128E-01    0.121E+00
DAV:   8    -0.163508651314E+03    0.31629E-03   -0.50106E-04  1472   0.116E-01
   1 F= -.16350865E+03 E0= -.16350865E+03  d E =-.689546E-27
```

These are its levels at every point that was run.

```
 k-point     1 :       0.0000    0.0000    0.0000
  band No.  band energies     occupation
    233      -1.6385      2.00000
    234      -1.6161      2.00000
    235       1.5610      0.00000
    236       2.1155      0.00000
 k-point     2 :       0.3333    0.0000    0.0000
  band No.  band energies     occupation
    233      -1.9310      2.00000
    234      -1.9203      2.00000
    235       3.0035      0.00000
    236       3.0208      0.00000
 k-point     3 :       0.0000    0.3333    0.0000
  band No.  band energies     occupation
    233      -1.4807      2.00000
    234      -1.4698      2.00000
    235       2.8834      0.00000
    236       2.9303      0.00000
 k-point     4 :       0.3333    0.3333    0.0000
  band No.  band energies     occupation
    233      -1.6765      2.00000
    234      -1.6458      2.00000
    235       3.1254      0.00000
    236       3.1403      0.00000
 k-point     5 :       0.0000    0.5000    0.0000
  band No.  band energies     occupation
    233      -1.4442      2.00000
    234      -1.4335      2.00000
    235       3.1645      0.00000
    236       3.1824      0.00000
```

The valence top lies at (0, 0.5, 0) and the conduction bottom at Γ, so the gap is 1.5610 − (-1.4335) = 2.994 eV. Among these points the least direct gap is 3.177 eV, at Γ. At the same settings the hybrid thus changes the gap by +1.214 eV. Those settings, with no rVV10, a lower cutoff and fewer points, take the gap from r²SCAN+rVV10's 1.740 to 1.780 eV, which no error bar here covers. Against the gap of the spectrum's own bands, HSE06's lies 2.9945 − 1.7403 = 1.2542 eV higher. Moving all their empty levels up by that puts their least direct gap at 1.978 + 1.254 = 3.23 eV.

For an error bar both were run again on a 2×2×1 mesh. First r²SCAN, then HSE06:

```
 k-point     3 :       0.0000    0.5000    0.0000
  band No.  band energies     occupation
    233      -0.6173      2.00000
    234      -0.6104      2.00000
    235       2.6901      0.00000
    236       2.7076      0.00000
 k-point     1 :       0.0000    0.0000    0.0000
  band No.  band energies     occupation
    233      -0.8586      2.00000
    234      -0.8301      2.00000
    235       1.1789      0.00000
    236       1.7028      0.00000
```

```
 k-point     3 :       0.0000    0.5000    0.0000
  band No.  band energies     occupation
    233      -1.4467      2.00000
    234      -1.4367      2.00000
    235       3.1740      0.00000
    236       3.1917      0.00000
 k-point     1 :       0.0000    0.0000    0.0000
  band No.  band energies     occupation
    233      -1.6339      2.00000
    234      -1.6234      2.00000
    235       1.5966      0.00000
    236       2.1365      0.00000
```

Here the gaps are 1.1789 − (-0.6104) = 1.789 eV and 1.5966 − (-1.4367) = 3.033 eV, so the hybrid's change is +1.244 eV. HSE06's gaps on the two meshes differ by |2.9945 − 3.0333| = 0.0388 eV.

Heavy atoms' orbitals make up part of the band edges, so r²SCAN was also run with spinors and spin–orbit coupling, self-consistently on a 3×3×1 mesh with the band edges' own points added. Without the coupling it gave edges that are already printed above. These are the edges with it, where each level holds one electron.

```
 k-point     7 :       0.0000    0.5000    0.0000
  band No.  band energies     occupation
    465      -0.5032      1.00000
    466      -0.5032      1.00000
    467      -0.4165      1.00000
    468      -0.4165      1.00000
    469       2.7218      0.00000
    470       2.7218      0.00000
    471       2.7396      0.00000
    472       2.7396      0.00000
 k-point     1 :       0.0000    0.0000    0.0000
  band No.  band energies     occupation
    465      -0.6118      1.00000
    466      -0.6118      1.00000
    467      -0.5694      1.00000
    468      -0.5694      1.00000
    469       1.1908      0.00000
    470       1.1908      0.00000
    471       1.7259      0.00000
    472       1.7259      0.00000
```

The gap goes from 1.1652 − (-0.6148) = 1.780 eV to 1.1908 − (-0.4165) = 1.607 eV, a change of -0.173 eV. Added to HSE06's gap, that gives 2.82 eV. The spectrum below leaves the coupling out.

#### Which transitions are allowed

A transition's oscillator strength along an axis is f = ΔE |r|² / (ħ²/2m), with r the dipole between its two states, read from VASP's file WAVEDER. It is added up over degenerate levels, for one spin. ħ²/2m is 3.810 eV Å². Here and below, physical constants are CODATA's. V1 is the highest filled band and C1 the lowest empty one. Here a transition counts as allowed if f reaches 0.05 along some axis, as forbidden if it stays under 0.001, and as weak in between. These are the lowest at the points of the further run, among those from at most the 11 highest filled bands to at most the 7 lowest empty ones, with r²SCAN+rVV10's own energies.

At (0.071, 0.083, 0):

| ΔE (eV) | From | To | r² along x, y, z (Å²) | f along x | f along y | f along z | Kind |
| --- | --- | --- | --- | --- | --- | --- | --- |
| 2.143 | V1 (F p 53% and Hg d 38%) | C1 (Hg s 41%, F p 29%, Hg d 16% and F s 12%) | 0.0844, 0.3676, 0.0001 | 0.0475 | 0.2068 | 0.0001 | allowed |
| 2.194 | V2 (F p 54% and Hg d 38%) | C1 (Hg s 41%, F p 29%, Hg d 16% and F s 12%) | 0.0000, 0.0002, 0.0948 | 0.0000 | 0.0001 | 0.0546 | allowed |
| 2.242 | V3 (Xe p 59% and F p 41%) | C1 (Hg s 41%, F p 29%, Hg d 16% and F s 12%) | 0.0000, 0.0000, 0.0013 | 0.0000 | 0.0000 | 0.0008 | forbidden |
| 2.281 | V4 (Xe p 55% and F p 41%) | C1 (Hg s 41%, F p 29%, Hg d 16% and F s 12%) | 0.0062, 0.0050, 0.0001 | 0.0037 | 0.0030 | 0.0001 | weak |
| 2.308 | V5 (F p 52% and Hg d 32%) | C1 (Hg s 41%, F p 29%, Hg d 16% and F s 12%) | 0.0232, 0.0703, 0.0015 | 0.0140 | 0.0426 | 0.0009 | weak |
| 2.331 | V6 (F p 48%, Xe p 28% and Hg d 18%) | C1 (Hg s 41%, F p 29%, Hg d 16% and F s 12%) | 0.0002, 0.0009, 0.1256 | 0.0001 | 0.0006 | 0.0769 | allowed |
| 2.352 | V7 (Xe p 54% and F p 42%) | C1 (Hg s 41%, F p 29%, Hg d 16% and F s 12%) | 0.0000, 0.0002, 0.0188 | 0.0000 | 0.0001 | 0.0116 | weak |
| 2.362 | V8 (F p 47%, Xe p 38% and Hg d 12%) | C1 (Hg s 41%, F p 29%, Hg d 16% and F s 12%) | 0.0000, 0.0000, 0.0442 | 0.0000 | 0.0000 | 0.0274 | weak |
| 2.388 | V9 (Xe p 51% and F p 44%) | C1 (Hg s 41%, F p 29%, Hg d 16% and F s 12%) | 0.0010, 0.0076, 0.0000 | 0.0006 | 0.0047 | 0.0000 | weak |
| 2.418 | V10 (F p 47%, Xe p 32% and Hg d 18%) | C1 (Hg s 41%, F p 29%, Hg d 16% and F s 12%) | 0.0203, 0.0167, 0.0001 | 0.0129 | 0.0106 | 0.0001 | weak |
| 2.443 | V11 (Xe p 48% and F p 46%) | C1 (Hg s 41%, F p 29%, Hg d 16% and F s 12%) | 0.0001, 0.0000, 0.0016 | 0.0001 | 0.0000 | 0.0010 | weak |
| 2.631 | V1 (F p 53% and Hg d 38%) | C2 (F p 35%, Hg s 24%, Xe p 19% and Hg d 11%) | 0.0001, 0.0002, 0.1165 | 0.0000 | 0.0001 | 0.0805 | allowed |

At (0, 0.5, 0):

| ΔE (eV) | From | To | r² along x, y, z (Å²) | f along x | f along y | f along z | Kind |
| --- | --- | --- | --- | --- | --- | --- | --- |
| 3.283 | V1 (F p 56% and Hg d 37%) | C1 (Xe p 52% and F p 40%) | 0.0003, 0.0000, 0.0008 | 0.0003 | 0.0000 | 0.0007 | forbidden |
| 3.291 | V2 (F p 56% and Hg d 37%) | C1 (Xe p 52% and F p 40%) | 0.0000, 0.0192, 0.0000 | 0.0000 | 0.0166 | 0.0000 | weak |
| 3.301 | V1 (F p 56% and Hg d 37%) | C2 (Xe p 52% and F p 40%) | 0.0000, 0.0204, 0.0000 | 0.0000 | 0.0177 | 0.0000 | weak |
| 3.309 | V2 (F p 56% and Hg d 37%) | C2 (Xe p 52% and F p 40%) | 0.0005, 0.0000, 0.0011 | 0.0004 | 0.0000 | 0.0009 | forbidden |
| 3.375 | V1 (F p 56% and Hg d 37%) | C3 (Xe p 53% and F p 39%) | 0.0000, 0.0005, 0.0000 | 0.0000 | 0.0005 | 0.0000 | forbidden |
| 3.378 | V1 (F p 56% and Hg d 37%) | C4 (Xe p 53% and F p 39%) | 0.0000, 0.0000, 0.0000 | 0.0000 | 0.0000 | 0.0000 | forbidden |
| 3.382 | V3+4 (F p 56% and Hg d 39%) | C1 (Xe p 52% and F p 40%) | 0.0031, 0.0070, 0.0069 | 0.0028 | 0.0062 | 0.0061 | weak |
| 3.383 | V2 (F p 56% and Hg d 37%) | C3 (Xe p 53% and F p 39%) | 0.0000, 0.0000, 0.0000 | 0.0000 | 0.0000 | 0.0000 | forbidden |
| 3.386 | V2 (F p 56% and Hg d 37%) | C4 (Xe p 53% and F p 39%) | 0.0000, 0.0006, 0.0000 | 0.0000 | 0.0005 | 0.0000 | forbidden |
| 3.399 | V3+4 (F p 56% and Hg d 39%) | C2 (Xe p 52% and F p 40%) | 0.0031, 0.0056, 0.0069 | 0.0028 | 0.0050 | 0.0061 | weak |
| 3.427 | V1 (F p 56% and Hg d 37%) | C5+6 (Xe p 52% and F p 40%) | 0.0001, 0.0010, 0.0005 | 0.0001 | 0.0009 | 0.0004 | forbidden |
| 3.436 | V2 (F p 56% and Hg d 37%) | C5+6 (Xe p 52% and F p 40%) | 0.0001, 0.0009, 0.0006 | 0.0001 | 0.0008 | 0.0005 | forbidden |

At Γ:

| ΔE (eV) | From | To | r² along x, y, z (Å²) | f along x | f along y | f along z | Kind |
| --- | --- | --- | --- | --- | --- | --- | --- |
| 1.978 | V1 (F p 51% and Hg d 37%) | C1 (Hg s 39%, F p 28%, Hg d 19% and F s 12%) | 0.0038, 0.0000, 0.0002 | 0.0020 | 0.0000 | 0.0001 | weak |
| 1.997 | V2 (Xe p 57% and F p 40%) | C1 (Hg s 39%, F p 28%, Hg d 19% and F s 12%) | 0.0000, 0.0000, 0.0011 | 0.0000 | 0.0000 | 0.0006 | forbidden |
| 2.007 | V3 (F p 53% and Hg d 37%) | C1 (Hg s 39%, F p 28%, Hg d 19% and F s 12%) | 0.0000, 0.0000, 0.0921 | 0.0000 | 0.0000 | 0.0485 | weak |
| 2.038 | V4 (Xe p 60% and F p 39%) | C1 (Hg s 39%, F p 28%, Hg d 19% and F s 12%) | 0.0019, 0.0000, 0.0000 | 0.0010 | 0.0000 | 0.0000 | weak |
| 2.061 | V5 (Xe p 58% and F p 42%) | C1 (Hg s 39%, F p 28%, Hg d 19% and F s 12%) | 0.0000, 0.0002, 0.0000 | 0.0000 | 0.0001 | 0.0000 | forbidden |
| 2.101 | V6+7 (Xe p 58% and F p 41%) | C1 (Hg s 39%, F p 28%, Hg d 19% and F s 12%) | 0.0000, 0.0154, 0.0304 | 0.0000 | 0.0085 | 0.0168 | weak |
| 2.145 | V8 (F p 54% and Hg d 38%) | C1 (Hg s 39%, F p 28%, Hg d 19% and F s 12%) | 0.0062, 0.0000, 0.0004 | 0.0035 | 0.0000 | 0.0002 | weak |
| 2.160 | V9 (Xe p 54% and F p 43%) | C1 (Hg s 39%, F p 28%, Hg d 19% and F s 12%) | 0.0000, 0.0000, 0.0000 | 0.0000 | 0.0000 | 0.0000 | forbidden |
| 2.179 | V10 (F p 47%, Xe p 28% and Hg d 18%) | C1 (Hg s 39%, F p 28%, Hg d 19% and F s 12%) | 0.0019, 0.0000, 0.1313 | 0.0011 | 0.0000 | 0.0751 | allowed |
| 2.182 | V11 (F p 48%, Xe p 27% and Hg d 19%) | C1 (Hg s 39%, F p 28%, Hg d 19% and F s 12%) | 0.0004, 0.0000, 0.1503 | 0.0002 | 0.0000 | 0.0861 | allowed |
| 2.515 | V1 (F p 51% and Hg d 37%) | C2 (F p 34%, Hg s 26%, Xe p 14% and Hg d 13%) | 0.0000, 0.0000, 0.2443 | 0.0000 | 0.0000 | 0.1613 | allowed |
| 2.534 | V2 (Xe p 57% and F p 40%) | C2 (F p 34%, Hg s 26%, Xe p 14% and Hg d 13%) | 0.0026, 0.0000, 0.0006 | 0.0017 | 0.0000 | 0.0004 | weak |

The lowest transition, at Γ, goes from F p 51% and Hg d 37% to Hg s 39%, F p 28%, Hg d 19% and F s 12%. It is weak, with f = 0.002 along x. The lowest allowed one at the points listed lies 0.165 eV higher, at (0.071, 0.083, 0).

#### The spectrum

These are rows of VASP's imaginary part, every 0.1 eV and then every 0.5, on the 7×6×1 mesh, from just under the gap, before any shift.

```
  frequency dependent IMAGINARY DIELECTRIC FUNCTION (independent particle, no local field effects) density-density
     E(ev)      X         Y         Z
    1.700000    0.000000    0.000000    0.000000
    1.800000    0.000000    0.000002    0.000000
    1.900000    0.000140    0.000611    0.000011
    2.000000    0.006707    0.029209    0.001372
    2.100000    0.043856    0.190255    0.024889
    2.200000    0.045100    0.182772    0.077038
    2.300000    0.029118    0.072883    0.119651
    2.400000    0.040610    0.045219    0.086526
    2.500000    0.029825    0.038613    0.032337
    2.600000    0.020093    0.162115    0.078790
    2.700000    0.036051    0.391306    0.068721
    2.800000    0.057625    0.200474    0.050147
    2.900000    0.109020    0.191379    0.083382
    3.000000    0.194877    0.238100    0.140941
    3.100000    0.167733    0.200275    0.206986
    3.200000    0.182785    0.259722    0.256649
    3.300000    0.211966    0.319772    0.259903
    3.400000    0.259300    0.345725    0.376302
    3.500000    0.214304    0.373164    0.442542
    3.600000    0.187147    0.327727    0.502342
    3.700000    0.225017    0.259688    0.730425
    3.800000    0.211461    0.312821    1.194624
    3.900000    0.270700    0.535364    1.061896
    4.000000    0.441846    0.570097    0.549955
    4.100000    0.634981    0.463764    0.460914
    4.200000    0.559316    0.450554    0.575455
    4.300000    0.642202    0.419548    1.030940
    4.400000    0.676497    0.408691    1.688486
    4.500000    0.501207    0.522786    2.074200
    4.600000    0.468226    0.548931    1.989846
    4.700000    0.713346    0.428876    1.669751
    4.800000    0.712003    0.428068    1.667834
    4.900000    0.623467    0.636628    1.676135
    5.000000    0.798028    0.709680    1.816740
    5.100000    0.836303    0.616606    2.438386
    5.200000    0.786725    0.726724    4.282649
    5.300000    0.966563    0.890304    6.210739
    5.400000    0.904058    0.786878    6.299095
    5.500000    1.054920    0.938774    9.293422
    5.600000    1.248567    1.195884   12.905984
    5.700000    1.182285    1.250536   18.353823
    5.800000    1.048721    1.018750   23.687213
    5.900000    0.926868    0.708416   22.337456
    6.000000    0.738102    0.512341   18.678862
    6.100000    0.659317    0.429448   16.389320
    6.200000    0.691665    0.408088   13.151397
    6.300000    0.719415    0.350613   10.985251
    6.400000    0.675036    0.302770    9.578458
    6.500000    0.649185    0.338141    8.488013
    6.600000    0.638265    0.307824    6.411188
    6.700000    0.777945    0.282237    5.142833
    6.800000    0.836114    0.273977    4.505862
    6.900000    0.790038    0.268586    3.356309
    7.000000    0.741604    0.282747    2.182716
    7.100000    0.738233    0.380347    1.598498
    7.200000    0.714379    0.389416    1.418760
    7.300000    0.806397    0.410618    1.256485
    7.400000    0.935673    0.480184    1.345751
    7.500000    0.889170    0.427247    1.443354
    7.600000    1.080551    0.413450    1.242233
    7.700000    1.166911    0.381103    1.151595
    7.800000    1.026850    0.371446    1.195166
    7.900000    0.979449    0.365911    1.243606
    8.000000    0.913038    0.370660    1.012966
    8.100000    0.935712    0.400646    0.786571
    8.200000    0.882852    0.476508    0.673895
    8.300000    0.752962    0.535689    0.500444
    8.400000    0.569548    0.447926    0.423055
    8.500000    0.442469    0.341703    0.377612
    8.600000    0.431434    0.311855    0.319584
    8.700000    0.498898    0.357315    0.304013
    8.800000    0.833697    0.626769    0.278594
    8.900000    1.099101    0.807367    0.275713
    9.000000    0.942860    0.705227    0.314078
    9.100000    0.918629    0.761833    0.396344
    9.200000    0.997843    0.804952    0.408869
    9.300000    1.049868    0.812167    0.462214
    9.400000    1.082971    1.011555    0.563134
    9.500000    1.228289    1.154599    0.532407
    9.600000    2.154619    1.542738    0.429513
    9.700000    2.784193    1.883325    0.427056
    9.800000    2.888287    1.977221    0.475866
    9.900000    3.015306    1.813523    0.366586
   10.000000    2.682379    2.197513    0.371167
   10.100000    1.557052    3.096855    0.478063
   10.200000    1.187266    2.622166    0.442428
   10.300000    1.006888    1.946169    0.481868
   10.400000    1.012974    1.685925    0.555538
   10.500000    1.348265    1.509609    0.584228
   10.600000    1.240303    1.205714    0.529952
   10.700000    1.264127    1.266242    0.518164
   10.800000    1.358007    1.499239    0.532193
   10.900000    1.844172    1.744943    0.535173
   11.000000    2.171532    1.737352    0.599060
   11.100000    2.294058    1.620991    0.694843
   11.200000    2.549215    1.646582    0.767812
   11.300000    2.466455    2.045876    0.783750
   11.400000    2.314390    2.471033    0.853865
   11.500000    2.325285    2.541236    0.956418
   11.600000    2.458387    2.802481    1.079956
   11.700000    2.487414    2.944742    1.343342
   11.800000    2.201137    2.529618    1.740486
   11.900000    1.803641    2.350932    2.479813
   12.000000    2.115966    2.312864    2.864095
   12.500000    4.084870    3.700619    3.502704
   13.000000    2.828393    5.235598    4.526433
   13.500000    2.306177    2.483638    4.183789
   14.000000    2.182423    2.096098    2.147938
   14.500000    1.847188    1.945056    4.055704
   15.000000    1.894993    1.606953    1.919990
   15.500000    1.374706    1.313084    1.229400
   16.000000    1.084892    1.344030    1.114089
   16.500000    1.010408    0.949782    0.706955
   17.000000    1.153327    1.066427    0.685245
   17.500000    1.274052    1.217324    0.798180
   18.000000    1.169321    1.259294    1.044460
   18.500000    1.066320    1.302287    0.563332
   19.000000    1.132483    1.224858    0.628648
   19.500000    0.729168    0.941445    0.545209
   20.000000    1.425759    1.522843    0.626228
   20.500000    0.978658    1.069341    0.528809
   21.000000    0.799850    0.839355    0.449523
   21.500000    0.918921    0.804203    0.452594
   22.000000    0.686216    0.689925    0.548049
   22.500000    0.766045    0.754341    0.627560
   23.000000    0.759800    0.578791    0.663880
   23.500000    0.718107    0.759467    0.710804
```

Every transition under 30 eV was moved up by the 1.254 eV that brings the gap to HSE06's, with its dipole kept, and ε₁ was found again. That takes the mean static permittivity from 3.19 to 2.89, with principal values from 2.31 to 4.00.

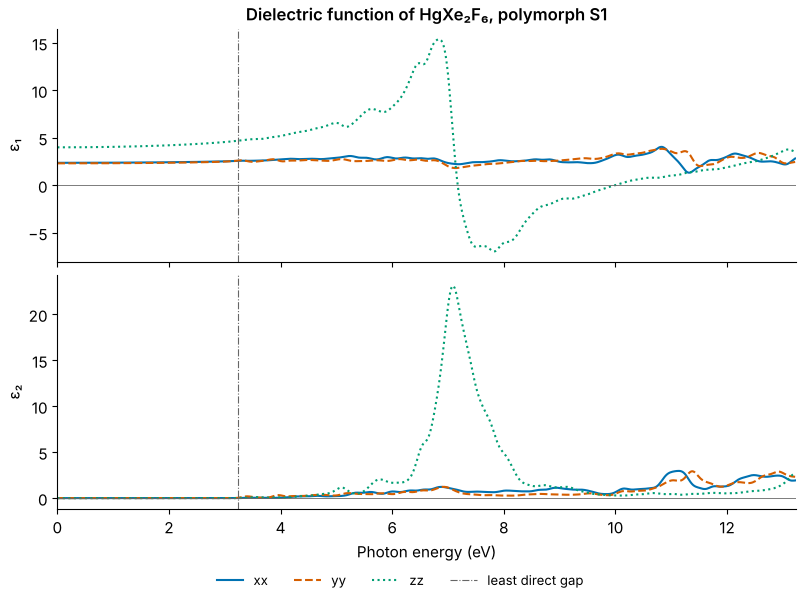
The real (top) and imaginary (bottom) diagonal parts of the dielectric tensor from independent transitions in r²SCAN+rVV10, moved up by 1.25 eV to HSE06's gap, smoothed by 0.05 eV.

The table gives the tensor that results, in the axes above, each value as a mean over 0.02 eV. The complex index is n + ik = √ε, the absorption coefficient is α = 4πk/λ, and the reflectance face on is |(√ε − 1)/(√ε + 1)|². In the table n, k and α are those of the mean of the tensor's diagonal, and R is the mean over its three principal polarisations.

| Energy (eV) | ε₁ xx | ε₁ yy | ε₁ zz | ε₁ xz | ε₂ xx | ε₂ yy | ε₂ zz | ε₂ xz | n | k | α (1/µm) | R (%) |
| --- | --- | --- | --- | --- | --- | --- | --- | --- | --- | --- | --- | --- |
| 0.0 | 2.37 | 2.31 | 4.00 | 0.00 | 0.00 | 0.00 | 0.00 | 0.00 | 1.700 | 0.000 | 0.00 | 6.6 |
| 0.5 | 2.37 | 2.31 | 4.01 | 0.00 | 0.00 | 0.00 | 0.00 | 0.00 | 1.702 | 0.000 | 0.00 | 6.6 |
| 1.0 | 2.38 | 2.32 | 4.05 | 0.00 | 0.00 | 0.00 | 0.00 | 0.00 | 1.708 | 0.000 | 0.00 | 6.7 |
| 1.5 | 2.40 | 2.34 | 4.11 | 0.00 | 0.00 | 0.00 | 0.00 | 0.00 | 1.718 | 0.000 | 0.00 | 6.8 |
| 2.0 | 2.42 | 2.37 | 4.21 | 0.00 | 0.00 | 0.00 | 0.00 | 0.00 | 1.733 | 0.000 | 0.00 | 7.0 |
| 2.3 | 2.44 | 2.39 | 4.29 | 0.00 | 0.00 | 0.00 | 0.00 | 0.00 | 1.744 | 0.000 | 0.00 | 7.2 |
| 2.4 | 2.45 | 2.40 | 4.32 | 0.00 | 0.00 | 0.00 | 0.00 | 0.00 | 1.749 | 0.000 | 0.00 | 7.3 |
| 2.5 | 2.46 | 2.41 | 4.35 | 0.00 | 0.00 | 0.00 | 0.00 | 0.00 | 1.754 | 0.000 | 0.00 | 7.3 |
| 2.6 | 2.47 | 2.43 | 4.39 | 0.00 | 0.00 | 0.00 | 0.00 | 0.00 | 1.759 | 0.000 | 0.00 | 7.4 |
| 2.7 | 2.48 | 2.44 | 4.42 | 0.00 | 0.00 | 0.00 | 0.00 | 0.00 | 1.765 | 0.000 | 0.00 | 7.5 |
| 2.8 | 2.49 | 2.45 | 4.46 | 0.00 | 0.00 | 0.00 | 0.00 | 0.00 | 1.771 | 0.000 | 0.00 | 7.6 |
| 2.9 | 2.51 | 2.47 | 4.51 | 0.00 | 0.00 | 0.00 | 0.00 | 0.00 | 1.778 | 0.000 | 0.00 | 7.7 |
| 3.0 | 2.52 | 2.49 | 4.55 | 0.00 | 0.00 | 0.00 | 0.00 | 0.00 | 1.786 | 0.000 | 0.00 | 7.8 |
| 3.1 | 2.54 | 2.52 | 4.61 | 0.00 | 0.00 | 0.00 | 0.00 | 0.00 | 1.795 | 0.000 | 0.00 | 7.9 |
| 3.2 | 2.56 | 2.58 | 4.67 | 0.00 | 0.00 | 0.00 | 0.00 | 0.00 | 1.808 | 0.000 | 0.00 | 8.1 |
| 3.3 | 2.59 | 2.66 | 4.74 | 0.00 | 0.02 | 0.10 | 0.01 | 0.00 | 1.825 | 0.011 | 0.37 | 8.3 |
| 3.4 | 2.58 | 2.54 | 4.82 | 0.00 | 0.05 | 0.23 | 0.05 | 0.00 | 1.821 | 0.030 | 1.05 | 8.3 |
| 3.5 | 2.58 | 2.46 | 4.86 | 0.00 | 0.03 | 0.11 | 0.09 | 0.00 | 1.816 | 0.022 | 0.78 | 8.1 |
| 3.6 | 2.61 | 2.52 | 4.86 | 0.00 | 0.03 | 0.06 | 0.12 | 0.00 | 1.824 | 0.020 | 0.71 | 8.3 |
| 3.7 | 2.61 | 2.58 | 4.90 | 0.00 | 0.04 | 0.04 | 0.05 | 0.00 | 1.834 | 0.012 | 0.45 | 8.4 |
| 3.8 | 2.64 | 2.71 | 5.03 | 0.00 | 0.02 | 0.06 | 0.04 | 0.00 | 1.860 | 0.011 | 0.42 | 8.8 |
| 3.9 | 2.68 | 2.77 | 5.10 | 0.00 | 0.03 | 0.29 | 0.09 | 0.00 | 1.876 | 0.036 | 1.44 | 9.0 |
| 4.0 | 2.72 | 2.50 | 5.18 | 0.00 | 0.04 | 0.33 | 0.06 | 0.00 | 1.862 | 0.039 | 1.57 | 8.8 |
| 4.1 | 2.77 | 2.55 | 5.32 | 0.00 | 0.07 | 0.16 | 0.06 | 0.00 | 1.883 | 0.026 | 1.08 | 9.1 |
| 4.2 | 2.81 | 2.61 | 5.45 | 0.00 | 0.15 | 0.23 | 0.10 | 0.00 | 1.904 | 0.042 | 1.80 | 9.4 |
| 4.3 | 2.75 | 2.59 | 5.58 | 0.00 | 0.19 | 0.22 | 0.17 | 0.00 | 1.908 | 0.051 | 2.20 | 9.4 |
| 4.4 | 2.76 | 2.65 | 5.67 | 0.00 | 0.17 | 0.22 | 0.24 | 0.00 | 1.923 | 0.055 | 2.45 | 9.6 |
| 4.5 | 2.79 | 2.67 | 5.76 | 0.00 | 0.19 | 0.29 | 0.25 | 0.00 | 1.935 | 0.063 | 2.88 | 9.8 |
| 4.6 | 2.80 | 2.65 | 5.95 | 0.00 | 0.24 | 0.34 | 0.31 | 0.00 | 1.951 | 0.076 | 3.54 | 10.0 |
| 4.7 | 2.75 | 2.62 | 6.07 | 0.00 | 0.25 | 0.35 | 0.42 | 0.00 | 1.954 | 0.087 | 4.15 | 10.0 |
| 4.8 | 2.77 | 2.57 | 6.20 | 0.00 | 0.19 | 0.37 | 0.45 | 0.01 | 1.964 | 0.085 | 4.16 | 10.1 |
| 4.9 | 2.85 | 2.57 | 6.45 | -0.01 | 0.21 | 0.29 | 0.57 | 0.00 | 1.992 | 0.089 | 4.42 | 10.4 |
| 5.0 | 2.87 | 2.69 | 6.63 | 0.00 | 0.22 | 0.27 | 0.91 | 0.00 | 2.020 | 0.116 | 5.88 | 10.8 |
| 5.1 | 2.97 | 2.79 | 6.32 | 0.00 | 0.23 | 0.42 | 1.26 | 0.00 | 2.013 | 0.159 | 8.21 | 10.9 |
| 5.2 | 3.08 | 2.64 | 6.08 | -0.01 | 0.32 | 0.57 | 0.81 | 0.00 | 1.989 | 0.143 | 7.56 | 10.7 |
| 5.3 | 3.08 | 2.53 | 6.54 | 0.00 | 0.57 | 0.51 | 0.49 | 0.00 | 2.017 | 0.130 | 6.96 | 10.9 |
| 5.4 | 2.88 | 2.55 | 7.08 | 0.00 | 0.59 | 0.44 | 0.48 | 0.00 | 2.045 | 0.124 | 6.77 | 11.2 |
| 5.5 | 2.92 | 2.55 | 7.68 | 0.00 | 0.58 | 0.45 | 0.74 | 0.00 | 2.099 | 0.140 | 7.83 | 11.7 |
| 5.6 | 2.85 | 2.59 | 8.08 | 0.00 | 0.70 | 0.40 | 1.34 | 0.00 | 2.131 | 0.191 | 10.83 | 12.1 |
| 5.7 | 2.69 | 2.65 | 7.99 | -0.01 | 0.60 | 0.47 | 1.94 | 0.00 | 2.122 | 0.237 | 13.68 | 12.1 |
| 5.8 | 2.79 | 2.61 | 7.72 | 0.00 | 0.43 | 0.53 | 2.08 | 0.00 | 2.105 | 0.241 | 14.16 | 11.9 |
| 5.9 | 3.01 | 2.54 | 7.73 | 0.00 | 0.56 | 0.50 | 1.81 | 0.00 | 2.116 | 0.227 | 13.55 | 12.1 |
| 6.0 | 2.88 | 2.62 | 8.25 | -0.01 | 0.77 | 0.41 | 1.63 | 0.00 | 2.152 | 0.218 | 13.24 | 12.5 |
| 6.1 | 2.79 | 2.78 | 8.80 | -0.01 | 0.65 | 0.50 | 1.69 | -0.01 | 2.199 | 0.215 | 13.31 | 12.9 |
| 6.2 | 2.94 | 2.72 | 9.61 | 0.00 | 0.68 | 0.70 | 1.69 | 0.00 | 2.267 | 0.226 | 14.18 | 13.7 |
| 6.3 | 2.89 | 2.60 | 10.83 | -0.01 | 0.85 | 0.67 | 1.99 | 0.00 | 2.346 | 0.250 | 15.94 | 14.3 |
| 6.4 | 2.79 | 2.69 | 12.44 | -0.01 | 0.80 | 0.64 | 3.08 | 0.00 | 2.464 | 0.306 | 19.85 | 15.3 |
| 6.5 | 2.89 | 2.71 | 13.03 | -0.01 | 0.86 | 0.82 | 5.47 | -0.01 | 2.536 | 0.470 | 30.98 | 16.4 |
| 6.6 | 2.76 | 2.55 | 12.54 | 0.00 | 0.96 | 0.85 | 6.07 | 0.00 | 2.495 | 0.526 | 35.20 | 16.2 |
| 6.7 | 2.83 | 2.63 | 14.60 | -0.01 | 0.92 | 0.81 | 7.40 | 0.00 | 2.649 | 0.574 | 38.99 | 17.3 |
| 6.8 | 2.79 | 2.63 | 15.37 | -0.02 | 1.19 | 1.07 | 10.82 | -0.01 | 2.750 | 0.793 | 54.65 | 19.0 |
| 6.9 | 2.51 | 2.35 | 15.44 | -0.01 | 1.24 | 1.25 | 15.11 | -0.01 | 2.804 | 1.046 | 73.16 | 19.9 |
| 7.0 | 2.33 | 1.98 | 12.37 | -0.01 | 1.12 | 1.18 | 21.31 | -0.02 | 2.756 | 1.428 | 101.29 | 20.8 |
| 7.1 | 2.26 | 1.80 | 4.26 | 0.00 | 1.00 | 0.87 | 23.83 | -0.03 | 2.426 | 1.765 | 127.01 | 21.4 |
| 7.2 | 2.20 | 1.84 | -1.55 | 0.01 | 0.85 | 0.61 | 20.65 | -0.02 | 2.029 | 1.815 | 132.44 | 21.4 |
| 7.3 | 2.29 | 1.95 | -3.93 | 0.01 | 0.68 | 0.46 | 17.60 | -0.01 | 1.782 | 1.753 | 129.69 | 21.6 |
| 7.4 | 2.41 | 2.05 | -6.01 | 0.00 | 0.67 | 0.42 | 15.07 | -0.01 | 1.564 | 1.722 | 129.16 | 22.5 |
| 7.5 | 2.44 | 2.09 | -6.57 | 0.01 | 0.72 | 0.39 | 11.93 | -0.01 | 1.363 | 1.592 | 121.05 | 22.9 |
| 7.6 | 2.43 | 2.15 | -6.37 | 0.01 | 0.69 | 0.32 | 10.24 | -0.01 | 1.264 | 1.482 | 114.17 | 22.8 |
| 7.7 | 2.48 | 2.24 | -6.42 | 0.01 | 0.66 | 0.32 | 9.04 | -0.01 | 1.188 | 1.406 | 109.70 | 23.2 |
| 7.8 | 2.52 | 2.25 | -7.10 | 0.01 | 0.63 | 0.33 | 7.72 | 0.00 | 1.054 | 1.373 | 108.55 | 24.4 |
| 7.9 | 2.65 | 2.29 | -6.68 | 0.01 | 0.68 | 0.29 | 5.62 | 0.00 | 0.921 | 1.194 | 95.60 | 25.5 |
| 8.0 | 2.62 | 2.35 | -5.98 | 0.00 | 0.83 | 0.28 | 4.93 | 0.00 | 0.923 | 1.090 | 88.35 | 25.3 |
| 8.1 | 2.53 | 2.41 | -5.99 | 0.00 | 0.82 | 0.27 | 4.03 | 0.00 | 0.835 | 1.023 | 83.96 | 26.4 |
| 8.2 | 2.52 | 2.48 | -5.60 | 0.01 | 0.77 | 0.27 | 2.76 | 0.00 | 0.734 | 0.861 | 71.52 | 28.1 |
| 8.3 | 2.56 | 2.57 | -4.62 | 0.01 | 0.74 | 0.32 | 1.80 | 0.00 | 0.755 | 0.632 | 53.17 | 29.2 |
| 8.4 | 2.60 | 2.55 | -3.71 | 0.00 | 0.73 | 0.40 | 1.51 | 0.00 | 0.862 | 0.511 | 43.53 | 28.5 |
| 8.5 | 2.70 | 2.56 | -3.10 | 0.01 | 0.74 | 0.39 | 1.33 | 0.00 | 0.952 | 0.429 | 36.97 | 27.8 |
| 8.6 | 2.75 | 2.59 | -2.47 | 0.01 | 0.89 | 0.45 | 1.27 | 0.00 | 1.060 | 0.410 | 35.71 | 26.3 |
| 8.7 | 2.66 | 2.53 | -2.14 | 0.00 | 0.91 | 0.46 | 1.43 | 0.00 | 1.094 | 0.427 | 37.61 | 23.8 |
| 8.8 | 2.76 | 2.55 | -2.06 | 0.00 | 0.96 | 0.42 | 1.36 | 0.00 | 1.117 | 0.408 | 36.38 | 23.9 |
| 8.9 | 2.65 | 2.56 | -1.79 | 0.00 | 1.15 | 0.40 | 1.17 | -0.01 | 1.139 | 0.398 | 35.88 | 23.8 |
| 9.0 | 2.45 | 2.61 | -1.50 | 0.00 | 1.10 | 0.37 | 1.15 | 0.00 | 1.153 | 0.379 | 34.56 | 22.0 |
| 9.1 | 2.43 | 2.66 | -1.35 | 0.00 | 1.00 | 0.37 | 1.24 | 0.00 | 1.176 | 0.372 | 34.27 | 20.3 |
| 9.2 | 2.40 | 2.71 | -1.44 | 0.00 | 0.95 | 0.36 | 1.18 | 0.00 | 1.163 | 0.356 | 33.21 | 21.3 |
| 9.3 | 2.45 | 2.78 | -1.35 | 0.00 | 0.91 | 0.39 | 0.89 | 0.00 | 1.178 | 0.309 | 29.11 | 23.1 |
| 9.4 | 2.40 | 2.85 | -1.13 | 0.00 | 0.94 | 0.43 | 0.73 | 0.00 | 1.206 | 0.290 | 27.62 | 23.1 |
| 9.5 | 2.32 | 2.85 | -0.98 | 0.00 | 0.83 | 0.52 | 0.59 | 0.00 | 1.212 | 0.268 | 25.77 | 23.5 |
| 9.6 | 2.33 | 2.77 | -0.74 | 0.00 | 0.68 | 0.51 | 0.45 | 0.00 | 1.225 | 0.223 | 21.66 | 23.1 |
| 9.7 | 2.46 | 2.80 | -0.53 | 0.01 | 0.49 | 0.39 | 0.41 | 0.00 | 1.267 | 0.169 | 16.65 | 21.2 |
| 9.8 | 2.69 | 2.93 | -0.35 | 0.00 | 0.44 | 0.33 | 0.34 | 0.00 | 1.332 | 0.139 | 13.76 | 20.2 |
| 9.9 | 2.92 | 3.11 | -0.15 | 0.00 | 0.43 | 0.31 | 0.31 | 0.00 | 1.406 | 0.125 | 12.52 | 17.1 |
| 10.0 | 3.22 | 3.36 | 0.01 | 0.00 | 0.62 | 0.45 | 0.29 | 0.00 | 1.490 | 0.152 | 15.42 | 14.1 |
| 10.1 | 3.22 | 3.36 | 0.19 | 0.00 | 1.02 | 0.76 | 0.28 | 0.00 | 1.519 | 0.226 | 23.14 | 10.6 |
| 10.2 | 2.94 | 3.18 | 0.37 | 0.00 | 1.04 | 0.77 | 0.28 | 0.00 | 1.490 | 0.234 | 24.14 | 7.7 |
| 10.3 | 3.04 | 3.29 | 0.53 | 0.00 | 0.90 | 0.70 | 0.36 | 0.00 | 1.528 | 0.214 | 22.31 | 6.9 |
| 10.4 | 3.15 | 3.36 | 0.60 | 0.00 | 0.98 | 0.80 | 0.41 | 0.00 | 1.558 | 0.234 | 24.68 | 7.1 |
| 10.5 | 3.23 | 3.43 | 0.72 | 0.00 | 0.99 | 0.80 | 0.42 | 0.00 | 1.585 | 0.233 | 24.79 | 6.9 |
| 10.6 | 3.38 | 3.62 | 0.81 | 0.00 | 1.07 | 0.89 | 0.52 | 0.00 | 1.634 | 0.253 | 27.14 | 7.5 |
| 10.7 | 3.62 | 3.70 | 0.78 | 0.00 | 1.09 | 1.10 | 0.56 | 0.00 | 1.667 | 0.275 | 29.87 | 8.1 |
| 10.8 | 4.12 | 3.87 | 0.80 | 0.00 | 1.58 | 1.30 | 0.48 | 0.00 | 1.741 | 0.322 | 35.20 | 9.1 |
| 10.9 | 3.89 | 3.80 | 0.92 | 0.00 | 2.53 | 1.70 | 0.41 | 0.00 | 1.751 | 0.442 | 48.85 | 9.8 |
| 11.0 | 3.21 | 3.58 | 1.04 | 0.00 | 2.86 | 1.97 | 0.46 | 0.00 | 1.696 | 0.520 | 57.96 | 9.9 |
| 11.1 | 2.66 | 3.31 | 1.04 | 0.00 | 2.96 | 1.89 | 0.43 | 0.00 | 1.622 | 0.543 | 61.04 | 9.5 |
| 11.2 | 1.95 | 3.56 | 1.20 | 0.00 | 2.97 | 1.90 | 0.34 | 0.00 | 1.593 | 0.545 | 61.91 | 9.7 |
| 11.3 | 1.18 | 3.62 | 1.37 | 0.00 | 2.18 | 2.64 | 0.43 | 0.00 | 1.542 | 0.567 | 64.88 | 9.7 |
| 11.4 | 1.56 | 2.50 | 1.39 | 0.00 | 1.29 | 3.07 | 0.47 | 0.00 | 1.457 | 0.553 | 63.89 | 7.9 |
| 11.5 | 1.94 | 1.95 | 1.51 | 0.00 | 1.14 | 2.21 | 0.43 | 0.00 | 1.414 | 0.446 | 51.93 | 6.4 |
| 11.6 | 2.31 | 2.10 | 1.62 | 0.00 | 0.92 | 1.80 | 0.53 | 0.00 | 1.465 | 0.370 | 43.49 | 5.9 |
| 11.7 | 2.72 | 2.20 | 1.65 | 0.00 | 1.19 | 1.64 | 0.57 | 0.00 | 1.526 | 0.372 | 44.14 | 6.5 |
| 11.8 | 2.61 | 2.25 | 1.67 | 0.00 | 1.33 | 1.35 | 0.57 | 0.00 | 1.518 | 0.356 | 42.56 | 6.1 |
| 11.9 | 2.78 | 2.64 | 1.77 | 0.00 | 1.23 | 1.20 | 0.51 | 0.00 | 1.580 | 0.312 | 37.57 | 6.4 |
| 12.0 | 3.00 | 2.93 | 1.90 | 0.00 | 1.28 | 1.35 | 0.52 | 0.00 | 1.646 | 0.320 | 38.89 | 7.3 |
| 12.1 | 3.35 | 3.03 | 2.02 | 0.00 | 1.54 | 1.64 | 0.53 | 0.00 | 1.712 | 0.361 | 44.23 | 8.4 |
| 12.2 | 3.31 | 2.90 | 2.18 | 0.00 | 2.05 | 1.76 | 0.56 | 0.00 | 1.725 | 0.423 | 52.26 | 9.2 |
| 12.3 | 3.08 | 2.86 | 2.32 | 0.01 | 2.24 | 1.69 | 0.64 | 0.00 | 1.718 | 0.443 | 55.26 | 9.4 |
| 12.4 | 2.97 | 3.04 | 2.42 | 0.00 | 2.44 | 1.60 | 0.74 | 0.01 | 1.739 | 0.458 | 57.54 | 9.9 |
| 12.5 | 2.64 | 3.37 | 2.50 | 0.00 | 2.53 | 1.79 | 0.78 | 0.00 | 1.753 | 0.485 | 61.47 | 10.5 |
| 12.6 | 2.48 | 3.42 | 2.66 | 0.00 | 2.39 | 2.27 | 0.81 | 0.00 | 1.767 | 0.516 | 65.94 | 11.1 |
| 12.7 | 2.51 | 3.14 | 2.85 | 0.00 | 2.29 | 2.53 | 0.90 | 0.00 | 1.768 | 0.539 | 69.39 | 11.4 |
| 12.8 | 2.54 | 3.06 | 3.05 | 0.00 | 2.39 | 2.61 | 1.00 | 0.00 | 1.788 | 0.560 | 72.65 | 11.9 |
| 12.9 | 2.42 | 2.81 | 3.33 | 0.00 | 2.46 | 2.95 | 1.18 | 0.00 | 1.796 | 0.612 | 80.00 | 12.9 |
| 13.0 | 2.20 | 2.29 | 3.60 | 0.00 | 2.41 | 2.75 | 1.48 | 0.00 | 1.758 | 0.630 | 83.00 | 12.9 |
| 13.1 | 2.22 | 2.32 | 3.84 | 0.00 | 1.97 | 2.42 | 2.07 | 0.00 | 1.778 | 0.606 | 80.41 | 12.4 |
| 13.2 | 2.83 | 2.45 | 3.53 | 0.00 | 1.89 | 2.31 | 2.74 | 0.00 | 1.827 | 0.633 | 84.74 | 12.9 |
| 13.5 | 2.49 | 2.98 | 2.91 | 0.00 | 3.14 | 2.18 | 3.00 | 0.00 | 1.834 | 0.756 | 103.43 | 14.8 |
| 14.0 | 0.45 | 1.99 | 2.36 | 0.00 | 4.48 | 4.49 | 4.00 | 0.00 | 1.762 | 1.227 | 174.16 | 23.4 |
| 14.5 | -0.09 | -0.47 | 0.95 | 0.00 | 2.79 | 3.09 | 3.95 | 0.00 | 1.305 | 1.255 | 184.49 | 25.1 |
| 15.0 | 0.19 | 0.24 | -0.95 | 0.00 | 2.10 | 1.87 | 2.72 | 0.00 | 1.017 | 1.098 | 166.86 | 22.6 |
| 15.5 | 0.30 | 0.12 | 0.79 | 0.00 | 2.58 | 2.60 | 5.36 | 0.00 | 1.403 | 1.251 | 196.60 | 23.4 |
| 16.0 | 0.33 | 0.30 | -2.19 | 0.00 | 1.59 | 1.61 | 2.53 | 0.00 | 0.855 | 1.118 | 181.23 | 25.5 |
| 16.5 | -0.01 | 0.20 | -1.19 | 0.00 | 1.30 | 1.51 | 1.27 | 0.00 | 0.732 | 0.932 | 155.80 | 25.8 |
| 17.0 | 0.08 | 0.37 | -0.78 | 0.00 | 1.57 | 2.04 | 1.36 | 0.00 | 0.879 | 0.941 | 162.12 | 22.7 |
| 17.5 | 0.34 | 0.17 | -0.62 | 0.00 | 1.18 | 1.12 | 0.63 | 0.00 | 0.684 | 0.712 | 126.34 | 23.3 |
| 18.0 | 0.60 | 0.55 | -0.30 | 0.00 | 1.11 | 1.01 | 0.67 | 0.00 | 0.792 | 0.586 | 106.86 | 15.2 |
| 18.5 | 0.60 | 0.67 | 0.03 | 0.00 | 1.16 | 1.19 | 0.79 | 0.00 | 0.885 | 0.591 | 110.90 | 10.9 |
| 19.0 | 0.56 | 0.72 | 0.21 | 0.00 | 1.04 | 1.02 | 0.98 | 0.00 | 0.903 | 0.562 | 108.18 | 8.8 |
| 19.5 | 0.38 | 0.42 | -0.25 | 0.00 | 1.26 | 1.55 | 0.81 | 0.00 | 0.838 | 0.721 | 142.43 | 16.6 |
| 20.0 | 0.56 | 0.56 | 0.04 | 0.00 | 1.05 | 1.38 | 0.71 | 0.00 | 0.866 | 0.603 | 122.30 | 11.6 |
| 20.5 | 0.23 | 0.35 | 0.04 | 0.00 | 0.94 | 1.03 | 0.52 | 0.00 | 0.729 | 0.568 | 117.96 | 13.4 |
| 21.0 | 0.80 | 0.78 | 0.28 | 0.00 | 0.89 | 1.65 | 0.71 | 0.00 | 0.965 | 0.560 | 119.15 | 8.4 |
| 21.5 | 0.25 | 0.05 | 0.12 | 0.00 | 1.07 | 1.29 | 0.51 | 0.00 | 0.745 | 0.644 | 140.24 | 14.5 |
| 22.0 | 0.19 | 0.09 | 0.23 | 0.00 | 1.01 | 0.89 | 0.44 | 0.00 | 0.695 | 0.560 | 124.98 | 12.9 |
| 22.5 | 0.37 | 0.22 | 0.36 | 0.00 | 0.93 | 0.92 | 0.43 | 0.00 | 0.757 | 0.504 | 115.00 | 9.5 |
| 23.0 | 0.10 | 0.16 | 0.47 | 0.00 | 0.93 | 0.94 | 0.49 | 0.00 | 0.730 | 0.536 | 125.03 | 11.0 |
| 23.5 | 0.36 | 0.25 | 0.48 | 0.00 | 0.72 | 0.73 | 0.59 | 0.00 | 0.753 | 0.450 | 107.22 | 8.2 |
| 24.0 | 0.28 | 0.21 | 0.46 | 0.00 | 0.77 | 0.67 | 0.59 | 0.00 | 0.729 | 0.464 | 112.80 | 9.2 |
| 24.5 | 0.28 | 0.37 | 0.41 | 0.00 | 0.65 | 0.62 | 0.73 | 0.00 | 0.745 | 0.448 | 111.24 | 8.3 |
| 25.0 | 0.28 | 0.24 | 0.33 | 0.00 | 0.65 | 0.69 | 0.67 | 0.00 | 0.712 | 0.471 | 119.37 | 9.7 |

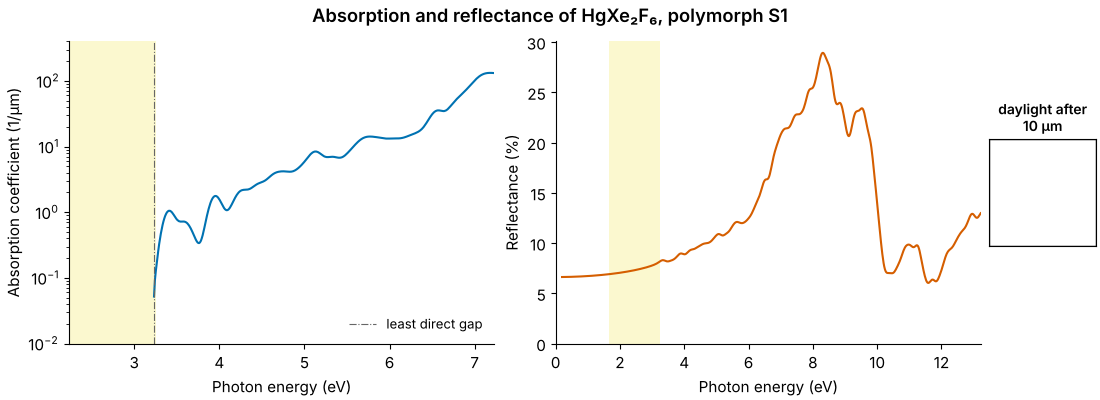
The absorption coefficient of the mean permittivity (left), and the reflectance face on as a mean over polarisations, smoothed by 0.05 eV (middle), moved up by 1.25 eV to HSE06's gap. Yellow marks the visible range. The square is the colour of daylight after 10 µm of the crystal, with no loss to reflection.

Daylight that has passed 10 µm of the crystal has the CIELAB coordinates L* 100, a* 0, b* 0, which is colourless. With no shift it has L* 36, a* 67, b* 48, which is dark red. Daylight and the eye are the CIE's standards, D65 and the observer of 1931. Excitons, which are left out, absorb below the gap, and so could colour it.

These are the most prominent peaks of the mean ε₂ between bands below 13 eV, after smoothing by 0.1 eV. The shares are those of the transitions within 0.25 eV of each, by the shells on which they start and end.

| Energy (eV) | ε₂ | Largest shares |
| --- | --- | --- |
| 7.10 | 7.80 | F p → Xe p 41% and F p → F p 33% |
| 11.14 | 1.74 | F p → Xe d 16%, Xe p → Xe d 15% and F p → Hg p 10% |

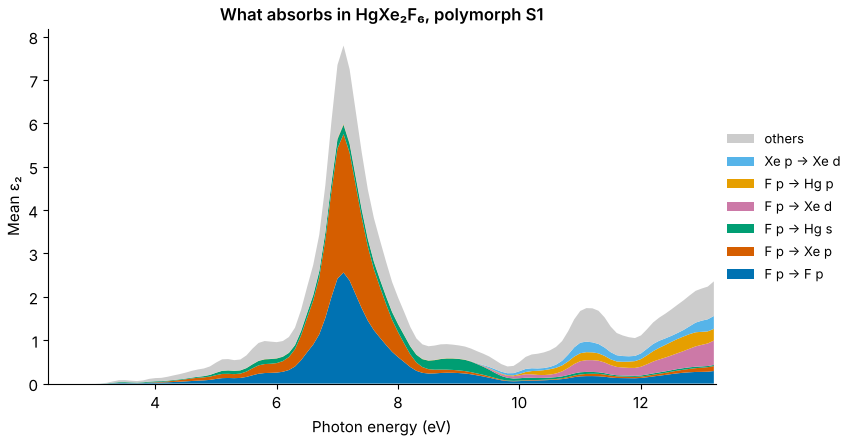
The mean ε₂, moved up by 1.25 eV to HSE06's gap, smoothed by 0.1 eV and split by the shells on which its transitions start and end. The shares are those at the coarser mesh's points, by the states' weights in the atoms' spheres.

#### Energy loss and films

A fast electron loses energy in proportion to −Im(1/ε), which peaks at a plasmon, where ε₁ passes through zero. A peak at which ε₁ stays far from zero comes from transitions between bands, and the main plasmon can lie above the range shown. Local fields, which are left out, move such peaks, and transitions above 30 eV count here only by their static part. The curve is highest near the end of its range, and isn't reliable there, since local fields can damp such a rise strongly and the calculated bands are running out.

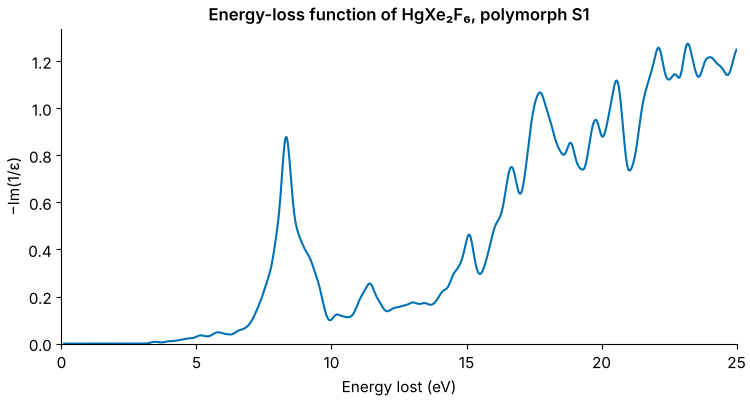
The loss function of the mean permittivity, as fast electrons would see it at small angles, moved up by 1.25 eV to HSE06's gap, smoothed by 0.1 eV.

| Peak (eV) | −Im(1/ε) | ε₁ there | ε₂ there |
| --- | --- | --- | --- |
| 8.32 | 0.88 | 0.25 | 0.93 |
| 17.72 | 1.07 | 0.11 | 0.90 |
| 20.56 | 1.12 | 0.25 | 0.77 |
| 22.10 | 1.26 | 0.20 | 0.71 |
| 23.20 | 1.27 | 0.26 | 0.66 |

A free-standing film of thickness d passes the share |(1 − r²) e^(iδ) / (1 − r² e^(2iδ))|² of the light, with r = (√ε − 1)/(√ε + 1) and δ = 2π √ε d/λ. The table gives it in %, for the mean permittivity.

| Wavelength (nm) | 50 nm | 200 nm | 1000 nm |
| --- | --- | --- | --- |
| 193 | 20.9 | 0.8 | 0.0 |
| 248 | 63.8 | 23.9 | 0.2 |
| 355 | 69.1 | 82.2 | 37.8 |
| 405 | 73.1 | 85.7 | 92.4 |
| 486 | 77.5 | 74.5 | 86.8 |
| 589 | 82.3 | 91.2 | 96.7 |
| 656 | 84.8 | 99.1 | 84.3 |
| 1064 | 93.1 | 79.5 | 88.9 |
| 1550 | 96.5 | 76.8 | 90.2 |
| 2500 | 98.6 | 85.0 | 79.6 |

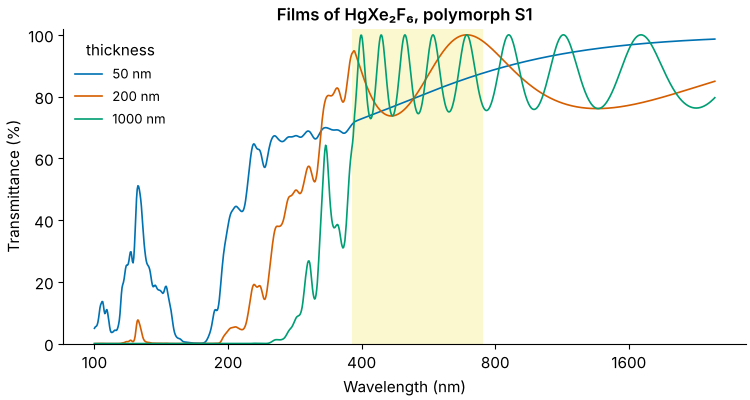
The transmittance of free-standing films of fine grains, with their interference fringes, moved up by 1.25 eV to HSE06's gap. Yellow marks the visible range.

#### Refractive index

Under the gap the principal indices are the roots of the tensor's eigenvalues, and the birefringence is the greatest less the least. The lattice's part, which lowers the index in the infrared, is left out.

| Wavelength (nm) | Least | Middle | Greatest | Mean | Birefringence |
| --- | --- | --- | --- | --- | --- |
| 405 | 1.585 | 1.591 | 2.141 | 1.772 | 0.557 |
| 486 | 1.556 | 1.571 | 2.090 | 1.739 | 0.534 |
| 589 | 1.542 | 1.559 | 2.058 | 1.720 | 0.516 |
| 656 | 1.537 | 1.555 | 2.046 | 1.713 | 0.508 |
| 1064 | 1.526 | 1.544 | 2.016 | 1.696 | 0.490 |
| 1550 | 1.523 | 1.541 | 2.007 | 1.690 | 0.484 |
| 2500 | 1.521 | 1.539 | 2.002 | 1.688 | 0.481 |
| 5000 | 1.520 | 1.539 | 2.000 | 1.686 | 0.480 |

The Abbe number is (n₅₈₉ − 1)/(n₄₈₆ − n₆₅₆) = 0.7198/0.02615 = 28. Infrared phonons and excitons, which are missing, would both lower it.

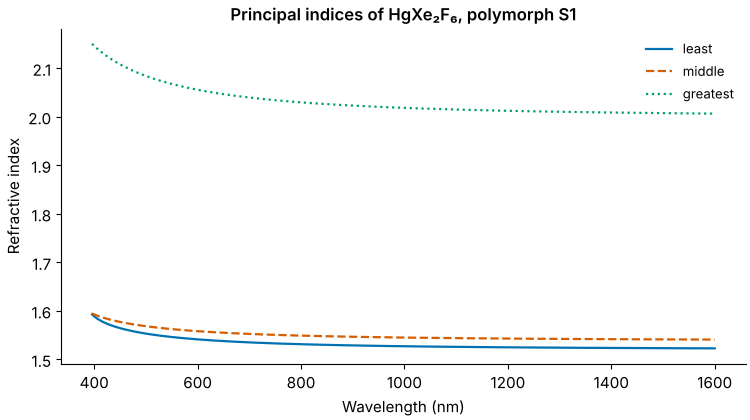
The three principal refractive indices where the crystal doesn't absorb by direct transitions, moved up by 1.25 eV to HSE06's gap. The lattice's part is left out.

Up to 2.42 eV the mean permittivity fits Sellmeier's form n² = 1.9074 + 0.9840 λ²/(λ² − 0.03875), with λ in µm, and misses by 5.8e-05 as a root mean square. From it come the group index, n − λ dn/dλ, and the dispersion of the group velocity, λ³/(2πc²) d²n/dλ². The lattice's part, which turns the dispersion negative in the infrared, is left out.

| Wavelength (nm) | Index | Group index | Dispersion (fs²/mm) |
| --- | --- | --- | --- |
| 589 | 1.736 | 1.817 | 289 |
| 656 | 1.729 | 1.791 | 242 |
| 1064 | 1.711 | 1.732 | 124 |
| 1550 | 1.705 | 1.715 | 81 |
| 2500 | 1.702 | 1.706 | 49 |

#### Excitons

The gap is indirect, so this is the exciton between the two band edges, and not the one that light makes directly. The band structure's run gave the edges' curvatures along x, y and z, as inverse masses in units of the free electron's: 0.294, -0.094, 0.000 for holes and 2.173, 1.512, 0.000 for electrons. Their means are 0.067 and 1.228, so the reduced mass is μ = 1/(0.067 + 1.228) = 0.772. With the electronic permittivity ε = 2.89, the hydrogen model binds an exciton by 13.606 eV × μ/ε² = 1257 meV, at a radius of 0.529 Å × ε/μ = 2.0 Å. That radius is under 8 Å, the least at which the model is trusted here, so the number only says that the exciton is tightly bound.

#### As a solar absorber

A film of thickness d with a mirror behind it absorbs the share 1 − exp(−2αd) of each energy in the standard spectrum AM1.5G (ASTM G173, 1000 W/m²), which gives its short-circuit current J. Its dark current is taken as the emission of a perfect absorber with its gap of 2.9945 eV, without spin–orbit coupling, at 300 K: J₀ = 2πq (kT)³ (x² + 2x + 2) exp(−x)/(h³c²) = 1.85e-44 mA/cm², with q the electron's charge and x the gap over kT. So a weak edge lowers the current, and isn't allowed to raise the open-circuit voltage, V = kT ln(J/J₀ + 1)/q. The efficiency is the greatest power on the diode's curve, J × V × the fill factor, over the sunlight's. All the sunlight above the gap would give 1.9 mA/cm² and 4.7%, which is Shockley and Queisser's limit. Defects, reflection and transport are left out.

| Thickness (nm) | J (mA/cm²) | Share of the light above the gap (%) | V (V) | Fill factor | Efficiency (%) |
| --- | --- | --- | --- | --- | --- |
| 50 | 0.06 | 3 | 2.532 | 0.943 | 0.2 |
| 100 | 0.12 | 6 | 2.549 | 0.944 | 0.3 |
| 200 | 0.22 | 12 | 2.565 | 0.944 | 0.5 |
| 500 | 0.45 | 24 | 2.583 | 0.944 | 1.1 |
| 1000 | 0.67 | 35 | 2.593 | 0.945 | 1.6 |
| 2000 | 0.84 | 45 | 2.599 | 0.945 | 2.1 |
| 5000 | 0.95 | 50 | 2.602 | 0.945 | 2.3 |

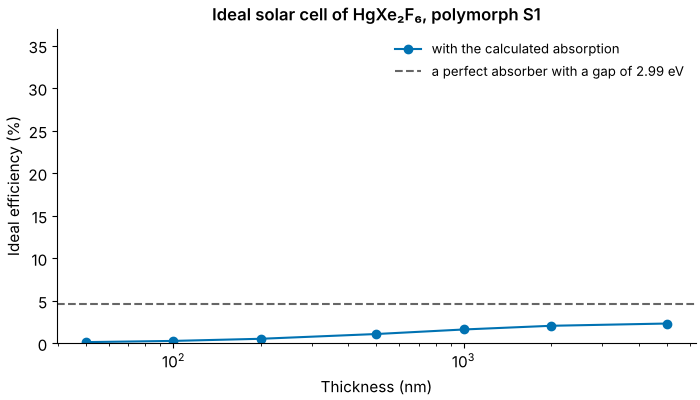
An ideal solar cell's efficiency against the film's thickness, with two passes of the light and a perfect absorber's dark current.

#### Error bars

Each value was found again from the coarser mesh's spectrum, and with the gap raised by its own error bar. Its error bar is the root of the sum of the two changes' squares. That covers the sampling of the Brillouin zone alone, and not along a₃, where both meshes have the same count. The last column has each value with r²SCAN+rVV10's own gap, and so shows how much it hangs on the functional. Neither covers excitons, local fields or the lattice's motion.

|  | Finer mesh | Coarser mesh | Gap raised by its error bar | ± | With no shift |
| --- | --- | --- | --- | --- | --- |
| Mean electronic permittivity after the shift | 2.891 | 2.892 | 2.884 | 0.008 | 3.190 |
| Least principal permittivity | 2.311 | 2.313 | 2.306 | 0.005 | 2.482 |
| Greatest principal permittivity | 3.997 | 3.997 | 3.983 | 0.014 | 4.545 |
| Mean index at 589 nm | 1.7198 | 1.7201 | 1.7171 | 0.0028 | – |
| Birefringence at 589 nm without local fields | 0.5159 | 0.5144 | 0.5133 | 0.0029 | – |
| Abbe number | 27.5 | 27.3 | 28.0 | 0.6 | – |
| Energy at which absorption first reaches 1 per µm (eV) | 3.386 | 3.476 | 3.421 | 0.097 | 2.652 |
| Absorption 0.5 eV above the least direct gap (1/µm) | 0.37 | 1.24 | 0.37 | 0.88 | 0.23 |
| Absorption 1 eV above the least direct gap (1/µm) | 2.03 | 1.15 | 2.05 | 0.88 | 1.41 |
| Ideal solar efficiency of a 500 nm film (%) | 1.10 | 1.01 | 1.00 | 0.13 | 8.77 |
| Ideal solar efficiency of a 2 µm film (%) | 2.07 | 1.44 | 1.89 | 0.66 | 16.21 |
| Solar limit of a perfect absorber with the same gap (%) | 4.68 | 4.68 | 4.22 | 0.46 | 28.35 |
| Reflectance at 589 nm (%) | 7.10 | 7.10 | 7.06 | 0.04 | 8.94 |

The error bar of HSE06's gaps is the 0.0388 eV between its two meshes, and covers the mesh alone.

#### Limits

The least gap is 0.24 eV under the least direct one, and absorption between the two, which needs a phonon, is left out.

HSE06's own direct gap is as low as 3.18 eV at its few points, so the single shift's 3.23 eV is too high.

The shift rests on HSE06. Another hybrid can give another gap, which the error bars don't cover.

The exciton's radius is too small for the hydrogen model, so its binding is only a rough size.

Local fields differ between the axes, so they can change the birefringence by far more than its error bar here. A self-consistent response to a field includes them, and this spectrum doesn't.

Gaussians at a few k-points give the absorption just above the edge as separate bumps, and what they spill under the least direct gap is cut from ε₂ but kept in ε₁. So the onset and any thin film's efficiency are rough.



Further known sources of error: the limited number of empty bands.

## The gap against temperature of HgXe2F6 in polymorph S1

Structure: S1 (Pm), 54 atoms

Atoms move even at 0 K, and that moves the band edges. The shift is found here by freezing the motion. In a supercell every phonon is given its root mean square amplitude at a temperature, with a random sign, and DFT gives the levels of that one arrangement. Each pattern of signs is calculated forward and reversed, which cancels every term that is odd in the displacements, and several patterns show how much is left of the cross terms between modes. The same signs serve at every temperature. Freezing the atoms is sound between levels that lie far more than a phonon's energy apart, and is rough for closer ones.

The levels are from VASP with r²SCAN+rVV10 at a cutoff of 500 eV. The density is summed at the one wave vector (¼, ¼, ¼) of the supercell, which can split degenerate levels a little, and the wave vectors of the band edges are added with no weight. The weighted point alone sets the Fermi level, so the occupations that VASP prints at the others mean nothing, and the edges are found by counting bands. Only differences from the same supercell at rest are used. A single edge's shift is measured from the cell's mean electrostatic potential, and only the gap's is free of that reference.

### The supercells and their phonons

A displaced supercell samples only the phonons whose waves fit it, so it should be wide in every direction. Among the multiples of the cell of its size, the roundest was taken, and a smaller one to show how much the size matters.

| Supercell | Atoms | Rows, in the cell's vectors | Lengths (Å) | Volume (Å³) |
| --- | --- | --- | --- | --- |
| Main | 108 | −1 −1 0; −1 1 0; 0 0 −1 | 5.78, 5.78, 58.70 | 1959 |
| Small | 54 | 1 0 0; 0 1 0; 0 0 1 | 3.98, 4.19, 58.70 | 979 |

The phonons come from PET-MAD, a potential learned from r²SCAN, which is the one meant here unless another is named, by displacements of 0.02 Å at DFT's lattice. Its atoms were first relaxed, and moved by at most 0.200 Å. The modes are then laid on DFT's own positions. The main supercell has 321 modes besides the translations, of which 3 lie under 0.25 THz or are imaginary and are given no amplitude. Their frequencies in THz are:

```
0.61i 0.38i 0.23 0.26 0.28 0.29 0.50 0.52 0.52 0.53 0.56 0.57 0.77 0.82 0.83 0.84
1.03 1.05 1.06 1.10 1.12 1.16 1.19 1.19 1.27 1.28 1.28 1.29 1.30 1.31 1.33 1.33
1.33 1.37 1.38 1.38 1.39 1.46 1.46 1.47 1.49 1.54 1.55 1.56 1.59 1.66 1.67 1.69
1.70 1.71 1.72 1.73 1.74 1.75 1.75 1.76 1.78 1.78 1.80 1.81 1.81 1.83 1.83 1.84
1.90 1.93 1.94 1.96 1.97 1.97 1.98 2.00 2.03 2.07 2.07 2.08 2.11 2.12 2.19 2.19
2.20 2.21 2.27 2.27 2.28 2.30 2.31 2.34 2.35 2.40 2.43 2.45 2.48 2.49 2.50 2.52
2.58 2.59 2.60 2.63 2.65 2.65 2.73 2.77 2.80 2.81 2.84 2.84 2.88 2.88 2.89 2.91
2.93 2.94 3.00 3.01 3.03 3.06 3.08 3.15 3.16 3.18 3.20 3.21 3.26 3.26 3.35 3.35
3.36 3.36 3.47 3.48 3.50 3.51 3.52 3.56 3.64 3.64 3.65 3.67 3.75 3.77 3.82 3.86
3.88 3.90 3.92 3.94 3.95 3.97 4.02 4.08 4.08 4.09 4.09 4.18 4.23 4.24 4.25 4.26
4.37 4.37 4.38 4.39 4.40 4.42 4.47 4.49 4.50 4.52 4.52 4.58 4.62 4.62 4.63 4.85
4.87 4.90 4.93 4.95 5.07 5.10 5.11 5.12 5.23 5.26 5.58 5.93 6.07 6.12 6.20 6.22
6.24 6.25 6.27 6.32 6.32 6.34 6.34 6.39 6.41 6.45 6.47 6.47 6.52 6.54 6.57 6.60
6.61 6.62 6.63 6.68 6.74 6.74 6.75 6.76 6.80 6.83 6.84 6.86 6.86 6.88 6.88 6.89
6.92 6.98 6.99 7.00 7.03 7.05 7.08 7.09 7.16 7.17 7.21 7.22 7.23 7.24 7.25 7.25
7.26 7.26 7.28 7.48 7.58 7.64 7.67 7.79 7.85 7.88 8.25 9.31 10.38 11.25 11.38 11.40
11.72 11.72 12.25 12.30 12.53 12.66 12.68 12.93 12.94 12.94 13.06 13.46 13.55 13.56 13.79 13.80
13.94 13.95 13.95 14.02 14.02 14.04 14.04 14.04 14.05 14.06 14.07 14.08 14.08 14.12 14.18 14.19
14.22 14.24 14.25 14.26 14.30 14.31 14.32 14.34 14.39 14.41 14.41 14.45 14.47 14.48 14.48 14.52
14.55 14.58 14.59 14.89 14.92 14.94 15.12 15.22 15.35 15.49 15.61 15.92 15.94 16.22 16.26 16.43
16.45
```

A mode of angular frequency ω has the mean square amplitude σ² = (ħ/2ω) coth(ħω/2kT), in coordinates weighted by the square root of the mass. Summed over the modes, that gives each element's root mean square displacement along one axis, in pm:

| T (K) | F | Xe | Hg |
| --- | --- | --- | --- |
| 0 | 7.9 | 4.8 | 3.9 |
| 75 | 11.6 | 9.5 | 7.6 |
| 150 | 15.4 | 13.2 | 10.6 |
| 300 | 21.3 | 18.6 | 15.0 |
| 600 | 30.0 | 26.3 | 21.2 |

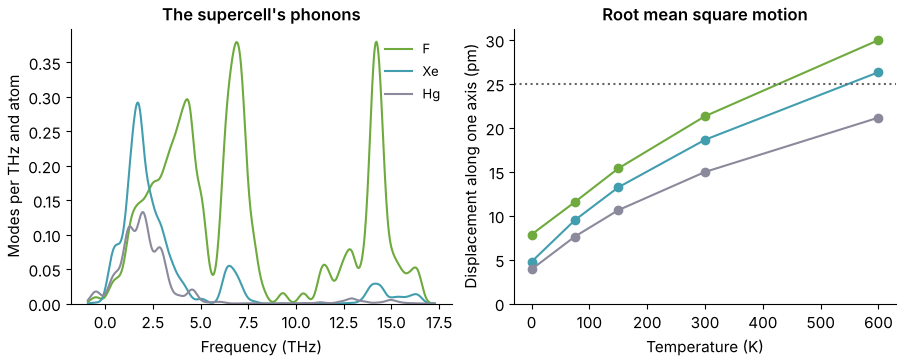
The phonons from which the supercell of 108 atoms is displaced, divided among the elements by their shares of each mode's kinetic energy (left), and each element's harmonic motion (right). Temperatures at which any element passes the dotted line aren't used.

Harmonic motion is taken as a guide only up to 25 pm, and the supercells are displaced as at 0, 150 and 300 K.

### The main supercell, of 108 atoms

At rest its 936 electrons fill 468 bands. VASP's settings, its cycles and its levels round the gap were:

```
ENCUT = 500
EDIFF = 3.24e-05
NBANDS = 566
ISMEAR = 0
SIGMA = 0.02
METAGGA = R2SCAN
LUSE_VDW = True
BPARAM = 11.95
CPARAM = 0.0093
ISYM = -1
```

```
       N       E                     dE             d eps       ncg     rms          rms(c)
DAV:   1    -0.145296239769E+04   -0.14530E+04   -0.18852E+01  4290   0.124E+01    0.579E+00
DAV:   2    -0.145258313959E+04    0.37926E+00   -0.22255E+00  4770   0.564E+00    0.306E+00
DAV:   3    -0.145258097018E+04    0.21694E-02   -0.38165E-01  5055   0.158E+00    0.172E+00
DAV:   4    -0.145258726509E+04   -0.62949E-02   -0.12722E-01  4965   0.133E+00    0.757E-01
DAV:   5    -0.145257986443E+04    0.74007E-02   -0.13228E-02  4890   0.514E-01    0.272E-01
DAV:   6    -0.145258021957E+04   -0.35514E-03   -0.58052E-03  4815   0.212E-01    0.100E-01
DAV:   7    -0.145258106656E+04   -0.84699E-03   -0.32681E-04  4305   0.496E-02    0.459E-02
DAV:   8    -0.145258107420E+04   -0.76390E-05   -0.18804E-05  2115   0.187E-02    0.274E-02
DAV:   9    -0.145258111306E+04   -0.38868E-04   -0.14366E-05  2025   0.174E-02    0.935E-03
DAV:  10    -0.145258110675E+04    0.63136E-05   -0.17291E-05  2025   0.873E-03    0.314E-03
DAV:  11    -0.145258109803E+04    0.87237E-05   -0.50395E-06  2025   0.100E-02    0.227E-03
DAV:  12    -0.145258109739E+04    0.63523E-06   -0.15103E-06  2025   0.352E-03
   1 F= -.14525811E+04 E0= -.14525811E+04  d E =-.438395E-61
```

```
 k-point     2 :      -0.5000   -0.5000    0.0000
  band No.  band energies     occupation
    463      -0.9071      2.00000
    464      -0.9070      2.00000
    465      -0.7331      2.00000
    466      -0.7326      2.00000
    467      -0.6384      2.00000
    468      -0.6301      2.00000
    469       2.6613      0.00000
    470       2.6777      0.00000
    471       2.7346      0.00000
    472       2.7498      0.00000
    473       2.7534      0.00000
    474       2.7562      0.00000
 k-point     3 :       0.0000    0.0000    0.0000
  band No.  band energies     occupation
    463      -0.9181      2.00000
    464      -0.9052      2.00000
    465      -0.8771      2.00000
    466      -0.8757      2.00000
    467      -0.8440      2.00000
    468      -0.8401      2.00000
    469       1.1050      0.00000
    470       1.6479      0.00000
    471       1.9746      0.00000
    472       2.0335      0.00000
    473       2.0412      0.00000
    474       2.0710      0.00000
```

In the supercell's zone the valence edge lies at (−0.5, −0.5, 0), and the conduction edge at Γ. The gap at rest is 1.1050 − (−0.6301) = 1.7351 eV, the energy is −1452.5811 eV, and the root mean square force 0.017 eV/Å.

Vibrations mix levels that are closer than a phonon's energy, which here reaches 68 meV. So each edge is followed as the mean of a group of levels, cut off at the widest spacing that starts within 68 meV of the edge and ends beyond 35 meV. That is the mean of 2 levels within 0.008 eV for the valence edge, at −0.6342 eV, and one level for the conduction edge, at 1.1050 eV. Their separation at rest is 1.7392 eV, and its change is taken as the gap's shift.

#### Main supercell at 0 K

Pattern 1, forward: 12 cycles, energy −1450.5992 eV, root mean square force 0.451 eV/Å.

```
 k-point     2 :      -0.5000   -0.5000    0.0000
  band No.  band energies     occupation
    463      -0.8269      2.00000
    464      -0.7994      2.00000
    465      -0.7387      2.00000
    466      -0.7326      2.00000
    467      -0.5997      2.00000
    468      -0.5813      2.00000
    469       1.8872      0.00000
    470       2.0916      0.00000
    471       2.1847      0.00000
    472       2.2287      0.00000
    473       2.3707      0.00000
    474       2.4244      0.00000
 k-point     3 :       0.0000    0.0000    0.0000
  band No.  band energies     occupation
    463      -0.7888      2.00000
    464      -0.7511      2.00000
    465      -0.7092      2.00000
    466      -0.6170      2.00000
    467      -0.5270      2.00000
    468      -0.4567      2.00000
    469       0.9816      0.00000
    470       1.3515      0.00000
    471       1.5672      0.00000
    472       1.6775      0.00000
    473       1.9049      0.00000
    474       1.9428      0.00000
```

Pattern 1, reversed: 12 cycles, energy −1450.5122 eV, root mean square force 0.486 eV/Å.

```
 k-point     2 :      -0.5000   -0.5000    0.0000
  band No.  band energies     occupation
    463      -0.7494      2.00000
    464      -0.6802      2.00000
    465      -0.6435      2.00000
    466      -0.6211      2.00000
    467      -0.4929      2.00000
    468      -0.4216      2.00000
    469       1.6787      0.00000
    470       2.0232      0.00000
    471       2.0244      0.00000
    472       2.0386      0.00000
    473       2.2307      0.00000
    474       2.2998      0.00000
 k-point     3 :       0.0000    0.0000    0.0000
  band No.  band energies     occupation
    463      -0.6953      2.00000
    464      -0.6906      2.00000
    465      -0.6498      2.00000
    466      -0.5329      2.00000
    467      -0.4965      2.00000
    468      -0.4121      2.00000
    469       1.1700      0.00000
    470       1.2941      0.00000
    471       1.4966      0.00000
    472       1.6286      0.00000
    473       1.6717      0.00000
    474       1.9297      0.00000
```

Pattern 2, forward: 12 cycles, energy −1450.5097 eV, root mean square force 0.465 eV/Å.

```
 k-point     2 :      -0.5000   -0.5000    0.0000
  band No.  band energies     occupation
    463      -0.6944      2.00000
    464      -0.5836      2.00000
    465      -0.4936      2.00000
    466      -0.4149      2.00000
    467      -0.1468      2.00000
    468      -0.0221      2.00000
    469       1.8541      0.00000
    470       1.9612      0.00000
    471       1.9987      0.00000
    472       2.1863      0.00000
    473       2.2017      0.00000
    474       2.3371      0.00000
 k-point     3 :       0.0000    0.0000    0.0000
  band No.  band energies     occupation
    463      -0.5845      2.00000
    464      -0.5531      2.00000
    465      -0.5316      2.00000
    466      -0.3756      2.00000
    467      -0.2530      2.00000
    468      -0.1059      2.00000
    469       1.3355      0.00000
    470       1.4143      0.00000
    471       1.5174      0.00000
    472       1.6742      0.00000
    473       1.7355      0.00000
    474       1.7745      0.00000
```

Pattern 2, reversed: 12 cycles, energy −1450.5937 eV, root mean square force 0.450 eV/Å.

```
 k-point     2 :      -0.5000   -0.5000    0.0000
  band No.  band energies     occupation
    463      -0.9541      2.00000
    464      -0.9130      2.00000
    465      -0.8607      2.00000
    466      -0.8152      2.00000
    467      -0.6507      2.00000
    468      -0.5428      2.00000
    469       1.6302      0.00000
    470       2.3154      0.00000
    471       2.4303      0.00000
    472       2.5558      0.00000
    473       2.5748      0.00000
    474       2.6655      0.00000
 k-point     3 :       0.0000    0.0000    0.0000
  band No.  band energies     occupation
    463      -0.7738      2.00000
    464      -0.6688      2.00000
    465      -0.6597      2.00000
    466      -0.6287      2.00000
    467      -0.5907      2.00000
    468      -0.5617      2.00000
    469       0.6561      0.00000
    470       1.2823      0.00000
    471       1.4333      0.00000
    472       1.8988      0.00000
    473       2.0354      0.00000
    474       2.0770      0.00000
```

Pattern 3, forward: 12 cycles, energy −1450.5204 eV, root mean square force 0.462 eV/Å.

```
 k-point     2 :      -0.5000   -0.5000    0.0000
  band No.  band energies     occupation
    463      -0.6550      2.00000
    464      -0.6250      2.00000
    465      -0.4619      2.00000
    466      -0.4317      2.00000
    467      -0.3120      2.00000
    468      -0.2188      0.67735
    469       2.1021      0.00000
    470       2.2141      0.00000
    471       2.2729      0.00000
    472       2.3862      0.00000
    473       2.3973      0.00000
    474       2.4556      0.00000
 k-point     3 :       0.0000    0.0000    0.0000
  band No.  band energies     occupation
    463      -0.6450      2.00000
    464      -0.6410      2.00000
    465      -0.5613      2.00000
    466      -0.4710      2.00000
    467      -0.3990      2.00000
    468      -0.3745      2.00000
    469       1.3540      0.00000
    470       1.6223      0.00000
    471       1.6458      0.00000
    472       1.7009      0.00000
    473       1.8799      0.00000
    474       1.9646      0.00000
```

Pattern 3, reversed: 12 cycles, energy −1450.5382 eV, root mean square force 0.470 eV/Å.

```
 k-point     2 :      -0.5000   -0.5000    0.0000
  band No.  band energies     occupation
    463      -0.9366      2.00000
    464      -0.9220      2.00000
    465      -0.8907      2.00000
    466      -0.8644      2.00000
    467      -0.8519      2.00000
    468      -0.6516      2.00000
    469       1.7681      0.00000
    470       2.2342      0.00000
    471       2.3123      0.00000
    472       2.3866      0.00000
    473       2.4982      0.00000
    474       2.5643      0.00000
 k-point     3 :       0.0000    0.0000    0.0000
  band No.  band energies     occupation
    463      -0.8759      2.00000
    464      -0.8479      2.00000
    465      -0.7876      2.00000
    466      -0.7021      2.00000
    467      -0.5632      2.00000
    468      -0.4953      2.00000
    469       0.7498      0.00000
    470       1.3957      0.00000
    471       1.4788      0.00000
    472       1.7400      0.00000
    473       1.7723      0.00000
    474       2.0293      0.00000
```

| Pattern | Separation, forward (eV) | Reversed (eV) | Their mean (eV) | Less that at rest (meV) | Valence edge's shift (meV) | Conduction edge's shift (meV) |
| --- | --- | --- | --- | --- | --- | --- |
| 1 | 1.5721 | 1.6272 | 1.5997 | −139.6 | +110.4 | −29.2 |
| 2 | 1.4199 | 1.2529 | 1.3364 | −402.9 | +293.7 | −109.2 |
| 3 | 1.6194 | 1.5015 | 1.5605 | −178.8 | +125.7 | −53.1 |

The mean shift of the gap is −240.4 meV, with a standard error of 82.0 meV over the 3 patterns.

#### Main supercell at 150 K

Pattern 1, forward: 12 cycles, energy −1449.6129 eV, root mean square force 0.470 eV/Å.

```
 k-point     2 :      -0.5000   -0.5000    0.0000
  band No.  band energies     occupation
    463      -0.8077      2.00000
    464      -0.7830      2.00000
    465      -0.7140      2.00000
    466      -0.7025      2.00000
    467      -0.6193      2.00000
    468      -0.5989      2.00000
    469       1.8630      0.00000
    470       2.0278      0.00000
    471       2.1606      0.00000
    472       2.1930      0.00000
    473       2.3304      0.00000
    474       2.4141      0.00000
 k-point     3 :       0.0000    0.0000    0.0000
  band No.  band energies     occupation
    463      -0.7857      2.00000
    464      -0.7655      2.00000
    465      -0.7128      2.00000
    466      -0.5205      2.00000
    467      -0.4855      2.00000
    468      -0.4282      1.99928
    469       0.9411      0.00000
    470       1.3291      0.00000
    471       1.5386      0.00000
    472       1.6457      0.00000
    473       1.8755      0.00000
    474       1.8907      0.00000
```

Pattern 1, reversed: 12 cycles, energy −1449.5261 eV, root mean square force 0.507 eV/Å.

```
 k-point     2 :      -0.5000   -0.5000    0.0000
  band No.  band energies     occupation
    463      -0.7251      2.00000
    464      -0.6236      2.00000
    465      -0.5995      2.00000
    466      -0.5269      2.00000
    467      -0.4972      2.00000
    468      -0.3866      1.99960
    469       1.6203      0.00000
    470       1.8644      0.00000
    471       1.9664      0.00000
    472       2.0375      0.00000
    473       2.1998      0.00000
    474       2.2243      0.00000
 k-point     3 :       0.0000    0.0000    0.0000
  band No.  band energies     occupation
    463      -0.6857      2.00000
    464      -0.6443      2.00000
    465      -0.5456      2.00000
    466      -0.5182      2.00000
    467      -0.4801      2.00000
    468      -0.4303      2.00000
    469       1.1649      0.00000
    470       1.2555      0.00000
    471       1.4364      0.00000
    472       1.5839      0.00000
    473       1.6283      0.00000
    474       1.8825      0.00000
```

Pattern 2, forward: 12 cycles, energy −1449.4216 eV, root mean square force 0.499 eV/Å.

```
 k-point     2 :      -0.5000   -0.5000    0.0000
  band No.  band energies     occupation
    463      -0.6417      2.00000
    464      -0.5855      2.00000
    465      -0.4433      2.00000
    466      -0.3997      2.00000
    467      -0.1807      2.00000
    468       0.0243      2.00000
    469       1.7555      0.00000
    470       1.8618      0.00000
    471       1.9292      0.00000
    472       2.1529      0.00000
    473       2.1678      0.00000
    474       2.2802      0.00000
 k-point     3 :       0.0000    0.0000    0.0000
  band No.  band energies     occupation
    463      -0.5783      2.00000
    464      -0.5531      2.00000
    465      -0.5221      2.00000
    466      -0.4243      2.00000
    467      -0.2184      2.00000
    468       0.0114      2.00000
    469       1.3254      0.00000
    470       1.3486      0.00000
    471       1.4734      0.00000
    472       1.6041      0.00000
    473       1.6987      0.00000
    474       1.7486      0.00000
```

Pattern 2, reversed: 12 cycles, energy −1449.6636 eV, root mean square force 0.458 eV/Å.

```
 k-point     2 :      -0.5000   -0.5000    0.0000
  band No.  band energies     occupation
    463      -0.9112      2.00000
    464      -0.9025      2.00000
    465      -0.8297      2.00000
    466      -0.8170      2.00000
    467      -0.5864      2.00000
    468      -0.4589      2.00000
    469       1.5808      0.00000
    470       2.2460      0.00000
    471       2.4324      0.00000
    472       2.4900      0.00000
    473       2.5270      0.00000
    474       2.6045      0.00000
 k-point     3 :       0.0000    0.0000    0.0000
  band No.  band energies     occupation
    463      -0.7119      2.00000
    464      -0.6957      2.00000
    465      -0.6376      2.00000
    466      -0.6016      2.00000
    467      -0.5586      2.00000
    468      -0.5475      2.00000
    469       0.5905      0.00000
    470       1.2391      0.00000
    471       1.4193      0.00000
    472       1.8685      0.00000
    473       2.0119      0.00000
    474       2.0246      0.00000
```

Pattern 3, forward: 12 cycles, energy −1449.4442 eV, root mean square force 0.481 eV/Å.

```
 k-point     2 :      -0.5000   -0.5000    0.0000
  band No.  band energies     occupation
    463      -0.6257      2.00000
    464      -0.5234      2.00000
    465      -0.3445      2.00000
    466      -0.2959      2.00000
    467      -0.1664      2.00000
    468      -0.0121      2.00000
    469       1.9655      0.00000
    470       2.1766      0.00000
    471       2.2314      0.00000
    472       2.2899      0.00000
    473       2.3084      0.00000
    474       2.3519      0.00000
 k-point     3 :       0.0000    0.0000    0.0000
  band No.  band energies     occupation
    463      -0.5176      2.00000
    464      -0.4705      2.00000
    465      -0.4136      2.00000
    466      -0.3357      2.00000
    467      -0.2565      2.00000
    468      -0.1557      2.00000
    469       1.3934      0.00000
    470       1.5389      0.00000
    471       1.6157      0.00000
    472       1.6510      0.00000
    473       1.8420      0.00000
    474       1.9019      0.00000
```

Pattern 3, reversed: 12 cycles, energy −1449.4654 eV, root mean square force 0.496 eV/Å.

```
 k-point     2 :      -0.5000   -0.5000    0.0000
  band No.  band energies     occupation
    463      -0.9396      2.00000
    464      -0.9173      2.00000
    465      -0.9129      2.00000
    466      -0.8953      2.00000
    467      -0.7953      2.00000
    468      -0.5939      2.00000
    469       1.7616      0.00000
    470       2.2505      0.00000
    471       2.3442      0.00000
    472       2.4287      0.00000
    473       2.5482      0.00000
    474       2.6025      0.00000
 k-point     3 :       0.0000    0.0000    0.0000
  band No.  band energies     occupation
    463      -0.8442      2.00000
    464      -0.8053      2.00000
    465      -0.7832      2.00000
    466      -0.6921      2.00000
    467      -0.5258      2.00000
    468      -0.4620      2.00000
    469       0.6468      0.00000
    470       1.2810      0.00000
    471       1.4817      0.00000
    472       1.7581      0.00000
    473       1.8165      0.00000
    474       1.9770      0.00000
```

| Pattern | Separation, forward (eV) | Reversed (eV) | Their mean (eV) | Less that at rest (meV) | Valence edge's shift (meV) | Conduction edge's shift (meV) |
| --- | --- | --- | --- | --- | --- | --- |
| 1 | 1.5502 | 1.6068 | 1.5785 | −160.7 | +108.8 | −52.0 |
| 2 | 1.4036 | 1.1132 | 1.2584 | −480.9 | +333.8 | −147.1 |
| 3 | 1.4827 | 1.3414 | 1.4120 | −327.2 | +242.3 | −84.9 |

The mean shift of the gap is −322.9 meV, with a standard error of 92.4 meV over the 3 patterns.

#### Main supercell at 300 K

Pattern 1, forward: 12 cycles, energy −1447.6751 eV, root mean square force 0.562 eV/Å.

```
 k-point     2 :      -0.5000   -0.5000    0.0000
  band No.  band energies     occupation
    463      -0.8087      2.00000
    464      -0.7121      2.00000
    465      -0.7031      2.00000
    466      -0.6080      2.00000
    467      -0.5809      2.00000
    468      -0.5030      2.00000
    469       1.7545      0.00000
    470       1.8938      0.00000
    471       2.0680      0.00000
    472       2.0868      0.00000
    473       2.2399      0.00000
    474       2.3436      0.00000
 k-point     3 :       0.0000    0.0000    0.0000
  band No.  band energies     occupation
    463      -0.7310      2.00000
    464      -0.7052      2.00000
    465      -0.6868      2.00000
    466      -0.4093      2.00000
    467      -0.3650      1.99935
    468      -0.3381      1.86953
    469       0.8695      0.00000
    470       1.2383      0.00000
    471       1.4883      0.00000
    472       1.5660      0.00000
    473       1.7672      0.00000
    474       1.8010      0.00000
```

Pattern 1, reversed: 12 cycles, energy −1447.5367 eV, root mean square force 0.591 eV/Å.

```
 k-point     2 :      -0.5000   -0.5000    0.0000
  band No.  band energies     occupation
    463      -0.6473      2.00000
    464      -0.5774      2.00000
    465      -0.5458      2.00000
    466      -0.4889      2.00000
    467      -0.3891      2.00000
    468      -0.3029      0.90689
    469       1.4520      0.00000
    470       1.6472      0.00000
    471       1.8122      0.00000
    472       1.9458      0.00000
    473       2.0728      0.00000
    474       2.0814      0.00000
 k-point     3 :       0.0000    0.0000    0.0000
  band No.  band energies     occupation
    463      -0.6289      2.00000
    464      -0.5854      2.00000
    465      -0.4833      2.00000
    466      -0.4070      2.00000
    467      -0.3928      2.00000
    468      -0.3706      2.00000
    469       1.1221      0.00000
    470       1.1321      0.00000
    471       1.3252      0.00000
    472       1.4751      0.00000
    473       1.5366      0.00000
    474       1.7563      0.00000
```

Pattern 2, forward: 12 cycles, energy −1447.3138 eV, root mean square force 0.596 eV/Å.

```
 k-point     2 :      -0.5000   -0.5000    0.0000
  band No.  band energies     occupation
    463      -0.6022      2.00000
    464      -0.4043      2.00000
    465      -0.3627      2.00000
    466      -0.2914      2.00000
    467      -0.1406      2.00000
    468       0.1911      2.00000
    469       1.5364      0.00000
    470       1.6496      0.00000
    471       1.7618      0.00000
    472       2.0416      0.00000
    473       2.0543      0.00000
    474       2.1584      0.00000
 k-point     3 :       0.0000    0.0000    0.0000
  band No.  band energies     occupation
    463      -0.4826      2.00000
    464      -0.4719      2.00000
    465      -0.4385      2.00000
    466      -0.3708      2.00000
    467      -0.0825      2.00000
    468       0.2548      2.00000
    469       1.1764      0.00000
    470       1.3068      0.00000
    471       1.3469      0.00000
    472       1.4302      0.00000
    473       1.6173      0.00000
    474       1.6973      0.00000
```

Pattern 2, reversed: 12 cycles, energy −1447.8205 eV, root mean square force 0.521 eV/Å.

```
 k-point     2 :      -0.5000   -0.5000    0.0000
  band No.  band energies     occupation
    463      -0.8279      2.00000
    464      -0.8207      2.00000
    465      -0.8020      2.00000
    466      -0.6880      2.00000
    467      -0.4812      2.00000
    468      -0.3494      2.00000
    469       1.4144      0.00000
    470       2.0783      0.00000
    471       2.3771      0.00000
    472       2.4042      0.00000
    473       2.4327      0.00000
    474       2.4605      0.00000
 k-point     3 :       0.0000    0.0000    0.0000
  band No.  band energies     occupation
    463      -0.6848      2.00000
    464      -0.6485      2.00000
    465      -0.5863      2.00000
    466      -0.5156      2.00000
    467      -0.4932      2.00000
    468      -0.3933      2.00000
    469       0.4299      0.00000
    470       1.0946      0.00000
    471       1.3503      0.00000
    472       1.7836      0.00000
    473       1.8910      0.00000
    474       1.9868      0.00000
```

Pattern 3, forward: 12 cycles, energy −1447.3662 eV, root mean square force 0.569 eV/Å.

```
 k-point     2 :      -0.5000   -0.5000    0.0000
  band No.  band energies     occupation
    463      -0.4219      2.00000
    464      -0.3751      2.00000
    465      -0.2253      2.00000
    466      -0.1402      2.00000
    467       0.0461      2.00000
    468       0.2767      0.00000
    469       1.7237      0.00000
    470       2.0114      0.00000
    471       2.1084      0.00000
    472       2.1460      0.00000
    473       2.1631      0.00000
    474       2.1995      0.00000
 k-point     3 :       0.0000    0.0000    0.0000
  band No.  band energies     occupation
    463      -0.3889      2.00000
    464      -0.3215      2.00000
    465      -0.2086      2.00000
    466      -0.1077      2.00000
    467      -0.0514      2.00000
    468       0.1479      1.99941
    469       1.3689      0.00000
    470       1.4366      0.00000
    471       1.5030      0.00000
    472       1.5436      0.00000
    473       1.7218      0.00000
    474       1.8183      0.00000
```

Pattern 3, reversed: 12 cycles, energy −1447.3712 eV, root mean square force 0.581 eV/Å.

```
 k-point     2 :      -0.5000   -0.5000    0.0000
  band No.  band energies     occupation
    463      -0.8735      2.00000
    464      -0.8362      2.00000
    465      -0.8172      2.00000
    466      -0.7931      2.00000
    467      -0.6936      2.00000
    468      -0.5562      2.00000
    469       1.6499      0.00000
    470       2.1803      0.00000
    471       2.2880      0.00000
    472       2.4075      0.00000
    473       2.5081      0.00000
    474       2.5872      0.00000
 k-point     3 :       0.0000    0.0000    0.0000
  band No.  band energies     occupation
    463      -0.7512      2.00000
    464      -0.7489      2.00000
    465      -0.7088      2.00000
    466      -0.6271      2.00000
    467      -0.4434      1.99992
    468      -0.3814      0.66639
    469       0.4660      0.00000
    470       1.1120      0.00000
    471       1.3943      0.00000
    472       1.7082      0.00000
    473       1.7613      0.00000
    474       1.9221      0.00000
```

| Pattern | Separation, forward (eV) | Reversed (eV) | Their mean (eV) | Less that at rest (meV) | Valence edge's shift (meV) | Conduction edge's shift (meV) |
| --- | --- | --- | --- | --- | --- | --- |
| 1 | 1.4114 | 1.4681 | 1.4398 | −299.5 | +190.3 | −109.2 |
| 2 | 1.1511 | 0.8452 | 0.9982 | −741.1 | +439.2 | −301.9 |
| 3 | 1.2075 | 1.0909 | 1.1492 | −590.0 | +402.5 | −187.5 |

The mean shift of the gap is −543.5 meV, with a standard error of 129.6 meV over the 3 patterns.

### The small supercell, of 54 atoms

At rest its 468 electrons fill 234 bands. VASP's settings, its cycles and its levels round the gap were:

```
ENCUT = 500
EDIFF = 1.62e-05
NBANDS = 283
ISMEAR = 0
SIGMA = 0.02
METAGGA = R2SCAN
LUSE_VDW = True
BPARAM = 11.95
CPARAM = 0.0093
ISYM = -1
```

```
       N       E                     dE             d eps       ncg     rms          rms(c)
DAV:   1    -0.726952502986E+03   -0.72695E+03   -0.95672E+00  2175   0.124E+01    0.418E+00
DAV:   2    -0.726752320238E+03    0.20018E+00   -0.11402E+00  2445   0.563E+00    0.221E+00
DAV:   3    -0.726754303150E+03   -0.19829E-02   -0.19661E-01  2550   0.165E+00    0.119E+00
DAV:   4    -0.726756827131E+03   -0.25240E-02   -0.63871E-02  2490   0.133E+00    0.549E-01
DAV:   5    -0.726752418415E+03    0.44087E-02   -0.64897E-03  2400   0.511E-01    0.192E-01
DAV:   6    -0.726752899715E+03   -0.48130E-03   -0.30219E-03  2460   0.220E-01    0.734E-02
DAV:   7    -0.726753233855E+03   -0.33414E-03   -0.14588E-04  2100   0.481E-02    0.290E-02
DAV:   8    -0.726753272549E+03   -0.38694E-04   -0.13547E-05  1110   0.200E-02    0.190E-02
DAV:   9    -0.726753279661E+03   -0.71121E-05   -0.71089E-06  1035   0.178E-02    0.819E-03
DAV:  10    -0.726753268198E+03    0.11464E-04   -0.67487E-06  1035   0.905E-03    0.297E-03
DAV:  11    -0.726753258341E+03    0.98567E-05   -0.24630E-06  1035   0.951E-03    0.285E-03
DAV:  12    -0.726753261298E+03   -0.29576E-05   -0.92720E-07  1035   0.398E-03
   1 F= -.72675326E+03 E0= -.72675326E+03  d E =-.154725-166
```

```
 k-point     2 :       0.0000   -0.5000    0.0000
  band No.  band energies     occupation
    229      -0.9007      2.00000
    230      -0.9004      2.00000
    231      -0.7254      2.00000
    232      -0.7254      2.00000
    233      -0.6307      2.00000
    234      -0.6215      2.00000
    235       2.6482      0.00000
    236       2.6660      0.00000
    237       2.7403      0.00000
    238       2.7432      0.00000
    239       2.7914      0.00000
    240       2.7930      0.00000
 k-point     3 :       0.0000    0.0000    0.0000
  band No.  band energies     occupation
    229      -0.9933      2.00000
    230      -0.9559      2.00000
    231      -0.9323      2.00000
    232      -0.8994      2.00000
    233      -0.8906      2.00000
    234      -0.8721      2.00000
    235       1.1089      0.00000
    236       1.6504      0.00000
    237       1.9663      0.00000
    238       2.0221      0.00000
    239       2.0300      0.00000
    240       2.0599      0.00000
```

In the supercell's zone the valence edge lies at (0, −0.5, 0), and the conduction edge at Γ. The gap at rest is 1.1089 − (−0.6215) = 1.7304 eV, the energy is −726.7533 eV, and the root mean square force 0.052 eV/Å.

Vibrations mix levels that are closer than a phonon's energy, which here reaches 68 meV. So each edge is followed as the mean of a group of levels, cut off at the widest spacing that starts within 68 meV of the edge and ends beyond 35 meV. That is the mean of 2 levels within 0.009 eV for the valence edge, at −0.6261 eV, and one level for the conduction edge, at 1.1089 eV. Their separation at rest is 1.7350 eV, and its change is taken as the gap's shift.

#### Small supercell at 300 K

Pattern 2, forward: 12 cycles, energy −724.3491 eV, root mean square force 0.548 eV/Å.

```
 k-point     2 :       0.0000   -0.5000    0.0000
  band No.  band energies     occupation
    229      -0.6767      2.00000
    230      -0.6362      2.00000
    231      -0.4101      2.00000
    232      -0.2425      2.00000
    233      -0.0802      2.00000
    234       0.0018      2.00000
    235       1.1487      0.00000
    236       1.5013      0.00000
    237       1.7397      0.00000
    238       1.9353      0.00000
    239       2.4093      0.00000
    240       2.4721      0.00000
 k-point     3 :       0.0000    0.0000    0.0000
  band No.  band energies     occupation
    229      -0.5321      2.00000
    230      -0.4319      2.00000
    231      -0.2646      2.00000
    232      -0.1713      2.00000
    233       0.1260      2.00000
    234       0.1927      1.98748
    235       0.2445      0.24308
    236       0.6159      0.00000
    237       0.9328      0.00000
    238       1.2900      0.00000
    239       1.4999      0.00000
    240       1.5718      0.00000
```

Pattern 2, reversed: 12 cycles, energy −724.4368 eV, root mean square force 0.615 eV/Å.

```
 k-point     2 :       0.0000   -0.5000    0.0000
  band No.  band energies     occupation
    229      -0.3740      2.00000
    230      -0.2953      2.00000
    231      -0.1464      2.00000
    232      -0.0541      2.00000
    233      -0.0422      2.00000
    234       0.0571      1.98174
    235       1.0823      0.00000
    236       1.4287      0.00000
    237       1.7956      0.00000
    238       2.0003      0.00000
    239       2.1347      0.00000
    240       2.4524      0.00000
 k-point     3 :       0.0000    0.0000    0.0000
  band No.  band energies     occupation
    229      -0.4445      2.00000
    230      -0.3701      2.00000
    231      -0.2945      2.00000
    232      -0.1022      2.00000
    233       0.0278      1.99999
    234       0.0594      1.97199
    235       0.5399      0.00000
    236       1.0112      0.00000
    237       1.2770      0.00000
    238       1.5423      0.00000
    239       1.7069      0.00000
    240       1.9134      0.00000
```

| Pattern | Separation, forward (eV) | Reversed (eV) | Their mean (eV) | Less that at rest (meV) | Valence edge's shift (meV) | Conduction edge's shift (meV) |
| --- | --- | --- | --- | --- | --- | --- |
| 2 | 0.2837 | 0.5325 | 0.4081 | −1326.9 | +610.2 | −716.7 |

The mean shift of the gap is −1326.9 meV, from one pattern.

Pattern 1 at 300 K isn't used, since a run didn't finish.

### Wider groups of levels

Displacements also make the edge's levels repel those a little further out. That narrows the gap in the real crystal too, but a supercell holds only a few of those levels, and one that happens to lie close can push far too hard. In a flat band the outermost level is also just that of the site which the displacements favour most. The mean of a wider group, cut off at the widest spacing between 0.15 and 0.35 eV from the edge, has none of these effects among its own levels, real or not, though it keeps those with deeper ones, and may take in other bands that move differently. Its difference from the edge's own shift is counted as an error. In the main supercell the wide groups have 4 and 1 of the valence and conduction levels, whose means lie 1.7885 eV apart at rest. In the small supercell the wide groups have 6 and 1 of the valence and conduction levels, whose means lie 1.8596 eV apart at rest.

| Supercell | T (K) | Pattern | Separation, forward (eV) | Reversed (eV) | Their mean less that at rest (meV) |
| --- | --- | --- | --- | --- | --- |
| Main | 0 | 1 | 1.6447 | 1.7148 | −108.8 |
| Main | 0 | 2 | 1.6048 | 1.3735 | −299.4 |
| Main | 0 | 3 | 1.7101 | 1.5644 | −151.3 |
| Main | 150 | 1 | 1.5998 | 1.6675 | −154.9 |
| Main | 150 | 2 | 1.5753 | 1.2635 | −369.2 |
| Main | 150 | 3 | 1.5981 | 1.4462 | −266.4 |
| Main | 300 | 1 | 1.4683 | 1.5538 | −277.5 |
| Main | 300 | 2 | 1.3273 | 1.0100 | −619.9 |
| Main | 300 | 3 | 1.3796 | 1.1810 | −508.2 |
| Small | 300 | 2 | 0.5851 | 0.6824 | −1225.8 |

### The amplitudes against DFT's forces

The displaced supercells also test the amplitudes. DFT's forces F do the work W = −F·u against the displacements u, which for harmonic motion is twice the energy E above rest. So 2E − W/2 is the quadratic part of DFT's energy, which should equal the potential's harmonic energy, and W/2 − E is the quartic part.

| T (K) | Pattern | Potential's harmonic energy (eV) | E, mean of the pair (eV) | W, mean of the pair (eV) | Quadratic part (eV) | Quartic part (eV) |
| --- | --- | --- | --- | --- | --- | --- |
| 0 | 1 | 1.975 | 2.025 | 4.124 | 1.989 | 0.037 |
| 0 | 2 | 1.975 | 2.029 | 4.147 | 1.985 | 0.044 |
| 0 | 3 | 1.975 | 2.052 | 4.180 | 2.014 | 0.038 |
| 150 | 1 | 2.880 | 3.012 | 6.222 | 2.912 | 0.099 |
| 150 | 2 | 2.880 | 3.038 | 6.269 | 2.942 | 0.096 |
| 150 | 3 | 2.880 | 3.126 | 6.462 | 3.022 | 0.105 |
| 300 | 1 | 4.587 | 4.975 | 10.575 | 4.663 | 0.312 |
| 300 | 2 | 4.587 | 5.014 | 10.608 | 4.724 | 0.290 |
| 300 | 3 | 4.587 | 5.212 | 11.227 | 4.811 | 0.401 |

The mean work over twice the potential's mean harmonic energy is r = 1.051 at 0 K, r = 1.097 at 150 K and r = 1.178 at 300 K. A ratio above 1, from either part, means that DFT's own amplitudes would be smaller. Their squares, and with them the shift, go as 1/√r at 0 K and nearer to 1/r when warm.

### Polar waves longer than the supercell

A periodic supercell holds no wave longer than itself, and so misses the long-range field of those longitudinal optical phonons, which binds a free electron and a free hole. That part is added by Fröhlich's model, to lowest order, over a sphere of wave vectors with the volume of the supercell's zone. Its radius is q = (6π²/1959)^(1/3) = 0.3115 Å⁻¹. A phonon of energy ħω and strength s moves an edge of mass m into the gap by s (e²k/π) [(n + 1) arctan(q/k) + (n/2) ln|(q − k)/(q + k)|], where k = √(2mω/ħ), n is its Bose occupation and e² = 14.400 eV Å. The second term, for absorption, works against the first, so this part need not grow on warming. Its singularity at q = k is rounded off over a tenth of k.

The phonons and strengths are the poles of the inverse of the direction-averaged permittivity, from this structure's Born charges, modes at Γ and electronic permittivity, ε∞ = 2.884. Those three are taken from the calculation of the permittivity and Born charges, by perturbation theory and finite displacements. The strengths add up to 0.1859, which is 1/ε∞ less the inverse of the static permittivity. The bands' curvatures are second differences of VASP's r²SCAN levels in the relaxed structure, at each edge and 0.05 Å⁻¹ to either side of it:

| Inverse mass (1/mₑ) | Along x | Along y | Along z |
| --- | --- | --- | --- |
| Holes | 0.294 | −0.094 | 0.000 |
| Electrons | 2.173 | 1.512 | 0.000 |

The masses are the inverses of these, and are capped at 50 electron masses. An inverse mass under 0.1 means that the level moves by under 1 meV over that step, or the wrong way, so it shows little more than that the band is flat there. The formula is averaged over 400 directions d, along each of which the inverse mass is the sum of d²/m over x, y and z.

| Phonon (meV) | Strength s | Hole at 0 K (meV) | Electron at 0 K (meV) | Hole at 150 K (meV) | Electron at 150 K (meV) | Hole at 300 K (meV) | Electron at 300 K (meV) |
| --- | --- | --- | --- | --- | --- | --- | --- |
| 2.52 | 0.0002 | 0.1 | 0.0 | 0.5 | 0.2 | 0.9 | 0.4 |
| 4.22 | 0.0002 | 0.1 | 0.0 | 0.2 | 0.1 | 0.4 | 0.2 |
| 6.02 | 0.0002 | 0.2 | 0.1 | 0.3 | 0.1 | 0.4 | 0.3 |
| 6.29 | 0.0003 | 0.2 | 0.1 | 0.3 | 0.2 | 0.5 | 0.3 |
| 7.17 | 0.0002 | 0.2 | 0.1 | 0.2 | 0.1 | 0.3 | 0.3 |
| 7.86 | 0.0001 | 0.1 | 0.0 | 0.1 | 0.1 | 0.1 | 0.1 |
| 8.57 | 0.0003 | 0.2 | 0.1 | 0.3 | 0.2 | 0.3 | 0.3 |
| 8.64 | 0.0014 | 1.2 | 0.5 | 1.3 | 0.8 | 1.4 | 1.4 |
| 8.72 | 0.0005 | 0.4 | 0.2 | 0.5 | 0.3 | 0.5 | 0.5 |
| 9.40 | 0.0009 | 0.8 | 0.3 | 0.8 | 0.6 | 0.9 | 0.9 |
| 9.93 | 0.0005 | 0.5 | 0.2 | 0.5 | 0.3 | 0.5 | 0.5 |
| 10.28 | 0.0079 | 6.9 | 2.8 | 7.0 | 4.6 | 7.1 | 7.2 |
| 10.46 | 0.0053 | 4.6 | 1.9 | 4.7 | 3.0 | 4.7 | 4.8 |
| 10.61 | 0.0003 | 0.3 | 0.1 | 0.3 | 0.2 | 0.3 | 0.3 |
| 10.99 | 0.0002 | 0.2 | 0.1 | 0.2 | 0.1 | 0.2 | 0.2 |
| 11.34 | 0.0007 | 0.6 | 0.3 | 0.6 | 0.4 | 0.6 | 0.6 |
| 12.20 | 0.0001 | 0.1 | 0.0 | 0.1 | 0.1 | 0.1 | 0.1 |
| 12.56 | 0.0003 | 0.3 | 0.1 | 0.3 | 0.2 | 0.3 | 0.3 |
| 12.96 | 0.0004 | 0.3 | 0.1 | 0.3 | 0.2 | 0.3 | 0.3 |
| 13.19 | 0.0018 | 1.6 | 0.7 | 1.6 | 1.0 | 1.5 | 1.5 |
| 13.53 | 0.0022 | 2.0 | 0.9 | 2.0 | 1.2 | 1.9 | 1.8 |
| 13.99 | 0.0005 | 0.5 | 0.2 | 0.5 | 0.3 | 0.5 | 0.4 |
| 14.11 | 0.0002 | 0.2 | 0.1 | 0.2 | 0.1 | 0.1 | 0.1 |
| 14.80 | 0.0002 | 0.2 | 0.1 | 0.2 | 0.1 | 0.2 | 0.2 |
| 14.85 | 0.0010 | 0.9 | 0.4 | 0.9 | 0.5 | 0.8 | 0.8 |
| 15.79 | 0.0003 | 0.3 | 0.1 | 0.3 | 0.2 | 0.2 | 0.2 |
| 15.89 | 0.0003 | 0.3 | 0.1 | 0.3 | 0.2 | 0.3 | 0.2 |
| 16.00 | 0.0006 | 0.6 | 0.3 | 0.6 | 0.3 | 0.5 | 0.5 |
| 16.86 | 0.0004 | 0.4 | 0.2 | 0.4 | 0.2 | 0.3 | 0.3 |
| 18.04 | 0.0004 | 0.4 | 0.2 | 0.4 | 0.2 | 0.3 | 0.3 |
| 20.43 | 0.0031 | 3.2 | 1.4 | 3.1 | 1.7 | 2.8 | 2.3 |
| 21.10 | 0.0129 | 13.2 | 6.0 | 12.7 | 7.0 | 11.6 | 9.3 |
| 24.57 | 0.0002 | 0.2 | 0.1 | 0.2 | 0.1 | 0.2 | 0.2 |
| 25.87 | 0.0003 | 0.3 | 0.2 | 0.3 | 0.2 | 0.3 | 0.2 |
| 26.19 | 0.0008 | 0.8 | 0.4 | 0.8 | 0.4 | 0.7 | 0.5 |
| 26.22 | 0.0002 | 0.2 | 0.1 | 0.2 | 0.1 | 0.1 | 0.1 |
| 26.33 | 0.0005 | 0.5 | 0.3 | 0.5 | 0.3 | 0.5 | 0.4 |
| 26.82 | 0.0008 | 0.8 | 0.4 | 0.8 | 0.4 | 0.7 | 0.5 |
| 27.37 | 0.0019 | 2.1 | 1.0 | 2.0 | 1.1 | 1.8 | 1.3 |
| 27.71 | 0.0268 | 28.9 | 13.8 | 28.1 | 15.0 | 25.7 | 18.6 |
| 28.14 | 0.0229 | 24.8 | 11.9 | 24.1 | 12.9 | 22.1 | 15.9 |
| 28.45 | 0.0012 | 1.3 | 0.6 | 1.3 | 0.7 | 1.2 | 0.8 |
| 29.35 | 0.0013 | 1.4 | 0.7 | 1.4 | 0.7 | 1.3 | 0.9 |
| 29.72 | 0.0003 | 0.3 | 0.2 | 0.3 | 0.2 | 0.3 | 0.2 |
| 32.39 | 0.0012 | 1.4 | 0.7 | 1.3 | 0.7 | 1.2 | 0.8 |
| 33.09 | 0.0003 | 0.4 | 0.2 | 0.4 | 0.2 | 0.3 | 0.2 |
| 33.23 | 0.0004 | 0.4 | 0.2 | 0.4 | 0.2 | 0.4 | 0.3 |
| 42.65 | 0.0075 | 8.7 | 4.5 | 8.6 | 4.6 | 8.1 | 5.1 |
| 51.13 | 0.0021 | 2.4 | 1.3 | 2.4 | 1.3 | 2.3 | 1.4 |
| 52.17 | 0.0003 | 0.3 | 0.2 | 0.3 | 0.2 | 0.3 | 0.2 |
| 53.28 | 0.0089 | 10.7 | 5.8 | 10.6 | 5.9 | 10.1 | 6.3 |
| 53.43 | 0.0107 | 12.8 | 7.0 | 12.7 | 7.1 | 12.2 | 7.5 |
| 54.48 | 0.0014 | 1.7 | 0.9 | 1.7 | 0.9 | 1.6 | 1.0 |
| 59.47 | 0.0004 | 0.5 | 0.3 | 0.5 | 0.3 | 0.5 | 0.3 |
| 61.78 | 0.0001 | 0.2 | 0.1 | 0.2 | 0.1 | 0.2 | 0.1 |
| 62.64 | 0.0008 | 1.0 | 0.5 | 1.0 | 0.5 | 0.9 | 0.6 |
| 63.19 | 0.0013 | 1.5 | 0.9 | 1.5 | 0.9 | 1.5 | 0.9 |
| 63.40 | 0.0013 | 1.6 | 0.9 | 1.6 | 0.9 | 1.6 | 1.0 |
| 66.03 | 0.0078 | 9.6 | 5.5 | 9.6 | 5.5 | 9.4 | 5.7 |
| 67.09 | 0.0067 | 8.3 | 4.8 | 8.3 | 4.8 | 8.0 | 4.9 |
| 67.31 | 0.0195 | 24.0 | 13.8 | 24.0 | 13.8 | 23.4 | 14.3 |
| 68.56 | 0.0108 | 13.3 | 7.7 | 13.3 | 7.7 | 13.0 | 8.0 |
| 69.05 | 0.0004 | 0.5 | 0.3 | 0.5 | 0.3 | 0.4 | 0.3 |
| 70.19 | 0.0023 | 2.9 | 1.7 | 2.9 | 1.7 | 2.8 | 1.7 |
| 71.77 | 0.0004 | 0.5 | 0.3 | 0.5 | 0.3 | 0.5 | 0.3 |
| Sum | 0.1859 | 205.6 | 104.7 | 203.7 | 115.0 | 194.6 | 137.5 |

Both edges move into the gap, so its shift is minus their sum. A band isn't parabolic over the whole sphere, so the sum is repeated with every mass halved and doubled, and the larger change is its error bar.

| T (K) | Shift of the gap (meV) | With the masses halved | Doubled | Error bar |
| --- | --- | --- | --- | --- |
| 0 | −310.3 | −261.0 | −358.4 | 49.3 |
| 150 | −318.7 | −275.2 | −361.9 | 43.5 |
| 300 | −332.1 | −300.5 | −365.3 | 33.2 |

Fröhlich's coupling constant, the sum of s e²k/2ħω averaged over directions, is 15.25 for holes and 4.32 for electrons with these masses. The carriers' calculation uses its own bands' thermally averaged masses and one effective phonon, so its constants differ.

### Thermal expansion

The supercells keep the static lattice. In the calculation of compression and biaxial strain, VASP's relaxations under pressure changed this polymorph's gap by dE/d ln V = 13.20 eV. The calculation of thermal expansion and heat capacity works to first order in the phonons' Grüneisen tensors, in the structure search's learned potential, which isn't PET-MAD. It gave the volume's expansion coefficient, in 10⁻⁶/K, as 139.6 at 100 K, 155.3 at 200 K and 157.9 at 300 K. That is joined by straight lines from zero at 0 K and integrated. This leaves out the expansion by zero-point motion, and takes the cell to swell in the shape in which it shrinks under pressure.

| T (K) | ΔV/V | Shift of the gap (meV) |
| --- | --- | --- |
| 150 | 0.01416 | 13.20 eV × 0.01416 = +186.8 |
| 300 | 0.03739 | 13.20 eV × 0.03739 = +493.3 |

### Error bars and the sum

The sampling error is the standard error over the patterns. The error from the choice of levels is the difference from the wide groups' mean shifts, of −186.5 meV at 0 K, −263.5 meV at 150 K and −468.6 meV at 300 K. The error from the size is the difference between the two supercells' wide groups at 300 K, |−468.6 − (−1225.8)| = 757.3 meV, or that difference's standard error of 100.8 meV if it is more. It includes the smaller supercell's sampling noise and its coarser sum over the electrons' wave vectors, and tests no direction in which the two are equally long. At another temperature it is multiplied by the ratio of the wide groups' shifts, capped at 2. The error from the amplitudes is the shift times |1/√r − 1| at 0 K, and times |1/r − 1| above.

| T (K) | Sampling (meV) | Choice of levels (meV) | Supercell's size, by the wider groups (meV) | Amplitudes (meV) | In quadrature (meV) | DFT's restoring work over the harmonic one |
| --- | --- | --- | --- | --- | --- | --- |
| 0 | 82.0 | 53.9 | 301.4 | 5.9 | 317.0 | 1.05 |
| 150 | 92.4 | 59.4 | 425.9 | 28.5 | 440.7 | 1.10 |
| 300 | 129.6 | 75.0 | 757.3 | 82.0 | 776.3 | 1.18 |

The parts add up as follows, and their bars in quadrature.

| T (K) | In the supercell (meV) | By longer polar waves (meV) | By expansion (meV) | In all (meV) |
| --- | --- | --- | --- | --- |
| 0 | −240 ± 317 | −310 ± 49 | 0 | −550 ± 321 |
| 150 | −323 ± 441 | −319 ± 44 | +187 | −455 ± 443 |
| 300 | −544 ± 776 | −332 ± 33 | +493 | −383 ± 777 |

Between 150 and 300 K the slope is (−383 − (−455))/150 = +0.480 meV/K. The patterns' own slopes in the supercell are −0.925, −1.735 and −1.752 meV/K, with a standard error of 0.273. The errors from the levels, the size and the amplitudes change between those temperatures by 0.104, 2.209 and 0.357 meV/K, and all four in quadrature give ±2.257 meV/K.

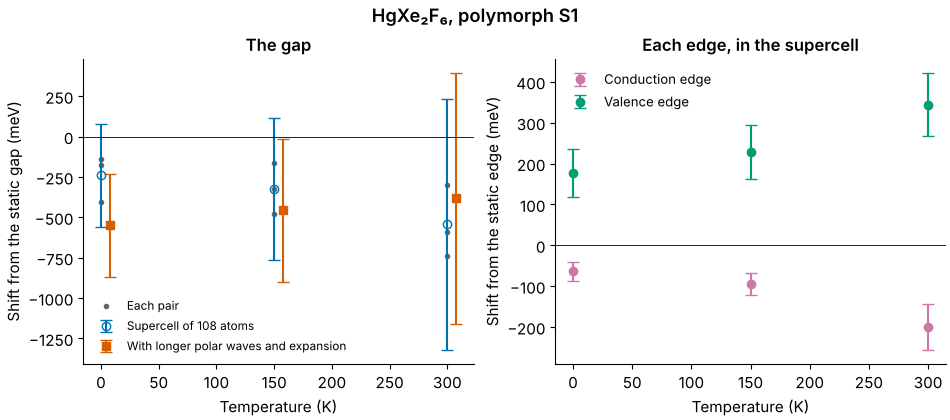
The gap's shift from its value with the atoms at rest, with its error bars (left), and each edge's shift in the main supercell, with its standard error (right). Points of one temperature are set a little apart.

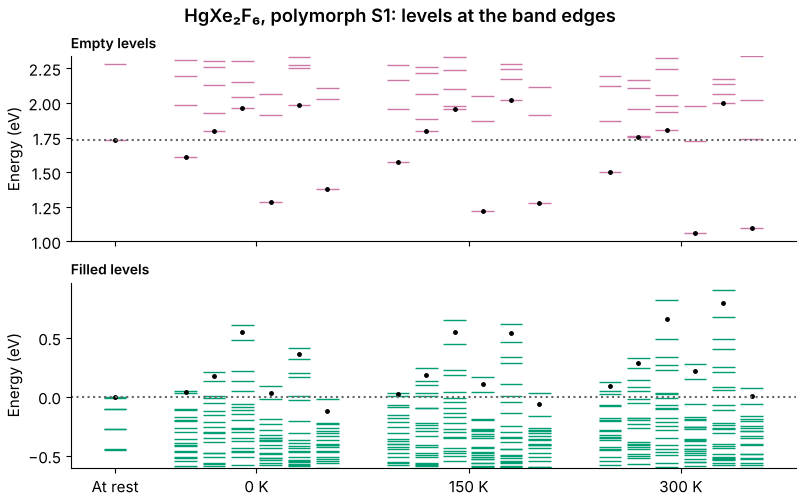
The levels at each band edge's wave vector in the main supercell, at rest and in each displaced arrangement that is used, measured from the highest filled level at rest. Black dots are the means that stand for the edges, and the dotted lines are those at rest.

### Limits

No bar covers the functional's error in the coupling, or the error of the expansion's part. Self-trapping and spin–orbit coupling are left out. Each edge is followed at one wave vector, and another may pass it.

3 of the supercell's 321 modes are imaginary or under 0.25 THz in the potential. They are given no amplitude, so their part of the harmonic shift is missing and no bar covers it.

The phonons are those of the potential's own structure, whose atoms lie up to 0.20 Å from DFT's.

Fröhlich's coupling constant is 15.3 for holes and 4.3 for electrons, from the masses at the very edges and summed over all polar phonons (thermally averaged masses and one effective phonon, as used for mobility, give other values). The longer polar waves are taken only to lowest order, which no bar covers.

The longer polar waves' part is for a free electron and a free hole, and would be smaller for a bound pair. Its bar is from halving and doubling the masses.

The expansion by zero-point motion is left out.

Harmonic motion would pass 25 pm at 600 K, so no harmonic displacements were made above 300 K.

### Wall time and hardware

Phonons by finite displacements in PET-MAD, supercells of 108 and 54 atoms: 225 s of wall time on 16 virtual x86-64 CPUs (AMD EPYC), loading included

Further known sources of error: the form of the fit or interpolation.

## Molecular dynamics of HgXe2F6, polymorph S1

Classical molecular dynamics in a learned interatomic potential, by velocity Verlet with stochastic rescaling of the velocities and of the cell, which sample the constant-temperature, constant-pressure ensemble. It asks whether the structure survives heat, where it melts, and how its atoms move. The nuclei are classical, which overstates the heat capacity and the expansion of light or stiffly bound atoms near room temperature, and understates their motion. The potential has no explicit electrons. The runs last tens of picoseconds in small boxes, so surviving them shows that nothing happens quickly, and says nothing of slow decomposition.

### The box

Relaxed again in the learned potential, the cell has 54 atoms, with a = 3.980, b = 4.282 and c = 58.275 Å, α = 90.0°, β = 90.0° and γ = 90.0°. Its volume is 18.392 Å³ per atom, 1.4% more than in r²SCAN+rVV10. This is the smallest cell with its shortest edges, and all directions below refer to it.

| Atom | Element | x | y | z |
| --- | --- | --- | --- | --- |
| 1 | F | 0.0720 | 0.5000 | 0.3613 |
| 2 | F | 0.5719 | 0.0000 | 0.3698 |
| 3 | F | 0.5717 | 0.0000 | 0.4213 |
| 4 | F | 0.0717 | 0.5000 | 0.4299 |
| 5 | F | 0.0721 | 0.5000 | 0.4814 |
| 6 | F | 0.5724 | 0.0000 | 0.4899 |
| 7 | F | 0.5754 | 0.0000 | 0.1811 |
| 8 | F | 0.0753 | 0.5000 | 0.1897 |
| 9 | F | 0.0740 | 0.5000 | 0.2412 |
| 10 | F | 0.5739 | 0.0000 | 0.2497 |
| 11 | F | 0.5728 | 0.0000 | 0.3012 |
| 12 | F | 0.0727 | 0.5000 | 0.3098 |
| 13 | F | 0.0856 | 0.5000 | 0.0011 |
| 14 | F | 0.5773 | 0.0000 | 0.0093 |
| 15 | F | 0.5792 | 0.0000 | 0.0611 |
| 16 | F | 0.0782 | 0.5000 | 0.0697 |
| 17 | F | 0.0770 | 0.5000 | 0.1211 |
| 18 | F | 0.5768 | 0.0000 | 0.1297 |
| 19 | F | 0.7421 | 0.0000 | 0.8513 |
| 20 | F | 0.2429 | 0.5000 | 0.8515 |
| 21 | F | 0.4660 | 0.5000 | 0.8975 |
| 22 | F | 0.9583 | 0.0000 | 0.8971 |
| 23 | F | 0.6272 | 0.0000 | 0.9407 |
| 24 | F | 0.1720 | 0.5000 | 0.9468 |
| 25 | F | 0.4575 | 0.5000 | 0.7139 |
| 26 | F | 0.9649 | 0.0000 | 0.7135 |
| 27 | F | 0.7426 | 0.0000 | 0.7595 |
| 28 | F | 0.2416 | 0.5000 | 0.7597 |
| 29 | F | 0.4595 | 0.5000 | 0.8056 |
| 30 | F | 0.9594 | 0.0000 | 0.8054 |
| 31 | F | 0.5733 | 0.0000 | 0.5414 |
| 32 | F | 0.0744 | 0.5000 | 0.5500 |
| 33 | F | 0.0732 | 0.5000 | 0.6018 |
| 34 | F | 0.5818 | 0.0000 | 0.6100 |
| 35 | F | 0.6707 | 0.0000 | 0.6642 |
| 36 | F | 0.1256 | 0.5000 | 0.6703 |
| 37 | Xe | 0.0719 | 0.5000 | 0.3956 |
| 38 | Xe | 0.5720 | 0.0000 | 0.4556 |
| 39 | Xe | 0.5961 | 0.0000 | 0.9751 |
| 40 | Xe | 0.5747 | 0.0000 | 0.2154 |
| 41 | Xe | 0.0734 | 0.5000 | 0.2755 |
| 42 | Xe | 0.5724 | 0.0000 | 0.3355 |
| 43 | Xe | 0.0819 | 0.5000 | 0.0354 |
| 44 | Xe | 0.5780 | 0.0000 | 0.0954 |
| 45 | Xe | 0.0761 | 0.5000 | 0.1554 |
| 46 | Xe | 0.0733 | 0.5000 | 0.5157 |
| 47 | Xe | 0.5776 | 0.0000 | 0.5757 |
| 48 | Xe | 0.0932 | 0.5000 | 0.6359 |
| 49 | Hg | 0.3518 | 0.0000 | 0.8743 |
| 50 | Hg | 0.8559 | 0.5000 | 0.9202 |
| 51 | Hg | 0.8511 | 0.5000 | 0.7367 |
| 52 | Hg | 0.3525 | 0.0000 | 0.7826 |
| 53 | Hg | 0.8527 | 0.5000 | 0.8284 |
| 54 | Hg | 0.3547 | 0.0000 | 0.6908 |

It was repeated 3×3×1 times, which gives 486 atoms and a box 11.9 Å wide at its narrowest. The time step was 2 fs, set by the lightest atom.

### Heating until it flows

Three independent runs began at 100 K and were heated at 20 K/ps at zero pressure, with the cell free to change size and shape. The first run's table has every element. Each row is a mean over 2 ps. An element's order is the projection of its 20 strongest Bragg amplitudes on those of the crystal at rest, Re Σ F(hkl) F₀(hkl)* / Σ |F₀(hkl)|². Vibration lowers it gently, and melting takes it to 0. Its move is the mean squared shift, in Å², of its atoms' mean positions since two rows before. The order counts as lost from where its mean over the atoms stays under 0.25, which sliding layers or turning groups can bring about too. The box flows from where every element's move stays over 1.5 Å².

| T (K) | Enthalpy (meV/atom) | V (Å³/atom) | F order | Xe order | Hg order | Mean order | F move | Xe move | Hg move |
| --- | --- | --- | --- | --- | --- | --- | --- | --- | --- |
| 120 | 0.0 | 18.717 | 0.95 | 0.97 | 0.99 | 0.96 | 0.00 | 0.00 | 0.00 |
| 160 | 9.6 | 18.865 | 0.93 | 0.96 | 0.98 | 0.94 | 0.01 | 0.01 | 0.00 |
| 200 | 21.7 | 19.046 | 0.91 | 0.95 | 0.97 | 0.92 | 0.01 | 0.01 | 0.01 |
| 240 | 32.9 | 19.253 | 0.86 | 0.91 | 0.95 | 0.88 | 0.03 | 0.02 | 0.05 |
| 280 | 43.1 | 19.246 | 0.85 | 0.92 | 0.96 | 0.88 | 0.00 | 0.00 | 0.00 |
| 320 | 53.9 | 19.371 | 0.83 | 0.91 | 0.95 | 0.86 | 0.03 | 0.02 | 0.05 |
| 360 | 65.7 | 19.559 | 0.77 | 0.85 | 0.92 | 0.80 | 0.11 | 0.09 | 0.13 |
| 400 | 75.1 | 19.783 | 0.80 | 0.88 | 0.93 | 0.83 | 0.03 | 0.03 | 0.02 |
| 440 | 88.0 | 19.900 | 0.75 | 0.84 | 0.92 | 0.79 | 0.05 | 0.05 | 0.03 |
| 480 | 102.7 | 19.853 | 0.72 | 0.83 | 0.89 | 0.76 | 0.13 | 0.08 | 0.19 |
| 520 | 110.8 | 20.348 | 0.73 | 0.84 | 0.92 | 0.77 | 0.05 | 0.03 | 0.06 |
| 560 | 125.7 | 20.550 | 0.67 | 0.79 | 0.90 | 0.72 | 0.08 | 0.09 | 0.04 |
| 600 | 137.0 | 20.856 | 0.60 | 0.73 | 0.84 | 0.66 | 0.20 | 0.14 | 0.25 |
| 640 | 153.1 | 21.055 | 0.59 | 0.73 | 0.88 | 0.65 | 0.06 | 0.05 | 0.03 |
| 680 | 161.7 | 21.528 | 0.53 | 0.67 | 0.85 | 0.60 | 0.22 | 0.19 | 0.16 |
| 720 | 180.3 | 22.195 | 0.38 | 0.55 | 0.74 | 0.46 | 0.39 | 0.29 | 0.21 |
| 760 | 205.6 | 22.923 | 0.16 | 0.30 | 0.63 | 0.25 | 1.54 | 1.02 | 0.31 |
| 800 | 220.3 | 23.688 | 0.05 | 0.10 | 0.58 | 0.12 | 3.63 | 2.26 | 0.27 |
| 840 | 244.1 | 24.613 | 0.03 | 0.09 | 0.50 | 0.10 | 5.33 | 3.92 | 0.48 |
| 880 | 261.4 | 25.111 | 0.01 | 0.02 | 0.35 | 0.05 | 8.57 | 6.86 | 0.66 |
| 920 | 270.3 | 26.543 | -0.01 | 0.01 | 0.17 | 0.02 | 14.77 | 13.85 | 2.72 |
| 960 | 295.2 | 27.934 | 0.00 | 0.00 | 0.11 | 0.01 | 19.44 | 19.90 | 5.01 |
| 1000 | 304.8 | 29.169 | 0.02 | 0.01 | 0.05 | 0.02 | 19.11 | 19.55 | 5.79 |
| 1040 | 312.6 | 30.447 | -0.01 | -0.01 | 0.07 | 0.00 | 19.68 | 20.62 | 6.28 |
| 1080 | 331.6 | 31.280 | 0.01 | 0.01 | 0.04 | 0.01 | 23.16 | 25.50 | 7.34 |

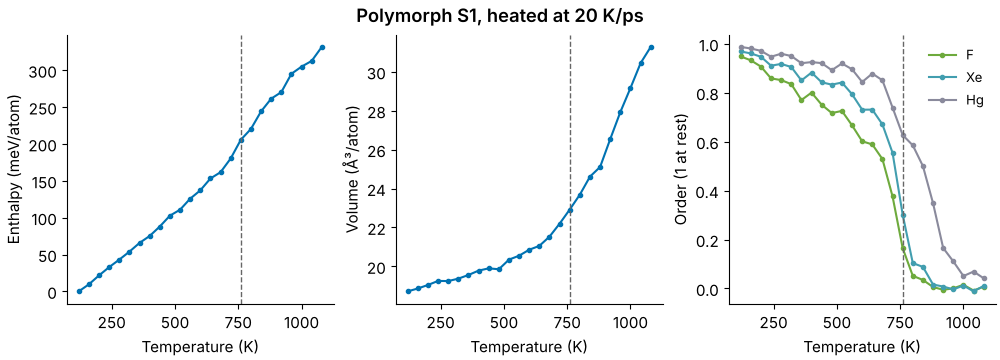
The enthalpy (from the first point), volume and each element's order as polymorph S1 is heated at 20 K/ps in the learned potential. The dashed line, at 760 K, is where the order's mean over the atoms falls under 0.25 for good.

Heated at 20 K/ps, the crystal lost its order at about 760 K, and all its atoms flowed from about 920 K. A perfect crystal with no surface superheats at this rate, so it would melt below where it flowed.

Another run, with the order's mean over the atoms, and the least move among the elements:

| T (K) | Enthalpy (meV/atom) | V (Å³/atom) | Mean order | Move |
| --- | --- | --- | --- | --- |
| 120 | 0.0 | 18.650 | 0.96 | 0.00 |
| 160 | 10.6 | 18.796 | 0.95 | 0.00 |
| 200 | 21.9 | 18.859 | 0.92 | 0.02 |
| 240 | 31.1 | 18.966 | 0.90 | 0.01 |
| 280 | 41.7 | 19.014 | 0.89 | 0.00 |
| 320 | 54.0 | 19.169 | 0.87 | 0.03 |
| 360 | 63.1 | 19.630 | 0.82 | 0.06 |
| 400 | 73.5 | 19.804 | 0.81 | 0.02 |
| 440 | 87.0 | 19.951 | 0.80 | 0.02 |
| 480 | 100.5 | 20.147 | 0.76 | 0.14 |
| 520 | 111.3 | 20.333 | 0.75 | 0.08 |
| 560 | 117.9 | 20.403 | 0.74 | 0.03 |
| 600 | 133.6 | 20.575 | 0.64 | 0.23 |
| 640 | 148.7 | 21.025 | 0.68 | 0.05 |
| 680 | 165.0 | 21.560 | 0.58 | 0.08 |
| 720 | 183.2 | 22.216 | 0.37 | 0.45 |
| 760 | 209.6 | 23.321 | 0.15 | 0.78 |
| 800 | 219.7 | 23.956 | 0.10 | 0.47 |
| 840 | 242.6 | 25.345 | 0.08 | 0.50 |
| 880 | 262.6 | 26.552 | 0.03 | 1.33 |
| 920 | 283.5 | 27.461 | 0.02 | 2.34 |
| 960 | 291.1 | 28.409 | 0.02 | 3.50 |
| 1000 | 301.4 | 28.998 | 0.01 | 6.36 |
| 1040 | 316.9 | 29.564 | -0.01 | 5.39 |
| 1080 | 330.5 | 30.301 | 0.00 | 5.56 |

Another run, with the order's mean over the atoms, and the least move among the elements:

| T (K) | Enthalpy (meV/atom) | V (Å³/atom) | Mean order | Move |
| --- | --- | --- | --- | --- |
| 120 | 0.0 | 18.642 | 0.96 | 0.00 |
| 160 | 8.9 | 18.814 | 0.95 | 0.00 |
| 200 | 21.4 | 18.968 | 0.94 | 0.00 |
| 240 | 30.8 | 19.103 | 0.92 | 0.00 |
| 280 | 44.1 | 19.217 | 0.90 | 0.01 |
| 320 | 53.3 | 19.326 | 0.88 | 0.01 |
| 360 | 62.7 | 19.487 | 0.87 | 0.01 |
| 400 | 76.0 | 19.634 | 0.86 | 0.01 |
| 440 | 85.1 | 19.714 | 0.83 | 0.01 |
| 480 | 99.5 | 20.109 | 0.77 | 0.02 |
| 520 | 111.4 | 20.194 | 0.75 | 0.04 |
| 560 | 118.3 | 20.306 | 0.77 | 0.02 |
| 600 | 134.5 | 20.565 | 0.72 | 0.04 |
| 640 | 151.4 | 21.005 | 0.64 | 0.05 |
| 680 | 165.3 | 21.401 | 0.59 | 0.06 |
| 720 | 182.1 | 21.874 | 0.48 | 0.07 |
| 760 | 199.0 | 23.138 | 0.20 | 0.31 |
| 800 | 220.7 | 24.155 | 0.10 | 0.71 |
| 840 | 238.1 | 25.512 | 0.09 | 0.38 |
| 880 | 250.1 | 26.497 | 0.07 | 0.46 |
| 920 | 269.3 | 26.883 | 0.06 | 0.72 |
| 960 | 280.5 | 27.580 | 0.03 | 1.50 |
| 1000 | 301.0 | 28.666 | 0.01 | 2.50 |
| 1040 | 317.3 | 29.606 | 0.01 | 5.82 |
| 1080 | 324.5 | 30.641 | 0.02 | 5.04 |
| 1120 | 340.3 | 31.612 | 0.01 | 5.93 |

Read in the same way, the runs give:

| Run | Order lost (K) | Flows (K) |
| --- | --- | --- |
| 1 | 760 | 920 |
| 2 | 760 | 920 |
| 3 | 760 | 960 |

Over 3 independent heating runs the order was lost at 760 ± 20 K. That error is the runs' scatter, and leaves out the potential's own. It is the standard error of the mean, or half the step between rows if that is larger.

### The crystal beside its own melt

A second copy of the box was melted, and cooled to 640 K. That melt and the crystal were each followed there for 8 ps at zero pressure. The enthalpy is from the crystal at rest. Errors are from five blocks, and are doubled, since blocks so short are correlated.

|  | Enthalpy (meV/atom) | V (Å³/atom) |
| --- | --- | --- |
| Crystal | 196.1 ± 5.4 | 22.250 ± 0.465 |
| Melt | 236.2 ± 2.0 | 27.556 ± 0.405 |

So the heat of melting at that temperature is 236.2 − 196.1 = 40 ± 6 meV per atom, and the volume changes by 27.556/22.250 − 1 = 24%. A melt that is thick at that temperature may not have had time to settle, which those errors leave out.

A surface takes away the barrier to melting, so such a melt was stacked on a slab of the crystal 27.3 Å thick, cut across the b axis where that leaves the least dipole. That gave 1458 atoms, 46.8 Å long, with two interfaces of 750 Å². Copies settled for 4 ps at each temperature and then ran for 40 ps at zero pressure. Melting takes up heat and freezing gives it out, so the enthalpy shows which side grows. The table has it in meV per atom, from the mean of each run's first three values.

| Time (ps) | 320 K | 390 K | 450 K | 520 K | 580 K | 640 K | 710 K | 770 K | 840 K |
| --- | --- | --- | --- | --- | --- | --- | --- | --- | --- |
| 1 | 1.4 | 4.6 | 3.2 | -0.8 | -0.1 | -3.9 | -4.2 | -4.2 | -1.5 |
| 3 | 0.1 | -1.5 | -1.1 | 0.5 | -0.3 | 0.2 | 1.2 | 0.8 | -0.2 |
| 5 | -1.5 | -3.1 | -2.2 | 0.3 | 0.4 | 3.6 | 3.0 | 3.4 | 1.8 |
| 7 | -1.4 | -4.5 | -4.1 | 0.1 | 3.8 | 3.5 | 7.3 | 5.4 | 1.6 |
| 9 | -1.2 | -3.6 | -2.1 | 0.1 | 5.7 | 7.2 | 6.0 | 6.5 | 3.9 |
| 11 | -4.6 | -4.0 | -3.7 | -2.4 | 8.5 | 8.1 | 10.6 | 7.2 | 8.8 |
| 13 | -7.1 | -4.9 | -4.5 | -1.6 | 6.3 | 9.9 | 9.9 | 9.9 | 10.0 |
| 15 | -10.5 | -3.6 | -3.8 | 0.6 | 6.3 | 9.3 | 12.0 | 12.5 | 10.5 |
| 17 | -9.9 | -3.5 | -3.4 | -0.3 | 6.0 | 9.8 | 11.5 | 9.4 | 8.6 |
| 19 | -12.2 | -6.8 | -1.9 | 1.6 | 6.9 | 8.6 | 10.2 | 10.3 | 8.9 |
| 21 | -11.6 | -6.5 | -1.6 | 0.2 | 6.8 | 7.3 | 10.3 | 10.8 | 11.8 |
| 23 | -11.6 | -5.9 | -0.5 | 2.2 | 11.1 | 7.2 | 12.4 | 10.9 | 15.2 |
| 25 | -12.5 | -5.1 | 2.1 | 2.2 | 12.2 | 7.1 | 16.9 | 11.1 | 15.6 |
| 27 | -13.5 | -5.3 | -0.6 | 3.5 | 10.6 | 8.1 | 15.4 | 10.2 | 14.0 |
| 29 | -14.5 | -5.3 | -0.9 | 4.6 | 9.9 | 8.8 | 12.3 | 13.9 | 14.2 |
| 31 | -14.6 | -6.3 | -4.0 | 3.1 | 8.5 | 8.4 | 14.6 | 8.5 | 13.2 |
| 33 | -13.9 | -6.9 | -4.2 | 3.7 | 9.6 | 10.4 | 14.9 | 9.5 | 15.4 |
| 35 | -14.2 | -5.7 | -3.7 | 5.4 | 8.8 | 8.9 | 14.3 | 7.0 | 9.5 |
| 37 | -12.7 | -5.7 | -1.5 | 6.2 | 7.8 | 13.5 | 14.3 | 7.4 | 11.8 |
| 39 | -13.4 | -7.3 | -4.7 | 5.3 | 10.1 | 12.1 | 15.6 | 10.2 | 8.2 |

The mean of the last three values, over the heat of melting of 40 meV per atom, is the run's rise, which is about the share of the box that melted between those times. It misses what melted sooner, so it can be small in a hot run whose slab has gone. Its error is from the scatter between successive values, taken 1.6 times since they are correlated. The table also gives the share of each element's atoms in the slab that ended within 1.5 Å of where they began, and the share of the melt's atoms within 0.7 Å of the crystal's lattice, carried on beyond its faces, at the start and at the end. A run melts if its rise is over 6% and over twice its error. If instead no element kept 30% of its places, its slab counts as gone, by melting while it settled, provided that a colder run melted. Otherwise it has only left its places, as sliding would do too. It grows if half the melt ends on the lattice, or if the enthalpy fell by 6% and the share on the lattice rose by 10 points, since a cold melt also gives out heat by relaxing.

| T (K) | Rise (%) | F kept (%) | Xe kept (%) | Hg kept (%) | Melt on the lattice (%) | Verdict |
| --- | --- | --- | --- | --- | --- | --- |
| 320 | -34 ± 3 | 94 | 95 | 99 | 7 to 8 | steady |
| 390 | -16 ± 4 | 78 | 81 | 94 | 5 to 4 | steady |
| 450 | -8 ± 4 | 67 | 55 | 100 | 3 to 7 | steady |
| 520 | 14 ± 3 | 29 | 10 | 93 | 5 to 3 | melts |
| 580 | 22 ± 4 | 12 | 5 | 59 | 4 to 2 | melts |
| 640 | 29 ± 4 | 3 | 0 | 39 | 3 to 3 | melts |
| 710 | 37 ± 5 | 1 | 0 | 6 | 3 to 2 | melts |
| 770 | 20 ± 6 | 0 | 0 | 4 | 3 to 3 | melts |
| 840 | 25 ± 6 | 0 | 0 | 1 | 4 to 3 | melts |

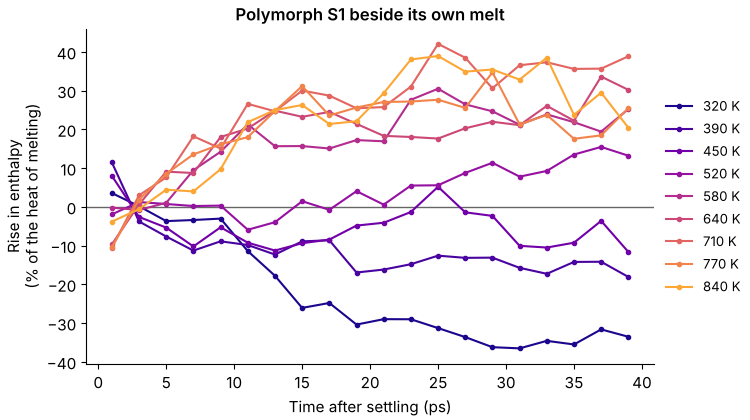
The enthalpy of a box of polymorph S1 and its melt against time, at 9 temperatures, from each run's start and as a share of the heat of melting. A rising line is melting, and a falling one is growth or a relaxing melt. A level line is a slab that neither melts nor grows, or one that has already gone.

Beside its own melt it melted from 520 K, and at 450 K did not clearly melt in 40 ps. It was never seen to grow, so the melting point may be well below 520 K, and below runs in which the slab stood. A complex crystal grows far more slowly than it melts, and a slab this thin can melt a little below the bulk. This is melting to a liquid of the same composition, and a real sample may first split into other compounds, which takes longer than any of these runs.

### Runs at fixed temperatures

Independent runs began from the crystal at rest. Each settled for 10 ps and was measured for 20 ps at zero pressure, and then ran for 20 ps in its mean cell with a weak thermostat, so that the vibrations are undisturbed. The temperatures were chosen from the runs above. The enthalpy is measured from the crystal at rest, and errors are from five blocks.

| T set (K) | T found (K) | Enthalpy (meV/atom) | V (Å³/atom) | a (Å) | b (Å) | c (Å) | α (°) | β (°) | γ (°) |
| --- | --- | --- | --- | --- | --- | --- | --- | --- | --- |
| 100 | 100 | 26.2 ± 0.1 | 18.726 ± 0.010 | 4.006 ± 0.004 | 4.329 ± 0.004 | 58.303 ± 0.025 | 90.13 ± 0.09 | 90.00 ± 0.08 | 90.18 ± 0.04 |
| 200 | 196 | 52.0 ± 0.3 | 19.034 ± 0.010 | 4.056 ± 0.005 | 4.344 ± 0.005 | 58.331 ± 0.045 | 89.98 ± 0.10 | 90.18 ± 0.10 | 89.96 ± 0.08 |
| 300 | 296 | 80.3 ± 0.9 | 19.595 ± 0.031 | 4.132 ± 0.010 | 4.384 ± 0.004 | 58.423 ± 0.073 | 90.09 ± 0.16 | 89.91 ± 0.04 | 90.23 ± 0.18 |
| 475 | 475 | 131.0 ± 1.0 | 20.294 ± 0.027 | 4.209 ± 0.007 | 4.454 ± 0.006 | 58.473 ± 0.101 | 90.10 ± 0.10 | 90.38 ± 0.16 | 89.98 ± 0.10 |

A run that is still changing shows a drift. These are successive tenths of each measured stretch, as the enthalpy in meV per atom and V in Å³ per atom.

| Tenth | 100 K | 200 K | 300 K | 475 K |
| --- | --- | --- | --- | --- |
| 1 | 26.2, 18.731 | 53.0, 19.092 | 77.0, 19.461 | 135.6, 20.324 |
| 2 | 26.5, 18.706 | 52.9, 19.017 | 78.6, 19.573 | 133.6, 20.363 |
| 3 | 26.3, 18.733 | 51.8, 19.064 | 80.3, 19.603 | 132.5, 20.252 |
| 4 | 26.4, 18.710 | 52.3, 18.984 | 77.7, 19.582 | 130.0, 20.325 |
| 5 | 26.7, 18.701 | 51.6, 18.957 | 79.8, 19.605 | 130.4, 20.399 |
| 6 | 26.1, 18.726 | 51.8, 19.072 | 79.8, 19.465 | 130.2, 20.325 |
| 7 | 26.1, 18.772 | 51.2, 19.044 | 81.3, 19.677 | 130.2, 20.322 |
| 8 | 26.0, 18.760 | 52.4, 19.082 | 83.7, 19.672 | 130.5, 20.211 |
| 9 | 25.6, 18.760 | 51.4, 19.048 | 82.5, 19.631 | 129.1, 20.167 |
| 10 | 26.6, 18.660 | 51.3, 18.980 | 82.1, 19.677 | 128.0, 20.254 |

Straight lines were put through the runs at 100, 200, 300 and 475 K. They take the two coldest runs, and further ones for as long as the framework stands, no element diffuses and the relaxed frame stays within 3 meV per atom of the coldest's (below). A line's slope is Σ (T − T̄) y / Σ (T − T̄)², where T is the temperature found and Σ (T − T̄)² = 77035 K². With y = ln V, the volume's expansion is 16.919/77035 = 220 ± 13 × 10⁻⁶/K. The same for a, b and c gives 134 ± 11, 78 ± 8 and 8 ± 5 × 10⁻⁶/K. With y the enthalpy in meV, the heat capacity is 21583/77035 = 0.2802 meV/K per atom, or 3.25 ± 0.03 k. The errors are from the blocks' errors, or from the points' scatter about the line where that is larger. These are means over that range with classical nuclei, and a classical harmonic crystal has exactly 3 k.

### Whether it survives

The last frame of each run was relaxed at 0 K, cell and all. A crystal that only vibrated returns to its starting energy, one that gathered defects ends above it, and an end below it is a lower structure or distortion that this box can hold. The framework counts as standing if the order's mean over the atoms is over 0.2 and some element's is over 0.3.

| T (K) | F order | Xe order | Hg order | Mean order | Relaxed energy (meV/atom) | Relaxed V (Å³/atom) | Atoms off their sites |
| --- | --- | --- | --- | --- | --- | --- | --- |
| 100 | 0.95 | 0.98 | 0.99 | 0.96 | 0.0 | 18.392 | 0 |
| 200 | 0.91 | 0.95 | 0.98 | 0.92 | 0.0 | 18.389 | 0 |
| 300 | 0.84 | 0.91 | 0.96 | 0.87 | 0.0 | 18.393 | 0 |
| 475 | 0.72 | 0.84 | 0.92 | 0.77 | 0.0 | 18.391 | 0 |

The framework stood for 50 ps at 100, 200, 300 and 475 K. Relaxed at 0 K, the last frame from 100, 200, 300 and 475 K returned to the starting structure. No element's own diffusion was resolved while the framework stood.

### Thermal motion

The atoms' paths were followed over the last 40 ps of each run.

The mean squared displacement of F, in Å²:

| Time (ps) | 100 K | 200 K | 300 K | 475 K |
| --- | --- | --- | --- | --- |
| 0.05 | 0.020 | 0.039 | 0.060 | 0.095 |
| 0.10 | 0.047 | 0.092 | 0.146 | 0.235 |
| 0.15 | 0.061 | 0.121 | 0.200 | 0.331 |
| 0.25 | 0.071 | 0.144 | 0.258 | 0.461 |
| 0.45 | 0.075 | 0.154 | 0.278 | 0.530 |
| 0.75 | 0.066 | 0.141 | 0.242 | 0.491 |
| 1.35 | 0.078 | 0.163 | 0.264 | 0.531 |
| 2.30 | 0.085 | 0.167 | 0.268 | 0.547 |
| 4.00 | 0.060 | 0.123 | 0.243 | 0.502 |
| 6.00 | 0.076 | 0.158 | 0.248 | 0.522 |
| 8.00 | 0.072 | 0.143 | 0.260 | 0.508 |
| 10.00 | 0.072 | 0.153 | 0.249 | 0.541 |
| 12.00 | 0.074 | 0.151 | 0.256 | 0.480 |
| 14.00 | 0.074 | 0.145 | 0.266 | 0.557 |
| 16.00 | 0.073 | 0.154 | 0.246 | 0.532 |

The mean squared displacement of Xe, in Å²:

| Time (ps) | 100 K | 200 K | 300 K | 475 K |
| --- | --- | --- | --- | --- |
| 0.05 | 0.004 | 0.008 | 0.013 | 0.020 |
| 0.10 | 0.015 | 0.028 | 0.044 | 0.068 |
| 0.15 | 0.028 | 0.053 | 0.085 | 0.133 |
| 0.25 | 0.051 | 0.100 | 0.165 | 0.271 |
| 0.45 | 0.049 | 0.105 | 0.194 | 0.382 |
| 0.75 | 0.039 | 0.089 | 0.148 | 0.326 |
| 1.35 | 0.055 | 0.118 | 0.176 | 0.389 |
| 2.30 | 0.061 | 0.121 | 0.176 | 0.397 |
| 4.00 | 0.038 | 0.075 | 0.150 | 0.330 |
| 6.00 | 0.052 | 0.114 | 0.165 | 0.378 |
| 8.00 | 0.048 | 0.093 | 0.164 | 0.343 |
| 10.00 | 0.047 | 0.107 | 0.163 | 0.392 |
| 12.00 | 0.049 | 0.102 | 0.165 | 0.318 |
| 14.00 | 0.048 | 0.100 | 0.176 | 0.407 |
| 16.00 | 0.048 | 0.104 | 0.159 | 0.375 |

The mean squared displacement of Hg, in Å²:

| Time (ps) | 100 K | 200 K | 300 K | 475 K |
| --- | --- | --- | --- | --- |
| 0.05 | 0.003 | 0.006 | 0.009 | 0.014 |
| 0.10 | 0.011 | 0.020 | 0.031 | 0.050 |
| 0.15 | 0.020 | 0.037 | 0.061 | 0.097 |
| 0.25 | 0.037 | 0.068 | 0.114 | 0.188 |
| 0.45 | 0.043 | 0.082 | 0.147 | 0.258 |
| 0.75 | 0.038 | 0.075 | 0.138 | 0.262 |
| 1.35 | 0.051 | 0.089 | 0.134 | 0.239 |
| 2.30 | 0.057 | 0.098 | 0.154 | 0.267 |
| 4.00 | 0.029 | 0.063 | 0.129 | 0.260 |
| 6.00 | 0.046 | 0.081 | 0.120 | 0.228 |
| 8.00 | 0.043 | 0.075 | 0.148 | 0.248 |
| 10.00 | 0.043 | 0.080 | 0.126 | 0.247 |
| 12.00 | 0.045 | 0.078 | 0.127 | 0.214 |
| 14.00 | 0.047 | 0.073 | 0.138 | 0.275 |
| 16.00 | 0.043 | 0.090 | 0.124 | 0.260 |

U is the variance of an atom's position along one direction, for the atoms that kept to one site, with their mean position over each picosecond within 1 Å of it, and B = 8π²U is the thermal factor that diffraction would measure. Their errors are from the scatter among copies of one site, and from how far the run was off its temperature, and are doubled, since the copies don't move independently. The counts and the furthest move compare an atom's mean position in the last picosecond with that in the first, so they leave out vibration and fast turning. D is a sixth of the slope of the mean squared displacement, between a tenth and four tenths of the run. It is resolved if it's over three times its error, from resampling the atoms, and ten atoms went beyond 2 Å, or if it's over twice its error and five went beyond 6 Å. The element then diffuses if two went beyond 6 Å, and otherwise D is an upper limit. Short of that, it changes place if any atom went beyond 2 Å, and strays if over a quarter of its atoms didn't keep to one site. Otherwise it vibrates, off its site if half its atoms ended over 0.5 Å from any.

| T (K) | Element | Atoms | Kept one site | Median from a site (Å) | U (Å²) | B (Å²) | Over 2 Å | Over 6 Å | Furthest (Å) | D (cm²/s) | Verdict |
| --- | --- | --- | --- | --- | --- | --- | --- | --- | --- | --- | --- |
| 100 | F | 324 | 324 | 0.06 | 0.0123 ± 0.0001 | 0.97 ± 0.01 | 0 | 0 | 0.3 | not resolved | vibrates |
| 100 | Xe | 108 | 108 | 0.06 | 0.0082 ± 0.0001 | 0.65 ± 0.01 | 0 | 0 | 0.2 | not resolved | vibrates |
| 100 | Hg | 54 | 54 | 0.06 | 0.0074 ± 0.0001 | 0.58 ± 0.01 | 0 | 0 | 0.2 | not resolved | vibrates |
| 200 | F | 324 | 324 | 0.10 | 0.0247 ± 0.0009 | 1.95 ± 0.07 | 0 | 0 | 0.4 | not resolved | vibrates |
| 200 | Xe | 108 | 108 | 0.09 | 0.0168 ± 0.0006 | 1.33 ± 0.05 | 0 | 0 | 0.4 | not resolved | vibrates |
| 200 | Hg | 54 | 54 | 0.07 | 0.0129 ± 0.0005 | 1.02 ± 0.04 | 0 | 0 | 0.2 | not resolved | vibrates |
| 300 | F | 324 | 324 | 0.17 | 0.0421 ± 0.0010 | 3.32 ± 0.08 | 0 | 0 | 0.4 | not resolved | vibrates |
| 300 | Xe | 108 | 108 | 0.15 | 0.0272 ± 0.0007 | 2.15 ± 0.06 | 0 | 0 | 0.3 | not resolved | vibrates |
| 300 | Hg | 54 | 54 | 0.15 | 0.0221 ± 0.0006 | 1.75 ± 0.05 | 0 | 0 | 0.3 | not resolved | vibrates |
| 475 | F | 324 | 324 | 0.19 | 0.0857 ± 0.0005 | 6.77 ± 0.04 | 0 | 0 | 1.0 | not resolved | vibrates |
| 475 | Xe | 108 | 108 | 0.15 | 0.0601 ± 0.0007 | 4.74 ± 0.05 | 0 | 0 | 0.8 | not resolved | vibrates |
| 475 | Hg | 54 | 54 | 0.14 | 0.0411 ± 0.0007 | 3.24 ± 0.06 | 0 | 0 | 0.8 | not resolved | vibrates |

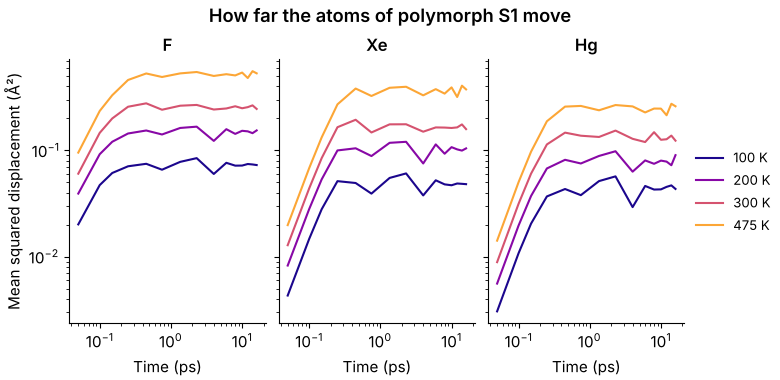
Each element's mean squared displacement against time in polymorph S1, with no defects put in. A level line is bounded motion, such as vibration or a group's turning, and one that keeps rising is hopping, diffusion or the sliding of layers or chains.

### Radial distributions

g(r) is the density of one element's atoms at a distance r from another's, over their mean density. It was gathered in the mean cell in steps of 0.05 Å, and is printed in steps of 0.1 Å from the first that isn't empty.

At 100 K:

| r (Å) | F–F | F–Xe | F–Hg | Xe–Xe | Xe–Hg | Hg–Hg |
| --- | --- | --- | --- | --- | --- | --- |
| 1.95 | 0 | 5.72 | 1.73 | 0 | 0 | 0 |
| 2.05 | 0 | 5.46 | 8.71 | 0 | 0 | 0 |
| 2.15 | 0 | 0 | 0.34 | 0 | 0 | 0 |
| 2.25 | 0 | 0 | 0 | 0 | 0 | 0 |
| 2.35 | 0 | 0 | 0.09 | 0 | 0 | 0 |
| 2.45 | 0 | 0 | 1.79 | 0 | 0 | 0 |
| 2.55 | 0.01 | 0 | 5.80 | 0 | 0 | 0 |
| 2.65 | 0.17 | 0 | 5.36 | 0 | 0 | 0 |
| 2.75 | 1.07 | 0 | 2.64 | 0 | 0 | 0 |
| 2.85 | 3.02 | 0 | 1.48 | 0 | 0 | 0 |
| 2.95 | 4.11 | 0.03 | 0.78 | 0 | 0 | 0 |
| 3.05 | 3.05 | 0.44 | 0.38 | 0 | 0 | 0 |
| 3.15 | 1.47 | 2.36 | 0.20 | 0 | 0 | 0 |
| 3.25 | 0.56 | 4.93 | 0.12 | 0 | 0 | 0 |
| 3.35 | 0.33 | 4.83 | 0.08 | 0 | 0 | 0 |
| 3.45 | 0.41 | 2.47 | 0.05 | 0 | 0 | 0 |
| 3.55 | 0.69 | 0.82 | 0.03 | 0 | 0 | 0 |
| 3.65 | 0.73 | 0.23 | 0.03 | 0 | 0 | 0.04 |
| 3.75 | 0.57 | 0.08 | 0.11 | 0.06 | 0.04 | 1.04 |
| 3.85 | 0.60 | 0.04 | 0.30 | 0.98 | 0.31 | 11.41 |
| 3.95 | 1.38 | 0.01 | 0.42 | 3.02 | 1.05 | 30.72 |
| 4.05 | 1.55 | 0.02 | 0.50 | 3.17 | 1.06 | 23.19 |
| 4.15 | 0.93 | 0.09 | 0.76 | 1.86 | 0.30 | 6.71 |
| 4.25 | 0.91 | 0.34 | 1.42 | 2.17 | 0.04 | 5.06 |
| 4.35 | 1.19 | 0.85 | 1.94 | 3.03 | 0 | 6.47 |
| 4.45 | 1.84 | 1.38 | 1.72 | 5.54 | 0 | 2.63 |
| 4.55 | 2.22 | 1.46 | 1.66 | 9.62 | 0.01 | 0.23 |
| 4.65 | 1.73 | 1.40 | 2.28 | 7.04 | 0.09 | 0 |
| 4.75 | 0.96 | 1.44 | 2.65 | 2.15 | 0.42 | 0 |
| 4.85 | 0.54 | 1.22 | 1.88 | 0.28 | 0.72 | 0 |
| 4.95 | 0.47 | 1.02 | 1.05 | 0.02 | 0.49 | 0 |
| 5.05 | 0.61 | 0.81 | 1.47 | 0 | 0.14 | 0.02 |
| 5.15 | 0.78 | 0.40 | 2.05 | 0 | 0.02 | 0.33 |
| 5.25 | 0.77 | 0.14 | 1.49 | 0 | 0 | 1.68 |
| 5.35 | 0.60 | 0.04 | 0.70 | 0 | 0 | 2.60 |
| 5.45 | 0.49 | 0.01 | 0.41 | 0 | 0 | 1.41 |
| 5.55 | 0.53 | 0 | 0.55 | 0.02 | 0 | 0.23 |
| 5.65 | 0.74 | 0 | 1.16 | 0.22 | 0.01 | 0.31 |
| 5.75 | 1.06 | 0 | 1.62 | 1.14 | 0.06 | 2.16 |
| 5.85 | 1.45 | 0.04 | 1.15 | 2.60 | 0.16 | 5.46 |
| 5.95 | 1.52 | 0.26 | 0.64 | 2.45 | 0.22 | 5.28 |

At 200 K:

| r (Å) | F–F | F–Xe | F–Hg | Xe–Xe | Xe–Hg | Hg–Hg |
| --- | --- | --- | --- | --- | --- | --- |
| 1.85 | 0 | 0.01 | 0 | 0 | 0 | 0 |
| 1.95 | 0 | 5.78 | 2.63 | 0 | 0 | 0 |
| 2.05 | 0 | 5.51 | 7.54 | 0 | 0 | 0 |
| 2.15 | 0 | 0.05 | 0.82 | 0 | 0 | 0 |
| 2.25 | 0 | 0 | 0.02 | 0 | 0 | 0 |
| 2.35 | 0 | 0 | 0.40 | 0 | 0 | 0 |
| 2.45 | 0 | 0 | 2.41 | 0 | 0 | 0 |
| 2.55 | 0.05 | 0 | 4.69 | 0 | 0 | 0 |
| 2.65 | 0.40 | 0 | 4.49 | 0 | 0 | 0 |
| 2.75 | 1.35 | 0 | 2.78 | 0 | 0 | 0 |
| 2.85 | 2.57 | 0.02 | 1.64 | 0 | 0 | 0 |
| 2.95 | 3.18 | 0.20 | 0.90 | 0 | 0 | 0 |
| 3.05 | 2.74 | 0.94 | 0.54 | 0 | 0 | 0 |
| 3.15 | 1.80 | 2.39 | 0.36 | 0 | 0 | 0 |
| 3.25 | 1.03 | 3.67 | 0.24 | 0 | 0 | 0 |
| 3.35 | 0.67 | 3.77 | 0.14 | 0 | 0 | 0 |
| 3.45 | 0.61 | 2.69 | 0.09 | 0 | 0 | 0 |
| 3.55 | 0.67 | 1.53 | 0.07 | 0 | 0 | 0.06 |
| 3.65 | 0.66 | 0.68 | 0.10 | 0.03 | 0.01 | 0.36 |
| 3.75 | 0.60 | 0.26 | 0.18 | 0.19 | 0.09 | 2.81 |
| 3.85 | 0.60 | 0.11 | 0.31 | 0.85 | 0.35 | 11.85 |
| 3.95 | 1.23 | 0.06 | 0.45 | 1.98 | 0.81 | 22.56 |
| 4.05 | 1.43 | 0.07 | 0.64 | 2.64 | 0.82 | 21.59 |
| 4.15 | 0.98 | 0.16 | 0.93 | 2.79 | 0.51 | 11.24 |
| 4.25 | 1.00 | 0.37 | 1.30 | 2.69 | 0.18 | 6.80 |
| 4.35 | 1.29 | 0.71 | 1.63 | 3.34 | 0.05 | 5.99 |
| 4.45 | 1.64 | 1.07 | 1.70 | 5.69 | 0.01 | 3.50 |
| 4.55 | 1.81 | 1.36 | 1.82 | 7.46 | 0.04 | 1.14 |
| 4.65 | 1.59 | 1.44 | 2.19 | 6.27 | 0.16 | 0.20 |
| 4.75 | 1.16 | 1.42 | 2.28 | 3.52 | 0.41 | 0.03 |
| 4.85 | 0.82 | 1.29 | 1.83 | 1.31 | 0.55 | 0.01 |
| 4.95 | 0.62 | 1.09 | 1.31 | 0.33 | 0.43 | 0.05 |
| 5.05 | 0.65 | 0.83 | 1.26 | 0.06 | 0.22 | 0.24 |
| 5.15 | 0.72 | 0.51 | 1.48 | 0 | 0.09 | 0.82 |
| 5.25 | 0.75 | 0.24 | 1.49 | 0 | 0.02 | 1.58 |
| 5.35 | 0.65 | 0.09 | 1.14 | 0 | 0 | 1.99 |
| 5.45 | 0.56 | 0.03 | 0.78 | 0.01 | 0 | 1.10 |
| 5.55 | 0.60 | 0.01 | 0.78 | 0.05 | 0.01 | 0.59 |
| 5.65 | 0.76 | 0.01 | 1.10 | 0.32 | 0.03 | 0.54 |
| 5.75 | 1.01 | 0.03 | 1.36 | 0.96 | 0.08 | 1.66 |
| 5.85 | 1.25 | 0.13 | 1.22 | 1.75 | 0.14 | 3.65 |
| 5.95 | 1.37 | 0.43 | 0.89 | 1.97 | 0.18 | 4.64 |

At 300 K:

| r (Å) | F–F | F–Xe | F–Hg | Xe–Xe | Xe–Hg | Hg–Hg |
| --- | --- | --- | --- | --- | --- | --- |
| 1.85 | 0 | 0.05 | 0.03 | 0 | 0 | 0 |
| 1.95 | 0 | 5.82 | 3.46 | 0 | 0 | 0 |
| 2.05 | 0 | 5.64 | 6.93 | 0 | 0 | 0 |
| 2.15 | 0 | 0.16 | 0.91 | 0 | 0 | 0 |
| 2.25 | 0 | 0 | 0.12 | 0 | 0 | 0 |
| 2.35 | 0 | 0 | 0.68 | 0 | 0 | 0 |
| 2.45 | 0.02 | 0 | 2.35 | 0 | 0 | 0 |
| 2.55 | 0.16 | 0 | 3.96 | 0 | 0 | 0 |
| 2.65 | 0.60 | 0 | 3.85 | 0 | 0 | 0 |
| 2.75 | 1.36 | 0.01 | 2.78 | 0 | 0 | 0 |
| 2.85 | 2.10 | 0.10 | 1.68 | 0 | 0 | 0 |
| 2.95 | 2.50 | 0.39 | 1.16 | 0 | 0 | 0 |
| 3.05 | 2.38 | 1.11 | 0.74 | 0 | 0 | 0 |
| 3.15 | 1.92 | 2.06 | 0.48 | 0 | 0 | 0 |
| 3.25 | 1.42 | 2.82 | 0.38 | 0 | 0 | 0 |
| 3.35 | 1.09 | 2.96 | 0.24 | 0 | 0 | 0 |
| 3.45 | 0.88 | 2.53 | 0.19 | 0 | 0 | 0 |
| 3.55 | 0.78 | 1.84 | 0.18 | 0.01 | 0 | 0.12 |
| 3.65 | 0.69 | 1.21 | 0.18 | 0.07 | 0.02 | 0.96 |
| 3.75 | 0.62 | 0.67 | 0.25 | 0.26 | 0.16 | 4.51 |
| 3.85 | 0.63 | 0.40 | 0.39 | 0.68 | 0.33 | 10.95 |
| 3.95 | 1.19 | 0.23 | 0.51 | 1.36 | 0.59 | 16.81 |
| 4.05 | 1.33 | 0.17 | 0.74 | 2.11 | 0.70 | 18.23 |
| 4.15 | 0.92 | 0.24 | 0.97 | 2.60 | 0.56 | 13.22 |
| 4.25 | 1.01 | 0.39 | 1.24 | 2.88 | 0.31 | 9.27 |
| 4.35 | 1.19 | 0.60 | 1.42 | 3.94 | 0.13 | 6.40 |
| 4.45 | 1.42 | 0.87 | 1.64 | 5.18 | 0.07 | 4.44 |
| 4.55 | 1.52 | 1.11 | 1.87 | 6.06 | 0.11 | 2.61 |
| 4.65 | 1.45 | 1.24 | 1.94 | 5.86 | 0.21 | 1.20 |
| 4.75 | 1.26 | 1.31 | 2.02 | 4.30 | 0.30 | 0.40 |
| 4.85 | 1.03 | 1.28 | 1.79 | 2.39 | 0.41 | 0.17 |
| 4.95 | 0.85 | 1.18 | 1.42 | 1.19 | 0.36 | 0.28 |
| 5.05 | 0.78 | 0.95 | 1.20 | 0.44 | 0.26 | 0.55 |
| 5.15 | 0.74 | 0.69 | 1.18 | 0.14 | 0.16 | 1.06 |
| 5.25 | 0.73 | 0.42 | 1.27 | 0.05 | 0.07 | 1.49 |
| 5.35 | 0.69 | 0.22 | 1.21 | 0.02 | 0.03 | 1.42 |
| 5.45 | 0.67 | 0.10 | 1.16 | 0.02 | 0.02 | 1.07 |
| 5.55 | 0.68 | 0.05 | 1.14 | 0.09 | 0.03 | 0.58 |
| 5.65 | 0.78 | 0.04 | 1.22 | 0.30 | 0.05 | 0.67 |
| 5.75 | 0.94 | 0.09 | 1.29 | 0.68 | 0.09 | 1.16 |
| 5.85 | 1.12 | 0.23 | 1.24 | 1.15 | 0.11 | 2.21 |
| 5.95 | 1.19 | 0.51 | 1.07 | 1.40 | 0.14 | 3.34 |

At 475 K:

| r (Å) | F–F | F–Xe | F–Hg | Xe–Xe | Xe–Hg | Hg–Hg |
| --- | --- | --- | --- | --- | --- | --- |
| 1.85 | 0 | 0.27 | 0.15 | 0 | 0 | 0 |
| 1.95 | 0 | 5.66 | 4.38 | 0 | 0 | 0 |
| 2.05 | 0 | 5.55 | 5.98 | 0 | 0 | 0 |
| 2.15 | 0 | 0.56 | 1.23 | 0 | 0 | 0 |
| 2.25 | 0 | 0.01 | 0.35 | 0 | 0 | 0 |
| 2.35 | 0.02 | 0 | 0.94 | 0 | 0 | 0 |
| 2.45 | 0.10 | 0 | 2.25 | 0 | 0 | 0 |
| 2.55 | 0.32 | 0 | 3.26 | 0 | 0 | 0 |
| 2.65 | 0.77 | 0.01 | 3.23 | 0 | 0 | 0 |
| 2.75 | 1.30 | 0.05 | 2.49 | 0 | 0 | 0 |
| 2.85 | 1.76 | 0.25 | 1.90 | 0 | 0 | 0 |
| 2.95 | 1.95 | 0.65 | 1.26 | 0 | 0 | 0 |
| 3.05 | 2.00 | 1.18 | 0.92 | 0 | 0 | 0 |
| 3.15 | 1.87 | 1.82 | 0.62 | 0 | 0 | 0 |
| 3.25 | 1.61 | 2.14 | 0.50 | 0 | 0 | 0 |
| 3.35 | 1.35 | 2.22 | 0.37 | 0 | 0 | 0.02 |
| 3.45 | 1.12 | 2.10 | 0.35 | 0 | 0.01 | 0.06 |
| 3.55 | 0.96 | 1.78 | 0.37 | 0.02 | 0.02 | 0.59 |
| 3.65 | 0.81 | 1.39 | 0.37 | 0.13 | 0.05 | 2.29 |
| 3.75 | 0.70 | 1.06 | 0.45 | 0.32 | 0.13 | 5.64 |
| 3.85 | 0.77 | 0.79 | 0.52 | 0.70 | 0.32 | 9.41 |
| 3.95 | 1.22 | 0.56 | 0.65 | 1.13 | 0.43 | 13.57 |
| 4.05 | 1.27 | 0.45 | 0.82 | 1.63 | 0.58 | 14.91 |
| 4.15 | 0.94 | 0.43 | 0.93 | 2.28 | 0.49 | 12.81 |
| 4.25 | 0.93 | 0.50 | 1.13 | 3.07 | 0.38 | 9.88 |
| 4.35 | 1.07 | 0.60 | 1.30 | 3.74 | 0.26 | 7.40 |
| 4.45 | 1.21 | 0.74 | 1.47 | 4.77 | 0.21 | 5.25 |
| 4.55 | 1.28 | 0.87 | 1.63 | 5.06 | 0.18 | 3.74 |
| 4.65 | 1.26 | 1.01 | 1.81 | 4.96 | 0.25 | 2.70 |
| 4.75 | 1.20 | 1.11 | 1.76 | 4.31 | 0.28 | 1.60 |
| 4.85 | 1.11 | 1.13 | 1.67 | 3.10 | 0.33 | 0.97 |
| 4.95 | 0.99 | 1.11 | 1.46 | 2.06 | 0.27 | 0.88 |
| 5.05 | 0.90 | 0.99 | 1.29 | 1.30 | 0.26 | 0.89 |
| 5.15 | 0.87 | 0.81 | 1.15 | 0.70 | 0.19 | 1.15 |
| 5.25 | 0.82 | 0.61 | 1.12 | 0.38 | 0.12 | 1.14 |
| 5.35 | 0.78 | 0.45 | 1.14 | 0.18 | 0.09 | 1.10 |
| 5.45 | 0.78 | 0.29 | 1.24 | 0.13 | 0.07 | 0.96 |
| 5.55 | 0.80 | 0.20 | 1.31 | 0.16 | 0.08 | 0.59 |
| 5.65 | 0.85 | 0.17 | 1.37 | 0.29 | 0.08 | 0.63 |
| 5.75 | 0.89 | 0.22 | 1.41 | 0.49 | 0.10 | 0.89 |
| 5.85 | 1.01 | 0.37 | 1.31 | 0.73 | 0.10 | 1.44 |
| 5.95 | 1.06 | 0.60 | 1.15 | 0.95 | 0.10 | 2.07 |

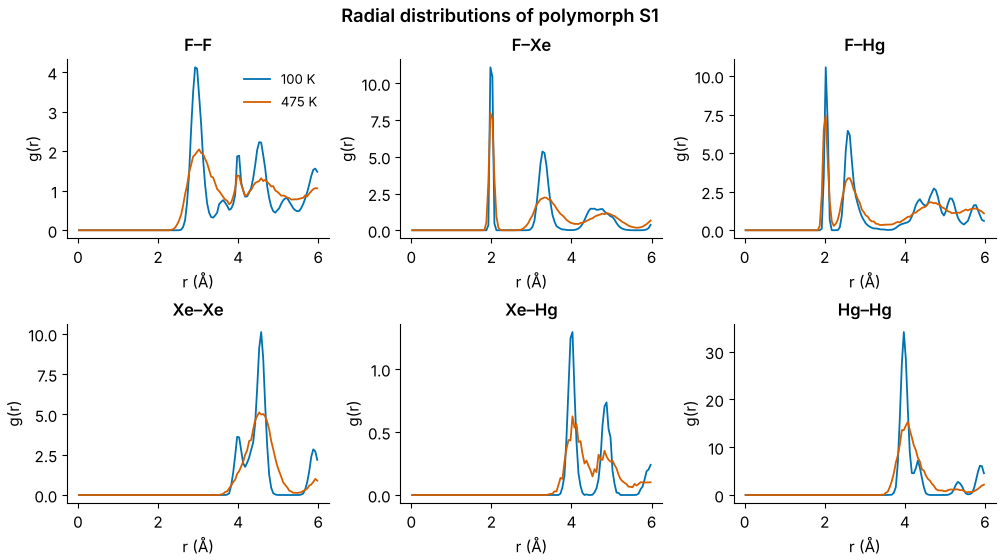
The radial distribution of each pair of elements in polymorph S1, at 100 and 475 K.

The number of neighbours is the integral of 4πr²ρ g(r) out to the minimum after the first peak, on the finer steps. A peak under 0.8 doesn't count, and a pair is left out unless g(r), smoothed, then falls to under 1 and under 0.6 of the peak within the range gathered.

| T (K) | Pair | Peak (Å) | Height | Minimum (Å) | Of the second round the first | Of the first round the second |
| --- | --- | --- | --- | --- | --- | --- |
| 100 | F–F | 2.93 | 4.1 | 3.40 | 5.46 | 5.46 |
| 200 | F–F | 2.98 | 3.2 | 3.80 | 6.89 | 6.89 |
| 300 | F–F | 2.98 | 2.6 | 3.80 | 6.89 | 6.89 |
| 475 | F–F | 3.03 | 2.0 | 3.80 | 6.80 | 6.80 |
| 100 | F–Xe | 1.98 | 11.1 | 2.25 | 0.67 | 2.00 |
| 200 | F–Xe | 1.98 | 10.0 | 2.30 | 0.67 | 2.00 |
| 300 | F–Xe | 1.98 | 9.4 | 2.35 | 0.67 | 2.00 |
| 475 | F–Xe | 1.98 | 8.0 | 2.45 | 0.67 | 2.00 |
| 100 | F–Hg | 2.02 | 10.6 | 2.30 | 0.33 | 2.00 |
| 200 | F–Hg | 2.02 | 9.4 | 2.30 | 0.33 | 2.00 |
| 300 | F–Hg | 2.02 | 8.6 | 2.30 | 0.34 | 2.02 |
| 475 | F–Hg | 2.02 | 7.4 | 2.30 | 0.34 | 2.05 |
| 200 | Xe–Xe | 4.58 | 7.8 | 5.35 | 11.33 | 11.33 |
| 300 | Xe–Xe | 4.62 | 6.2 | 5.40 | 11.33 | 11.33 |
| 475 | Xe–Xe | 4.53 | 5.1 | 5.50 | 11.35 | 11.35 |
| 100 | Xe–Hg | 4.03 | 1.3 | 4.45 | 0.33 | 0.67 |
| 200 | Xe–Hg | 4.03 | 0.9 | 4.50 | 0.33 | 0.67 |
| 100 | Hg–Hg | 3.98 | 34.1 | 4.80 | 10.67 | 10.67 |
| 200 | Hg–Hg | 4.03 | 23.9 | 4.85 | 10.67 | 10.67 |
| 300 | Hg–Hg | 4.03 | 18.9 | 4.90 | 10.68 | 10.68 |
| 475 | Hg–Hg | 4.08 | 15.3 | 5.65 | 12.02 | 12.02 |

### Vibrational spectra

Each element's spectrum is the power of the Fourier transform of its velocities, in overlapping windows of 4 ps, with the frequencies corrected for the time step. For comparison the 1458 harmonic modes of the same box were found at 0 K by finite displacements, up to 17.9 THz, and none is imaginary beyond 0.3i THz. The difference between the two is from expansion and anharmonic motion.

The spectrum of F in 1/THz, smoothed by a Gaussian of σ = 0.15 THz, up to 20.6 THz and without the empty rows:

| THz | Harmonic | 100 K | 200 K | 300 K | 475 K |
| --- | --- | --- | --- | --- | --- |
| 0.12 | 0.003 | 0.003 | 0.003 | 0.002 | 0.004 |
| 0.38 | 0.004 | 0.005 | 0.007 | 0.007 | 0.011 |
| 0.62 | 0.008 | 0.011 | 0.014 | 0.021 | 0.029 |
| 0.88 | 0.017 | 0.025 | 0.030 | 0.044 | 0.058 |
| 1.12 | 0.045 | 0.048 | 0.051 | 0.067 | 0.080 |
| 1.38 | 0.060 | 0.068 | 0.065 | 0.084 | 0.092 |
| 1.62 | 0.067 | 0.077 | 0.074 | 0.096 | 0.097 |
| 1.88 | 0.068 | 0.081 | 0.086 | 0.097 | 0.096 |
| 2.12 | 0.087 | 0.084 | 0.088 | 0.093 | 0.101 |
| 2.38 | 0.071 | 0.082 | 0.085 | 0.108 | 0.116 |
| 2.62 | 0.071 | 0.104 | 0.106 | 0.133 | 0.129 |
| 2.88 | 0.123 | 0.145 | 0.136 | 0.142 | 0.129 |
| 3.12 | 0.168 | 0.157 | 0.147 | 0.140 | 0.124 |
| 3.38 | 0.169 | 0.153 | 0.148 | 0.133 | 0.117 |
| 3.62 | 0.178 | 0.152 | 0.133 | 0.117 | 0.104 |
| 3.88 | 0.161 | 0.126 | 0.102 | 0.094 | 0.088 |
| 4.12 | 0.092 | 0.085 | 0.081 | 0.078 | 0.077 |
| 4.38 | 0.053 | 0.068 | 0.074 | 0.070 | 0.069 |
| 4.62 | 0.062 | 0.072 | 0.070 | 0.063 | 0.062 |
| 4.88 | 0.080 | 0.067 | 0.061 | 0.055 | 0.057 |
| 5.12 | 0.060 | 0.051 | 0.051 | 0.050 | 0.055 |
| 5.38 | 0.034 | 0.047 | 0.049 | 0.051 | 0.053 |
| 5.62 | 0.047 | 0.048 | 0.051 | 0.053 | 0.053 |
| 5.88 | 0.038 | 0.050 | 0.054 | 0.058 | 0.061 |
| 6.12 | 0.059 | 0.070 | 0.073 | 0.082 | 0.084 |
| 6.38 | 0.095 | 0.114 | 0.115 | 0.122 | 0.117 |
| 6.62 | 0.166 | 0.160 | 0.160 | 0.152 | 0.145 |
| 6.88 | 0.196 | 0.186 | 0.182 | 0.166 | 0.153 |
| 7.12 | 0.215 | 0.174 | 0.165 | 0.152 | 0.133 |
| 7.38 | 0.142 | 0.133 | 0.120 | 0.109 | 0.094 |
| 7.62 | 0.090 | 0.087 | 0.074 | 0.062 | 0.055 |
| 7.88 | 0.049 | 0.044 | 0.038 | 0.030 | 0.028 |
| 8.12 | 0.017 | 0.019 | 0.017 | 0.016 | 0.017 |
| 8.38 | 0.005 | 0.008 | 0.009 | 0.010 | 0.012 |
| 8.62 | 0.000 | 0.004 | 0.006 | 0.007 | 0.009 |
| 8.88 | 0.000 | 0.003 | 0.004 | 0.006 | 0.008 |
| 9.12 | 0.000 | 0.002 | 0.004 | 0.005 | 0.006 |
| 9.38 | 0.002 | 0.002 | 0.003 | 0.004 | 0.006 |
| 9.62 | 0.002 | 0.003 | 0.004 | 0.004 | 0.005 |
| 9.88 | 0.002 | 0.003 | 0.004 | 0.004 | 0.005 |
| 10.12 | 0.002 | 0.003 | 0.004 | 0.004 | 0.005 |
| 10.38 | 0.000 | 0.003 | 0.004 | 0.004 | 0.005 |
| 10.62 | 0.000 | 0.003 | 0.004 | 0.005 | 0.005 |
| 10.88 | 0.005 | 0.004 | 0.004 | 0.005 | 0.006 |
| 11.12 | 0.013 | 0.008 | 0.006 | 0.006 | 0.006 |
| 11.38 | 0.009 | 0.011 | 0.008 | 0.007 | 0.007 |
| 11.62 | 0.008 | 0.012 | 0.009 | 0.010 | 0.008 |
| 11.88 | 0.012 | 0.013 | 0.011 | 0.012 | 0.010 |
| 12.12 | 0.017 | 0.016 | 0.014 | 0.013 | 0.012 |
| 12.38 | 0.018 | 0.018 | 0.016 | 0.015 | 0.014 |
| 12.62 | 0.014 | 0.016 | 0.017 | 0.017 | 0.017 |
| 12.88 | 0.023 | 0.018 | 0.017 | 0.018 | 0.019 |
| 13.12 | 0.023 | 0.023 | 0.019 | 0.019 | 0.021 |
| 13.38 | 0.026 | 0.025 | 0.023 | 0.022 | 0.022 |
| 13.62 | 0.029 | 0.023 | 0.027 | 0.026 | 0.026 |
| 13.88 | 0.012 | 0.021 | 0.027 | 0.029 | 0.030 |
| 14.12 | 0.033 | 0.023 | 0.030 | 0.031 | 0.039 |
| 14.38 | 0.047 | 0.040 | 0.047 | 0.045 | 0.064 |
| 14.62 | 0.063 | 0.068 | 0.091 | 0.099 | 0.138 |
| 14.88 | 0.110 | 0.164 | 0.210 | 0.209 | 0.222 |
| 15.12 | 0.295 | 0.243 | 0.262 | 0.225 | 0.204 |
| 15.38 | 0.206 | 0.187 | 0.170 | 0.139 | 0.126 |
| 15.62 | 0.097 | 0.097 | 0.086 | 0.076 | 0.071 |
| 15.88 | 0.062 | 0.051 | 0.052 | 0.045 | 0.041 |
| 16.12 | 0.022 | 0.028 | 0.031 | 0.030 | 0.029 |
| 16.38 | 0.013 | 0.015 | 0.017 | 0.022 | 0.024 |
| 16.62 | 0.007 | 0.009 | 0.010 | 0.017 | 0.019 |
| 16.88 | 0.005 | 0.007 | 0.008 | 0.013 | 0.015 |
| 17.12 | 0.006 | 0.007 | 0.007 | 0.011 | 0.011 |
| 17.38 | 0.006 | 0.006 | 0.005 | 0.008 | 0.009 |
| 17.62 | 0.004 | 0.003 | 0.003 | 0.005 | 0.006 |
| 17.88 | 0.003 | 0.001 | 0.002 | 0.003 | 0.004 |
| 18.12 | 0.001 | 0.001 | 0.001 | 0.002 | 0.002 |
| 18.38 | 0.000 | 0.000 | 0.001 | 0.001 | 0.002 |
| 18.62 | 0.000 | 0.000 | 0.001 | 0.001 | 0.001 |
| 18.88 | 0.000 | 0.000 | 0.000 | 0.001 | 0.001 |
| 19.12 | 0.000 | 0.000 | 0.000 | 0.001 | 0.001 |
| 19.38 | 0.000 | 0.000 | 0.000 | 0.000 | 0.001 |
| 19.62 | 0.000 | 0.000 | 0.000 | 0.000 | 0.001 |

The spectrum of Xe in 1/THz, smoothed by a Gaussian of σ = 0.15 THz, up to 20.6 THz and without the empty rows:

| THz | Harmonic | 100 K | 200 K | 300 K | 475 K |
| --- | --- | --- | --- | --- | --- |
| 0.12 | 0.022 | 0.018 | 0.019 | 0.016 | 0.026 |
| 0.38 | 0.031 | 0.032 | 0.043 | 0.042 | 0.062 |
| 0.62 | 0.038 | 0.055 | 0.082 | 0.121 | 0.181 |
| 0.88 | 0.092 | 0.157 | 0.198 | 0.284 | 0.380 |
| 1.12 | 0.342 | 0.357 | 0.376 | 0.458 | 0.521 |
| 1.38 | 0.482 | 0.530 | 0.489 | 0.555 | 0.548 |
| 1.62 | 0.550 | 0.567 | 0.508 | 0.557 | 0.487 |
| 1.88 | 0.493 | 0.523 | 0.512 | 0.462 | 0.353 |
| 2.12 | 0.553 | 0.431 | 0.426 | 0.296 | 0.216 |
| 2.38 | 0.339 | 0.252 | 0.235 | 0.154 | 0.131 |
| 2.62 | 0.108 | 0.112 | 0.108 | 0.089 | 0.086 |
| 2.88 | 0.061 | 0.069 | 0.065 | 0.061 | 0.061 |
| 3.12 | 0.052 | 0.047 | 0.047 | 0.044 | 0.043 |
| 3.38 | 0.033 | 0.033 | 0.034 | 0.031 | 0.031 |
| 3.62 | 0.026 | 0.024 | 0.024 | 0.021 | 0.023 |
| 3.88 | 0.016 | 0.015 | 0.015 | 0.015 | 0.018 |
| 4.12 | 0.006 | 0.009 | 0.011 | 0.011 | 0.014 |
| 4.38 | 0.002 | 0.007 | 0.010 | 0.010 | 0.012 |
| 4.62 | 0.007 | 0.008 | 0.009 | 0.009 | 0.011 |
| 4.88 | 0.010 | 0.007 | 0.008 | 0.008 | 0.010 |
| 5.12 | 0.004 | 0.005 | 0.006 | 0.008 | 0.010 |
| 5.38 | 0.001 | 0.004 | 0.006 | 0.008 | 0.010 |
| 5.62 | 0.001 | 0.004 | 0.006 | 0.009 | 0.012 |
| 5.88 | 0.001 | 0.006 | 0.009 | 0.015 | 0.019 |
| 6.12 | 0.012 | 0.021 | 0.025 | 0.034 | 0.037 |
| 6.38 | 0.041 | 0.048 | 0.055 | 0.060 | 0.059 |
| 6.62 | 0.074 | 0.071 | 0.078 | 0.075 | 0.073 |
| 6.88 | 0.088 | 0.083 | 0.087 | 0.080 | 0.075 |
| 7.12 | 0.087 | 0.078 | 0.077 | 0.069 | 0.060 |
| 7.38 | 0.061 | 0.057 | 0.051 | 0.045 | 0.038 |
| 7.62 | 0.033 | 0.032 | 0.026 | 0.021 | 0.018 |
| 7.88 | 0.013 | 0.013 | 0.011 | 0.008 | 0.007 |
| 8.12 | 0.004 | 0.004 | 0.004 | 0.003 | 0.004 |
| 8.38 | 0.001 | 0.001 | 0.002 | 0.002 | 0.002 |
| 8.62 | 0.000 | 0.001 | 0.001 | 0.001 | 0.002 |
| 8.88 | 0.000 | 0.000 | 0.001 | 0.001 | 0.001 |
| 9.12 | 0.000 | 0.000 | 0.001 | 0.001 | 0.001 |
| 9.38 | 0.000 | 0.000 | 0.001 | 0.001 | 0.001 |
| 9.62 | 0.000 | 0.000 | 0.001 | 0.001 | 0.001 |
| 9.88 | 0.000 | 0.000 | 0.001 | 0.001 | 0.001 |
| 10.12 | 0.000 | 0.000 | 0.001 | 0.001 | 0.001 |
| 10.38 | 0.000 | 0.000 | 0.000 | 0.001 | 0.001 |
| 10.62 | 0.000 | 0.000 | 0.000 | 0.001 | 0.001 |
| 10.88 | 0.000 | 0.000 | 0.000 | 0.000 | 0.001 |
| 11.12 | 0.000 | 0.000 | 0.000 | 0.000 | 0.001 |
| 11.38 | 0.000 | 0.000 | 0.000 | 0.000 | 0.001 |
| 11.62 | 0.000 | 0.000 | 0.000 | 0.000 | 0.001 |
| 11.88 | 0.000 | 0.000 | 0.000 | 0.001 | 0.001 |
| 12.12 | 0.000 | 0.000 | 0.000 | 0.001 | 0.001 |
| 12.38 | 0.000 | 0.000 | 0.000 | 0.001 | 0.001 |
| 12.62 | 0.000 | 0.000 | 0.001 | 0.001 | 0.001 |
| 12.88 | 0.001 | 0.001 | 0.001 | 0.001 | 0.001 |
| 13.12 | 0.001 | 0.001 | 0.001 | 0.001 | 0.001 |
| 13.38 | 0.001 | 0.001 | 0.001 | 0.002 | 0.002 |
| 13.62 | 0.002 | 0.002 | 0.002 | 0.003 | 0.003 |
| 13.88 | 0.002 | 0.002 | 0.004 | 0.004 | 0.005 |
| 14.12 | 0.005 | 0.005 | 0.008 | 0.007 | 0.010 |
| 14.38 | 0.014 | 0.013 | 0.019 | 0.016 | 0.020 |
| 14.62 | 0.027 | 0.024 | 0.031 | 0.027 | 0.033 |
| 14.88 | 0.038 | 0.038 | 0.045 | 0.040 | 0.049 |
| 15.12 | 0.059 | 0.056 | 0.056 | 0.053 | 0.060 |
| 15.38 | 0.059 | 0.061 | 0.054 | 0.052 | 0.054 |
| 15.62 | 0.043 | 0.045 | 0.041 | 0.038 | 0.035 |
| 15.88 | 0.023 | 0.022 | 0.023 | 0.018 | 0.017 |
| 16.12 | 0.006 | 0.008 | 0.010 | 0.006 | 0.008 |
| 16.38 | 0.004 | 0.004 | 0.005 | 0.004 | 0.005 |
| 16.62 | 0.003 | 0.003 | 0.003 | 0.004 | 0.004 |
| 16.88 | 0.003 | 0.004 | 0.003 | 0.005 | 0.004 |
| 17.12 | 0.005 | 0.004 | 0.004 | 0.006 | 0.004 |
| 17.38 | 0.005 | 0.004 | 0.003 | 0.005 | 0.004 |
| 17.62 | 0.003 | 0.002 | 0.002 | 0.003 | 0.003 |
| 17.88 | 0.003 | 0.001 | 0.001 | 0.001 | 0.001 |
| 18.12 | 0.001 | 0.000 | 0.000 | 0.000 | 0.000 |

The spectrum of Hg in 1/THz, smoothed by a Gaussian of σ = 0.15 THz, up to 20.6 THz and without the empty rows:

| THz | Harmonic | 100 K | 200 K | 300 K | 475 K |
| --- | --- | --- | --- | --- | --- |
| 0.12 | 0.025 | 0.024 | 0.018 | 0.018 | 0.026 |
| 0.38 | 0.029 | 0.053 | 0.057 | 0.070 | 0.087 |
| 0.62 | 0.092 | 0.131 | 0.153 | 0.196 | 0.233 |
| 0.88 | 0.208 | 0.287 | 0.313 | 0.364 | 0.386 |
| 1.12 | 0.461 | 0.422 | 0.409 | 0.441 | 0.426 |
| 1.38 | 0.445 | 0.449 | 0.400 | 0.446 | 0.446 |
| 1.62 | 0.426 | 0.470 | 0.433 | 0.463 | 0.482 |
| 1.88 | 0.443 | 0.439 | 0.451 | 0.421 | 0.442 |
| 2.12 | 0.367 | 0.362 | 0.388 | 0.355 | 0.361 |
| 2.38 | 0.349 | 0.347 | 0.336 | 0.304 | 0.261 |
| 2.62 | 0.354 | 0.297 | 0.272 | 0.217 | 0.161 |
| 2.88 | 0.252 | 0.177 | 0.162 | 0.122 | 0.093 |
| 3.12 | 0.083 | 0.079 | 0.079 | 0.068 | 0.061 |
| 3.38 | 0.040 | 0.041 | 0.047 | 0.046 | 0.047 |
| 3.62 | 0.021 | 0.028 | 0.034 | 0.036 | 0.040 |
| 3.88 | 0.017 | 0.025 | 0.028 | 0.031 | 0.034 |
| 4.12 | 0.023 | 0.024 | 0.029 | 0.028 | 0.028 |
| 4.38 | 0.024 | 0.024 | 0.027 | 0.024 | 0.024 |
| 4.62 | 0.023 | 0.023 | 0.022 | 0.020 | 0.021 |
| 4.88 | 0.022 | 0.018 | 0.017 | 0.016 | 0.018 |
| 5.12 | 0.015 | 0.012 | 0.013 | 0.014 | 0.017 |
| 5.38 | 0.007 | 0.010 | 0.012 | 0.013 | 0.015 |
| 5.62 | 0.011 | 0.010 | 0.013 | 0.013 | 0.013 |
| 5.88 | 0.006 | 0.010 | 0.012 | 0.011 | 0.011 |
| 6.12 | 0.008 | 0.009 | 0.010 | 0.009 | 0.009 |
| 6.38 | 0.008 | 0.008 | 0.008 | 0.008 | 0.007 |
| 6.62 | 0.008 | 0.007 | 0.007 | 0.006 | 0.006 |
| 6.88 | 0.006 | 0.005 | 0.006 | 0.004 | 0.005 |
| 7.12 | 0.005 | 0.004 | 0.004 | 0.004 | 0.004 |
| 7.38 | 0.003 | 0.003 | 0.004 | 0.003 | 0.003 |
| 7.62 | 0.004 | 0.002 | 0.003 | 0.002 | 0.003 |
| 7.88 | 0.002 | 0.002 | 0.002 | 0.002 | 0.002 |
| 8.12 | 0.001 | 0.002 | 0.002 | 0.002 | 0.002 |
| 8.38 | 0.001 | 0.001 | 0.001 | 0.001 | 0.002 |
| 8.62 | 0.000 | 0.001 | 0.001 | 0.001 | 0.001 |
| 8.88 | 0.000 | 0.000 | 0.001 | 0.001 | 0.001 |
| 9.12 | 0.000 | 0.000 | 0.001 | 0.001 | 0.001 |
| 9.38 | 0.000 | 0.000 | 0.001 | 0.001 | 0.001 |
| 9.62 | 0.000 | 0.000 | 0.001 | 0.001 | 0.001 |
| 9.88 | 0.000 | 0.000 | 0.001 | 0.001 | 0.001 |
| 10.12 | 0.000 | 0.000 | 0.001 | 0.001 | 0.001 |
| 10.38 | 0.000 | 0.000 | 0.001 | 0.001 | 0.001 |
| 10.62 | 0.000 | 0.000 | 0.001 | 0.001 | 0.001 |
| 10.88 | 0.001 | 0.001 | 0.001 | 0.001 | 0.001 |
| 11.12 | 0.001 | 0.001 | 0.001 | 0.001 | 0.001 |
| 11.38 | 0.001 | 0.001 | 0.001 | 0.001 | 0.001 |
| 11.62 | 0.001 | 0.001 | 0.001 | 0.001 | 0.001 |
| 11.88 | 0.002 | 0.002 | 0.002 | 0.002 | 0.002 |
| 12.12 | 0.002 | 0.002 | 0.002 | 0.002 | 0.002 |
| 12.38 | 0.003 | 0.002 | 0.003 | 0.002 | 0.002 |
| 12.62 | 0.003 | 0.003 | 0.003 | 0.003 | 0.003 |
| 12.88 | 0.005 | 0.003 | 0.003 | 0.003 | 0.003 |
| 13.12 | 0.003 | 0.004 | 0.004 | 0.004 | 0.004 |
| 13.38 | 0.003 | 0.004 | 0.005 | 0.004 | 0.004 |
| 13.62 | 0.005 | 0.004 | 0.006 | 0.005 | 0.005 |
| 13.88 | 0.005 | 0.005 | 0.007 | 0.006 | 0.006 |
| 14.12 | 0.021 | 0.009 | 0.010 | 0.007 | 0.007 |
| 14.38 | 0.022 | 0.015 | 0.015 | 0.010 | 0.008 |
| 14.62 | 0.023 | 0.018 | 0.018 | 0.013 | 0.010 |
| 14.88 | 0.016 | 0.018 | 0.019 | 0.016 | 0.012 |
| 15.12 | 0.011 | 0.014 | 0.018 | 0.017 | 0.015 |
| 15.38 | 0.008 | 0.010 | 0.014 | 0.015 | 0.015 |
| 15.62 | 0.011 | 0.011 | 0.014 | 0.014 | 0.014 |
| 15.88 | 0.025 | 0.016 | 0.019 | 0.016 | 0.014 |
| 16.12 | 0.012 | 0.015 | 0.017 | 0.018 | 0.015 |
| 16.38 | 0.007 | 0.008 | 0.010 | 0.014 | 0.015 |
| 16.62 | 0.002 | 0.004 | 0.006 | 0.010 | 0.012 |
| 16.88 | 0.001 | 0.002 | 0.004 | 0.006 | 0.008 |
| 17.12 | 0.001 | 0.001 | 0.002 | 0.004 | 0.005 |
| 17.38 | 0.000 | 0.001 | 0.001 | 0.002 | 0.003 |
| 17.62 | 0.000 | 0.000 | 0.001 | 0.001 | 0.002 |
| 17.88 | 0.000 | 0.000 | 0.000 | 0.001 | 0.001 |
| 18.12 | 0.000 | 0.000 | 0.000 | 0.001 | 0.001 |
| 18.38 | 0.000 | 0.000 | 0.000 | 0.000 | 0.001 |
| 18.62 | 0.000 | 0.000 | 0.000 | 0.000 | 0.001 |

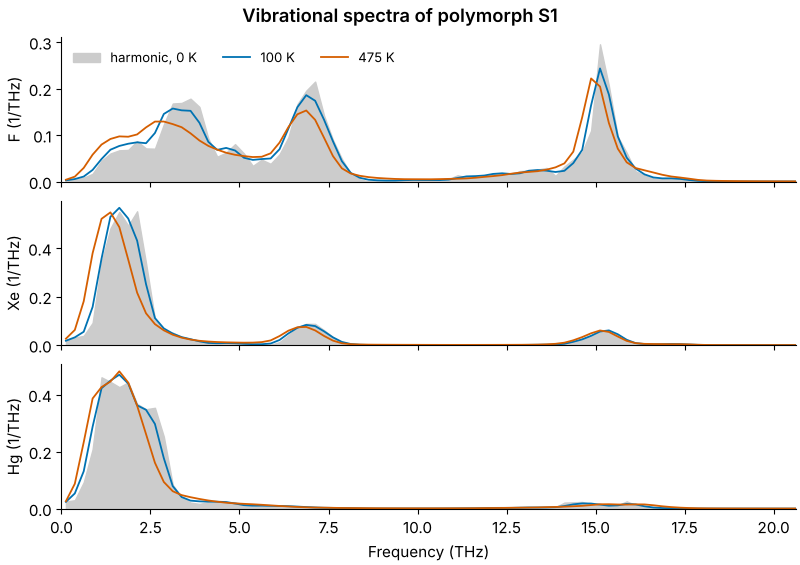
Each element's vibrational spectrum in polymorph S1, from its velocities at 100 and 475 K, over the harmonic spectrum of the same box at 0 K (grey). Each curve has an area of 1.

Each element's mean frequency is the first moment of its spectrum before smoothing, from 0.2 THz to a quarter above the highest harmonic mode. Broad tails count in it, so it can rise while the peaks fall. The table has it in THz, with the error from the scatter between parts of the run, and its change from the harmonic one.

| Element | Harmonic | 100 K | 200 K | 300 K | 475 K |
| --- | --- | --- | --- | --- | --- |
| F | 7.71 | 7.60 ± 0.04 (−1.5%) | 7.79 ± 0.02 (+1.0%) | 7.55 ± 0.02 (−2.1%) | 7.61 ± 0.04 (−1.3%) |
| Xe | 3.41 | 3.36 ± 0.03 (−1.3%) | 3.41 ± 0.06 (+0.2%) | 3.25 ± 0.02 (−4.7%) | 3.27 ± 0.02 (−4.1%) |
| Hg | 2.64 | 2.53 ± 0.03 (−3.8%) | 2.65 ± 0.04 (+0.7%) | 2.57 ± 0.02 (−2.6%) | 2.52 ± 0.04 (−4.2%) |

## NMR shieldings of HgXe2F6, polymorph S1

A magnetic field drives currents in the electrons, whose own field at a nucleus is −σB. The shielding tensor σ has principal values σ₁₁ ≤ σ₂₂ ≤ σ₃₃. Their mean is the isotropic shielding, which places a line under fast spinning. The span σ₃₃ − σ₁₁ and the skew, 3(mean − σ₂₂)/span, give the shape of a powder's line at rest. A spectrum shows shifts and not shieldings, δ = σ(reference) − σ, so each reference here is calculated too.

VASP finds the currents by linear response with gauge-including projectors (GIPAW), at a cutoff of 600 eV and with scalar relativity. It has that response neither for hybrids nor with the kinetic-energy density, so the functional is r²SCAN-L, the form of r²SCAN that takes the density's Laplacian in its place, on the structures as r²SCAN+rVV10 relaxed them. Its gaps are too narrow, which tends to stretch the differences between sites. The k-meshes are moved off Γ, which makes them converge faster, and each crystal is run on two. Their difference is the error bar, which leaves out the functional's error, vibrations and spin–orbit coupling. That last omission matters at and beside Xe, Hg.

VASP lists each atom's tensor without and with the field of the sample's own magnetisation. The first is used here, and that field is added for a sphere from the valence electrons' susceptibility, since spherical cores add nothing to another nucleus's isotropic shielding. VASP has two approximations to that susceptibility, and this is the one called vGv, whereas its own second column takes pGv. The tensors are then averaged over the crystal's symmetry, of which VASP may use only a part.

Polymorph S1 has the space group Pm and 54 atoms in its cell. Within 0.1 Å S1 has the symmetry Pmn21, so small splittings between sites which that makes alike may be left over from the relaxation.

For reference, XeF2 and HgF2 are relaxed in the same way and put through the same calculation. They made up the lowest mixture of competing phases at 0 K in the learned potential of the structure search. DFT may favour another mixture, so a sample that split could hold other phases, with other spectra.

### HgXe2F6, polymorph S1

Within 0.02 Å its space group is Pm, and its cell of 54 atoms has these vectors in Å, which fix x, y and z: a₁ = (3.9842, 0.0000, 0.0000); a₂ = (0.0000, 4.1876, 0.0000); a₃ = (-0.0313, 0.0000, 58.7003). Each atom's number in VASP's tables for this cell (a supercell has its own), its site and its fractional coordinates are:

```
  1 F1    0.06984 0.50000 0.36142
  2 F2    0.56936 0.00000 0.37002
  3 F3    0.56807 0.00000 0.42159
  4 F4    0.06769 0.50000 0.43019
  5 F5    0.06925 0.50000 0.48177
  6 F6    0.56750 0.00000 0.49036
  7 F7    0.57657 0.00000 0.18088
  8 F8    0.07713 0.50000 0.18945
  9 F9    0.07617 0.50000 0.24106
 10 F10   0.57664 0.00000 0.24965
 11 F11   0.57317 0.00000 0.30125
 12 F12   0.07308 0.50000 0.30983
 13 F13   0.08092 0.50000 0.00033
 14 F14   0.57592 0.00000 0.00859
 15 F15   0.57521 0.00000 0.06048
 16 F16   0.07509 0.50000 0.06908
 17 F17   0.07522 0.50000 0.12068
 18 F18   0.57603 0.00000 0.12925
 19 F19   0.78104 0.00000 0.85089
 20 F20   0.28284 0.50000 0.85150
 21 F21   0.44980 0.50000 0.89738
 22 F22   0.94323 0.00000 0.89648
 23 F23   0.61187 0.00000 0.93962
 24 F24   0.17041 0.50000 0.94700
 25 F25   0.44018 0.50000 0.71455
 26 F26   0.94660 0.00000 0.71362
 27 F27   0.78155 0.00000 0.75950
 28 F28   0.27937 0.50000 0.76013
 29 F29   0.44269 0.50000 0.80564
 30 F30   0.94261 0.00000 0.80537
 31 F31   0.57086 0.00000 0.54192
 32 F32   0.07057 0.50000 0.55055
 33 F33   0.07461 0.50000 0.60239
 34 F34   0.57792 0.00000 0.61067
 35 F35   0.66746 0.00000 0.66406
 36 F36   0.10803 0.50000 0.67138
 37 Xe1   0.06862 0.50000 0.39580
 38 Xe2   0.56871 0.00000 0.45598
 39 Xe3   0.58681 0.00000 0.97431
 40 Xe4   0.57689 0.00000 0.21526
 41 Xe5   0.07515 0.50000 0.27545
 42 Xe6   0.57164 0.00000 0.33563
 43 Xe7   0.07800 0.50000 0.03468
 44 Xe8   0.57577 0.00000 0.09487
 45 Xe9   0.07689 0.50000 0.15507
 46 Xe10  0.06872 0.50000 0.51616
 47 Xe11  0.57452 0.00000 0.57632
 48 Xe12  0.08413 0.50000 0.63669
 49 Hg1   0.36555 0.00000 0.87406
 50 Hg2   0.85839 0.50000 0.91978
 51 Hg3   0.86350 0.50000 0.73694
 52 Hg4   0.36448 0.00000 0.78265
 53 Hg5   0.86524 0.50000 0.82835
 54 Hg6   0.35486 0.00000 0.69121
```

| Site | Atoms in the cell | Neighbours (within 1.2 times either atom's nearest, as they are or scaled by covalent radii, with no atom but hydrogen between; a cation among anions lists only those) |
| --- | --- | --- |
| F1 | 1 | 1 Xe at 2.02 Å |
| F2 | 1 | 1 Xe at 2.02 Å |
| F3 | 1 | 1 Xe at 2.02 Å |
| F4 | 1 | 1 Xe at 2.02 Å |
| F5 | 1 | 1 Xe at 2.02 Å |
| F6 | 1 | 1 Xe at 2.02 Å |
| F7 | 1 | 1 Xe at 2.02 Å |
| F8 | 1 | 1 Xe at 2.02 Å |
| F9 | 1 | 1 Xe at 2.02 Å |
| F10 | 1 | 1 Xe at 2.02 Å |
| F11 | 1 | 1 Xe at 2.02 Å |
| F12 | 1 | 1 Xe at 2.02 Å |
| F13 | 1 | 1 Xe at 2.02 Å |
| F14 | 1 | 1 Xe at 2.01 Å |
| F15 | 1 | 1 Xe at 2.02 Å |
| F16 | 1 | 1 Xe at 2.02 Å |
| F17 | 1 | 1 Xe at 2.02 Å |
| F18 | 1 | 1 Xe at 2.02 Å |
| F19 | 1 | 1 Hg at 2.14 Å; 2 Hg at 2.50 Å |
| F20 | 1 | 1 Hg at 2.15 Å; 2 Hg at 2.50 Å |
| F21 | 1 | 1 Hg at 2.09 Å; 2 Hg at 2.52 Å |
| F22 | 1 | 1 Hg at 2.14 Å; 2 Hg at 2.52 Å |
| F23 | 1 | 1 Xe at 2.04 Å |
| F24 | 1 | 1 Hg at 2.02 Å |
| F25 | 1 | 1 Hg at 2.14 Å; 2 Hg at 2.53 Å |
| F26 | 1 | 1 Hg at 2.09 Å; 2 Hg at 2.52 Å |
| F27 | 1 | 1 Hg at 2.15 Å; 2 Hg at 2.50 Å |
| F28 | 1 | 1 Hg at 2.14 Å; 2 Hg at 2.50 Å |
| F29 | 1 | 1 Hg at 2.15 Å; 2 Hg at 2.51 Å |
| F30 | 1 | 1 Hg at 2.15 Å; 2 Hg at 2.51 Å |
| F31 | 1 | 1 Xe at 2.02 Å |
| F32 | 1 | 1 Xe at 2.02 Å |
| F33 | 1 | 1 Xe at 2.01 Å |
| F34 | 1 | 1 Xe at 2.02 Å |
| F35 | 1 | 1 Hg at 2.02 Å |
| F36 | 1 | 1 Xe at 2.04 Å |
| Xe1 | 1 | 2 F at 2.02 Å |
| Xe2 | 1 | 2 F at 2.02 Å |
| Xe3 | 1 | 2 F at 2.01–2.04 Å |
| Xe4 | 1 | 2 F at 2.02 Å |
| Xe5 | 1 | 2 F at 2.02 Å |
| Xe6 | 1 | 2 F at 2.02 Å |
| Xe7 | 1 | 2 F at 2.02 Å |
| Xe8 | 1 | 2 F at 2.02 Å |
| Xe9 | 1 | 2 F at 2.02 Å |
| Xe10 | 1 | 2 F at 2.02 Å |
| Xe11 | 1 | 2 F at 2.02 Å |
| Xe12 | 1 | 2 F at 2.01–2.04 Å |
| Hg1 | 1 | 2 F at 2.14–2.14 Å; 4 F at 2.50–2.52 Å |
| Hg2 | 1 | 2 F at 2.02–2.09 Å; 2 F at 2.52 Å |
| Hg3 | 1 | 2 F at 2.14–2.14 Å; 4 F at 2.50–2.52 Å |
| Hg4 | 1 | 2 F at 2.15 Å; 4 F at 2.50–2.51 Å |
| Hg5 | 1 | 2 F at 2.15 Å; 4 F at 2.50–2.51 Å |
| Hg6 | 1 | 2 F at 2.02–2.09 Å; 2 F at 2.53 Å |

The main mesh makes the crystal repeat after at least 15.9 Å, with 16 k-points. On it r²SCAN-L's least direct gap is 2.25 eV. VASP's susceptibility, in 10⁻⁶ cm³ per mole of cells, and its tensors, in ppm, are:

```
Approximate magnetic susceptibility, vGv (10^-6 cm^3/mole)
     1       -457.969719          0.000000          0.006008
     2          0.000000       -455.105321          0.000000
     3          0.441178          0.000000       -718.077787

CSA tensor (J. Mason, Solid State Nucl. Magn. Reson. 2, 285 (1993))
  for chemical shielding  (including the isotropic core contribution)
  BDIR labels direction of applied magnetic field (i.e. B0)
  For BDIR==1, B0 along x-axis, etc.
  Induced field listed along cartesian directions for each BDIR
 ------------------------------------------------------------------------------------------
                 EXCLUDING G=0 CONTRIBUTION              INCLUDING G=0 CONTRIBUTION
 ------------------------------------------------------------------------------------------
  ion  BDIR            X           Y           Z                X           Y           Z
          (   iso_shield        span        skew ) (   iso_shield        span        skew )
 ------------------------------------------------------------------------------------------
    1     1     243.9637      0.0000     -0.2145         252.7803      0.0000     -0.2127
          2       0.0000    245.1136      0.0000           0.0000    253.8717      0.0000
          3      -0.4402      0.0000    400.1127          -0.4475      0.0000    412.7019
          (     296.3967    156.1503      0.9853 ) (     306.4513    159.9229      0.9863 )
    2     1     244.1045      0.0000     -0.6287         252.9210      0.0000     -0.6269
          2       0.0000    245.2409      0.0000           0.0000    253.9990      0.0000
          3      -1.1996      0.0000    400.1015          -1.2069      0.0000    412.6907
          (     296.4823    156.0078      0.9854 ) (     306.5369    159.7802      0.9864 )
    3     1     243.8780      0.0000      0.0151         252.6946      0.0000      0.0169
          2       0.0000    244.9764      0.0000           0.0000    253.7345      0.0000
          3       1.1954      0.0000    400.1313           1.1881      0.0000    412.7205
          (     296.3286    156.2579      0.9859 ) (     306.3832    160.0304      0.9870 )
    4     1     244.1776      0.0000     -0.4301         252.9942      0.0000     -0.4283
          2       0.0000    245.2877      0.0000           0.0000    254.0458      0.0000
          3      -0.3510      0.0000    400.1476          -0.3583      0.0000    412.7367
          (     296.5376    155.9719      0.9858 ) (     306.5923    159.7445      0.9868 )
    5     1     244.3567      0.0000      0.0911         253.1733      0.0000      0.0929
          2       0.0000    245.4552      0.0000           0.0000    254.2133      0.0000
          3      -1.3572      0.0000    400.1718          -1.3644      0.0000    412.7609
          (     296.6612    155.8202      0.9859 ) (     306.7158    159.5927      0.9869 )
    6     1     244.1218      0.0000     -0.3189         252.9384      0.0000     -0.3172
          2       0.0000    245.2313      0.0000           0.0000    253.9894      0.0000
          3      -1.4306      0.0000    400.1648          -1.4379      0.0000    412.7540
          (     296.5060    156.0529      0.9857 ) (     306.5606    159.8253      0.9868 )
    7     1     243.9435      0.0000     -0.1046         252.7601      0.0000     -0.1028
          2       0.0000    245.1063      0.0000           0.0000    253.8644      0.0000
          3       0.3100      0.0000    400.2531           0.3028      0.0000    412.8423
          (     296.4343    156.3097      0.9851 ) (     306.4889    160.0823      0.9862 )
    8     1     243.9904      0.0000      0.2081         252.8070      0.0000      0.2099
          2       0.0000    245.1622      0.0000           0.0000    253.9203      0.0000
          3      -0.6228      0.0000    400.2336          -0.6301      0.0000    412.8228
          (     296.4621    156.2437      0.9850 ) (     306.5167    160.0163      0.9861 )
    9     1     243.9042      0.0000     -0.5407         252.7207      0.0000     -0.5389
          2       0.0000    245.0642      0.0000           0.0000    253.8223      0.0000
          3       0.0706      0.0000    400.1688           0.0634      0.0000    412.7580
          (     296.3791    156.2654      0.9851 ) (     306.4337    160.0380      0.9862 )
   10     1     244.0159      0.0000      0.1117         252.8325      0.0000      0.1135
          2       0.0000    245.2024      0.0000           0.0000    253.9605      0.0000
          3      -0.2581      0.0000    400.1782          -0.2654      0.0000    412.7674
          (     296.4655    156.1623      0.9848 ) (     306.5201    159.9349      0.9859 )
   11     1     243.9747      0.0000     -0.4817         252.7913      0.0000     -0.4799
          2       0.0000    245.1199      0.0000           0.0000    253.8780      0.0000
          3      -0.0811      0.0000    400.1932          -0.0884      0.0000    412.7824
          (     296.4293    156.2195      0.9853 ) (     306.4839    159.9921      0.9864 )
   12     1     244.1661      0.0000     -0.4161         252.9827      0.0000     -0.4144
          2       0.0000    245.3155      0.0000           0.0000    254.0736      0.0000
          3      -1.1901      0.0000    400.1950          -1.1974      0.0000    412.7842
          (     296.5589    156.0372      0.9852 ) (     306.6135    159.8096      0.9863 )
   13     1     241.5339      0.0000      0.3077         250.3504      0.0000      0.3095
          2       0.0000    242.7386      0.0000           0.0000    251.4967      0.0000
          3      -0.0753      0.0000    400.5548          -0.0826      0.0000    413.1440
          (     294.9424    159.0211      0.9848 ) (     304.9970    162.7937      0.9859 )
   14     1     246.0243      0.0000     -4.9050         254.8409      0.0000     -4.9032
          2       0.0000    252.0488      0.0000           0.0000    260.8069      0.0000
          3      -1.6327      0.0000    403.3955          -1.6400      0.0000    415.9847
          (     300.4896    157.5069      0.9226 ) (     310.5442    161.2766      0.9252 )
   15     1     243.9668      0.0000      0.4642         252.7834      0.0000      0.4659
          2       0.0000    245.1007      0.0000           0.0000    253.8588      0.0000
          3       0.6509      0.0000    400.0822           0.6437      0.0000    412.6714
          (     296.3832    156.1194      0.9854 ) (     306.4378    159.8918      0.9865 )
   16     1     240.0019      0.0000     -1.2606         248.8185      0.0000     -1.2588
          2       0.0000    241.8168      0.0000           0.0000    250.5749      0.0000
          3      -1.0914      0.0000    400.1050          -1.0987      0.0000    412.6941
          (     293.9746    160.1203      0.9772 ) (     304.0292    163.8926      0.9785 )
   17     1     243.8233      0.0000      0.3071         252.6399      0.0000      0.3089
          2       0.0000    244.9985      0.0000           0.0000    253.7566      0.0000
          3       1.2598      0.0000    400.2796           1.2525      0.0000    412.8688
          (     296.3671    156.4642      0.9849 ) (     306.4218    160.2365      0.9860 )
   18     1     244.3493      0.0000     -0.0739         253.1659      0.0000     -0.0721
          2       0.0000    245.4993      0.0000           0.0000    254.2574      0.0000
          3      -0.1624      0.0000    400.2995          -0.1696      0.0000    412.8886
          (     296.7160    155.9503      0.9853 ) (     306.7706    159.7229      0.9863 )
   19     1     304.5466      0.0000     -3.3197         313.3631      0.0000     -3.3179
          2       0.0000    351.0635      0.0000           0.0000    359.8216      0.0000
          3      -1.0777      0.0000    314.7448          -1.0850      0.0000    327.3340
          (     323.4516     46.9708      0.5271 ) (     333.5063     46.7971      0.3740 )
   20     1     307.6412      0.0000     -0.0451         316.4578      0.0000     -0.0433
          2       0.0000    350.6874      0.0000           0.0000    359.4455      0.0000
          3      -1.1714      0.0000    311.6014          -1.1787      0.0000    324.1906
          (     323.3100     43.1375      0.8079 ) (     333.3646     43.0356      0.6362 )
   21     1     316.5056      0.0000     -7.9549         325.3222      0.0000     -7.9531
          2       0.0000    357.8401      0.0000           0.0000    366.5982      0.0000
          3       4.4977      0.0000    310.2539           4.4904      0.0000    322.8431
          (     328.1999     48.0323      0.7025 ) (     338.2545     44.6449      0.8092 )
   22     1     308.0691      0.0000    -11.1260         316.8857      0.0000    -11.1242
          2       0.0000    331.9420      0.0000           0.0000    340.7001      0.0000
          3     -20.6885      0.0000    296.6452         -20.6957      0.0000    309.2343
          (     312.2188     46.4865     -0.4543 ) (     322.2734     44.0035     -0.4875 )
   23     1     184.0751      0.0000    -17.3864         192.8916      0.0000    -17.3846
          2       0.0000    228.2984      0.0000           0.0000    237.0565      0.0000
          3     -23.4374      0.0000    362.2053         -23.4447      0.0000    374.7945
          (     258.1929    182.7484      0.4907 ) (     268.2475    186.4287      0.5019 )
   24     1     366.7125      0.0000     23.4468         375.5291      0.0000     23.4486
          2       0.0000    354.7852      0.0000           0.0000    363.5433      0.0000
          3      25.1167      0.0000    321.4082          25.1094      0.0000    333.9974
          (     347.6353     66.4145     -0.3230 ) (     357.6899     63.8965     -0.2748 )
   25     1     307.9759      0.0000     11.1619         316.7924      0.0000     11.1637
          2       0.0000    331.6665      0.0000           0.0000    340.4246      0.0000
          3      20.7489      0.0000    296.5972          20.7416      0.0000    309.1864
          (     312.0799     46.3194     -0.4628 ) (     322.1345     43.8349     -0.4965 )
   26     1     316.6122      0.0000      8.0193         325.4288      0.0000      8.0210
          2       0.0000    357.6791      0.0000           0.0000    366.4372      0.0000
          3      -4.2179      0.0000    310.4863          -4.2252      0.0000    323.0755
          (     328.2592     47.7345      0.6979 ) (     338.3138     44.4181      0.7989 )
   27     1     307.8211      0.0000      0.3401         316.6377      0.0000      0.3419
          2       0.0000    351.0279      0.0000           0.0000    359.7860      0.0000
          3       1.4375      0.0000    311.7870           1.4302      0.0000    324.3761
          (     323.5453     43.3969      0.7997 ) (     333.5999     43.2485      0.6329 )
   28     1     304.3321      0.0000      3.6475         313.1486      0.0000      3.6493
          2       0.0000    350.7077      0.0000           0.0000    359.4658      0.0000
          3       1.3188      0.0000    314.5232           1.3115      0.0000    327.1124
          (     323.1876     46.9484      0.5171 ) (     333.2423     46.7446      0.3660 )
   29     1     311.3427      0.0000      0.5233         320.1592      0.0000      0.5251
          2       0.0000    354.9481      0.0000           0.0000    363.7062      0.0000
          3       0.2969      0.0000    318.8441           0.2896      0.0000    331.4333
          (     328.3783     43.6278      0.6541 ) (     338.4329     43.5616      0.4810 )
   30     1     311.4280      0.0000     -0.4120         320.2446      0.0000     -0.4103
          2       0.0000    355.1503      0.0000           0.0000    363.9084      0.0000
          3      -0.1384      0.0000    318.8980          -0.1457      0.0000    331.4871
          (     328.4921     43.7324      0.6575 ) (     338.5467     43.6706      0.4845 )
   31     1     239.9955      0.0000      1.1389         248.8121      0.0000      1.1407
          2       0.0000    241.7773      0.0000           0.0000    250.5354      0.0000
          3       1.1970      0.0000    399.9921           1.1898      0.0000    412.5813
          (     293.9216    160.0136      0.9776 ) (     303.9763    163.7857      0.9789 )
   32     1     244.2171      0.0000     -0.2022         253.0337      0.0000     -0.2004
          2       0.0000    245.3007      0.0000           0.0000    254.0588      0.0000
          3       1.3129      0.0000    399.9502           1.3056      0.0000    412.5393
          (     296.4893    155.7370      0.9861 ) (     306.5439    159.5095      0.9871 )
   33     1     245.3484      0.0000      4.2092         254.1650      0.0000      4.2110
          2       0.0000    251.4253      0.0000           0.0000    260.1834      0.0000
          3       0.6596      0.0000    403.3704           0.6524      0.0000    415.9596
          (     300.0481    158.0970      0.9227 ) (     310.1027    161.8677      0.9252 )
   34     1     241.5818      0.0000     -0.1069         250.3984      0.0000     -0.1051
          2       0.0000    242.7296      0.0000           0.0000    251.4877      0.0000
          3       0.1015      0.0000    400.4867           0.0942      0.0000    413.0759
          (     294.9327    158.9049      0.9856 ) (     304.9873    162.6775      0.9866 )
   35     1     367.6017      0.0000    -22.8944         376.4183      0.0000    -22.8927
          2       0.0000    355.2497      0.0000           0.0000    364.0078      0.0000
          3     -24.5817      0.0000    321.5870         -24.5889      0.0000    334.1762
          (     348.1461     66.1160     -0.3223 ) (     358.2008     63.5523     -0.2741 )
   36     1     183.4439      0.0000     16.8991         192.2605      0.0000     16.9009
          2       0.0000    227.8630      0.0000           0.0000    236.6211      0.0000
          3      22.9794      0.0000    362.1077          22.9721      0.0000    374.6969
          (     257.8049    183.0602      0.4907 ) (     267.8595    186.7428      0.5018 )
   37     1    -507.0959      0.0000    -15.0015        -498.2793      0.0000    -14.9997
          2       0.0000   -444.0568      0.0000           0.0000   -435.2987      0.0000
          3     -15.4075      0.0000   5521.6776         -15.4148      0.0000   5534.2667
          (    1523.5083   6028.8501      0.9791 ) (    1533.5629   6032.6227      0.9791 )
   38     1    -506.5036      0.0000     -7.8421        -497.6870      0.0000     -7.8403
          2       0.0000   -443.1619      0.0000           0.0000   -434.4038      0.0000
          3      -7.2591      0.0000   5521.6719          -7.2664      0.0000   5534.2611
          (    1524.0021   6028.1943      0.9790 ) (    1534.0568   6031.9669      0.9790 )
   39     1    -561.5346      0.0000   -165.3314        -552.7180      0.0000   -165.3296
          2       0.0000   -594.6904      0.0000           0.0000   -585.9323      0.0000
          3    -171.7805      0.0000   5542.7932        -171.7877      0.0000   5555.3824
          (    1462.1894   6142.1343      0.9907 ) (    1472.2440   6145.9626      0.9907 )
   40     1    -506.0323      0.0000     -1.9314        -497.2157      0.0000     -1.9296
          2       0.0000   -443.1611      0.0000           0.0000   -434.4030      0.0000
          3      -2.6544      0.0000   5521.8989          -2.6617      0.0000   5534.4881
          (    1524.2352   6027.9330      0.9791 ) (    1534.2898   6031.7056      0.9792 )
   41     1    -506.0598      0.0000    -19.0774        -497.2432      0.0000    -19.0756
          2       0.0000   -443.0819      0.0000           0.0000   -434.3238      0.0000
          3     -20.0987      0.0000   5521.8538         -20.1060      0.0000   5534.4430
          (    1524.2374   6028.0410      0.9791 ) (    1534.2920   6031.8135      0.9791 )
   42     1    -506.6416      0.0000    -23.7589        -497.8250      0.0000    -23.7571
          2       0.0000   -443.6460      0.0000           0.0000   -434.8879      0.0000
          3     -24.6321      0.0000   5521.7176         -24.6394      0.0000   5534.3067
          (    1523.8100   6028.5534      0.9791 ) (    1533.8646   6032.3259      0.9791 )
   43     1    -447.2446      0.0000    -38.6948        -438.4280      0.0000    -38.6931
          2       0.0000   -390.7710      0.0000           0.0000   -382.0129      0.0000
          3     -38.4450      0.0000   5525.0803         -38.4523      0.0000   5537.6695
          (    1562.3549   5972.8230      0.9810 ) (    1572.4095   5976.5954      0.9810 )
   44     1    -510.5433      0.0000      1.8201        -501.7268      0.0000      1.8219
          2       0.0000   -447.2745      0.0000           0.0000   -438.5164      0.0000
          3       1.0799      0.0000   5522.0426           1.0727      0.0000   5534.6318
          (    1521.4083   6032.5867      0.9790 ) (    1531.4629   6036.3593      0.9791 )
   45     1    -504.8532      0.0000      8.0925        -496.0366      0.0000      8.0943
          2       0.0000   -442.0690      0.0000           0.0000   -433.3109      0.0000
          3       7.6698      0.0000   5521.9959           7.6625      0.0000   5534.5851
          (    1525.0246   6026.8697      0.9792 ) (    1535.0792   6030.6423      0.9792 )
   46     1    -512.6481      0.0000      2.4825        -503.8315      0.0000      2.4842
          2       0.0000   -449.0054      0.0000           0.0000   -440.2473      0.0000
          3       3.8846      0.0000   5521.7747           3.8773      0.0000   5534.3639
          (    1520.0404   6034.4261      0.9789 ) (    1530.0951   6038.1987      0.9789 )
   47     1    -449.9421      0.0000     37.6847        -441.1255      0.0000     37.6864
          2       0.0000   -392.9155      0.0000           0.0000   -384.1574      0.0000
          3      38.2016      0.0000   5524.8535          38.1944      0.0000   5537.4427
          (    1560.6653   5975.2775      0.9808 ) (    1570.7199   5979.0497      0.9809 )
   48     1    -558.3996      0.0000    144.0218        -549.5830      0.0000    144.0236
          2       0.0000   -590.7485      0.0000           0.0000   -581.9904      0.0000
          3     150.9787      0.0000   5544.1452         150.9714      0.0000   5556.7344
          (    1464.9990   6138.4567      0.9906 ) (    1475.0537   6142.2855      0.9906 )
   49     1    9048.0737      0.0000   -580.9466        9056.8903      0.0000   -580.9448
          2       0.0000   8457.5912      0.0000           0.0000   8466.3493      0.0000
          3    -595.5334      0.0000   8827.7783        -595.5406      0.0000   8840.3674
          (    8777.8144   1196.9274      0.8026 ) (    8787.8690   1196.2442      0.8063 )
   50     1    8737.8083      0.0000    926.7746        8746.6249      0.0000    926.7764
          2       0.0000   7966.9003      0.0000           0.0000   7975.6584      0.0000
          3     926.6481      0.0000   8926.1477         926.6408      0.0000   8938.7369
          (    8543.6188   1862.9673      0.9287 ) (    8553.6734   1863.3470      0.9306 )
   51     1    9050.0689      0.0000    578.4504        9058.8855      0.0000    578.4522
          2       0.0000   8459.9822      0.0000           0.0000   8468.7403      0.0000
          3     593.1616      0.0000   8828.1607         593.1543      0.0000   8840.7499
          (    8779.4040   1192.4420      0.8036 ) (    8789.4586   1191.7403      0.8074 )
   52     1    9031.1595      0.0000   -564.6703        9039.9761      0.0000   -564.6686
          2       0.0000   8483.5316      0.0000           0.0000   8492.2897      0.0000
          3    -581.8118      0.0000   8833.5362        -581.8191      0.0000   8846.1254
          (    8782.7425   1163.3900      0.7716 ) (    8792.7971   1162.7605      0.7753 )
   53     1    9032.3802      0.0000    562.7557        9041.1968      0.0000    562.7575
          2       0.0000   8485.3755      0.0000           0.0000   8494.1336      0.0000
          3     579.8963      0.0000   8833.9137         579.8890      0.0000   8846.5029
          (    8783.8898   1159.7597      0.7722 ) (    8793.9444   1159.1147      0.7760 )
   54     1    8740.7744      0.0000   -928.9930        8749.5910      0.0000   -928.9912
          2       0.0000   7965.4167      0.0000           0.0000   7974.1748      0.0000
          3    -928.5697      0.0000   8922.2883        -928.5769      0.0000   8934.8775
          (    8542.8265   1866.4100      0.9281 ) (    8552.8811   1866.7861      0.9300 )
```

The susceptibility's mean is -543.7. For a cell of 979.4 Å³ that is -0.922×10⁻⁶ by volume, so the sample's own field adds −(8π/3) × (-0.922) = 7.72 ppm. Atom 1's tensor without that term has the diagonal 243.96, 245.11, 400.11, whose mean is 296.40. With the term, and averaged over like atoms, F1 has 304.12 ppm. Like atoms differ by at most 0.00 ppm before they are averaged.

| Site | σ₁₁ | σ₂₂ | σ₃₃ | Isotropic |
| --- | --- | --- | --- | --- |
| F1 | 250.5 | 251.6 | 410.3 | 304.1 |
| F2 | 250.6 | 251.7 | 410.3 | 304.2 |
| F3 | 250.4 | 251.4 | 410.3 | 304.1 |
| F4 | 250.7 | 251.8 | 410.3 | 304.3 |
| F5 | 250.9 | 251.9 | 410.4 | 304.4 |
| F6 | 250.6 | 251.7 | 410.4 | 304.2 |
| F7 | 250.4 | 251.6 | 410.5 | 304.2 |
| F8 | 250.5 | 251.6 | 410.4 | 304.2 |
| F9 | 250.4 | 251.5 | 410.4 | 304.1 |
| F10 | 250.5 | 251.7 | 410.4 | 304.2 |
| F11 | 250.5 | 251.6 | 410.4 | 304.2 |
| F12 | 250.7 | 251.8 | 410.4 | 304.3 |
| F13 | 248.0 | 249.2 | 410.8 | 302.7 |
| F14 | 252.5 | 258.5 | 413.7 | 308.2 |
| F15 | 250.5 | 251.6 | 410.3 | 304.1 |
| F16 | 246.5 | 248.3 | 410.3 | 301.7 |
| F17 | 250.3 | 251.5 | 410.5 | 304.1 |
| F18 | 250.9 | 252.0 | 410.5 | 304.4 |
| F19 | 310.7 | 325.3 | 357.5 | 331.2 |
| F20 | 314.1 | 321.8 | 357.2 | 331.0 |
| F21 | 319.6 | 323.9 | 364.3 | 335.9 |
| F22 | 294.3 | 327.1 | 338.4 | 319.9 |
| F23 | 188.3 | 234.8 | 374.7 | 265.9 |
| F24 | 320.4 | 361.2 | 384.4 | 355.4 |
| F25 | 294.2 | 327.0 | 338.1 | 319.8 |
| F26 | 319.6 | 324.2 | 364.1 | 336.0 |
| F27 | 314.2 | 322.1 | 357.5 | 331.3 |
| F28 | 310.4 | 325.2 | 357.2 | 330.9 |
| F29 | 317.8 | 329.1 | 361.4 | 336.1 |
| F30 | 317.9 | 329.1 | 361.6 | 336.2 |
| F31 | 246.5 | 248.2 | 410.2 | 301.6 |
| F32 | 250.7 | 251.8 | 410.2 | 304.2 |
| F33 | 251.8 | 257.9 | 413.6 | 307.8 |
| F34 | 248.1 | 249.2 | 410.7 | 302.7 |
| F35 | 321.1 | 361.7 | 384.7 | 355.9 |
| F36 | 187.8 | 234.3 | 374.5 | 265.5 |
| Xe1 | -500.6 | -437.6 | 5531.9 | 1531.2 |
| Xe2 | -500.0 | -436.7 | 5531.9 | 1531.7 |
| Xe3 | -588.2 | -559.7 | 5557.6 | 1469.9 |
| Xe4 | -499.5 | -436.7 | 5532.1 | 1532.0 |
| Xe5 | -499.6 | -436.6 | 5532.1 | 1532.0 |
| Xe6 | -500.2 | -437.2 | 5532.0 | 1531.5 |
| Xe7 | -441.0 | -384.3 | 5535.5 | 1570.1 |
| Xe8 | -504.0 | -440.8 | 5532.2 | 1529.1 |
| Xe9 | -498.4 | -435.6 | 5532.2 | 1532.7 |
| Xe10 | -506.1 | -442.5 | 5532.0 | 1527.8 |
| Xe11 | -443.7 | -386.5 | 5535.3 | 1568.4 |
| Xe12 | -584.3 | -555.5 | 5557.9 | 1472.7 |
| Hg1 | 8348.1 | 8464.1 | 9544.4 | 8785.5 |
| Hg2 | 7908.7 | 7973.4 | 9772.0 | 8551.3 |
| Hg3 | 8351.6 | 8466.4 | 9543.3 | 8787.1 |
| Hg4 | 8359.3 | 8490.0 | 9522.1 | 8790.5 |
| Hg5 | 8361.9 | 8491.8 | 9521.1 | 8791.6 |
| Hg6 | 7906.5 | 7971.9 | 9773.3 | 8550.5 |

The coarser mesh makes the crystal repeat after at least 12 Å, with 9 k-points. On it r²SCAN-L's least direct gap is 2.56 eV. VASP's susceptibility, in 10⁻⁶ cm³ per mole of cells, and its tensors, in ppm, are:

```
Approximate magnetic susceptibility, vGv (10^-6 cm^3/mole)
     1       -458.281764          0.000000          0.312893
     2          0.000000       -449.112630          0.000000
     3          0.642431          0.000000       -709.179850

CSA tensor (J. Mason, Solid State Nucl. Magn. Reson. 2, 285 (1993))
  for chemical shielding  (including the isotropic core contribution)
  BDIR labels direction of applied magnetic field (i.e. B0)
  For BDIR==1, B0 along x-axis, etc.
  Induced field listed along cartesian directions for each BDIR
 ------------------------------------------------------------------------------------------
                 EXCLUDING G=0 CONTRIBUTION              INCLUDING G=0 CONTRIBUTION
 ------------------------------------------------------------------------------------------
  ion  BDIR            X           Y           Z                X           Y           Z
          (   iso_shield        span        skew ) (   iso_shield        span        skew )
 ------------------------------------------------------------------------------------------
    1     1     245.0115      0.0000     -0.2517         253.8291      0.0000     -0.2573
          2       0.0000    247.3457      0.0000           0.0000    255.9952      0.0000
          3      -0.4247      0.0000    407.8579          -0.4345      0.0000    420.2764
          (     300.0717    162.8478      0.9713 ) (     310.0336    166.4488      0.9740 )
    2     1     245.1454      0.0000     -0.6406         253.9630      0.0000     -0.6462
          2       0.0000    247.4897      0.0000           0.0000    256.1392      0.0000
          3      -1.2277      0.0000    407.8536          -1.2376      0.0000    420.2722
          (     300.1629    162.7189      0.9711 ) (     310.1248    166.3198      0.9738 )
    3     1     244.9055      0.0000      0.0115         253.7231      0.0000      0.0059
          2       0.0000    247.2460      0.0000           0.0000    255.8956      0.0000
          3       1.1737      0.0000    407.8661           1.1639      0.0000    420.2846
          (     300.0059    162.9649      0.9712 ) (     309.9678    166.5656      0.9739 )
    4     1     245.2266      0.0000     -0.4021         254.0442      0.0000     -0.4077
          2       0.0000    247.5480      0.0000           0.0000    256.1976      0.0000
          3      -0.3434      0.0000    407.8793          -0.3532      0.0000    420.2978
          (     300.2180    162.6544      0.9714 ) (     310.1799    166.2554      0.9741 )
    5     1     245.3713      0.0000      0.0898         254.1889      0.0000      0.0842
          2       0.0000    247.6938      0.0000           0.0000    256.3433      0.0000
          3      -1.3666      0.0000    407.9039          -1.3765      0.0000    420.3224
          (     300.3230    162.5376      0.9714 ) (     310.2849    166.1385      0.9740 )
    6     1     245.1335      0.0000     -0.3111         253.9511      0.0000     -0.3168
          2       0.0000    247.4613      0.0000           0.0000    256.1108      0.0000
          3      -1.4594      0.0000    407.9078          -1.4692      0.0000    420.3263
          (     300.1675    162.7839      0.9713 ) (     310.1294    166.3848      0.9740 )
    7     1     244.9711      0.0000     -0.1118         253.7887      0.0000     -0.1174
          2       0.0000    247.3067      0.0000           0.0000    255.9563      0.0000
          3       0.3083      0.0000    407.9810           0.2984      0.0000    420.3995
          (     300.0863    163.0100      0.9713 ) (     310.0482    166.6109      0.9740 )
    8     1     244.9928      0.0000      0.2043         253.8104      0.0000      0.1987
          2       0.0000    247.3473      0.0000           0.0000    255.9968      0.0000
          3      -0.6137      0.0000    407.9654          -0.6235      0.0000    420.3839
          (     300.1018    162.9732      0.9711 ) (     310.0637    166.5741      0.9737 )
    9     1     244.9645      0.0000     -0.5517         253.7821      0.0000     -0.5573
          2       0.0000    247.3257      0.0000           0.0000    255.9753      0.0000
          3       0.0526      0.0000    407.9160           0.0428      0.0000    420.3345
          (     300.0688    162.9523      0.9710 ) (     310.0306    166.5532      0.9737 )
   10     1     245.0800      0.0000      0.0891         253.8976      0.0000      0.0834
          2       0.0000    247.4237      0.0000           0.0000    256.0732      0.0000
          3      -0.2691      0.0000    407.9168          -0.2790      0.0000    420.3353
          (     300.1402    162.8369      0.9712 ) (     310.1020    166.4378      0.9739 )
   11     1     245.0124      0.0000     -0.5192         253.8300      0.0000     -0.5248
          2       0.0000    247.3536      0.0000           0.0000    256.0032      0.0000
          3      -0.1019      0.0000    407.9154          -0.1117      0.0000    420.3339
          (     300.0938    162.9041      0.9712 ) (     310.0557    166.5051      0.9739 )
   12     1     245.2076      0.0000     -0.4353         254.0252      0.0000     -0.4409
          2       0.0000    247.5694      0.0000           0.0000    256.2189      0.0000
          3      -1.2189      0.0000    407.9194          -1.2288      0.0000    420.3379
          (     300.2321    162.7202      0.9709 ) (     310.1940    166.3211      0.9736 )
   13     1     242.4258      0.0000      0.3569         251.2434      0.0000      0.3513
          2       0.0000    245.2667      0.0000           0.0000    253.9162      0.0000
          3       0.1295      0.0000    407.5618           0.1197      0.0000    419.9803
          (     298.4181    165.1368      0.9656 ) (     308.3800    168.7376      0.9683 )
   14     1     249.5755      0.0000     -5.4651         258.3930      0.0000     -5.4707
          2       0.0000    256.6864      0.0000           0.0000    265.3359      0.0000
          3      -2.8355      0.0000    412.9345          -2.8453      0.0000    425.3530
          (     306.3988    163.5698      0.9118 ) (     316.3607    167.1670      0.9157 )
   15     1     245.0306      0.0000      0.4254         253.8482      0.0000      0.4198
          2       0.0000    247.3786      0.0000           0.0000    256.0281      0.0000
          3       0.6850      0.0000    407.7764           0.6751      0.0000    420.1950
          (     300.0619    162.7496      0.9711 ) (     310.0238    166.3504      0.9738 )
   16     1     241.2852      0.0000     -1.2822         250.1028      0.0000     -1.2878
          2       0.0000    244.6148      0.0000           0.0000    253.2643      0.0000
          3      -1.0153      0.0000    407.9693          -1.0251      0.0000    420.3878
          (     297.9564    166.6999      0.9600 ) (     307.9183    170.3007      0.9628 )
   17     1     244.8525      0.0000      0.3035         253.6701      0.0000      0.2978
          2       0.0000    247.2005      0.0000           0.0000    255.8501      0.0000
          3       1.2849      0.0000    408.0159           1.2751      0.0000    420.4345
          (     300.0230    163.1712      0.9712 ) (     309.9849    166.7718      0.9738 )
   18     1     245.3819      0.0000     -0.0551         254.1995      0.0000     -0.0607
          2       0.0000    247.6909      0.0000           0.0000    256.3404      0.0000
          3      -0.1527      0.0000    408.0040          -0.1626      0.0000    420.4225
          (     300.3589    162.6223      0.9716 ) (     310.3208    166.2232      0.9742 )
   19     1     292.4285      0.0000     -6.4789         301.2461      0.0000     -6.4845
          2       0.0000    354.0922      0.0000           0.0000    362.7418      0.0000
          3      15.9607      0.0000    352.4247          15.9509      0.0000    364.8432
          (     332.9818     62.0361     -0.9582 ) (     342.9437     64.2978     -0.9237 )
   20     1     302.1040      0.0000     -0.1414         310.9216      0.0000     -0.1470
          2       0.0000    352.4599      0.0000           0.0000    361.1095      0.0000
          3     -19.5329      0.0000    348.8591         -19.5428      0.0000    361.2776
          (     334.4743     52.3413     -0.9383 ) (     344.4362     54.0686     -0.9251 )
   21     1     304.5670      0.0000     -2.9475         313.3846      0.0000     -2.9531
          2       0.0000    365.8588      0.0000           0.0000    374.5084      0.0000
          3      -3.4307      0.0000    338.9681          -3.4406      0.0000    351.3866
          (     336.4646     61.5850     -0.1362 ) (     346.4265     61.3909     -0.2554 )
   22     1     311.7410      0.0000    -12.1233         320.5586      0.0000    -12.1289
          2       0.0000    328.8134      0.0000           0.0000    337.4629      0.0000
          3      -6.8358      0.0000    324.5179          -6.8456      0.0000    336.9364
          (     321.6908     22.8626     -0.9346 ) (     331.6527     25.0652     -0.6954 )
   23     1     180.3794      0.0000    -17.2544         189.1970      0.0000    -17.2600
          2       0.0000    229.9998      0.0000           0.0000    238.6493      0.0000
          3     -24.3329      0.0000    361.3245         -24.3428      0.0000    373.7431
          (     257.2346    185.6627      0.4401 ) (     267.1965    189.1772      0.4527 )
   24     1     372.4630      0.0000     19.2153         381.2806      0.0000     19.2097
          2       0.0000    352.5937      0.0000           0.0000    361.2432      0.0000
          3      22.9922      0.0000    337.0512          22.9823      0.0000    349.4697
          (     354.0359     55.0951      0.0785 ) (     363.9978     52.8403      0.1564 )
   25     1     311.6423      0.0000     12.1880         320.4599      0.0000     12.1824
          2       0.0000    328.6568      0.0000           0.0000    337.3064      0.0000
          3       6.9710      0.0000    324.5856           6.9611      0.0000    337.0041
          (     321.6283     23.1213     -0.9120 ) (     331.5901     25.3019     -0.6778 )
   26     1     304.7239      0.0000      3.0542         313.5415      0.0000      3.0486
          2       0.0000    365.5440      0.0000           0.0000    374.1935      0.0000
          3       3.7763      0.0000    339.3223           3.7665      0.0000    351.7408
          (     336.5301     61.1540     -0.1534 ) (     346.4920     60.9536     -0.2732 )
   27     1     302.2623      0.0000      0.4770         311.0799      0.0000      0.4714
          2       0.0000    352.8548      0.0000           0.0000    361.5044      0.0000
          3      19.8234      0.0000    349.0922          19.8135      0.0000    361.5107
          (     334.7364     52.6979     -0.9371 ) (     344.6983     54.3576     -0.9275 )
   28     1     292.2508      0.0000      6.8654         301.0684      0.0000      6.8598
          2       0.0000    353.5669      0.0000           0.0000    362.2164      0.0000
          3     -15.7257      0.0000    352.2003         -15.7356      0.0000    364.6188
          (     332.6727     61.6417     -0.9662 ) (     342.6345     64.1673     -0.9155 )
   29     1     301.5439      0.0000      1.5421         310.3615      0.0000      1.5365
          2       0.0000    360.8695      0.0000           0.0000    369.5190      0.0000
          3     -17.2868      0.0000    361.9740         -17.2967      0.0000    374.3925
          (     341.4624     62.4475     -0.9323 ) (     351.4243     65.9421     -0.8232 )
   30     1     301.6703      0.0000     -1.3559         310.4879      0.0000     -1.3615
          2       0.0000    360.9612      0.0000           0.0000    369.6108      0.0000
          3      17.5070      0.0000    361.9963          17.4971      0.0000    374.4148
          (     341.5426     62.4506     -0.9328 ) (     351.5045     65.9318     -0.8239 )
   31     1     241.2344      0.0000      1.2335         250.0520      0.0000      1.2279
          2       0.0000    244.5869      0.0000           0.0000    253.2364      0.0000
          3       1.1234      0.0000    407.8852           1.1136      0.0000    420.3037
          (     297.9022    166.6675      0.9597 ) (     307.8641    170.2678      0.9625 )
   32     1     245.2567      0.0000     -0.1297         254.0743      0.0000     -0.1353
          2       0.0000    247.5978      0.0000           0.0000    256.2473      0.0000
          3       1.3017      0.0000    407.6630           1.2918      0.0000    420.0815
          (     300.1725    162.4105      0.9711 ) (     310.1344    166.0112      0.9738 )
   33     1     248.8578      0.0000      4.7929         257.6754      0.0000      4.7873
          2       0.0000    256.2219      0.0000           0.0000    264.8715      0.0000
          3       1.8629      0.0000    412.9106           1.8530      0.0000    425.3291
          (     305.9968    164.1878      0.9095 ) (     315.9587    167.7852      0.9134 )
   34     1     242.4340      0.0000     -0.1700         251.2516      0.0000     -0.1756
          2       0.0000    245.2454      0.0000           0.0000    253.8950      0.0000
          3      -0.0971      0.0000    407.5401          -0.1069      0.0000    419.9586
          (     298.4065    165.1063      0.9659 ) (     308.3684    168.7072      0.9687 )
   35     1     373.3405      0.0000    -18.6768         382.1581      0.0000    -18.6824
          2       0.0000    352.9164      0.0000           0.0000    361.5659      0.0000
          3     -22.3104      0.0000    337.2591         -22.3202      0.0000    349.6776
          (     354.5053     54.6060      0.0873 ) (     364.4672     52.3087      0.1664 )
   36     1     179.8191      0.0000     16.7573         188.6367      0.0000     16.7517
          2       0.0000    229.6127      0.0000           0.0000    238.2623      0.0000
          3      23.7199      0.0000    361.2724          23.7101      0.0000    373.6909
          (     256.9014    185.9132      0.4403 ) (     266.8633    189.4260      0.4530 )
   37     1    -482.4043      0.0000    -14.9183        -473.5867      0.0000    -14.9239
          2       0.0000   -405.7733      0.0000           0.0000   -397.1238      0.0000
          3     -15.5340      0.0000   5538.6788         -15.5438      0.0000   5551.0973
          (    1550.1671   6021.1601      0.9745 ) (    1560.1290   6024.7610      0.9746 )
   38     1    -481.5573      0.0000     -7.6557        -472.7397      0.0000     -7.6613
          2       0.0000   -404.9727      0.0000           0.0000   -396.3232      0.0000
          3      -7.2519      0.0000   5538.6744          -7.2618      0.0000   5551.0930
          (    1550.7148   6020.2502      0.9746 ) (    1560.6767   6023.8511      0.9746 )
   39     1    -551.2630      0.0000   -174.8692        -542.4454      0.0000   -174.8748
          2       0.0000   -572.1918      0.0000           0.0000   -563.5423      0.0000
          3    -169.1602      0.0000   5570.8955        -169.1700      0.0000   5583.3140
          (    1482.4802   6147.9167      0.9948 ) (    1492.4421   6151.6832      0.9947 )
   40     1    -481.2944      0.0000     -1.9783        -472.4768      0.0000     -1.9839
          2       0.0000   -404.5450      0.0000           0.0000   -395.8955      0.0000
          3      -2.6325      0.0000   5538.9553          -2.6423      0.0000   5551.3738
          (    1551.0386   6020.2515      0.9745 ) (    1561.0005   6023.8524      0.9746 )
   41     1    -481.3191      0.0000    -19.0513        -472.5015      0.0000    -19.0569
          2       0.0000   -404.8245      0.0000           0.0000   -396.1749      0.0000
          3     -20.1224      0.0000   5538.9208         -20.1322      0.0000   5551.3394
          (    1550.9258   6020.3674      0.9746 ) (    1560.8876   6023.9683      0.9746 )
   42     1    -481.9409      0.0000    -23.6402        -473.1233      0.0000    -23.6458
          2       0.0000   -405.4086      0.0000           0.0000   -396.7590      0.0000
          3     -24.6578      0.0000   5538.8389         -24.6676      0.0000   5551.2574
          (    1550.4965   6020.9735      0.9745 ) (    1560.4584   6024.5745      0.9746 )
   43     1    -423.3217      0.0000    -39.3371        -414.5041      0.0000    -39.3427
          2       0.0000   -354.5095      0.0000           0.0000   -345.8599      0.0000
          3     -40.1688      0.0000   5544.3245         -40.1787      0.0000   5556.7430
          (    1588.8311   5968.1758      0.9769 ) (    1598.7930   5971.7766      0.9769 )
   44     1    -486.0143      0.0000      1.8279        -477.1967      0.0000      1.8222
          2       0.0000   -409.1470      0.0000           0.0000   -400.4974      0.0000
          3       0.8609      0.0000   5539.2973           0.8510      0.0000   5551.7158
          (    1548.0454   6025.3122      0.9745 ) (    1558.0073   6028.9131      0.9746 )
   45     1    -479.9894      0.0000      8.0169        -471.1718      0.0000      8.0112
          2       0.0000   -403.3348      0.0000           0.0000   -394.6852      0.0000
          3       7.7766      0.0000   5538.9894           7.7667      0.0000   5551.4079
          (    1551.8884   6018.9995      0.9745 ) (    1561.8503   6022.6004      0.9746 )
   46     1    -487.9363      0.0000      2.5307        -479.1187      0.0000      2.5251
          2       0.0000   -411.0855      0.0000           0.0000   -402.4359      0.0000
          3       4.1584      0.0000   5538.8930           4.1486      0.0000   5551.3115
          (    1546.6237   6026.8330      0.9745 ) (    1556.5856   6030.4339      0.9746 )
   47     1    -425.7304      0.0000     38.4072        -416.9128      0.0000     38.4016
          2       0.0000   -356.8803      0.0000           0.0000   -348.2307      0.0000
          3      39.7878      0.0000   5544.0452          39.7780      0.0000   5556.4638
          (    1587.1449   5970.2878      0.9768 ) (    1597.1067   5973.8882      0.9769 )
   48     1    -547.9003      0.0000    153.3298        -539.0827      0.0000    153.3242
          2       0.0000   -568.0799      0.0000           0.0000   -559.4304      0.0000
          3     148.1297      0.0000   5572.0459         148.1199      0.0000   5584.4644
          (    1485.3552   6143.8360      0.9946 ) (    1495.3171   6147.6024      0.9946 )
   49     1    9014.3093      0.0000   -583.6843        9023.1269      0.0000   -583.6899
          2       0.0000   8478.1537      0.0000           0.0000   8486.8032      0.0000
          3    -600.5007      0.0000   8829.3055        -600.5106      0.0000   8841.7240
          (    8773.9228   1198.5494      0.7403 ) (    8783.8847   1198.0141      0.7439 )
   50     1    8714.7104      0.0000    925.8752        8723.5280      0.0000    925.8695
          2       0.0000   7971.5842      0.0000           0.0000   7980.2338      0.0000
          3     935.6972      0.0000   8920.9980         935.6873      0.0000   8933.4165
          (    8535.7642   1872.9672      0.9037 ) (    8545.7261   1873.3519      0.9056 )
   51     1    9016.2587      0.0000    581.2369        9025.0763      0.0000    581.2313
          2       0.0000   8480.6863      0.0000           0.0000   8489.3358      0.0000
          3     598.1596      0.0000   8829.6888         598.1498      0.0000   8842.1073
          (    8775.5446   1194.0621      0.7408 ) (    8785.5065   1193.4895      0.7445 )
   52     1    8991.5984      0.0000   -569.3369        9000.4160      0.0000   -569.3425
          2       0.0000   8499.0798      0.0000           0.0000   8507.7294      0.0000
          3    -585.0185      0.0000   8843.1389        -585.0283      0.0000   8855.5574
          (    8777.9390   1163.8628      0.7188 ) (    8787.9009   1163.4243      0.7224 )
   53     1    8992.8553      0.0000    567.4144        9001.6729      0.0000    567.4088
          2       0.0000   8500.9994      0.0000           0.0000   8509.6490      0.0000
          3     583.0197      0.0000   8843.5223         583.0098      0.0000   8855.9408
          (    8779.1257   1160.0857      0.7192 ) (    8789.0876   1159.6123      0.7229 )
   54     1    8717.9596      0.0000   -928.0604        8726.7772      0.0000   -928.0660
          2       0.0000   7970.3397      0.0000           0.0000   7978.9892      0.0000
          3    -937.7070      0.0000   8917.0498        -937.7168      0.0000   8929.4683
          (    8535.1164   1876.3594      0.9030 ) (    8545.0783   1876.7603      0.9049 )
```

The susceptibility's mean is -538.9. For a cell of 979.4 Å³ that is -0.914×10⁻⁶ by volume, so the sample's own field adds −(8π/3) × (-0.914) = 7.65 ppm. Atom 1's tensor without that term has the diagonal 245.01, 247.35, 407.86, whose mean is 300.07. With the term, and averaged over like atoms, F1 has 307.73 ppm. Like atoms differ by at most 0.00 ppm before they are averaged.

| Site | σ₁₁ | σ₂₂ | σ₃₃ | Isotropic |
| --- | --- | --- | --- | --- |
| F1 | 251.5 | 253.7 | 417.9 | 307.7 |
| F2 | 251.6 | 253.9 | 417.9 | 307.8 |
| F3 | 251.4 | 253.6 | 417.9 | 307.7 |
| F4 | 251.7 | 253.9 | 418.0 | 307.9 |
| F5 | 251.9 | 254.1 | 418.0 | 308.0 |
| F6 | 251.6 | 253.8 | 418.0 | 307.8 |
| F7 | 251.5 | 253.7 | 418.1 | 307.7 |
| F8 | 251.5 | 253.7 | 418.0 | 307.8 |
| F9 | 251.5 | 253.7 | 418.0 | 307.7 |
| F10 | 251.6 | 253.8 | 418.0 | 307.8 |
| F11 | 251.5 | 253.7 | 418.0 | 307.7 |
| F12 | 251.7 | 253.9 | 418.0 | 307.9 |
| F13 | 248.9 | 251.6 | 417.6 | 306.1 |
| F14 | 256.0 | 263.1 | 423.1 | 314.1 |
| F15 | 251.5 | 253.8 | 417.9 | 307.7 |
| F16 | 247.8 | 251.0 | 418.1 | 305.6 |
| F17 | 251.4 | 253.6 | 418.1 | 307.7 |
| F18 | 251.9 | 254.1 | 418.1 | 308.0 |
| F19 | 298.6 | 360.5 | 362.8 | 340.6 |
| F20 | 306.8 | 358.8 | 360.8 | 342.1 |
| F21 | 310.8 | 349.3 | 372.2 | 344.1 |
| F22 | 313.9 | 335.2 | 338.9 | 329.3 |
| F23 | 184.6 | 236.4 | 373.7 | 264.9 |
| F24 | 336.6 | 359.0 | 389.5 | 361.7 |
| F25 | 313.8 | 335.0 | 339.0 | 329.3 |
| F26 | 310.9 | 349.7 | 371.9 | 344.2 |
| F27 | 306.8 | 359.2 | 361.1 | 342.4 |
| F28 | 298.5 | 359.9 | 362.6 | 340.3 |
| F29 | 307.1 | 367.2 | 373.0 | 349.1 |
| F30 | 307.2 | 367.3 | 373.1 | 349.2 |
| F31 | 247.7 | 251.0 | 418.0 | 305.6 |
| F32 | 251.8 | 254.0 | 417.7 | 307.8 |
| F33 | 255.3 | 262.6 | 423.0 | 313.7 |
| F34 | 248.9 | 251.6 | 417.6 | 306.1 |
| F35 | 337.4 | 359.3 | 389.8 | 362.2 |
| F36 | 184.1 | 236.0 | 373.5 | 264.6 |
| Xe1 | -475.9 | -399.4 | 5548.8 | 1557.8 |
| Xe2 | -475.1 | -398.6 | 5548.8 | 1558.4 |
| Xe3 | -565.8 | -549.6 | 5585.8 | 1490.1 |
| Xe4 | -474.8 | -398.2 | 5549.0 | 1558.7 |
| Xe5 | -474.9 | -398.4 | 5549.1 | 1558.6 |
| Xe6 | -475.5 | -399.0 | 5549.0 | 1558.2 |
| Xe7 | -417.1 | -348.1 | 5554.7 | 1596.5 |
| Xe8 | -479.5 | -402.8 | 5549.4 | 1555.7 |
| Xe9 | -473.5 | -397.0 | 5549.1 | 1559.5 |
| Xe10 | -481.4 | -404.7 | 5549.0 | 1554.3 |
| Xe11 | -419.5 | -350.5 | 5554.4 | 1594.8 |
| Xe12 | -561.7 | -545.1 | 5585.8 | 1493.0 |
| Hg1 | 8331.1 | 8484.5 | 9529.1 | 8781.6 |
| Hg2 | 7889.5 | 7978.0 | 9762.8 | 8543.4 |
| Hg3 | 8334.5 | 8487.1 | 9528.0 | 8783.2 |
| Hg4 | 8343.9 | 8505.5 | 9507.4 | 8785.6 |
| Hg5 | 8346.7 | 8507.4 | 9506.3 | 8786.8 |
| Hg6 | 7887.4 | 7976.7 | 9764.2 | 8542.8 |

| Site | Atoms | Isotropic shielding (ppm) | Span (ppm) | Skew |
| --- | --- | --- | --- | --- |
| F1 | 1 | 304.1 ± 3.6 | 159.8 ± 6.6 | +0.99 |
| F2 | 1 | 304.2 ± 3.6 | 159.7 ± 6.6 | +0.99 |
| F3 | 1 | 304.1 ± 3.6 | 160.0 ± 6.6 | +0.99 |
| F4 | 1 | 304.3 ± 3.6 | 159.7 ± 6.6 | +0.99 |
| F5 | 1 | 304.4 ± 3.6 | 159.5 ± 6.6 | +0.99 |
| F6 | 1 | 304.2 ± 3.6 | 159.7 ± 6.6 | +0.99 |
| F7 | 1 | 304.2 ± 3.6 | 160.0 ± 6.6 | +0.99 |
| F8 | 1 | 304.2 ± 3.6 | 159.9 ± 6.6 | +0.99 |
| F9 | 1 | 304.1 ± 3.6 | 160.0 ± 6.6 | +0.99 |
| F10 | 1 | 304.2 ± 3.6 | 159.9 ± 6.5 | +0.99 |
| F11 | 1 | 304.2 ± 3.6 | 159.9 ± 6.6 | +0.99 |
| F12 | 1 | 304.3 ± 3.6 | 159.7 ± 6.6 | +0.99 |
| F13 | 1 | 302.7 ± 3.4 | 162.7 ± 6.0 | +0.99 |
| F14 | 1 | 308.2 ± 5.8 | 161.2 ± 5.9 | +0.92 |
| F15 | 1 | 304.1 ± 3.6 | 159.8 ± 6.5 | +0.99 |
| F16 | 1 | 301.7 ± 3.9 | 163.8 ± 6.4 | +0.98 |
| F17 | 1 | 304.1 ± 3.6 | 160.2 ± 6.6 | +0.99 |
| F18 | 1 | 304.4 ± 3.6 | 159.6 ± 6.5 | +0.99 |
| F19 | 1 | 331.2 ± 9.5 | 46.8 ± 17.4 | +0.38 |
| F20 | 1 | 331.0 ± 11.1 | 43.1 ± 11.0 | +0.64 |
| F21 | 1 | 335.9 ± 8.2 | 44.7 ± 16.7 | +0.81 |
| F22 | 1 | 319.9 ± 9.4 | 44.1 ± 19.0 | -0.49 |
| F23 | 1 | 265.9 ± 1.0 | 186.4 ± 2.8 | +0.50 |
| F24 | 1 | 355.4 ± 6.3 | 63.9 ± 11.1 | -0.28 |
| F25 | 1 | 319.8 ± 9.5 | 43.9 ± 18.6 | -0.50 |
| F26 | 1 | 336.0 ± 8.2 | 44.5 ± 16.5 | +0.80 |
| F27 | 1 | 331.3 ± 11.1 | 43.3 ± 11.1 | +0.64 |
| F28 | 1 | 330.9 ± 9.4 | 46.8 ± 17.4 | +0.37 |
| F29 | 1 | 336.1 ± 13.0 | 43.6 ± 22.3 | +0.48 |
| F30 | 1 | 336.2 ± 13.0 | 43.7 ± 22.2 | +0.49 |
| F31 | 1 | 301.6 ± 3.9 | 163.7 ± 6.5 | +0.98 |
| F32 | 1 | 304.2 ± 3.6 | 159.4 ± 6.5 | +0.99 |
| F33 | 1 | 307.8 ± 5.9 | 161.8 ± 6.0 | +0.92 |
| F34 | 1 | 302.7 ± 3.4 | 162.6 ± 6.1 | +0.99 |
| F35 | 1 | 355.9 ± 6.3 | 63.6 ± 11.3 | -0.28 |
| F36 | 1 | 265.5 ± 1.0 | 186.7 ± 2.7 | +0.50 |
| Xe1 | 1 | 1531.2 ± 26.6 | 6032.5 ± 7.8 | +0.98 |
| Xe2 | 1 | 1531.7 ± 26.6 | 6031.9 ± 8.1 | +0.98 |
| Xe3 | 1 | 1469.9 ± 20.2 | 6145.9 ± 5.7 | +0.99 |
| Xe4 | 1 | 1532.0 ± 26.7 | 6031.6 ± 7.8 | +0.98 |
| Xe5 | 1 | 1532.0 ± 26.6 | 6031.7 ± 7.8 | +0.98 |
| Xe6 | 1 | 1531.5 ± 26.6 | 6032.2 ± 7.7 | +0.98 |
| Xe7 | 1 | 1570.1 ± 26.4 | 5976.5 ± 4.8 | +0.98 |
| Xe8 | 1 | 1529.1 ± 26.6 | 6036.3 ± 7.4 | +0.98 |
| Xe9 | 1 | 1532.7 ± 26.8 | 6030.6 ± 8.0 | +0.98 |
| Xe10 | 1 | 1527.8 ± 26.5 | 6038.1 ± 7.7 | +0.98 |
| Xe11 | 1 | 1568.4 ± 26.4 | 5979.0 ± 5.1 | +0.98 |
| Xe12 | 1 | 1472.7 ± 20.3 | 6142.2 ± 5.3 | +0.99 |
| Hg1 | 1 | 8785.5 ± 4.0 | 1196.3 ± 1.8 | +0.81 |
| Hg2 | 1 | 8551.3 ± 7.9 | 1863.3 ± 10.0 | +0.93 |
| Hg3 | 1 | 8787.1 ± 3.9 | 1191.8 ± 1.7 | +0.81 |
| Hg4 | 1 | 8790.5 ± 4.9 | 1162.8 ± 0.7 | +0.78 |
| Hg5 | 1 | 8791.6 ± 4.8 | 1159.1 ± 0.5 | +0.78 |
| Hg6 | 1 | 8550.5 ± 7.8 | 1866.8 ± 10.0 | +0.93 |

### XeF2, a competing phase

Within 0.02 Å its space group is I4/mmm, and its cell of 3 atoms has these vectors in Å, which fix x, y and z: a₁ = (-4.1541, 0.0000, 0.0000); a₂ = (0.0000, 4.1541, 0.0000); a₃ = (2.0770, -2.0770, -3.5135). Each atom's number in VASP's tables for this cell (a supercell has its own), its site and its fractional coordinates are:

```
  1 F1    0.28716 0.28716 0.57432
  2 F1    0.71284 0.71284 0.42568
  3 Xe1   0.00000 0.00000 0.00000
```

| Site | Atoms in the cell | Neighbours (within 1.2 times either atom's nearest, as they are or scaled by covalent radii, with no atom but hydrogen between; a cation among anions lists only those) |
| --- | --- | --- |
| F1 | 2 | 1 Xe at 2.02 Å |
| Xe1 | 1 | 2 F at 2.02 Å |

The main mesh makes the crystal repeat after at least 35.1 Å, with 810 k-points. On it r²SCAN-L's least direct gap is 2.90 eV. VASP's susceptibility, in 10⁻⁶ cm³ per mole of cells, and its tensors, in ppm, are:

```
Approximate magnetic susceptibility, vGv (10^-6 cm^3/mole)
     1        -20.991315          0.000000          0.000000
     2          0.000000        -20.991315         -0.000000
     3          0.000000         -0.000000        -42.773125

CSA tensor (J. Mason, Solid State Nucl. Magn. Reson. 2, 285 (1993))
  for chemical shielding  (including the isotropic core contribution)
  BDIR labels direction of applied magnetic field (i.e. B0)
  For BDIR==1, B0 along x-axis, etc.
  Induced field listed along cartesian directions for each BDIR
 ------------------------------------------------------------------------------------------
                 EXCLUDING G=0 CONTRIBUTION              INCLUDING G=0 CONTRIBUTION
 ------------------------------------------------------------------------------------------
  ion  BDIR            X           Y           Z                X           Y           Z
          (   iso_shield        span        skew ) (   iso_shield        span        skew )
 ------------------------------------------------------------------------------------------
    1     1     250.5435      0.0000     -0.0000         257.8590      0.0000     -0.0000
          2      -0.0000    250.5435      0.0000          -0.0000    257.8590      0.0000
          3      -0.0000      0.0000    403.7902          -0.0000      0.0000    416.2493
          (     301.6257    153.2468      1.0000 ) (     310.6558    158.3903      1.0000 )
    2     1     250.5435      0.0000     -0.0000         257.8590      0.0000     -0.0000
          2      -0.0000    250.5435      0.0000          -0.0000    257.8590      0.0000
          3      -0.0000      0.0000    403.7902          -0.0000      0.0000    416.2493
          (     301.6257    153.2468      1.0000 ) (     310.6558    158.3903      1.0000 )
    3     1    -433.6342      0.0000      0.0000        -426.3187      0.0000      0.0000
          2       0.0000   -433.6342      0.0000           0.0000   -426.3187      0.0000
          3       0.0000     -0.0000   5561.2365           0.0000     -0.0000   5573.6956
          (    1564.6560   5994.8707      1.0000 ) (    1573.6861   6000.0143      1.0000 )
```

The susceptibility's mean is -28.3. For a cell of 60.6 Å³ that is -0.774×10⁻⁶ by volume, so the sample's own field adds −(8π/3) × (-0.774) = 6.48 ppm. Atom 1's tensor without that term has the diagonal 250.54, 250.54, 403.79, whose mean is 301.63. With the term, and averaged over like atoms, F1 has 308.11 ppm. Like atoms differ by at most 0.00 ppm before they are averaged.

| Site | σ₁₁ | σ₂₂ | σ₃₃ | Isotropic |
| --- | --- | --- | --- | --- |
| F1 | 255.4 | 255.4 | 413.6 | 308.1 |
| Xe1 | -428.8 | -428.8 | 5571.1 | 1571.1 |

The coarser mesh makes the crystal repeat after at least 24.9 Å, with 288 k-points. On it r²SCAN-L's least direct gap is 2.96 eV. VASP's susceptibility, in 10⁻⁶ cm³ per mole of cells, and its tensors, in ppm, are:

```
Approximate magnetic susceptibility, vGv (10^-6 cm^3/mole)
     1        -21.118302          0.000000          0.000000
     2          0.000000        -21.118302         -0.000000
     3          0.000000         -0.000000        -42.842773

CSA tensor (J. Mason, Solid State Nucl. Magn. Reson. 2, 285 (1993))
  for chemical shielding  (including the isotropic core contribution)
  BDIR labels direction of applied magnetic field (i.e. B0)
  For BDIR==1, B0 along x-axis, etc.
  Induced field listed along cartesian directions for each BDIR
 ------------------------------------------------------------------------------------------
                 EXCLUDING G=0 CONTRIBUTION              INCLUDING G=0 CONTRIBUTION
 ------------------------------------------------------------------------------------------
  ion  BDIR            X           Y           Z                X           Y           Z
          (   iso_shield        span        skew ) (   iso_shield        span        skew )
 ------------------------------------------------------------------------------------------
    1     1     250.4945      0.0000     -0.0000         257.8538      0.0000     -0.0000
          2      -0.0000    250.4945     -0.0000          -0.0000    257.8538     -0.0000
          3      -0.0000      0.0000    403.8215          -0.0000      0.0000    416.3131
          (     301.6035    153.3270      1.0000 ) (     310.6736    158.4594      1.0000 )
    2     1     250.4945      0.0000     -0.0000         257.8538      0.0000     -0.0000
          2      -0.0000    250.4945     -0.0000          -0.0000    257.8538     -0.0000
          3      -0.0000      0.0000    403.8215          -0.0000      0.0000    416.3131
          (     301.6035    153.3270      1.0000 ) (     310.6736    158.4594      1.0000 )
    3     1    -433.2666      0.0000      0.0000        -425.9074      0.0000      0.0000
          2       0.0000   -433.2666      0.0000           0.0000   -425.9074      0.0000
          3       0.0000      0.0000   5561.3944          -0.0000      0.0000   5573.8860
          (    1564.9537   5994.6610      1.0000 ) (    1574.0238   5999.7934      1.0000 )
```

The susceptibility's mean is -28.4. For a cell of 60.6 Å³ that is -0.777×10⁻⁶ by volume, so the sample's own field adds −(8π/3) × (-0.777) = 6.51 ppm. Atom 1's tensor without that term has the diagonal 250.49, 250.49, 403.82, whose mean is 301.60. With the term, and averaged over like atoms, F1 has 308.11 ppm. Like atoms differ by at most 0.00 ppm before they are averaged.

| Site | σ₁₁ | σ₂₂ | σ₃₃ | Isotropic |
| --- | --- | --- | --- | --- |
| F1 | 255.3 | 255.3 | 413.7 | 308.1 |
| Xe1 | -428.4 | -428.4 | 5571.2 | 1571.5 |

| Site | Atoms | Isotropic shielding (ppm) | Span (ppm) | Skew |
| --- | --- | --- | --- | --- |
| F1 | 2 | 308.1 ± <0.1 | 158.2 ± 0.1 | +1.00 |
| Xe1 | 1 | 1571.1 ± 0.3 | 5999.9 ± 0.2 | +1.00 |

### HgF2, a competing phase

Within 0.02 Å its space group is Fm-3m, and its cell of 3 atoms has these vectors in Å, which fix x, y and z: a₁ = (0.0000, 2.7607, 2.7607); a₂ = (2.7607, 0.0000, 2.7607); a₃ = (2.7607, 2.7607, 0.0000). Each atom's number in VASP's tables for this cell (a supercell has its own), its site and its fractional coordinates are:

```
  1 F1    0.75000 0.75000 0.75000
  2 F1    0.25000 0.25000 0.25000
  3 Hg1   0.50000 0.50000 0.50000
```

| Site | Atoms in the cell | Neighbours (within 1.2 times either atom's nearest, as they are or scaled by covalent radii, with no atom but hydrogen between; a cation among anions lists only those) |
| --- | --- | --- |
| F1 | 2 | 4 Hg at 2.39 Å; 6 F at 2.76 Å |
| Hg1 | 1 | 8 F at 2.39 Å |

The main mesh makes the crystal repeat after at least 49.7 Å, with 2916 k-points. On it r²SCAN-L's least direct gap is 1.37 eV. VASP's susceptibility, in 10⁻⁶ cm³ per mole of cells, and its tensors, in ppm, are:

```
Approximate magnetic susceptibility, vGv (10^-6 cm^3/mole)
     1        -32.470519         -0.000000         -0.000000
     2         -0.000000        -32.470519          0.000000
     3         -0.000000          0.000000        -32.470519

CSA tensor (J. Mason, Solid State Nucl. Magn. Reson. 2, 285 (1993))
  for chemical shielding  (including the isotropic core contribution)
  BDIR labels direction of applied magnetic field (i.e. B0)
  For BDIR==1, B0 along x-axis, etc.
  Induced field listed along cartesian directions for each BDIR
 ------------------------------------------------------------------------------------------
                 EXCLUDING G=0 CONTRIBUTION              INCLUDING G=0 CONTRIBUTION
 ------------------------------------------------------------------------------------------
  ion  BDIR            X           Y           Z                X           Y           Z
          (   iso_shield        span        skew ) (   iso_shield        span        skew )
 ------------------------------------------------------------------------------------------
    1     1     345.4646     -0.0000     -0.0000         357.8899     -0.0000     -0.0000
          2       0.0000    345.4646      0.0000           0.0000    357.8899      0.0000
          3      -0.0000      0.0000    345.4646          -0.0000      0.0000    357.8899
          (     345.4646      0.0000      0.0000 ) (     357.8899      0.0000      0.0000 )
    2     1     345.4646      0.0000     -0.0000         357.8899      0.0000     -0.0000
          2       0.0000    345.4646      0.0000           0.0000    357.8899      0.0000
          3      -0.0000      0.0000    345.4646          -0.0000      0.0000    357.8899
          (     345.4646      0.0000      0.0000 ) (     357.8899      0.0000      0.0000 )
    3     1    8889.9975     -0.0000     -0.0000        8902.4229     -0.0000     -0.0000
          2      -0.0000   8889.9975      0.0000          -0.0000   8902.4229      0.0000
          3      -0.0000      0.0000   8889.9975          -0.0000      0.0000   8902.4229
          (    8889.9975      0.0000      0.0000 ) (    8902.4229      0.0000      0.0000 )
```

The susceptibility's mean is -32.5. For a cell of 42.1 Å³ that is -1.281×10⁻⁶ by volume, so the sample's own field adds −(8π/3) × (-1.281) = 10.73 ppm. Atom 1's tensor without that term has the diagonal 345.46, 345.46, 345.46, whose mean is 345.46. With the term, and averaged over like atoms, F1 has 356.20 ppm. Like atoms differ by at most 0.00 ppm before they are averaged.

| Site | σ₁₁ | σ₂₂ | σ₃₃ | Isotropic |
| --- | --- | --- | --- | --- |
| F1 | 356.2 | 356.2 | 356.2 | 356.2 |
| Hg1 | 8900.7 | 8900.7 | 8900.7 | 8900.7 |

The coarser mesh makes the crystal repeat after at least 38.7 Å, with 1372 k-points. On it r²SCAN-L's least direct gap is 1.46 eV. VASP's susceptibility, in 10⁻⁶ cm³ per mole of cells, and its tensors, in ppm, are:

```
Approximate magnetic susceptibility, vGv (10^-6 cm^3/mole)
     1        -32.599997          0.000000         -0.000000
     2          0.000000        -32.599997          0.000000
     3         -0.000000          0.000000        -32.599997

CSA tensor (J. Mason, Solid State Nucl. Magn. Reson. 2, 285 (1993))
  for chemical shielding  (including the isotropic core contribution)
  BDIR labels direction of applied magnetic field (i.e. B0)
  For BDIR==1, B0 along x-axis, etc.
  Induced field listed along cartesian directions for each BDIR
 ------------------------------------------------------------------------------------------
                 EXCLUDING G=0 CONTRIBUTION              INCLUDING G=0 CONTRIBUTION
 ------------------------------------------------------------------------------------------
  ion  BDIR            X           Y           Z                X           Y           Z
          (   iso_shield        span        skew ) (   iso_shield        span        skew )
 ------------------------------------------------------------------------------------------
    1     1     345.5732     -0.0000      0.0000         358.0466     -0.0000      0.0000
          2      -0.0000    345.5732      0.0000          -0.0000    358.0466      0.0000
          3       0.0000     -0.0000    345.5732           0.0000     -0.0000    358.0466
          (     345.5732      0.0000      0.0000 ) (     358.0466      0.0000      0.0000 )
    2     1     345.5732      0.0000      0.0000         358.0466      0.0000      0.0000
          2       0.0000    345.5732      0.0000           0.0000    358.0466      0.0000
          3       0.0000     -0.0000    345.5732           0.0000     -0.0000    358.0466
          (     345.5732      0.0000      0.0000 ) (     358.0466      0.0000      0.0000 )
    3     1    8890.4959     -0.0000     -0.0000        8902.9692     -0.0000     -0.0000
          2      -0.0000   8890.4959      0.0000          -0.0000   8902.9692     -0.0000
          3      -0.0000     -0.0000   8890.4959          -0.0000     -0.0000   8902.9692
          (    8890.4959      0.0000      0.0000 ) (    8902.9692      0.0000      0.0000 )
```

The susceptibility's mean is -32.6. For a cell of 42.1 Å³ that is -1.286×10⁻⁶ by volume, so the sample's own field adds −(8π/3) × (-1.286) = 10.78 ppm. Atom 1's tensor without that term has the diagonal 345.57, 345.57, 345.57, whose mean is 345.57. With the term, and averaged over like atoms, F1 has 356.35 ppm. Like atoms differ by at most 0.00 ppm before they are averaged.

| Site | σ₁₁ | σ₂₂ | σ₃₃ | Isotropic |
| --- | --- | --- | --- | --- |
| F1 | 356.3 | 356.3 | 356.3 | 356.3 |
| Hg1 | 8901.3 | 8901.3 | 8901.3 | 8901.3 |

| Site | Atoms | Isotropic shielding (ppm) | Span (ppm) | Skew |
| --- | --- | --- | --- | --- |
| F1 | 2 | 356.2 ± 0.2 | 0.0 ± <0.1 | none |
| Hg1 | 1 | 8900.7 ± 0.5 | 0.0 ± <0.1 | none |

### Shifts

F's mean shielding in XeF2 is 308.1 ppm, so F1 has a shift of 308.1 − (304.1) = +4.0 ppm. The others follow in the same way.

| Element | Reference | Its mean shielding (ppm) |
| --- | --- | --- |
| F | XeF2 | 308.1 |
| Xe | XeF2 | 1571.1 |
| Hg | HgF2 | 8900.7 |

| Phase | Site | Reference | Shift (ppm) |
| --- | --- | --- | --- |
| S1 | F1 | XeF2 | +4.0 ± 3.6 |
| S1 | F2 | XeF2 | +3.9 ± 3.6 |
| S1 | F3 | XeF2 | +4.1 ± 3.6 |
| S1 | F4 | XeF2 | +3.8 ± 3.6 |
| S1 | F5 | XeF2 | +3.7 ± 3.6 |
| S1 | F6 | XeF2 | +3.9 ± 3.6 |
| S1 | F7 | XeF2 | +4.0 ± 3.6 |
| S1 | F8 | XeF2 | +3.9 ± 3.6 |
| S1 | F9 | XeF2 | +4.0 ± 3.6 |
| S1 | F10 | XeF2 | +3.9 ± 3.6 |
| S1 | F11 | XeF2 | +4.0 ± 3.6 |
| S1 | F12 | XeF2 | +3.8 ± 3.6 |
| S1 | F13 | XeF2 | +5.4 ± 3.4 |
| S1 | F14 | XeF2 | -0.1 ± 5.8 |
| S1 | F15 | XeF2 | +4.0 ± 3.6 |
| S1 | F16 | XeF2 | +6.4 ± 3.9 |
| S1 | F17 | XeF2 | +4.0 ± 3.6 |
| S1 | F18 | XeF2 | +3.7 ± 3.6 |
| S1 | F19 | XeF2 | -23.1 ± 9.5 |
| S1 | F20 | XeF2 | -22.9 ± 11.1 |
| S1 | F21 | XeF2 | -27.8 ± 8.2 |
| S1 | F22 | XeF2 | -11.8 ± 9.4 |
| S1 | F23 | XeF2 | +42.2 ± 1.0 |
| S1 | F24 | XeF2 | -47.3 ± 6.3 |
| S1 | F25 | XeF2 | -11.7 ± 9.5 |
| S1 | F26 | XeF2 | -27.9 ± 8.2 |
| S1 | F27 | XeF2 | -23.2 ± 11.1 |
| S1 | F28 | XeF2 | -22.8 ± 9.4 |
| S1 | F29 | XeF2 | -28.0 ± 13.0 |
| S1 | F30 | XeF2 | -28.1 ± 13.0 |
| S1 | F31 | XeF2 | +6.5 ± 3.9 |
| S1 | F32 | XeF2 | +3.9 ± 3.6 |
| S1 | F33 | XeF2 | +0.3 ± 5.9 |
| S1 | F34 | XeF2 | +5.5 ± 3.4 |
| S1 | F35 | XeF2 | -47.8 ± 6.3 |
| S1 | F36 | XeF2 | +42.6 ± 1.0 |
| HgF2 | F1 | XeF2 | -48.1 ± 0.1 |
| S1 | Xe1 | XeF2 | +39.9 ± 26.3 |
| S1 | Xe2 | XeF2 | +39.4 ± 26.3 |
| S1 | Xe3 | XeF2 | +101.2 ± 19.9 |
| S1 | Xe4 | XeF2 | +39.2 ± 26.4 |
| S1 | Xe5 | XeF2 | +39.2 ± 26.3 |
| S1 | Xe6 | XeF2 | +39.6 ± 26.3 |
| S1 | Xe7 | XeF2 | +1.1 ± 26.1 |
| S1 | Xe8 | XeF2 | +42.0 ± 26.2 |
| S1 | Xe9 | XeF2 | +38.4 ± 26.5 |
| S1 | Xe10 | XeF2 | +43.4 ± 26.2 |
| S1 | Xe11 | XeF2 | +2.7 ± 26.1 |
| S1 | Xe12 | XeF2 | +98.4 ± 20.0 |
| S1 | Hg1 | HgF2 | +115.2 ± 4.5 |
| S1 | Hg2 | HgF2 | +349.4 ± 8.5 |
| S1 | Hg3 | HgF2 | +113.6 ± 4.5 |
| S1 | Hg4 | HgF2 | +110.3 ± 5.4 |
| S1 | Hg5 | HgF2 | +109.1 ± 5.4 |
| S1 | Hg6 | HgF2 | +350.2 ± 8.3 |

### Pictures

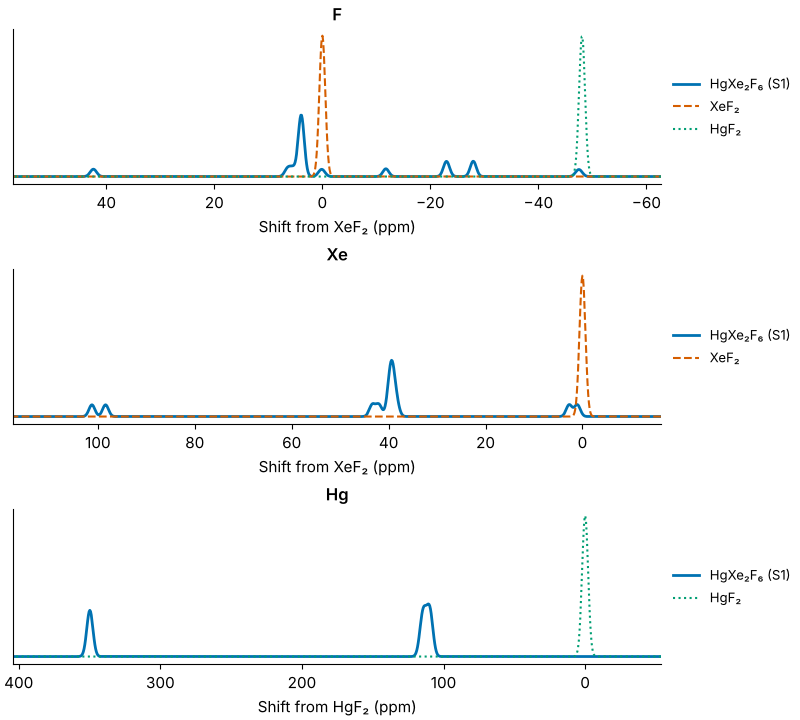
The isotropic NMR lines of HgXe2F6 (S1) and of its competing phases, as fast spinning would leave them, in r²SCAN-L. Areas follow the numbers of atoms. The widths are only for drawing, and quadrupolar shifts and broadening are left out.

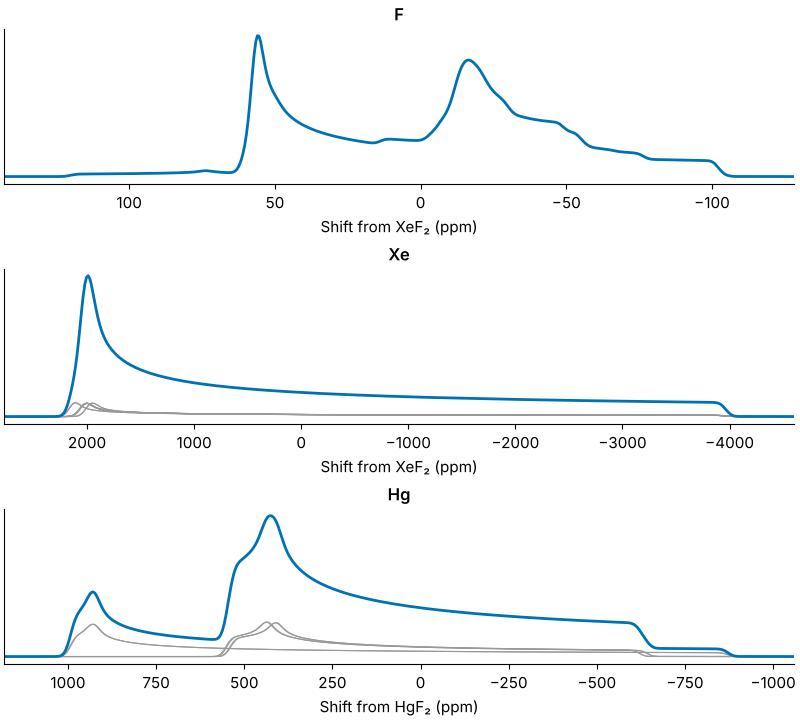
The lines of a powder of HgXe2F6 (S1) at rest, from the shieldings' anisotropy alone. Thick lines are the sums, and thin ones single sites. Quadrupolar and dipolar broadening are left out.


Each is the whole time from the start to the converged result. Like runs can differ several times over from one machine to another.

```
```

## Valence photoemission of HgXe2F6, polymorph S1

An X-ray ejects a valence electron from close to a nucleus, where its orbital is much as in the free atom. So the spectrum is the density of filled states, with each element's s, p, d and f parts weighted by that atomic shell's cross-section: I(E) = Σ (σ/s) × D(E), with s the share that is explained below. The weights fall at different rates as the photons harden, so two photon energies tell the orbitals apart.

The states are from r²SCAN, at a cutoff of 500 eV, on the structure that r²SCAN+rVV10 relaxed, and are repeated in LAK, a meta-GGA of another design, for an error bar. Their energies are Kohn–Sham levels, which put localised bands at too small a binding energy. Spin–orbit splitting, satellites, lifetimes and the angle of emission are left out. Spectra are broadened to 0.6 eV at half height.

A cross-section is for a whole electron, while D(E) counts only the part of each state that lies inside the atoms' spheres. So each cross-section is divided by the share of the free atom's orbital that lies inside the same sphere. That is rough where the share is small, as for a cation's empty outer shells.

Nothing bound by more than 34 eV is shown.

Polymorph S1 has the space group Pm and 54 atoms in its cell. Within 0.1 Å S1 has the symmetry Pmn21, so small splittings between sites which that makes alike may be left over from the relaxation.

For reference, XeF2 and HgF2 are relaxed in the same way and put through the same calculation. They made up the lowest mixture of competing phases at 0 K in the learned potential of the structure search. DFT may favour another mixture, so a sample that split could hold other phases, with other spectra.

The cross-sections are calculated for free atoms in their ground configurations, in the Hartree–Fock–Slater model, without relativity. For each electron of a shell l they are σ = (4π²αω/3)[l R(l − 1)² + (l + 1) R(l + 1)²]/(2l + 1), with R the radial dipole integral to the continuum. Each orbital is given the cross-section of the element's outermost shell of that kind. Where the filled s or p shell beneath is in the valence too, states within 6 eV of that deep band's peak are given the deep shell's cross-section instead. A d or f part with no such shell in the valence is mostly the neighbours' tails, and gets no weight.

| Shell | Level in the free atom (eV) | Barns per electron at 1.5 keV | Barns per electron at 6 keV | Radius set for the sphere (Å) | Share inside it |
| --- | --- | --- | --- | --- | --- |
| F 2s | -35.9 | 1400 | 29.8 | 0.85 | 0.908 |
| F 2p | -17.0 | 126 | 0.679 | 0.85 | 0.846 |
| Xe 5s | -21.8 | 1110 | 76.7 | 1.4 | 0.882 |
| Xe 5p | -11.4 | 899 | 43 | 1.4 | 0.739 |
| Hg 6s | -7.7 | 355 | 27.6 | 1.32 | 0.361 |
| Hg 6p | -3.6 | 130 | 9.32 | 1.32 | 0.107 |
| Hg 5d | -17.3 | 2990 | 113 | 1.32 | 0.955 |

### HgXe2F6, polymorph S1

In r²SCAN, on a 7×7×1 mesh, the highest filled level is at -0.6143 eV. The settings and the last cycles are below, and then, as a sample of VASP's projections, those of the highest filled band at the first k-point. The atoms are 36 F, 12 Xe, 6 Hg, in that order.

```
ENCUT = 500
ISMEAR = 0
SIGMA = 0.03
METAGGA = R2SCAN
LORBIT = 1
RWIGS = 0.85 1.4 1.32

       N       E                     dE             d eps       ncg     rms          rms(c)
DAV:   6    -0.742729582226E+03   -0.17707E-03   -0.28859E-03 12536   0.214E-01    0.665E-02
DAV:   7    -0.742729588905E+03   -0.66782E-05   -0.97165E-05  6520   0.481E-02
   1 F= -.74272959E+03 E0= -.74272959E+03  d E =-.214228E-29

band   234 # energy   -0.84808897 # occ.  2.00000000
ion      s     py     pz     px    dxy    dyz    dz2    dxz  x2-y2  fy3x2   fxyz   fyz2    fz3   fxz2   fzx2    fx3    tot
    1  0.000  0.000  0.000  0.000  0.000  0.000  0.000  0.000  0.000  0.000  0.000  0.000  0.000  0.000  0.000  0.000  0.000
    2  0.000  0.000  0.000  0.000  0.000  0.000  0.000  0.000  0.000  0.000  0.000  0.000  0.000  0.000  0.000  0.000  0.000
    3  0.000  0.000  0.000  0.000  0.000  0.000  0.000  0.000  0.000  0.000  0.000  0.000  0.000  0.000  0.000  0.000  0.000
    4  0.000  0.000  0.000  0.000  0.000  0.000  0.000  0.000  0.000  0.000  0.000  0.000  0.000  0.000  0.000  0.000  0.000
    5  0.000  0.000  0.000  0.000  0.000  0.000  0.000  0.000  0.000  0.000  0.000  0.000  0.000  0.000  0.000  0.000  0.000
    6  0.000  0.000  0.000  0.000  0.000  0.000  0.000  0.000  0.000  0.000  0.000  0.000  0.000  0.000  0.000  0.000  0.000
    7  0.000  0.000  0.000  0.000  0.000  0.000  0.000  0.000  0.000  0.000  0.000  0.000  0.000  0.000  0.000  0.000  0.000
    8  0.000  0.000  0.000  0.000  0.000  0.000  0.000  0.000  0.000  0.000  0.000  0.000  0.000  0.000  0.000  0.000  0.000
    9  0.000  0.000  0.000  0.000  0.000  0.000  0.000  0.000  0.000  0.000  0.000  0.000  0.000  0.000  0.000  0.000  0.000
   10  0.000  0.000  0.000  0.000  0.000  0.000  0.000  0.000  0.000  0.000  0.000  0.000  0.000  0.000  0.000  0.000  0.000
   11  0.000  0.000  0.000  0.000  0.000  0.000  0.000  0.000  0.000  0.000  0.000  0.000  0.000  0.000  0.000  0.000  0.000
   12  0.000  0.000  0.000  0.000  0.000  0.000  0.000  0.000  0.000  0.000  0.000  0.000  0.000  0.000  0.000  0.000  0.000
   13  0.000  0.000  0.000  0.000  0.000  0.000  0.000  0.000  0.000  0.000  0.000  0.000  0.000  0.000  0.000  0.000  0.000
   14  0.000  0.000  0.000  0.001  0.000  0.000  0.000  0.000  0.000  0.000  0.000  0.000  0.000  0.000  0.000  0.000  0.001
   15  0.000  0.000  0.000  0.000  0.000  0.000  0.000  0.000  0.000  0.000  0.000  0.000  0.000  0.000  0.000  0.000  0.000
   16  0.000  0.000  0.000  0.000  0.000  0.000  0.000  0.000  0.000  0.000  0.000  0.000  0.000  0.000  0.000  0.000  0.000
   17  0.000  0.000  0.000  0.000  0.000  0.000  0.000  0.000  0.000  0.000  0.000  0.000  0.000  0.000  0.000  0.000  0.000
   18  0.000  0.000  0.000  0.000  0.000  0.000  0.000  0.000  0.000  0.000  0.000  0.000  0.000  0.000  0.000  0.000  0.000
   19  0.002  0.000  0.038  0.022  0.000  0.000  0.000  0.000  0.000  0.000  0.000  0.000  0.000  0.000  0.000  0.000  0.061
   20  0.001  0.000  0.016  0.037  0.000  0.000  0.000  0.000  0.000  0.000  0.000  0.000  0.000  0.000  0.000  0.000  0.054
   21  0.000  0.000  0.011  0.002  0.000  0.000  0.000  0.000  0.000  0.000  0.000  0.000  0.000  0.000  0.000  0.000  0.013
   22  0.000  0.000  0.001  0.018  0.000  0.000  0.000  0.000  0.000  0.000  0.000  0.000  0.000  0.000  0.000  0.000  0.019
   23  0.000  0.000  0.000  0.000  0.000  0.000  0.000  0.000  0.000  0.000  0.000  0.000  0.000  0.000  0.000  0.000  0.000
   24  0.000  0.000  0.002  0.008  0.000  0.000  0.000  0.000  0.000  0.000  0.000  0.000  0.000  0.000  0.000  0.000  0.010
   25  0.000  0.000  0.001  0.013  0.000  0.000  0.000  0.000  0.000  0.000  0.000  0.000  0.000  0.000  0.000  0.000  0.014
   26  0.000  0.000  0.008  0.002  0.000  0.000  0.000  0.000  0.000  0.000  0.000  0.000  0.000  0.000  0.000  0.000  0.011
   27  0.001  0.000  0.012  0.032  0.000  0.000  0.000  0.000  0.000  0.000  0.000  0.000  0.000  0.000  0.000  0.000  0.044
   28  0.001  0.000  0.033  0.017  0.000  0.000  0.000  0.000  0.000  0.000  0.000  0.000  0.000  0.000  0.000  0.000  0.051
   29  0.002  0.000  0.031  0.041  0.000  0.000  0.000  0.000  0.000  0.000  0.000  0.000  0.000  0.000  0.000  0.000  0.074
   30  0.002  0.000  0.033  0.037  0.000  0.000  0.000  0.000  0.000  0.000  0.000  0.000  0.000  0.000  0.000  0.000  0.072
   31  0.000  0.000  0.000  0.000  0.000  0.000  0.000  0.000  0.000  0.000  0.000  0.000  0.000  0.000  0.000  0.000  0.000
   32  0.000  0.000  0.000  0.000  0.000  0.000  0.000  0.000  0.000  0.000  0.000  0.000  0.000  0.000  0.000  0.000  0.000
   33  0.000  0.000  0.000  0.000  0.000  0.000  0.000  0.000  0.000  0.000  0.000  0.000  0.000  0.000  0.000  0.000  0.000
   34  0.000  0.000  0.000  0.000  0.000  0.000  0.000  0.000  0.000  0.000  0.000  0.000  0.000  0.000  0.000  0.000  0.000
   35  0.000  0.000  0.002  0.007  0.000  0.000  0.000  0.000  0.000  0.000  0.000  0.000  0.000  0.000  0.000  0.000  0.009
   36  0.000  0.000  0.000  0.000  0.000  0.000  0.000  0.000  0.000  0.000  0.000  0.000  0.000  0.000  0.000  0.000  0.000
   37  0.000  0.000  0.000  0.000  0.000  0.000  0.000  0.000  0.000  0.000  0.000  0.000  0.000  0.000  0.000  0.000  0.000
   38  0.000  0.000  0.000  0.000  0.000  0.000  0.000  0.000  0.000  0.000  0.000  0.000  0.000  0.000  0.000  0.000  0.000
   39  0.000  0.000  0.000  0.002  0.000  0.000  0.000  0.000  0.000  0.000  0.000  0.000  0.000  0.000  0.000  0.000  0.002
   40  0.000  0.000  0.000  0.000  0.000  0.000  0.000  0.000  0.000  0.000  0.000  0.000  0.000  0.000  0.000  0.000  0.000
   41  0.000  0.000  0.000  0.000  0.000  0.000  0.000  0.000  0.000  0.000  0.000  0.000  0.000  0.000  0.000  0.000  0.000
   42  0.000  0.000  0.000  0.000  0.000  0.000  0.000  0.000  0.000  0.000  0.000  0.000  0.000  0.000  0.000  0.000  0.000
   43  0.000  0.000  0.000  0.001  0.000  0.000  0.000  0.000  0.000  0.000  0.000  0.000  0.000  0.000  0.000  0.000  0.001
   44  0.000  0.000  0.000  0.001  0.000  0.000  0.000  0.000  0.000  0.000  0.000  0.000  0.000  0.000  0.000  0.000  0.001
   45  0.000  0.000  0.000  0.000  0.000  0.000  0.000  0.000  0.000  0.000  0.000  0.000  0.000  0.000  0.000  0.000  0.000
   46  0.000  0.000  0.000  0.000  0.000  0.000  0.000  0.000  0.000  0.000  0.000  0.000  0.000  0.000  0.000  0.000  0.000
   47  0.000  0.000  0.000  0.001  0.000  0.000  0.000  0.000  0.000  0.000  0.000  0.000  0.000  0.000  0.000  0.000  0.001
   48  0.000  0.000  0.000  0.002  0.000  0.000  0.000  0.000  0.000  0.000  0.000  0.000  0.000  0.000  0.000  0.000  0.002
   49  0.013  0.000  0.000  0.000  0.000  0.000  0.003  0.027  0.019  0.000  0.000  0.000  0.000  0.000  0.000  0.000  0.062
   50  0.000  0.000  0.000  0.000  0.000  0.000  0.004  0.005  0.000  0.000  0.000  0.000  0.000  0.000  0.000  0.000  0.010
   51  0.011  0.000  0.000  0.000  0.000  0.000  0.002  0.019  0.014  0.000  0.000  0.000  0.000  0.000  0.000  0.000  0.047
   52  0.028  0.000  0.000  0.000  0.000  0.000  0.004  0.046  0.053  0.000  0.000  0.000  0.000  0.000  0.000  0.000  0.130
   53  0.030  0.000  0.000  0.000  0.000  0.000  0.004  0.053  0.059  0.000  0.000  0.000  0.000  0.000  0.000  0.000  0.146
   54  0.000  0.000  0.000  0.000  0.000  0.000  0.003  0.005  0.000  0.000  0.000  0.000  0.000  0.000  0.000  0.000  0.009
tot    0.092  0.000  0.190  0.243  0.000  0.000  0.020  0.155  0.145  0.000  0.000  0.000  0.000  0.000  0.000  0.000  0.846
```

In LAK, on a 7×7×1 mesh, the highest filled level is at -0.5625 eV. The settings and the last cycles are below, and then, as a sample of VASP's projections, those of the highest filled band at the first k-point. The atoms are 36 F, 12 Xe, 6 Hg, in that order.

```
ENCUT = 500
ISMEAR = 0
SIGMA = 0.03
METAGGA = LAK
LORBIT = 1
RWIGS = 0.85 1.4 1.32

       N       E                     dE             d eps       ncg     rms          rms(c)
DAV:   9     0.678803253957E+03    0.83734E-04   -0.76665E-05  5824   0.560E-02    0.155E-02
DAV:  10     0.678803239435E+03   -0.14521E-04   -0.41156E-05  5384   0.371E-02
   1 F= 0.67880324E+03 E0= 0.67880324E+03  d E =-.960653E-14

band   234 # energy   -0.78581481 # occ.  2.00000000
ion      s     py     pz     px    dxy    dyz    dz2    dxz  x2-y2  fy3x2   fxyz   fyz2    fz3   fxz2   fzx2    fx3    tot
    1  0.000  0.000  0.000  0.019  0.000  0.000  0.000  0.000  0.000  0.000  0.000  0.000  0.000  0.000  0.000  0.000  0.019
    2  0.000  0.000  0.000  0.021  0.000  0.000  0.000  0.000  0.000  0.000  0.000  0.000  0.000  0.000  0.000  0.000  0.021
    3  0.000  0.000  0.000  0.013  0.000  0.000  0.000  0.000  0.000  0.000  0.000  0.000  0.000  0.000  0.000  0.000  0.013
    4  0.000  0.000  0.000  0.017  0.000  0.000  0.000  0.000  0.000  0.000  0.000  0.000  0.000  0.000  0.000  0.000  0.017
    5  0.000  0.000  0.000  0.008  0.000  0.000  0.000  0.000  0.000  0.000  0.000  0.000  0.000  0.000  0.000  0.000  0.008
    6  0.000  0.000  0.000  0.011  0.000  0.000  0.000  0.000  0.000  0.000  0.000  0.000  0.000  0.000  0.000  0.000  0.011
    7  0.000  0.000  0.000  0.023  0.000  0.000  0.000  0.000  0.000  0.000  0.000  0.000  0.000  0.000  0.000  0.000  0.023
    8  0.000  0.000  0.000  0.020  0.000  0.000  0.000  0.000  0.000  0.000  0.000  0.000  0.000  0.000  0.000  0.000  0.020
    9  0.000  0.000  0.000  0.024  0.000  0.000  0.000  0.000  0.000  0.000  0.000  0.000  0.000  0.000  0.000  0.000  0.024
   10  0.000  0.000  0.000  0.024  0.000  0.000  0.000  0.000  0.000  0.000  0.000  0.000  0.000  0.000  0.000  0.000  0.024
   11  0.000  0.000  0.000  0.022  0.000  0.000  0.000  0.000  0.000  0.000  0.000  0.000  0.000  0.000  0.000  0.000  0.022
   12  0.000  0.000  0.000  0.024  0.000  0.000  0.000  0.000  0.000  0.000  0.000  0.000  0.000  0.000  0.000  0.000  0.024
   13  0.000  0.000  0.000  0.006  0.000  0.000  0.000  0.000  0.000  0.000  0.000  0.000  0.000  0.000  0.000  0.000  0.006
   14  0.000  0.000  0.000  0.003  0.000  0.000  0.000  0.000  0.000  0.000  0.000  0.000  0.000  0.000  0.000  0.000  0.003
   15  0.000  0.000  0.000  0.012  0.000  0.000  0.000  0.000  0.000  0.000  0.000  0.000  0.000  0.000  0.000  0.000  0.012
   16  0.000  0.000  0.000  0.008  0.000  0.000  0.000  0.000  0.000  0.000  0.000  0.000  0.000  0.000  0.000  0.000  0.008
   17  0.000  0.000  0.000  0.019  0.000  0.000  0.000  0.000  0.000  0.000  0.000  0.000  0.000  0.000  0.000  0.000  0.019
   18  0.000  0.000  0.000  0.015  0.000  0.000  0.000  0.000  0.000  0.000  0.000  0.000  0.000  0.000  0.000  0.000  0.015
   19  0.000  0.000  0.001  0.001  0.000  0.000  0.000  0.000  0.000  0.000  0.000  0.000  0.000  0.000  0.000  0.000  0.001
   20  0.000  0.000  0.000  0.001  0.000  0.000  0.000  0.000  0.000  0.000  0.000  0.000  0.000  0.000  0.000  0.000  0.001
   21  0.000  0.000  0.000  0.000  0.000  0.000  0.000  0.000  0.000  0.000  0.000  0.000  0.000  0.000  0.000  0.000  0.001
   22  0.000  0.000  0.000  0.001  0.000  0.000  0.000  0.000  0.000  0.000  0.000  0.000  0.000  0.000  0.000  0.000  0.001
   23  0.000  0.000  0.000  0.001  0.000  0.000  0.000  0.000  0.000  0.000  0.000  0.000  0.000  0.000  0.000  0.000  0.001
   24  0.000  0.000  0.000  0.001  0.000  0.000  0.000  0.000  0.000  0.000  0.000  0.000  0.000  0.000  0.000  0.000  0.001
   25  0.000  0.000  0.000  0.000  0.000  0.000  0.000  0.000  0.000  0.000  0.000  0.000  0.000  0.000  0.000  0.000  0.000
   26  0.000  0.000  0.000  0.000  0.000  0.000  0.000  0.000  0.000  0.000  0.000  0.000  0.000  0.000  0.000  0.000  0.000
   27  0.000  0.000  0.000  0.000  0.000  0.000  0.000  0.000  0.000  0.000  0.000  0.000  0.000  0.000  0.000  0.000  0.000
   28  0.000  0.000  0.000  0.000  0.000  0.000  0.000  0.000  0.000  0.000  0.000  0.000  0.000  0.000  0.000  0.000  0.000
   29  0.000  0.000  0.000  0.001  0.000  0.000  0.000  0.000  0.000  0.000  0.000  0.000  0.000  0.000  0.000  0.000  0.001
   30  0.000  0.000  0.000  0.000  0.000  0.000  0.000  0.000  0.000  0.000  0.000  0.000  0.000  0.000  0.000  0.000  0.001
   31  0.000  0.000  0.000  0.004  0.000  0.000  0.000  0.000  0.000  0.000  0.000  0.000  0.000  0.000  0.000  0.000  0.004
   32  0.000  0.000  0.000  0.006  0.000  0.000  0.000  0.000  0.000  0.000  0.000  0.000  0.000  0.000  0.000  0.000  0.006
   33  0.000  0.000  0.000  0.001  0.000  0.000  0.000  0.000  0.000  0.000  0.000  0.000  0.000  0.000  0.000  0.000  0.001
   34  0.000  0.000  0.000  0.003  0.000  0.000  0.000  0.000  0.000  0.000  0.000  0.000  0.000  0.000  0.000  0.000  0.003
   35  0.000  0.000  0.000  0.000  0.000  0.000  0.000  0.000  0.000  0.000  0.000  0.000  0.000  0.000  0.000  0.000  0.000
   36  0.000  0.000  0.000  0.000  0.000  0.000  0.000  0.000  0.000  0.000  0.000  0.000  0.000  0.000  0.000  0.000  0.000
   37  0.000  0.000  0.000  0.057  0.000  0.000  0.000  0.000  0.000  0.000  0.000  0.000  0.000  0.000  0.000  0.000  0.058
   38  0.000  0.000  0.000  0.040  0.000  0.000  0.000  0.000  0.000  0.000  0.000  0.000  0.000  0.000  0.000  0.000  0.040
   39  0.000  0.000  0.000  0.007  0.000  0.000  0.000  0.000  0.000  0.000  0.000  0.000  0.000  0.000  0.000  0.000  0.007
   40  0.000  0.000  0.000  0.076  0.000  0.000  0.000  0.000  0.000  0.000  0.000  0.000  0.000  0.000  0.000  0.000  0.076
   41  0.000  0.000  0.000  0.078  0.000  0.000  0.000  0.000  0.000  0.000  0.000  0.000  0.000  0.000  0.000  0.000  0.078
   42  0.000  0.000  0.000  0.071  0.000  0.000  0.000  0.000  0.000  0.000  0.000  0.000  0.000  0.000  0.000  0.000  0.071
   43  0.000  0.000  0.000  0.023  0.000  0.000  0.000  0.000  0.000  0.000  0.000  0.000  0.000  0.000  0.000  0.000  0.023
   44  0.000  0.000  0.000  0.044  0.000  0.000  0.000  0.000  0.000  0.000  0.000  0.000  0.000  0.000  0.000  0.000  0.044
   45  0.000  0.000  0.000  0.063  0.000  0.000  0.000  0.000  0.000  0.000  0.000  0.000  0.000  0.000  0.000  0.000  0.064
   46  0.000  0.000  0.000  0.024  0.000  0.000  0.000  0.000  0.000  0.000  0.000  0.000  0.000  0.000  0.000  0.000  0.024
   47  0.000  0.000  0.000  0.010  0.000  0.000  0.000  0.000  0.000  0.000  0.000  0.000  0.000  0.000  0.000  0.000  0.010
   48  0.000  0.000  0.000  0.002  0.000  0.000  0.000  0.000  0.000  0.000  0.000  0.000  0.000  0.000  0.000  0.000  0.003
   49  0.000  0.000  0.000  0.000  0.000  0.000  0.000  0.001  0.000  0.000  0.000  0.000  0.000  0.000  0.000  0.000  0.002
   50  0.000  0.000  0.000  0.000  0.000  0.000  0.000  0.000  0.000  0.000  0.000  0.000  0.000  0.000  0.000  0.000  0.001
   51  0.000  0.000  0.000  0.000  0.000  0.000  0.000  0.000  0.000  0.000  0.000  0.000  0.000  0.000  0.000  0.000  0.000
   52  0.000  0.000  0.000  0.000  0.000  0.000  0.000  0.000  0.000  0.000  0.000  0.000  0.000  0.000  0.000  0.000  0.001
   53  0.000  0.000  0.000  0.000  0.000  0.000  0.000  0.001  0.001  0.000  0.000  0.000  0.000  0.000  0.000  0.000  0.002
   54  0.000  0.000  0.000  0.000  0.000  0.000  0.000  0.000  0.000  0.000  0.000  0.000  0.000  0.000  0.000  0.000  0.000
tot    0.001  0.000  0.002  0.804  0.000  0.000  0.000  0.002  0.002  0.000  0.000  0.000  0.000  0.003  0.000  0.000  0.815
```

The filled states of r²SCAN, per eV and atom, summed from VASP's projections with a Gaussian of standard deviation 0.15 eV, and the two spectra in barns per eV and atom, are below. Rows with next to no filled states are left out.

| Binding energy (eV) | F s | F p | Xe s | Xe p | Xe d | Xe f | Hg s | Hg p | Hg d | At 1.5 keV | At 6 keV |
| --- | --- | --- | --- | --- | --- | --- | --- | --- | --- | --- | --- |
| -0.4 | 0.000 | 0.000 | 0.000 | 0.000 | 0.000 | 0.000 | 0.000 | 0.000 | 0.000 | 15.7 | 0.585 |
| -0.2 | 0.000 | 0.008 | 0.000 | 0.000 | 0.000 | 0.000 | 0.001 | 0.000 | 0.006 | 66.8 | 2.5 |
| 0.0 | 0.000 | 0.062 | 0.000 | 0.004 | 0.000 | 0.000 | 0.004 | 0.000 | 0.040 | 181 | 6.83 |
| 0.2 | 0.001 | 0.159 | 0.000 | 0.026 | 0.000 | 0.000 | 0.010 | 0.000 | 0.094 | 340 | 13 |
| 0.4 | 0.001 | 0.247 | 0.000 | 0.103 | 0.000 | 0.001 | 0.011 | 0.001 | 0.107 | 494 | 19.3 |
| 0.6 | 0.001 | 0.358 | 0.000 | 0.236 | 0.000 | 0.002 | 0.007 | 0.001 | 0.090 | 620 | 24.6 |
| 0.8 | 0.001 | 0.497 | 0.000 | 0.327 | 0.001 | 0.003 | 0.003 | 0.001 | 0.090 | 700 | 27.8 |
| 1.0 | 0.001 | 0.532 | 0.001 | 0.299 | 0.001 | 0.003 | 0.002 | 0.001 | 0.095 | 711 | 27.9 |
| 1.2 | 0.001 | 0.531 | 0.000 | 0.238 | 0.001 | 0.002 | 0.002 | 0.001 | 0.096 | 658 | 25.4 |
| 1.4 | 0.001 | 0.535 | 0.000 | 0.203 | 0.001 | 0.002 | 0.002 | 0.001 | 0.082 | 565 | 21.4 |
| 1.6 | 0.001 | 0.463 | 0.000 | 0.141 | 0.001 | 0.002 | 0.001 | 0.002 | 0.062 | 457 | 16.8 |
| 1.8 | 0.001 | 0.387 | 0.000 | 0.070 | 0.001 | 0.001 | 0.002 | 0.003 | 0.059 | 374 | 13.1 |
| 2.0 | 0.001 | 0.423 | 0.000 | 0.025 | 0.002 | 0.001 | 0.002 | 0.004 | 0.068 | 352 | 11.6 |
| 2.2 | 0.001 | 0.698 | 0.003 | 0.016 | 0.009 | 0.000 | 0.003 | 0.004 | 0.071 | 402 | 12.5 |
| 2.4 | 0.002 | 1.109 | 0.018 | 0.035 | 0.027 | 0.001 | 0.003 | 0.007 | 0.084 | 500 | 15.4 |
| 2.6 | 0.002 | 1.356 | 0.031 | 0.060 | 0.044 | 0.001 | 0.004 | 0.010 | 0.101 | 577 | 18.2 |
| 2.8 | 0.002 | 1.159 | 0.021 | 0.067 | 0.037 | 0.001 | 0.005 | 0.009 | 0.100 | 583 | 18.9 |
| 3.0 | 0.001 | 0.774 | 0.010 | 0.048 | 0.024 | 0.001 | 0.008 | 0.005 | 0.097 | 558 | 18.9 |
| 3.2 | 0.001 | 0.438 | 0.004 | 0.039 | 0.012 | 0.000 | 0.013 | 0.003 | 0.123 | 604 | 21.7 |
| 3.4 | 0.001 | 0.303 | 0.002 | 0.054 | 0.006 | 0.001 | 0.015 | 0.002 | 0.172 | 818 | 30.5 |
| 3.6 | 0.002 | 0.312 | 0.001 | 0.098 | 0.005 | 0.001 | 0.010 | 0.001 | 0.302 | 1230 | 46.4 |
| 3.8 | 0.002 | 0.368 | 0.001 | 0.146 | 0.004 | 0.002 | 0.006 | 0.001 | 0.551 | 1630 | 61.7 |
| 4.0 | 0.002 | 0.369 | 0.001 | 0.155 | 0.004 | 0.002 | 0.005 | 0.002 | 0.533 | 1700 | 64.5 |
| 4.2 | 0.002 | 0.333 | 0.000 | 0.148 | 0.003 | 0.002 | 0.005 | 0.002 | 0.368 | 1470 | 55.8 |
| 4.4 | 0.002 | 0.326 | 0.000 | 0.156 | 0.002 | 0.002 | 0.006 | 0.002 | 0.284 | 1210 | 46.3 |
| 4.6 | 0.002 | 0.306 | 0.000 | 0.145 | 0.002 | 0.002 | 0.006 | 0.002 | 0.253 | 1060 | 40.5 |
| 4.8 | 0.001 | 0.260 | 0.000 | 0.104 | 0.001 | 0.001 | 0.005 | 0.002 | 0.269 | 947 | 36 |
| 5.0 | 0.001 | 0.193 | 0.000 | 0.067 | 0.000 | 0.001 | 0.003 | 0.001 | 0.232 | 773 | 29.3 |
| 5.2 | 0.001 | 0.104 | 0.000 | 0.033 | 0.000 | 0.000 | 0.003 | 0.000 | 0.119 | 591 | 22.3 |
| 5.4 | 0.002 | 0.108 | 0.000 | 0.009 | 0.000 | 0.000 | 0.007 | 0.000 | 0.136 | 530 | 19.8 |
| 5.6 | 0.003 | 0.153 | 0.000 | 0.003 | 0.000 | 0.000 | 0.010 | 0.001 | 0.204 | 521 | 19.4 |
| 5.8 | 0.003 | 0.106 | 0.000 | 0.012 | 0.000 | 0.000 | 0.005 | 0.000 | 0.122 | 424 | 15.9 |
| 6.0 | 0.008 | 0.123 | 0.000 | 0.068 | 0.000 | 0.002 | 0.001 | 0.000 | 0.025 | 318 | 12.1 |
| 6.2 | 0.018 | 0.288 | 0.000 | 0.185 | 0.000 | 0.004 | 0.000 | 0.000 | 0.003 | 305 | 11.9 |
| 6.4 | 0.023 | 0.390 | 0.000 | 0.250 | 0.000 | 0.006 | 0.000 | 0.000 | 0.003 | 299 | 11.8 |
| 6.6 | 0.011 | 0.204 | 0.000 | 0.130 | 0.000 | 0.003 | 0.000 | 0.000 | 0.003 | 209 | 8.21 |
| 6.8 | 0.002 | 0.029 | 0.000 | 0.018 | 0.000 | 0.000 | 0.000 | 0.000 | 0.001 | 90 | 3.55 |
| 7.0 | 0.000 | 0.001 | 0.000 | 0.001 | 0.000 | 0.000 | 0.000 | 0.000 | 0.000 | 22.9 | 0.904 |
| 14.0 | 0.000 | 0.000 | 0.002 | 0.000 | 0.000 | 0.000 | 0.000 | 0.000 | 0.000 | 73.4 | 4.7 |
| 14.2 | 0.007 | 0.003 | 0.077 | 0.000 | 0.000 | 0.000 | 0.000 | 0.000 | 0.000 | 269 | 17.3 |
| 14.4 | 0.046 | 0.020 | 0.489 | 0.000 | 0.000 | 0.000 | 0.000 | 0.000 | 0.000 | 559 | 35.9 |
| 14.6 | 0.065 | 0.030 | 0.710 | 0.000 | 0.000 | 0.000 | 0.000 | 0.000 | 0.000 | 670 | 43 |
| 14.8 | 0.028 | 0.014 | 0.320 | 0.000 | 0.000 | 0.000 | 0.000 | 0.000 | 0.000 | 476 | 30.6 |
| 15.0 | 0.005 | 0.003 | 0.065 | 0.000 | 0.000 | 0.000 | 0.000 | 0.000 | 0.000 | 207 | 13.3 |
| 15.2 | 0.000 | 0.000 | 0.005 | 0.000 | 0.000 | 0.000 | 0.000 | 0.000 | 0.000 | 56.6 | 3.65 |
| 21.0 | 0.001 | 0.000 | 0.000 | 0.000 | 0.000 | 0.000 | 0.000 | 0.000 | 0.000 | 25.6 | 0.56 |
| 21.2 | 0.028 | 0.000 | 0.000 | 0.000 | 0.000 | 0.000 | 0.000 | 0.000 | 0.000 | 83.4 | 1.83 |
| 21.4 | 0.140 | 0.000 | 0.000 | 0.000 | 0.000 | 0.000 | 0.001 | 0.001 | 0.001 | 155 | 3.38 |
| 21.6 | 0.122 | 0.000 | 0.000 | 0.000 | 0.000 | 0.000 | 0.000 | 0.001 | 0.001 | 200 | 4.36 |
| 21.8 | 0.087 | 0.000 | 0.000 | 0.000 | 0.000 | 0.000 | 0.000 | 0.000 | 0.000 | 295 | 6.39 |
| 22.0 | 0.338 | 0.000 | 0.000 | 0.000 | 0.000 | 0.000 | 0.000 | 0.001 | 0.002 | 499 | 10.8 |
| 22.2 | 0.553 | 0.000 | 0.000 | 0.000 | 0.000 | 0.000 | 0.001 | 0.002 | 0.003 | 641 | 13.9 |
| 22.4 | 0.400 | 0.000 | 0.000 | 0.000 | 0.000 | 0.000 | 0.002 | 0.001 | 0.002 | 570 | 12.4 |
| 22.6 | 0.149 | 0.000 | 0.000 | 0.000 | 0.000 | 0.000 | 0.001 | 0.000 | 0.001 | 474 | 10.4 |
| 22.8 | 0.208 | 0.001 | 0.002 | 0.006 | 0.001 | 0.002 | 0.000 | 0.000 | 0.000 | 708 | 15.9 |
| 23.0 | 0.891 | 0.006 | 0.017 | 0.025 | 0.004 | 0.006 | 0.000 | 0.000 | 0.000 | 1260 | 28.6 |
| 23.2 | 1.343 | 0.010 | 0.049 | 0.027 | 0.011 | 0.006 | 0.000 | 0.000 | 0.000 | 1560 | 35.8 |
| 23.4 | 0.847 | 0.006 | 0.045 | 0.010 | 0.010 | 0.002 | 0.000 | 0.000 | 0.000 | 1230 | 28.4 |
| 23.6 | 0.203 | 0.001 | 0.013 | 0.001 | 0.003 | 0.000 | 0.000 | 0.000 | 0.000 | 602 | 14.1 |
| 23.8 | 0.014 | 0.000 | 0.001 | 0.000 | 0.000 | 0.000 | 0.000 | 0.000 | 0.000 | 182 | 4.29 |

The peaks at 1.5 keV are below. A peak's place in LAK is the energy that has the same share of the electrons above it.

| Phase | Binding energy (eV) | In LAK (eV) | Height (b/eV per atom) | Made of |
| --- | --- | --- | --- | --- |
| S1 | 0.9 ± <0.1 | 0.9 | 715 | Xe p 49%, Hg d 40%, F p 10% |
| S1 | 3.9 ± <0.1 | 3.9 | 1720 | Hg d 86%, Xe p 10% |
| S1 | 14.6 ± <0.1 | 14.6 | 670 | Xe s 89%, F s 10% |
| S1 | 22.2 ± 0.6 | 22.8 | 641 | F s 98% |
| S1 | 23.2 ± 0.6 | 23.8 | 1560 | F s 96% |

### XeF2, a competing phase

In r²SCAN, on a 8×8×8 mesh, the highest filled level is at -1.5562 eV. The settings and the last cycles are below, and then, as a sample of VASP's projections, those of the highest filled band at the first k-point. The atoms are 2 F, 1 Xe, in that order.

```
ENCUT = 500
ISMEAR = 0
SIGMA = 0.03
METAGGA = R2SCAN
LORBIT = 1
RWIGS = 0.85 1.4

       N       E                     dE             d eps       ncg     rms          rms(c)
DAV:   6    -0.318150983056E+02   -0.12906E-04   -0.23796E-05  3054   0.895E-02    0.484E-03
DAV:   7    -0.318150980563E+02    0.24933E-06   -0.13059E-06  1464   0.213E-02
   1 F= -.31815098E+02 E0= -.31815098E+02  d E =-.681667E-25

band    11 # energy   -2.63988335 # occ.  2.00000000
ion      s     py     pz     px    dxy    dyz    dz2    dxz  x2-y2  fy3x2   fxyz   fyz2    fz3   fxz2   fzx2    fx3    tot
    1  0.000  0.084  0.000  0.084  0.000  0.000  0.000  0.000  0.000  0.000  0.000  0.000  0.000  0.000  0.000  0.000  0.168
    2  0.000  0.084  0.000  0.084  0.000  0.000  0.000  0.000  0.000  0.000  0.000  0.000  0.000  0.000  0.000  0.000  0.168
    3  0.000  0.202  0.000  0.202  0.000  0.000  0.000  0.000  0.000  0.000  0.000  0.001  0.000  0.001  0.000  0.000  0.407
tot    0.000  0.369  0.000  0.369  0.000  0.000  0.000  0.000  0.000  0.000  0.000  0.001  0.000  0.001  0.000  0.000  0.743
```

In LAK, on a 8×8×8 mesh, the highest filled level is at -1.4797 eV. The settings and the last cycles are below, and then, as a sample of VASP's projections, those of the highest filled band at the first k-point. The atoms are 2 F, 1 Xe, in that order.

```
ENCUT = 500
ISMEAR = 0
SIGMA = 0.03
METAGGA = LAK
LORBIT = 1
RWIGS = 0.85 1.4

       N       E                     dE             d eps       ncg     rms          rms(c)
DAV:   7     0.313886695665E+02    0.19395E-04   -0.62366E-06  2622   0.432E-02    0.723E-03
DAV:   8     0.313886675962E+02   -0.19703E-05   -0.47756E-06  1826   0.367E-02
   1 F= 0.31388668E+02 E0= 0.31388668E+02  d E =-.216647E-17

band    11 # energy   -2.58697766 # occ.  2.00000000
ion      s     py     pz     px    dxy    dyz    dz2    dxz  x2-y2  fy3x2   fxyz   fyz2    fz3   fxz2   fzx2    fx3    tot
    1  0.000  0.077  0.000  0.077  0.000  0.000  0.000  0.000  0.000  0.000  0.000  0.000  0.000  0.000  0.000  0.000  0.154
    2  0.000  0.077  0.000  0.077  0.000  0.000  0.000  0.000  0.000  0.000  0.000  0.000  0.000  0.000  0.000  0.000  0.154
    3  0.000  0.213  0.000  0.213  0.000  0.000  0.000  0.000  0.000  0.000  0.000  0.001  0.000  0.001  0.000  0.000  0.429
tot    0.000  0.367  0.000  0.367  0.000  0.000  0.000  0.000  0.000  0.000  0.000  0.001  0.000  0.001  0.000  0.000  0.737
```

The filled states of r²SCAN, per eV and atom, summed from VASP's projections with a Gaussian of standard deviation 0.15 eV, and the two spectra in barns per eV and atom, are below. Rows with next to no filled states are left out.

| Binding energy (eV) | F s | F p | Xe s | Xe p | Xe d | Xe f | At 1.5 keV | At 6 keV |
| --- | --- | --- | --- | --- | --- | --- | --- | --- |
| -0.4 | 0.000 | 0.000 | 0.000 | 0.000 | 0.000 | 0.000 | 11.8 | 0.52 |
| -0.2 | 0.000 | 0.007 | 0.000 | 0.010 | 0.000 | 0.000 | 55.7 | 2.46 |
| 0.0 | 0.000 | 0.064 | 0.000 | 0.082 | 0.000 | 0.001 | 171 | 7.52 |
| 0.2 | 0.000 | 0.219 | 0.000 | 0.263 | 0.000 | 0.002 | 356 | 15.6 |
| 0.4 | 0.000 | 0.394 | 0.000 | 0.458 | 0.001 | 0.004 | 532 | 23.3 |
| 0.6 | 0.001 | 0.453 | 0.001 | 0.506 | 0.002 | 0.005 | 603 | 26.3 |
| 0.8 | 0.001 | 0.415 | 0.000 | 0.415 | 0.002 | 0.004 | 560 | 24.2 |
| 1.0 | 0.001 | 0.396 | 0.000 | 0.345 | 0.002 | 0.004 | 457 | 19.5 |
| 1.2 | 0.000 | 0.298 | 0.000 | 0.233 | 0.002 | 0.003 | 328 | 13.8 |
| 1.4 | 0.000 | 0.197 | 0.000 | 0.118 | 0.001 | 0.002 | 205 | 8.22 |
| 1.6 | 0.000 | 0.180 | 0.000 | 0.046 | 0.001 | 0.001 | 138 | 4.45 |
| 1.8 | 0.000 | 0.530 | 0.003 | 0.016 | 0.008 | 0.001 | 160 | 3.6 |
| 2.0 | 0.001 | 1.286 | 0.023 | 0.032 | 0.037 | 0.001 | 255 | 5.45 |
| 2.2 | 0.002 | 1.767 | 0.047 | 0.068 | 0.069 | 0.002 | 345 | 7.99 |
| 2.4 | 0.001 | 1.635 | 0.039 | 0.097 | 0.065 | 0.003 | 358 | 8.79 |
| 2.6 | 0.001 | 1.172 | 0.018 | 0.091 | 0.044 | 0.002 | 291 | 7.42 |
| 2.8 | 0.000 | 0.572 | 0.006 | 0.055 | 0.021 | 0.001 | 204 | 5.61 |
| 3.0 | 0.000 | 0.276 | 0.002 | 0.058 | 0.008 | 0.001 | 171 | 5.64 |
| 3.2 | 0.000 | 0.290 | 0.001 | 0.120 | 0.006 | 0.002 | 218 | 8.29 |
| 3.4 | 0.001 | 0.399 | 0.001 | 0.220 | 0.006 | 0.003 | 300 | 12 |
| 3.6 | 0.001 | 0.429 | 0.001 | 0.270 | 0.005 | 0.003 | 356 | 14.5 |
| 3.8 | 0.002 | 0.363 | 0.000 | 0.250 | 0.004 | 0.003 | 367 | 15.2 |
| 4.0 | 0.002 | 0.351 | 0.000 | 0.262 | 0.004 | 0.003 | 350 | 14.6 |
| 4.2 | 0.001 | 0.296 | 0.000 | 0.229 | 0.003 | 0.003 | 304 | 12.8 |
| 4.4 | 0.001 | 0.210 | 0.000 | 0.165 | 0.002 | 0.002 | 231 | 9.71 |
| 4.6 | 0.000 | 0.126 | 0.000 | 0.101 | 0.001 | 0.001 | 150 | 6.32 |
| 4.8 | 0.000 | 0.059 | 0.000 | 0.049 | 0.000 | 0.001 | 80.4 | 3.4 |
| 5.0 | 0.000 | 0.014 | 0.000 | 0.012 | 0.000 | 0.000 | 34.6 | 1.46 |
| 5.2 | 0.000 | 0.001 | 0.000 | 0.001 | 0.000 | 0.000 | 23.3 | 0.943 |
| 5.4 | 0.001 | 0.015 | 0.000 | 0.010 | 0.000 | 0.000 | 67.9 | 2.67 |
| 5.6 | 0.009 | 0.125 | 0.000 | 0.082 | 0.000 | 0.002 | 196 | 7.68 |
| 5.8 | 0.027 | 0.401 | 0.000 | 0.262 | 0.000 | 0.006 | 369 | 14.5 |
| 6.0 | 0.037 | 0.611 | 0.001 | 0.397 | 0.000 | 0.009 | 444 | 17.5 |
| 6.2 | 0.020 | 0.351 | 0.000 | 0.227 | 0.000 | 0.005 | 330 | 13 |
| 6.4 | 0.003 | 0.050 | 0.000 | 0.032 | 0.000 | 0.001 | 147 | 5.78 |
| 6.6 | 0.000 | 0.001 | 0.000 | 0.001 | 0.000 | 0.000 | 37.7 | 1.49 |
| 13.6 | 0.000 | 0.000 | 0.001 | 0.000 | 0.000 | 0.000 | 63.4 | 4.06 |
| 13.8 | 0.004 | 0.002 | 0.043 | 0.000 | 0.000 | 0.000 | 284 | 18.2 |
| 14.0 | 0.046 | 0.019 | 0.478 | 0.000 | 0.000 | 0.000 | 714 | 45.7 |
| 14.2 | 0.105 | 0.047 | 1.122 | 0.000 | 0.000 | 0.000 | 1020 | 65.4 |
| 14.4 | 0.062 | 0.030 | 0.684 | 0.000 | 0.000 | 0.000 | 846 | 54.3 |
| 14.6 | 0.013 | 0.007 | 0.158 | 0.000 | 0.000 | 0.000 | 418 | 26.8 |
| 14.8 | 0.001 | 0.001 | 0.015 | 0.000 | 0.000 | 0.000 | 126 | 8.12 |
| 22.2 | 0.005 | 0.000 | 0.000 | 0.000 | 0.000 | 0.000 | 181 | 4.05 |
| 22.4 | 0.148 | 0.001 | 0.001 | 0.005 | 0.000 | 0.001 | 725 | 16.3 |
| 22.6 | 1.073 | 0.008 | 0.016 | 0.033 | 0.004 | 0.008 | 1700 | 38.7 |
| 22.8 | 2.138 | 0.016 | 0.068 | 0.048 | 0.016 | 0.011 | 2390 | 54.8 |
| 23.0 | 1.491 | 0.012 | 0.081 | 0.018 | 0.018 | 0.004 | 2020 | 46.9 |
| 23.2 | 0.365 | 0.003 | 0.025 | 0.002 | 0.005 | 0.000 | 1040 | 24.4 |
| 23.4 | 0.026 | 0.000 | 0.002 | 0.000 | 0.000 | 0.000 | 324 | 7.65 |
| 23.6 | 0.000 | 0.000 | 0.000 | 0.000 | 0.000 | 0.000 | 59.9 | 1.43 |

The peaks at 1.5 keV are below. A peak's place in LAK is the energy that has the same share of the electrons above it.

| Phase | Binding energy (eV) | In LAK (eV) | Height (b/eV per atom) | Made of |
| --- | --- | --- | --- | --- |
| XeF2 | 0.6 ± <0.1 | 0.6 | 603 | Xe p 90%, F p 10% |
| XeF2 | 2.3 ± 0.1 | 2.4 | 364 | F p 62%, Xe p 25%, Xe s 12% |
| XeF2 | 3.8 ± <0.1 | 3.8 | 367 | Xe p 84%, F p 15% |
| XeF2 | 6.0 ± 0.1 | 6.1 | 444 | Xe p 76%, F p 14% |
| XeF2 | 14.2 ± <0.1 | 14.2 | 1020 | Xe s 89%, F s 10% |
| XeF2 | 22.8 ± 0.7 | 23.5 | 2390 | F s 96% |

### HgF2, a competing phase

In r²SCAN, on a 9×9×9 mesh, the highest filled level is at 0.8898 eV. The settings and the last cycles are below, and then, as a sample of VASP's projections, those of the highest filled band at the first k-point. The atoms are 2 F, 1 Hg, in that order.

```
ENCUT = 500
ISMEAR = 0
SIGMA = 0.03
METAGGA = R2SCAN
LORBIT = 1
RWIGS = 0.85 1.32

       N       E                     dE             d eps       ncg     rms          rms(c)
DAV:   6    -0.603146732811E+02   -0.33059E-05   -0.21053E-05  2440   0.722E-02    0.993E-03
DAV:   7    -0.603146738114E+02   -0.53025E-06   -0.56235E-07  1408   0.220E-02
   1 F= -.60314674E+02 E0= -.60314674E+02  d E =-.379607E-76

band    17 # energy    0.88984839 # occ.  2.00000000
ion      s     py     pz     px    dxy    dyz    dz2    dxz  x2-y2  fy3x2   fxyz   fyz2    fz3   fxz2   fzx2    fx3    tot
    1  0.000  0.019  0.063  0.152  0.000  0.000  0.000  0.000  0.000  0.000  0.000  0.000  0.000  0.000  0.000  0.000  0.234
    2  0.000  0.019  0.063  0.152  0.000  0.000  0.000  0.000  0.000  0.000  0.000  0.000  0.000  0.000  0.000  0.000  0.234
    3 -0.000  0.000  0.000  0.000  0.118  0.285  0.000  0.035  0.000  0.000  0.000  0.000  0.000  0.000  0.000  0.000  0.438
tot    0.000  0.037  0.126  0.303  0.118  0.285  0.000  0.035  0.000  0.000  0.000  0.000  0.000  0.000  0.000  0.000  0.905
```

In LAK, on a 9×9×9 mesh, the highest filled level is at 0.9609 eV. The settings and the last cycles are below, and then, as a sample of VASP's projections, those of the highest filled band at the first k-point. The atoms are 2 F, 1 Hg, in that order.

```
ENCUT = 500
ISMEAR = 0
SIGMA = 0.03
METAGGA = LAK
LORBIT = 1
RWIGS = 0.85 1.32

       N       E                     dE             d eps       ncg     rms          rms(c)
DAV:   7     0.501939539157E+02   -0.34176E-05   -0.15406E-06  1440   0.362E-02    0.309E-03
DAV:   8     0.501939563440E+02    0.24282E-05   -0.64875E-07  1296   0.102E-02
   1 F= 0.50193956E+02 E0= 0.50193956E+02  d E =-.210388E-69

band    17 # energy    0.96093058 # occ.  2.00000000
ion      s     py     pz     px    dxy    dyz    dz2    dxz  x2-y2  fy3x2   fxyz   fyz2    fz3   fxz2   fzx2    fx3    tot
    1  0.000  0.127  0.001  0.105  0.000  0.000  0.000  0.000  0.000  0.000  0.000  0.000  0.000  0.000  0.000  0.000  0.234
    2  0.000  0.127  0.001  0.105  0.000  0.000  0.000  0.000  0.000  0.000  0.000  0.000  0.000  0.000  0.000  0.000  0.234
    3  0.000  0.000  0.000  0.000  0.002  0.196  0.000  0.237  0.000  0.000  0.000  0.000  0.000  0.000  0.000  0.000  0.435
tot    0.000  0.255  0.002  0.211  0.002  0.196  0.000  0.237  0.000  0.000  0.000  0.000  0.000  0.000  0.000  0.000  0.903
```

The filled states of r²SCAN, per eV and atom, summed from VASP's projections with a Gaussian of standard deviation 0.15 eV, and the two spectra in barns per eV and atom, are below. Rows with next to no filled states are left out.

| Binding energy (eV) | F s | F p | Hg s | Hg p | Hg d | At 1.5 keV | At 6 keV |
| --- | --- | --- | --- | --- | --- | --- | --- |
| -0.4 | 0.000 | 0.002 | 0.000 | 0.000 | 0.001 | 135 | 4.81 |
| -0.2 | 0.000 | 0.067 | 0.000 | 0.000 | 0.047 | 563 | 20 |
| 0.0 | 0.000 | 0.624 | 0.000 | 0.000 | 0.405 | 1340 | 47.5 |
| 0.2 | 0.001 | 1.332 | 0.000 | 0.001 | 0.811 | 1910 | 67.4 |
| 0.4 | 0.002 | 0.942 | 0.001 | 0.002 | 0.538 | 1750 | 61.8 |
| 0.6 | 0.003 | 0.634 | 0.001 | 0.003 | 0.310 | 1230 | 43.2 |
| 0.8 | 0.003 | 0.467 | 0.001 | 0.003 | 0.200 | 825 | 28.7 |
| 1.0 | 0.003 | 0.411 | 0.001 | 0.004 | 0.162 | 618 | 21.3 |
| 1.2 | 0.003 | 0.392 | 0.001 | 0.004 | 0.136 | 536 | 18.5 |
| 1.4 | 0.003 | 0.339 | 0.001 | 0.006 | 0.127 | 560 | 19.3 |
| 1.6 | 0.005 | 0.556 | 0.001 | 0.013 | 0.189 | 687 | 23.8 |
| 1.8 | 0.004 | 0.691 | 0.002 | 0.017 | 0.212 | 897 | 31.2 |
| 2.0 | 0.004 | 0.860 | 0.004 | 0.025 | 0.336 | 1150 | 40.3 |
| 2.2 | 0.004 | 0.998 | 0.006 | 0.032 | 0.421 | 1260 | 44.7 |
| 2.4 | 0.004 | 0.744 | 0.012 | 0.024 | 0.319 | 1150 | 41.2 |
| 2.6 | 0.003 | 0.331 | 0.013 | 0.010 | 0.198 | 1150 | 42.3 |
| 2.8 | 0.003 | 0.189 | 0.021 | 0.004 | 0.359 | 1800 | 67.7 |
| 3.0 | 0.006 | 0.225 | 0.034 | 0.004 | 1.010 | 3090 | 116 |
| 3.2 | 0.006 | 0.255 | 0.030 | 0.004 | 1.535 | 4230 | 159 |
| 3.4 | 0.007 | 0.372 | 0.026 | 0.006 | 1.600 | 4470 | 168 |
| 3.6 | 0.007 | 0.444 | 0.028 | 0.007 | 1.234 | 3780 | 142 |
| 3.8 | 0.005 | 0.351 | 0.028 | 0.004 | 0.732 | 2790 | 105 |
| 4.0 | 0.004 | 0.378 | 0.039 | 0.003 | 0.563 | 2180 | 81.8 |
| 4.2 | 0.003 | 0.448 | 0.042 | 0.004 | 0.608 | 2040 | 76.3 |
| 4.4 | 0.002 | 0.413 | 0.029 | 0.004 | 0.602 | 2160 | 80.7 |
| 4.6 | 0.001 | 0.465 | 0.018 | 0.006 | 0.747 | 2430 | 90.5 |
| 4.8 | 0.001 | 0.610 | 0.021 | 0.008 | 0.965 | 2460 | 91.4 |
| 5.0 | 0.001 | 0.412 | 0.020 | 0.004 | 0.612 | 1880 | 69.8 |
| 5.2 | 0.000 | 0.170 | 0.013 | 0.001 | 0.227 | 1010 | 37.6 |
| 5.4 | 0.000 | 0.038 | 0.004 | 0.000 | 0.044 | 377 | 14.1 |
| 5.6 | 0.000 | 0.003 | 0.000 | 0.000 | 0.003 | 95.8 | 3.58 |
| 21.0 | 0.001 | 0.000 | 0.000 | 0.000 | 0.000 | 53.2 | 1.14 |
| 21.2 | 0.032 | 0.000 | 0.000 | 0.000 | 0.000 | 269 | 5.76 |
| 21.4 | 0.321 | 0.000 | 0.000 | 0.000 | 0.001 | 851 | 18.3 |
| 21.6 | 1.204 | 0.000 | 0.000 | 0.002 | 0.006 | 1720 | 36.9 |
| 21.8 | 1.943 | 0.000 | 0.002 | 0.005 | 0.009 | 2230 | 47.9 |
| 22.0 | 1.376 | 0.000 | 0.004 | 0.004 | 0.004 | 1880 | 40.4 |
| 22.2 | 0.500 | 0.000 | 0.003 | 0.001 | 0.001 | 1050 | 22.6 |
| 22.4 | 0.095 | 0.000 | 0.001 | 0.000 | 0.000 | 392 | 8.46 |
| 22.6 | 0.006 | 0.000 | 0.000 | 0.000 | 0.000 | 97.9 | 2.12 |

The peaks at 1.5 keV are below. A peak's place in LAK is the energy that has the same share of the electrons above it.

| Phase | Binding energy (eV) | In LAK (eV) | Height (b/eV per atom) | Made of |
| --- | --- | --- | --- | --- |
| HgF2 | 0.3 ± <0.1 | 0.3 | 1920 | Hg d 92% |
| HgF2 | 3.3 ± <0.1 | 3.3 | 4480 | Hg d 98% |
| HgF2 | 4.7 ± 0.1 | 4.6 | 2510 | Hg d 96% |
| HgF2 | 21.8 ± 0.6 | 22.4 | 2230 | F s 99% |

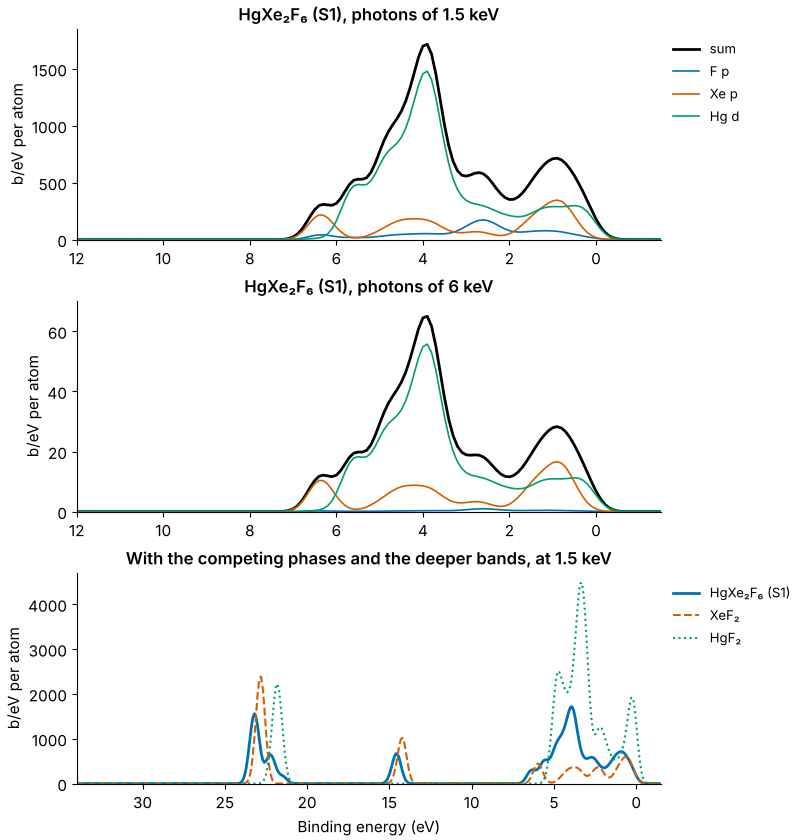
The valence photoemission of HgXe2F6 (S1) in r²SCAN without spin–orbit coupling, by orbital at two photon energies, and beside its competing phases. Each crystal's energies are counted from its own valence top, or Fermi level if it has no gap, and lines are drawn 0.6 eV wide. The first two panels are scaled to the upper band, so a deeper peak may run off them.


Each is the whole time from the start to the converged result. Like runs can differ several times over from one machine to another.

```
```

## Surface energies, cleavage and equilibrium shape of HgXe₂F₆, polymorph S1

### Set-up

The slabs are cut from polymorph S1, as DFT relaxed it. Miller indices refer to the conventional Pm cell with a = 3.984, b = 4.188 and c = 58.700 Å, α = 90.0°, β = 90.0° and γ = 90.0°.

A face's energy γ is what it costs to make a unit of its area, found from a slab with two faces: γ = (E_slab − N e_crystal)/2A, where the slab has N atoms and A is the area of one side. It sets which faces a crystal shows, where it cleaves, and how much small particles or thin films pay for their surface.

The many faces and cuts are ranked first in PET-MAD, an open machine-learned potential trained on r²SCAN, with the D3 dispersion correction added. The faces tried are the lattice's densest planes and those whose planes of atoms lie furthest apart. Each is cut between every two planes of atoms, through a plane whose atoms can be shared between the two sides, and along the path that breaks the weakest bonds, which needn't be flat. Every slab has the crystal's own composition. The lowest cuts are relaxed with their middle held, first in their own symmetry and then after a random shake of 0.1 Å.

### The ranking in PET-MAD

| Face | Spacing of lattice planes (Å) | Widest empty space between planes of atoms (Å) | Faces of its kind, with their opposites |
| --- | --- | --- | --- |
| (001) | 58.70 | 1.61 | 2 |
| (010) | 4.19 | 2.09 | 2 |
| (011) | 4.18 | 0.17 | 4 |
| (012) | 4.15 | 0.15 | 4 |
| (013) | 4.09 | 0.17 | 4 |
| (014) | 4.03 | 0.15 | 4 |
| (100) | 3.98 | 0.48 | 2 |
| (1 0 −1) | 3.98 | 0.22 | 2 |
| (101) | 3.98 | 0.20 | 2 |
| (1 0 −2) | 3.95 | 0.23 | 2 |
| (110) | 2.89 | 1.17 | 4 |
| (111) | 2.88 | 0.60 | 4 |
| (1 1 −1) | 2.88 | 0.60 | 4 |

(110), (111) and (1 1 −1) gave no usable slab, being too large or rejected as below.

For the cuts that were relaxed the program returned the following, with energies in J/m². Each relaxation has at most 90 steps, and a shake is kept only if it gains over 0.02 J/m² and 4%. A result is rejected if an atom moves over 3 Å, atoms come too close, the slab swells by 2.4 Å or its surface energy falls below −0.03 J/m², which may also drop a real reconstruction. Broken bonds are counted for one surface cell, whose area is given. A bond's cutoff is put in the widest gap among that pair's distances in the crystal, between 1.15 and 1.4 times the shortest, which gives 2.41 Å for Hg–F and 2.57 Å for Xe–F.

| Face | Atoms | Area (Å²) | Like sides | Broken bonds | Largest move (Å) | As cut | Relaxed | Shaken |
| --- | --- | --- | --- | --- | --- | --- | --- | --- |
| (014) | 162 | 243.2 | no | none | 0.69 | 0.289 | 0.264 | 0.264 |
| (013) | 162 | 239.2 | no | none | 0.68 | 0.300 | 0.266 | 0.266 |
| (013) | 162 | 239.2 | no | none | 0.69 | 0.300 | 0.271 | 0.271 |
| (012) | 162 | 236.2 | no | none | 0.63 | 0.309 | 0.275 | 0.275 |
| (011) | 162 | 234.5 | no | none | 0.61 | 0.317 | 0.279 | 0.279 |
| (011) | 162 | 234.5 | no | none | 0.67 | 0.317 | 0.279 | 0.279 |
| (010) | 162 | 233.9 | no | none | 0.70 | 0.323 | 0.283 | 0.283 |
| (001) | 54 | 16.7 | no | none | 0.41 | 0.341 | 0.318 | 0.318 |
| (001) | 54 | 16.7 | yes | 2 Xe–F | 2.63 | 2.672 | 2.089 | 0.330 |
| (1 0 −2) | 162 | 248.1 | no | 5 Hg–F | 0.92 | 0.466 | 0.377 | 0.335 |
| (1 0 −1) | 162 | 246.4 | no | 5 Hg–F | 1.15 | 0.476 | 0.381 | 0.339 |
| (101) | 162 | 246.4 | no | 5 Hg–F | 1.25 | 0.476 | 0.383 | 0.341 |
| (1 0 −2) | 162 | 248.1 | no | 5 Hg–F | 0.64 | 0.443 | 0.364 | 0.342 |
| (100) | 162 | 245.8 | no | 5 Hg–F | 1.16 | 0.474 | 0.384 | 0.343 |
| (101) | 162 | 246.4 | no | 5 Hg–F | 0.91 | 0.471 | 0.388 | 0.345 |
| (100) | 162 | 245.8 | no | 5 Hg–F | 2.00 | 0.490 | 0.380 | 0.350 |
| (101) | 162 | 246.4 | no | 5 Hg–F | 0.68 | 0.449 | 0.371 | 0.350 |
| (1 0 −1) | 162 | 246.4 | no | 5 Hg–F | 1.29 | 0.472 | 0.391 | 0.351 |
| (1 0 −1) | 162 | 246.4 | no | 5 Hg–F | 0.66 | 0.449 | 0.372 | 0.351 |
| (100) | 162 | 245.8 | no | 5 Hg–F | 0.75 | 0.450 | 0.374 | 0.354 |
| (012) | 162 | 236.2 | no | 1 Xe–F | 1.97 | 0.439 | 0.372 | 0.372 |
| (101) | 162 | 246.4 | no | none | 0.86 | 0.475 | 0.387 | 0.387 |
| (1 0 −1) | 162 | 246.4 | no | none | 0.87 | 0.475 | 0.387 | 0.387 |
| (100) | 162 | 245.8 | no | none | 0.72 | 0.476 | 0.392 | 0.392 |
| (1 0 −2) | 162 | 248.1 | no | none | 2.32 | 0.491 | 0.401 | 0.401 |
| (1 0 −2) | 162 | 248.1 | no | 1 Xe–F, 5 Hg–F | 2.03 | 0.590 | 0.455 | 0.413 |
| (012) | 162 | 236.2 | no | 2 Xe–F | 0.77 | 0.573 | 0.456 | 0.455 |
| (011) | 162 | 234.5 | no | 2 Xe–F | 0.76 | 0.575 | 0.458 | 0.458 |
| (014) | 162 | 243.2 | no | 3 Xe–F | 1.95 | 0.670 | 0.517 | 0.517 |
| (001) | 54 | 16.7 | no | none | 0.35 | 0.660 | 0.547 | 0.548 |
| (001) | 108 | 33.4 | no | none | 0.35 | 0.660 | 0.547 | 0.547 |
| (001) | 54 | 16.7 | no | none | 0.34 | 0.662 | 0.549 | 0.549 |
| (014) | 162 | 243.2 | no | 4 Xe–F | 1.34 | 0.792 | 0.586 | 0.585 |
| (013) | 162 | 239.2 | no | 4 Xe–F, 2 Hg–F | 2.90 | 1.091 | 0.607 | 0.603 |

A face's best cut is its lowest, though a tie within 5% goes to one with like sides, and then to the one with fewest atoms.

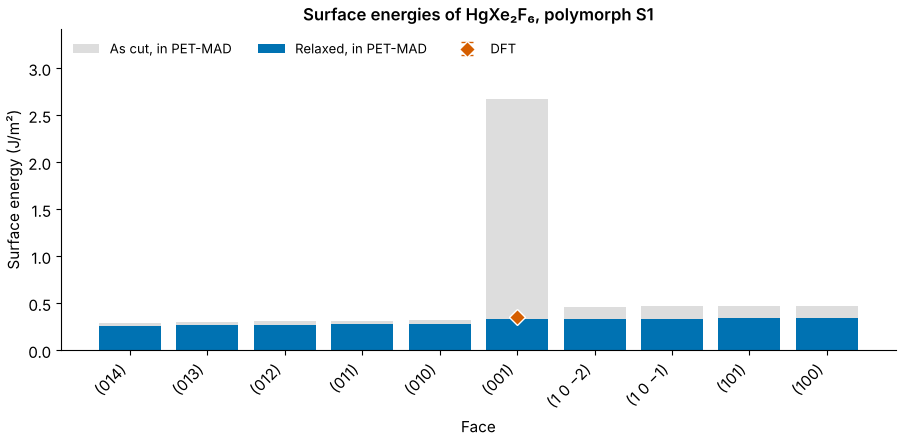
The energy of each face's best cut, before and after relaxing in PET-MAD, and in DFT for the faces that were run there, with their numerical errors where those are larger than the markers.

### The equilibrium shape

By Wulff's construction, the shape of least surface energy for its volume has each face at a distance from the centre in proportion to its γ. A face whose plane lies outside the others' doesn't appear. Where a slab's sides differ, both get their mean energy.

| Face | γ (J/m²) | Share of the area |
| --- | --- | --- |
| (014) | 0.264 | 41% |
| (013) | 0.266 | 5% |
| (012) | 0.275 | none |
| (011) | 0.279 | none |
| (010) | 0.283 | none |
| (001) | 0.330 | 23% |
| (1 0 −2) | 0.335 | 17% |
| (1 0 −1) | 0.339 | none |
| (101) | 0.341 | 15% |
| (100) | 0.343 | none |

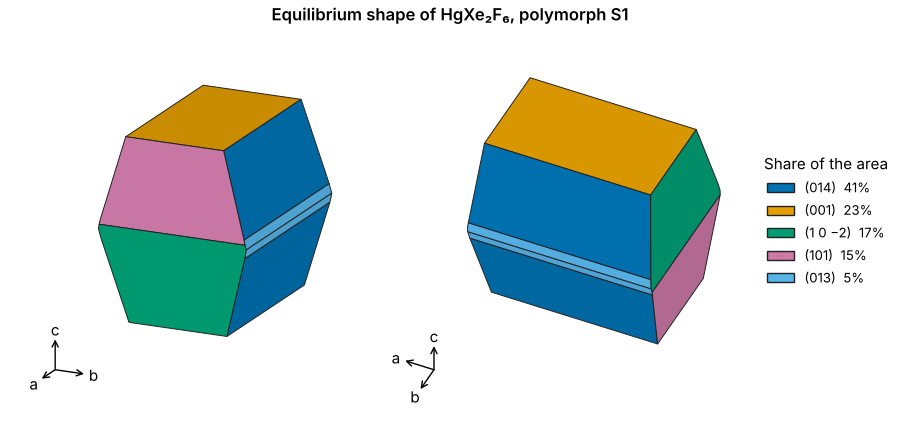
The equilibrium shape by Wulff's construction from PET-MAD's surface energies, seen from two directions. Faces that symmetry makes equal share a colour with their opposites, and the arrows are the cell's edges. It lacks (110), (111), (1 1 −1), which gave no usable slab.

The mean over the area is Σ share × γ = 0.302 J/m², and the faces' spread about it is 12% of that. With the distances in units of γ, the shape has an area of 1.931 and a volume of 0.1946, so its shape factor A/V^(2/3) is 5.75, against (36π)^(1/3) = 4.84 for a sphere. The crystal has 18.14 Å³ an atom, so a particle whose volume is that of a cube of side L has a surface energy per atom of 18.87 meV/Å² × 5.75 × 18.14 Å³/L, which is 39 meV for 5 nm, 10 meV for 20 nm and 2 meV for 100 nm.

### Slabs in DFT

The face (001) is calculated in r²SCAN+rVV10, in VASP with a 600 eV cutoff. Each run starts from PET-MAD's slab. After each DFT point, the next geometry is the least of PET-MAD's energy with its slope corrected to DFT's forces, within 0.2 Å.

#### The (001) face

The slab has 54 atoms in 1 repeat of the crystal, and as cut is 58.2 Å thick between its outermost atoms, with 14.3 Å of vacuum. Its surface cell is 3.984 by 4.188 Å at 90.0°, with an area of 16.68 Å², and its k-mesh is 5×4×1. The cut breaks 2 Xe–F bonds in each surface cell. For speed the projectors are applied in real space, here and in the crystal's run. In PET-MAD the shake rearranged it, from 2.089 to 0.330 J/m², and DFT starts from that. A symmetry turns one side into the other, so the slab has no dipole. The 44 atoms nearest the middle are held.

The crystal itself is calculated first, in a cell with the same surface vectors and a 5×4×1 mesh, so that errors of the mesh cancel. VASP printed:

```
  FREE ENERGIE OF THE ION-ELECTRON SYSTEM (eV)
  ---------------------------------------------------
  free  energy   TOTEN  =      -725.76391154 eV

  energy  without entropy=     -725.76391154  energy(sigma->0) =     -725.76391154

 POSITION                                       TOTAL-FORCE (eV/Angst)
 -----------------------------------------------------------------------------------
      0.23559      2.09381     41.73858         0.000261     -0.000000      0.013321
      2.22550      0.00000     42.24346         0.005966      0.000000     -0.010160
      2.21877      0.00000     45.27087         0.008282      0.000000      0.013989
      0.22488      2.09381     45.77540         0.003052     -0.000000     -0.007681
      0.22950      2.09381     48.80340        -0.012542      0.000000      0.010777
      2.21432      0.00000     49.30775         0.016194     -0.000000     -0.010738
      2.26018      0.00000     31.14088        -0.000921      0.000000      0.010794
      0.27002      2.09381     31.64418         0.000790      0.000000     -0.009446
      0.26460      2.09381     34.67347         0.001109     -0.000000      0.010861
      2.25828      0.00000     35.17770        -0.002608      0.000000     -0.010672
      2.24285      0.00000     38.20664         0.001869     -0.000000      0.010437
      0.25012      2.09381     38.71023         0.000759      0.000000     -0.008782
      0.29105      2.09381     20.54271        -0.001847      0.000000      0.013824
      2.26299      0.00000     21.02758        -0.008081      0.000000     -0.007304
      2.25854      0.00000     24.07324        -0.000916      0.000000      0.011559
      0.26568      2.09381     24.57824        -0.005056     -0.000000     -0.007935
      0.26460      2.09381     27.60735         0.003799      0.000000      0.011014
      2.25964      0.00000     28.11024        -0.003890     -0.000000     -0.010403
      3.08516      0.00000     11.77024         0.004661      0.000000     -0.002525
      1.10023      2.09381     11.80628         0.005341      0.000000      0.006265
      1.76396      2.09381     14.49904         0.004050     -0.000000      0.003042
      3.72994      0.00000     14.44650        -0.006817     -0.000000      0.005307
      2.40838      0.00000     16.97884        -0.003522     -0.000000      0.009757
      0.64928      2.09381     17.41181        -0.005168      0.000000      0.014099
      1.73139      2.09381      3.76733        -0.004743     -0.000000     -0.008580
      3.74909      0.00000      3.71233         0.007348      0.000000     -0.007027
      3.09004      0.00000      6.40591         0.005958     -0.000000     -0.010541
      1.08926      2.09381      6.44254         0.004715     -0.000000      0.000767
      1.73852      2.09381      9.11434        -0.008085     -0.000000     -0.003565
      3.73029      0.00000      9.09849        -0.008611     -0.000000      0.002853
      2.22609      0.00000     52.33405        -0.001978      0.000000      0.010971
      0.23260      2.09381     52.84046        -0.006548      0.000000     -0.010725
      0.24706      2.09381     55.88395        -0.016560      0.000000      0.010410
      2.25208      0.00000     56.36981         0.002453      0.000000     -0.013808
      2.63850      0.00000      0.80349        -0.002465      0.000000     -0.024646
      0.40939      2.09381      1.23312         0.001219      0.000000     -0.013043
      0.22966      2.09381     43.75705         0.007988      0.000000     -0.001330
      2.22022      0.00000     47.28940        -0.012730     -0.000000     -0.003516
      2.30744      0.00000     19.01503         0.015992      0.000000     -0.008092
      2.26037      0.00000     33.15929        -0.004494      0.000000     -0.002776
      0.25946      2.09381     36.69194        -0.009306     -0.000000     -0.002560
      2.23568      0.00000     40.22505        -0.004424      0.000000     -0.003911
      0.27834      2.09381     22.55901         0.003128      0.000000     -0.004732
      2.25968      0.00000     26.09201        -0.001050      0.000000     -0.002985
      0.27016      2.09381     29.62577        -0.012412      0.000000     -0.003444
      0.22631      2.09381     50.82169         0.026785      0.000000     -0.000595
      2.23960      0.00000     54.35334        -0.000675      0.000000      0.005890
      0.28391      2.09381     57.89684         0.018121      0.000000      0.012641
      1.42905      0.00000     13.13044        -0.001772     -0.000000      0.002099
      3.39115      2.09381     15.81434        -0.001593      0.000000     -0.013172
      3.41726      2.09381      5.08128        -0.001355      0.000000      0.001982
      1.42764      0.00000      7.76470         0.002484      0.000000      0.008460
      3.42135      2.09381     10.44725         0.003885     -0.000000     -0.003497
      1.39218      0.00000      2.39726        -0.006043      0.000000      0.027077
 -----------------------------------------------------------------------------------
    total drift:                               -0.104333      0.000000     -0.021758
```

Its 54 atoms have −725.7639 eV, or −13.44007 eV each, and its largest force is 0.028 eV/Å. Those leftover forces are taken off the slab's, and the work that they do is added back to its energy, so that only the face moves the atoms.

The slab's point 1:

```
       N       E                     dE             d eps       ncg     rms          rms(c)
DAV:   1    -0.725123435230E+03   -0.72512E+03   -0.92517E+00  6900   0.142E+01    0.324E+00
DAV:   2    -0.725079518336E+03    0.43917E-01   -0.10072E+00  7960   0.520E+00    0.293E+00
DAV:   3    -0.725028302603E+03    0.51216E-01   -0.86677E-02  7952   0.136E+00    0.238E+00
DAV:   4    -0.724998166853E+03    0.30136E-01   -0.59541E-02  7560   0.103E+00    0.123E+00
DAV:   5    -0.724991416716E+03    0.67501E-02   -0.22667E-02  7840   0.535E-01    0.366E-01
DAV:   6    -0.724990159607E+03    0.12571E-02   -0.38819E-03  8120   0.354E-01    0.112E-01
DAV:   7    -0.724989967261E+03    0.19235E-03   -0.10482E-03  7944   0.156E-01    0.792E-02
DAV:   8    -0.724989803429E+03    0.16383E-03   -0.26589E-04  6464   0.170E-01    0.533E-02
DAV:   9    -0.724989937799E+03   -0.13437E-03   -0.36629E-04  7160   0.825E-02    0.466E-02
DAV:  10    -0.724989903424E+03    0.34374E-04   -0.11759E-04  6256   0.460E-02    0.475E-02
DAV:  11    -0.724990029245E+03   -0.12582E-03   -0.54553E-06  3648   0.276E-02    0.402E-02
DAV:  12    -0.724990699562E+03   -0.67032E-03   -0.22473E-04  5512   0.127E-01    0.298E-02
DAV:  13    -0.724990766652E+03   -0.67090E-04   -0.15929E-04  6872   0.473E-02    0.322E-02
DAV:  14    -0.724990809090E+03   -0.42438E-04   -0.54630E-06  3568   0.158E-02    0.301E-02
DAV:  15    -0.724991139348E+03   -0.33026E-03   -0.35106E-05  4360   0.546E-02    0.197E-02
DAV:  16    -0.724991241392E+03   -0.10204E-03   -0.57191E-05  5192   0.281E-02    0.136E-02
DAV:  17    -0.724991243749E+03   -0.23566E-05   -0.11105E-05  3632   0.165E-02
   1 F= -.72499124E+03 E0= -.72499124E+03  d E =-.469913E-79

  FREE ENERGIE OF THE ION-ELECTRON SYSTEM (eV)
  ---------------------------------------------------
  free  energy   TOTEN  =      -724.99124375 eV

  energy  without entropy=     -724.99124375  energy(sigma->0) =     -724.99124375

 POSITION                                       TOTAL-FORCE (eV/Angst)
 -----------------------------------------------------------------------------------
      2.65183      0.06103      6.60093        -0.058661     -0.009942      0.485995
      0.28459      2.11010     10.16310        -0.021136     -0.003657      0.190126
      2.20361      0.00593     10.60398         0.017130      0.003118      0.166962
      2.22478      4.18747     13.70958         0.015987      0.002706      0.017963
      0.23082      2.09366     14.21349         0.001712      0.001036     -0.046498
      0.23286      2.09366     17.24281        -0.005158      0.000010      0.008313
      2.21984      4.18747     17.74643         0.014570     -0.000048     -0.007679
      2.22626      4.18747     20.77414         0.001706     -0.000006      0.007039
      0.23386      2.09366     21.27984         0.001358     -0.000017     -0.007646
      0.24331      2.09366     24.32442        -0.006865      0.000063      0.010225
      2.25195      4.18747     24.80978         0.002378      0.000053     -0.013898
      2.60861      4.18747     27.94224        -0.006651     -0.000034     -0.016308
      0.38151      2.09366     28.37354         0.004560      0.000021     -0.014291
      3.72124      4.18747     30.85304         0.004282     -0.000004     -0.004367
      1.70329      2.09366     30.90681        -0.007650      0.000001     -0.006330
      3.05985      4.18747     33.54621         0.003041     -0.000002     -0.011956
      1.05983      2.09366     33.58255         0.003323     -0.000011      0.004480
      3.69912      4.18747     36.23847        -0.009606     -0.000048      0.002929
      1.70703      2.09366     36.25432        -0.009606      0.000048     -0.002929
      3.05193      4.18747     38.91025         0.003323      0.000011     -0.004480
      1.06776      2.09366     38.94659         0.003041      0.000002      0.011956
      3.69538      4.18747     41.58599        -0.007650     -0.000001      0.006330
      1.72915      2.09366     41.63976         0.004282      0.000004      0.004367
      2.37360      4.18747     44.11926         0.004560     -0.000021      0.014291
      0.61651      2.09366     44.55056        -0.006651      0.000034      0.016308
      0.25986      2.09366     47.68301         0.002378     -0.000053      0.013898
      2.23541      4.18747     48.16838        -0.006865     -0.000063     -0.010225
      2.22595      4.18747     51.21296         0.001358      0.000017      0.007646
      0.23417      2.09366     51.71866         0.001706      0.000006     -0.007039
      0.22775      2.09366     54.74637         0.014570      0.000048      0.007679
      2.22495      4.18747     55.24999        -0.005158     -0.000010     -0.008313
      2.22291      4.18747     58.27931         0.001712     -0.001036      0.046498
      0.23269      2.09366     58.78322         0.015987     -0.002706     -0.017963
      0.21152      2.08757     61.88882         0.017130     -0.003118     -0.166962
      2.27668      4.17103     62.32970        -0.021136      0.003657     -0.190126
      0.65974      2.03247     65.89187        -0.058661      0.009942     -0.485995
      2.41140      0.03050      8.59019         0.034165      0.006023     -0.563076
      0.25759      2.10192     12.19380         0.013026      0.001065     -0.245347
      2.22557      4.18747     15.72805        -0.012067      0.001320     -0.004937
      0.23129      2.09366     19.26108         0.009572      0.000002      0.003592
      2.23935      4.18747     22.79340        -0.002002     -0.000024      0.005017
      0.28397      2.09366     26.33714         0.013602     -0.000037      0.007234
      2.27606      4.18747     46.15566         0.013602      0.000037     -0.007234
      0.24726      2.09366     49.69940        -0.002002      0.000024     -0.005017
      2.22338      4.18747     53.23172         0.009572     -0.000002     -0.003592
      0.23348      2.09366     56.76475        -0.012067     -0.001320      0.004937
      2.24968      4.17921     60.29900         0.013026     -0.001065      0.245347
      0.41930      2.06300     63.90261         0.034165     -0.006023      0.563076
      1.36429      4.18747     29.53786        -0.005808     -0.000020      0.019755
      3.38787      2.09366     32.22182        -0.003849     -0.000008      0.001672
      1.39712      4.18747     34.90513        -0.000959     -0.000002      0.004242
      3.38921      2.09366     37.58767        -0.000959      0.000002     -0.004242
      1.39578      4.18747     40.27098        -0.003849      0.000008     -0.001672
      3.35639      2.09366     42.95494        -0.005808      0.000020     -0.019755
 -----------------------------------------------------------------------------------
    total drift:                                0.050414      0.000143      0.000373
```

The slab's point 2:

```
       N       E                     dE             d eps       ncg     rms          rms(c)
DAV:   1    -0.717517125379E+03   -0.71752E+03   -0.15530E+03  7010   0.116E+02    0.712E+00
DAV:   2    -0.724702215569E+03   -0.71851E+01   -0.74745E+01  6522   0.216E+01    0.325E+00
DAV:   3    -0.725075833863E+03   -0.37362E+00   -0.35353E+00  7352   0.503E+00    0.312E+00
DAV:   4    -0.725025407261E+03    0.50427E-01   -0.20173E-01  7388   0.184E+00    0.212E+00
DAV:   5    -0.725020263444E+03    0.51438E-02   -0.21577E-01  7224   0.209E+00    0.110E+00
DAV:   6    -0.725021075918E+03   -0.81247E-03   -0.29232E-02  7064   0.917E-01    0.622E-01
DAV:   7    -0.725017559184E+03    0.35167E-02   -0.33612E-02  7456   0.879E-01    0.202E-01
DAV:   8    -0.725018616718E+03   -0.10575E-02   -0.40789E-03  6960   0.312E-01    0.119E-01
DAV:   9    -0.725018839962E+03   -0.22324E-03   -0.62146E-04  6944   0.216E-01    0.372E-02
DAV:  10    -0.725018989838E+03   -0.14988E-03   -0.31348E-04  6816   0.564E-02    0.242E-02
DAV:  11    -0.725019119564E+03   -0.12973E-03   -0.63402E-05  5192   0.319E-02    0.248E-02
DAV:  12    -0.725019250291E+03   -0.13073E-03   -0.38291E-05  4568   0.863E-02    0.112E-02
DAV:  13    -0.725019349244E+03   -0.98953E-04   -0.82072E-05  5752   0.366E-02    0.608E-03
DAV:  14    -0.725019398360E+03   -0.49116E-04   -0.26980E-05  4392   0.193E-02    0.642E-03
DAV:  15    -0.725019419050E+03   -0.20690E-04   -0.54062E-06  3456   0.127E-02    0.571E-03
DAV:  16    -0.725019557796E+03   -0.13875E-03   -0.26277E-05  4264   0.226E-02    0.525E-03
DAV:  17    -0.725019586628E+03   -0.28832E-04   -0.16431E-05  4080   0.164E-02    0.748E-03
DAV:  18    -0.725019605164E+03   -0.18537E-04   -0.52087E-06  3394   0.112E-02    0.533E-03
DAV:  19    -0.725019628021E+03   -0.22857E-04   -0.58467E-06  3512   0.885E-03    0.280E-03
DAV:  20    -0.725019645398E+03   -0.17377E-04   -0.31826E-06  3500   0.990E-03    0.225E-03
DAV:  21    -0.725019678738E+03   -0.33340E-04   -0.37236E-06  3568   0.774E-03    0.165E-03
DAV:  22    -0.725019688866E+03   -0.10127E-04   -0.23702E-06  3632   0.678E-03
   1 F= -.72501969E+03 E0= -.72501969E+03  d E =-.506023E-43

  FREE ENERGIE OF THE ION-ELECTRON SYSTEM (eV)
  ---------------------------------------------------
  free  energy   TOTEN  =      -725.01968887 eV

  energy  without entropy=     -725.01968887  energy(sigma->0) =     -725.01968887
```

The slab's point 3, which is its lowest:

```
       N       E                     dE             d eps       ncg     rms          rms(c)
DAV:   1    -0.719512732625E+03   -0.71951E+03   -0.11170E+03  6858   0.109E+02    0.595E+00
DAV:   2    -0.724788709600E+03   -0.52760E+01   -0.54460E+01  6206   0.216E+01    0.209E+00
DAV:   3    -0.725029382730E+03   -0.24067E+00   -0.22340E+00  7100   0.439E+00    0.213E+00
DAV:   4    -0.725021946961E+03    0.74358E-02   -0.80537E-02  7302   0.983E-01    0.170E+00
DAV:   5    -0.725018073695E+03    0.38733E-02   -0.11943E-01  7222   0.219E+00    0.775E-01
DAV:   6    -0.725027167661E+03   -0.90940E-02   -0.41866E-02  5962   0.518E-01    0.655E-01
DAV:   7    -0.725021117000E+03    0.60507E-02   -0.11056E-02  7432   0.685E-01    0.249E-01
DAV:   8    -0.725021763749E+03   -0.64675E-03   -0.58247E-03  6842   0.255E-01    0.682E-02
DAV:   9    -0.725022046329E+03   -0.28258E-03   -0.33268E-04  6896   0.755E-02    0.349E-02
DAV:  10    -0.725022174678E+03   -0.12835E-03   -0.85257E-05  5584   0.384E-02    0.147E-02
DAV:  11    -0.725022220646E+03   -0.45969E-04   -0.34748E-05  4632   0.248E-02    0.125E-02
DAV:  12    -0.725022227777E+03   -0.71309E-05   -0.12635E-05  3720   0.150E-02
   1 F= -.72502223E+03 E0= -.72502223E+03  d E =-.749751E-43

  FREE ENERGIE OF THE ION-ELECTRON SYSTEM (eV)
  ---------------------------------------------------
  free  energy   TOTEN  =      -725.02222778 eV

  energy  without entropy=     -725.02222778  energy(sigma->0) =     -725.02222778

 POSITION                                       TOTAL-FORCE (eV/Angst)
 -----------------------------------------------------------------------------------
      2.25183      0.01573      6.68696         0.019099     -0.001360     -0.000772
      0.27191      2.10506     10.17439         0.002776     -0.001134      0.012366
      2.27549      0.00888     10.69796        -0.002317     -0.001594     -0.006006
      2.22478      4.18747     13.70958         0.015271      0.001992      0.026224
      0.23082      2.09366     14.21349         0.014843      0.001449     -0.015157
      0.23286      2.09366     17.24281        -0.004902      0.000001      0.008463
      2.21984      4.18747     17.74643         0.014764     -0.000033     -0.005094
      2.22626      4.18747     20.77414         0.001913      0.000000      0.007183
      0.23386      2.09366     21.27984         0.001526     -0.000020     -0.007453
      0.24331      2.09366     24.32442        -0.006616      0.000049      0.010331
      2.25195      4.18747     24.80978         0.002521      0.000042     -0.013964
      2.60861      4.18747     27.94224        -0.006617     -0.000034     -0.016448
      0.38151      2.09366     28.37354         0.004664      0.000037     -0.015163
      3.72124      4.18747     30.85304         0.004736     -0.000004     -0.004462
      1.70329      2.09366     30.90681        -0.007223     -0.000022     -0.005968
      3.05985      4.18747     33.54621         0.003002     -0.000010     -0.011313
      1.05983      2.09366     33.58255         0.003356     -0.000055      0.004703
      3.69912      4.18747     36.23847        -0.009254     -0.000060      0.002752
      1.70703      2.09366     36.25432        -0.009254      0.000060     -0.002752
      3.05193      4.18747     38.91025         0.003356      0.000055     -0.004703
      1.06776      2.09366     38.94659         0.003002      0.000010      0.011313
      3.69538      4.18747     41.58599        -0.007223      0.000022      0.005968
      1.72915      2.09366     41.63976         0.004736      0.000004      0.004462
      2.37360      4.18747     44.11926         0.004664     -0.000037      0.015163
      0.61651      2.09366     44.55056        -0.006617      0.000034      0.016448
      0.25986      2.09366     47.68301         0.002521     -0.000042      0.013964
      2.23541      4.18747     48.16838        -0.006616     -0.000049     -0.010331
      2.22595      4.18747     51.21296         0.001526      0.000020      0.007453
      0.23417      2.09366     51.71866         0.001913     -0.000000     -0.007183
      0.22775      2.09366     54.74637         0.014764      0.000033      0.005094
      2.22495      4.18747     55.24999        -0.004902     -0.000001     -0.008463
      2.22291      4.18747     58.27931         0.014843     -0.001449      0.015157
      0.23269      2.09366     58.78322         0.015271     -0.001992     -0.026224
      0.28340      2.08461     61.79484        -0.002317      0.001594      0.006006
      2.26400      4.17607     62.31841         0.002776      0.001134     -0.012366
      0.25974      2.07777     65.80584         0.019099      0.001360      0.000772
      2.27308      0.01145      8.66442        -0.042294      0.000985     -0.007237
      0.25400      2.09950     12.19686        -0.008667     -0.000311     -0.009083
      2.22557      4.18747     15.72805        -0.012155      0.000947     -0.006575
      0.23129      2.09366     19.26108         0.009951      0.000002      0.003655
      2.23935      4.18747     22.79340        -0.001778     -0.000018      0.005589
      0.28397      2.09366     26.33714         0.013765     -0.000041      0.009091
      2.27606      4.18747     46.15566         0.013765      0.000041     -0.009091
      0.24726      2.09366     49.69940        -0.001778      0.000018     -0.005589
      2.22338      4.18747     53.23172         0.009951     -0.000002     -0.003655
      0.23348      2.09366     56.76475        -0.012155     -0.000947      0.006575
      2.24610      4.18163     60.29594        -0.008667      0.000311      0.009083
      0.28099      2.08205     63.82838        -0.042294     -0.000985      0.007237
      1.36429      4.18747     29.53786        -0.006088      0.000003      0.020158
      3.38787      2.09366     32.22182        -0.003550      0.000014      0.002128
      1.39712      4.18747     34.90513        -0.000727     -0.000017      0.004071
      3.38921      2.09366     37.58767        -0.000727      0.000017     -0.004071
      1.39578      4.18747     40.27098        -0.003550     -0.000014     -0.002128
      3.35639      2.09366     42.95494        -0.006088     -0.000003     -0.020158
 -----------------------------------------------------------------------------------
    total drift:                                0.039402     -0.000213     -0.033909
```

For each point the relaxation's driver returned the following. Its force is the largest on a free atom, after the crystal's are taken off.

| Point | Energy (eV) | Work added back (eV) | Largest force (eV/Å) | Surface energy (J/m²) | Expected further fall (J/m²) | Electronic cycles |
| --- | --- | --- | --- | --- | --- | --- |
| 1 | −724.9912 | −0.0008 | 0.566 | 0.3706 | 0.0133 | 17 |
| 2 | −725.0197 | −0.0014 | 0.041 | 0.3567 | 0.0040 | 22 |
| 3 | −725.0222 | −0.0003 | 0.038 | 0.3560 | 0.0030 | 12 |

At the lowest point, γ = (E_slab + W − N e_crystal)/2A = (−725.0222 + (−0.0003) − 54 × (−13.44007))/(2 × 16.68) = 0.02222 eV/Å², or 0.356 J/m². PET-MAD gave 0.330. The largest force on a held atom is 0.03 eV/Å. The relaxation ends here, since the forces on free atoms are under 0.04 eV/Å.

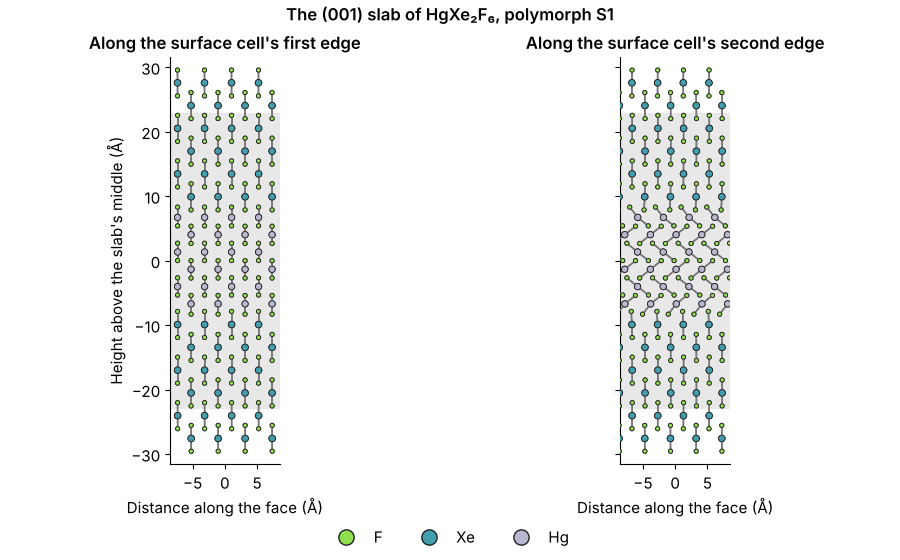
The (001) slab at its lowest point in DFT, seen edge on from two directions, with vacuum above and below. The grey band spans the atoms that were held where the crystal has them.

To test the thickness, the same cut is relaxed in PET-MAD with more repeats and a deeper skin of free atoms, in the cut's own symmetry. That is not the rearranged structure, so this test isn't counted in the error bar. It returned:

| Atoms | Thickness (Å) | Energy (eV) | Crystal's energy per atom (eV) | γ (J/m²) |
| --- | --- | --- | --- | --- |
| 54 | 58.20 | −129.2315 | −2.473761 | 2.0894 |
| 108 | 116.90 | −262.8754 | −2.473761 | 2.0602 |
| 162 | 175.60 | −396.5574 | −2.473761 | 2.0127 |

To test the mesh, the first point is run again on 6×6×1, with the crystal on 6×6×1. The crystal's energy and then the slab's:

```
  FREE ENERGIE OF THE ION-ELECTRON SYSTEM (eV)
  ---------------------------------------------------
  free  energy   TOTEN  =      -725.76559467 eV

  energy  without entropy=     -725.76559467  energy(sigma->0) =     -725.76559467

  FREE ENERGIE OF THE ION-ELECTRON SYSTEM (eV)
  ---------------------------------------------------
  free  energy   TOTEN  =      -724.99158894 eV

  energy  without entropy=     -724.99158894  energy(sigma->0) =     -724.99158894
```

With −0.0008 eV of work added back, they give 0.3713 J/m² against 0.3706, a change of +0.0007.

Once relaxed it has F outermost. The atom that moved most is F 1, by 2.91 Å. The atoms are numbered in the order of VASP's output. In the table x and y lie in the face and z is the height above the slab's middle, all in Å. The move is from the atom's place in the crystal, and a positive outward move is away from the middle. Neighbours are counted out to the bonds' cutoffs.

| Atom | x | y | z | Move | Outward | Neighbours in the crystal, as cut and relaxed |
| --- | --- | --- | --- | --- | --- | --- |
| F 1 | −1.732 | 0.016 | −29.561 | 2.909 | +0.463 | 1, 0, 1 |
| F 2 | 0.272 | 2.105 | −26.074 | 0.038 | +0.004 | 1, 1, 1 |
| F 3 | 2.275 | 0.009 | −25.550 | 0.053 | −0.015 | 1, 1, 1 |
| F 4 | 2.225 | 0.000 | −22.539 | held |  | 1, 1, 1 |
| F 5 | 0.231 | 2.094 | −22.035 | held |  | 1, 1, 1 |
| F 6 | 0.233 | 2.094 | −19.006 | held |  | 1, 1, 1 |
| F 7 | 2.220 | 0.000 | −18.502 | held |  | 1, 1, 1 |
| F 8 | 2.226 | 0.000 | −15.474 | held |  | 1, 1, 1 |
| F 9 | 0.234 | 2.094 | −14.969 | held |  | 1, 1, 1 |
| F 10 | 0.243 | 2.094 | −11.924 | held |  | 1, 1, 1 |
| F 11 | 2.252 | 0.000 | −11.439 | held |  | 1, 1, 1 |
| F 12 | 2.609 | 0.000 | −8.306 | held |  | 1, 1, 1 |
| F 13 | 0.382 | 2.094 | −7.875 | held |  | 1, 1, 1 |
| F 14 | 3.721 | 0.000 | −5.395 | held |  | 1, 1, 1 |
| F 15 | 1.703 | 2.094 | −5.342 | held |  | 1, 1, 1 |
| F 16 | 3.060 | 0.000 | −2.702 | held |  | 1, 1, 1 |
| F 17 | 1.060 | 2.094 | −2.666 | held |  | 1, 1, 1 |
| F 18 | 3.699 | 0.000 | −0.010 | held |  | 1, 1, 1 |
| F 19 | 1.707 | 2.094 | 0.006 | held |  | 1, 1, 1 |
| F 20 | 3.052 | 0.000 | 2.662 | held |  | 1, 1, 1 |
| F 21 | 1.068 | 2.094 | 2.698 | held |  | 1, 1, 1 |
| F 22 | 3.695 | 0.000 | 5.338 | held |  | 1, 1, 1 |
| F 23 | 1.729 | 2.094 | 5.391 | held |  | 1, 1, 1 |
| F 24 | 2.374 | 0.000 | 7.871 | held |  | 1, 1, 1 |
| F 25 | 0.617 | 2.094 | 8.302 | held |  | 1, 1, 1 |
| F 26 | 0.260 | 2.094 | 11.435 | held |  | 1, 1, 1 |
| F 27 | 2.235 | 0.000 | 11.920 | held |  | 1, 1, 1 |
| F 28 | 2.226 | 0.000 | 14.965 | held |  | 1, 1, 1 |
| F 29 | 0.234 | 2.094 | 15.470 | held |  | 1, 1, 1 |
| F 30 | 0.228 | 2.094 | 18.498 | held |  | 1, 1, 1 |
| F 31 | 2.225 | 0.000 | 19.002 | held |  | 1, 1, 1 |
| F 32 | 2.223 | 0.000 | 22.031 | held |  | 1, 1, 1 |
| F 33 | 0.233 | 2.094 | 22.535 | held |  | 1, 1, 1 |
| F 34 | 0.283 | 2.085 | 25.546 | 0.054 | −0.019 | 1, 1, 1 |
| F 35 | 2.264 | −0.012 | 26.070 | 0.039 | +0.001 | 1, 1, 1 |
| F 36 | 0.260 | 2.078 | 29.557 | 2.887 | +0.459 | 1, 0, 1 |
| Xe 37 | 2.273 | 0.011 | −27.584 | 0.039 | 0.000 | 2, 1, 2 |
| Xe 38 | 0.254 | 2.099 | −24.052 | 0.025 | 0.000 | 2, 2, 2 |
| Xe 39 | 2.226 | 0.000 | −20.520 | held |  | 2, 2, 2 |
| Xe 40 | 0.231 | 2.094 | −16.987 | held |  | 2, 2, 2 |
| Xe 41 | 2.239 | 0.000 | −13.455 | held |  | 2, 2, 2 |
| Xe 42 | 0.284 | 2.094 | −9.911 | held |  | 2, 2, 2 |
| Xe 43 | 2.276 | 0.000 | 9.907 | held |  | 2, 2, 2 |
| Xe 44 | 0.247 | 2.094 | 13.451 | held |  | 2, 2, 2 |
| Xe 45 | 2.223 | 0.000 | 16.983 | held |  | 2, 2, 2 |
| Xe 46 | 0.233 | 2.094 | 20.516 | held |  | 2, 2, 2 |
| Xe 47 | 2.246 | −0.006 | 24.048 | 0.018 | −0.003 | 2, 2, 2 |
| Xe 48 | 0.281 | 2.082 | 27.580 | 0.054 | −0.004 | 2, 1, 2 |
| Hg 49 | 1.364 | 0.000 | −6.711 | held |  | 2, 2, 2 |
| Hg 50 | 3.388 | 2.094 | −4.027 | held |  | 2, 2, 2 |
| Hg 51 | 1.397 | 0.000 | −1.343 | held |  | 2, 2, 2 |
| Hg 52 | 3.389 | 2.094 | 1.339 | held |  | 2, 2, 2 |
| Hg 53 | 1.396 | 0.000 | 4.023 | held |  | 2, 2, 2 |
| Hg 54 | 3.356 | 2.094 | 6.707 | held |  | 2, 2, 2 |

These are the cut slab's bonds that have an atom within 2 Å of the outermost ones, with the same pairs of atoms after relaxing.

| Bond | Count | Mean and range as cut (Å) | Relaxed (Å) |
| --- | --- | --- | --- |
| Xe–F | 2 | 2.018 (2.02) | 2.034 (2.03) |

The surface stress f is the face's pull on the crystal along it. VASP printed these stresses for the slab's lowest point and then for the crystal, where a negative one is tension. x and y are those of the coordinates above, in which the surface cell's edges are (3.984, 0.000) and (0.000, 4.188) Å.

```
  Direction    XX          YY          ZZ          XY          YZ          ZX
  in kB      -1.91170    -1.35343    -1.73504     0.00000     0.04229     0.00000

  Direction    XX          YY          ZZ          XY          YZ          ZX
  in kB      -2.95728    -2.14889    -2.38800     0.00000     0.00000     0.04115
```

With the slab's cell of 1209.6 Å³, and the 979.4 Å³ that its atoms fill in the crystal, f = −0.01 (σ_slab V_slab − σ_crystal V_crystal)/2A in N/m. So f_xx = −0.01 × (−1.912 × 1209.6 − (−2.957) × 979.4)/(2 × 16.68) = −0.18 N/m, and likewise f_yy = −0.14 and f_xy = 0.00. Its principal values are −0.18 and −0.14 N/m. A positive value means that the face would shrink, and each is the mean of the slab's two sides.

At point 2, one step from the lowest, the slab's stress was:

```
  Direction    XX          YY          ZZ          XY          YZ          ZX
  in kB      -2.01002    -1.39492    -2.29574     0.00000     0.06703     0.00000
```

That step changes a principal value by at most 0.04 N/m.

At the starting geometry the slab's stress on the usual mesh, and then the slab's and the crystal's on the finer mesh, were:

```
  Direction    XX          YY          ZZ          XY          YZ          ZX
  in kB      -2.19862    -1.34874    -5.37980     0.00000     0.13067     0.00000

  Direction    XX          YY          ZZ          XY          YZ          ZX
  in kB      -2.50724    -1.67758    -5.46310     0.00000     0.13117     0.00000

  Direction    XX          YY          ZZ          XY          YZ          ZX
  in kB      -2.97958    -2.20573    -2.39016     0.00000     0.00000     0.04085
```

There f_xx, f_yy and f_xy are −0.07, −0.14 and 0.00 N/m on the usual mesh, and 0.03, −0.04 and 0.00 on the finer. The largest change of a principal value is 0.11 N/m.

The error bar of this face's principal stresses, in N/m, is 0.036 for the last step and 0.105 for the mesh, which combine as √(0.036² + 0.105²) = 0.111. It leaves out the thickness and the held atoms.

By Tersoff and Hamann's rule, an STM's current follows the density of the states between the Fermi level and the bias, at the tip. The tip is set to follow the density that those states have on average 2.5 Å above the outermost atom, or 8 times their largest near 5 Å if that is more. From VASP's partial densities the program returned:

| States | Window on the slab's zero (eV) | Levels in it | Density followed (e/Å³) | Lowest and highest tip (Å) | Corrugation (Å) |
| --- | --- | --- | --- | --- | --- |
| filled | −2.68 to −2.17 | 57 | 2.73e−05 | −1.56 and 1.49 | at least 3.05 |

The tip is kept between −2.0 and 5 Å. An image that rests on few levels depends on the k-mesh. A crystal with a gap would have to be doped, or be a thin film on a conductor, to be imaged.

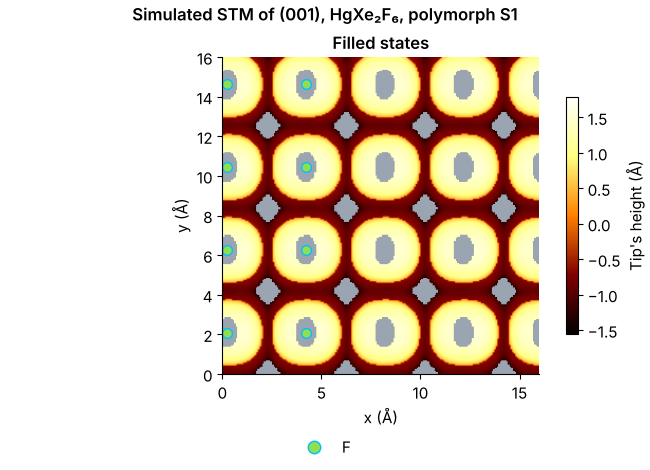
The (001) slab's upper side in a simulated constant-current STM, from its filled states within 0.5 eV of the gap. Heights are from the outermost atom, and the atoms within 1.2 Å of that are marked in the left half. In the grey areas the tip came within 1.5 Å of an atom, or within 0.15 Å of its lowest allowed height, before it reached that current, and gaps of under about 1 Å between such areas are grey too.

### What the slabs give

| Face | DFT (J/m²) | PET-MAD (J/m²) | Ratio | 2γ in DFT (meV/Å²) |
| --- | --- | --- | --- | --- |
| (001) | 0.356 | 0.330 | 1.08 | 44.4 |

The errors of (001) in J/m² are 0.003 for further relaxation and 0.001 for the mesh, which combine as √(0.003² + 0.001²) = 0.003 (rounded up to 0.01). The error bars cover further relaxation and the mesh. They don't cover the thickness or the functional's own error.

The least work that parts the crystal along (001) is that of making two faces, 2γ = 0.712 J/m². A real crack takes more.

### Result

The one face calculated in r²SCAN+rVV10, (001), has 0.36 ± 0.01 J/m², with F outermost. Its cut breaks 2 Xe–F bonds in each surface cell. Making two such faces takes 2γ = 0.71 J/m², or 44 meV/Å². PET-MAD gives 0.33 for it. The error bars cover further relaxation and the mesh. They don't cover the thickness or the functional's own error. In PET-MAD the 10 faces run from 0.26 to 0.34 J/m².

By PET-MAD's energies the equilibrium crystal has the most area on (014) (41% of its area), (001) (23%) and (1 0 −2) (17%), with a mean of 0.30 J/m².

### Limits

The faces are clean, in vacuum and at 0 K, and have the crystal's own composition. A rearrangement that one shake missed, a reconstruction in a larger cell, another termination or adsorbed molecules could lower them. The shape lacks (110), (111) and (1 1 −1), which gave no usable slab and might take a share of it. PET-MAD's lowest face, (014), has no DFT value, so the lowest in DFT may not be the lowest. Spin–orbit coupling is left out, though it is strong in Hg.

The shape counts only the ranked faces. At least one that is nearly equivalent to (1 0 −2) wasn't ranked, and might take a sizeable share.
